# Simulated properties of Ba3Ta4Ga13, polymorph F1-6

Ba3Ta4Ga13 is treated as an alloy, with no charges. A structure search gave the polymorphs and their orderings their names. “The learned potential” is the interatomic potential of that search. PET-MAD and PET-OMat are open learned potentials, and are named wherever they're used. Our DFT code, like VASP, is a plane-wave DFT code. These logs supplement a report on the compound, whose other calculations supply the inputs that aren't derived here.

F1-6, an ordered state, as partly relaxed in r²SCAN+rVV10 with no U, in fractional coordinates:
Cm; a 48.204, b 4.411, c 8.144, α 90.0, β 98.7, γ 90.0
Ba 2a 0.914 0.500 0.676
Ba 2a 0.506 0.500 0.260
Ba 2a 0.646 0.500 0.889
Ba 2a 0.512 0.000 0.763
Ba 2a 0.870 0.500 0.130
Ba 2a 0.607 0.500 0.345
Ta 2a 0.702 0.000 0.476
Ta 2a 0.734 0.500 0.773
Ta 2a 0.793 0.500 0.060
Ta 2a 0.735 0.500 0.426
Ta 2a 0.763 0.000 0.302
Ta 2a 0.708 0.000 0.146
Ta 2a 0.790 0.500 0.717
Ta 2a 0.761 0.000 0.949
Ga 2a 0.812 0.000 0.568
Ga 2a 0.565 0.500 0.970
Ga 2a 0.963 0.000 0.559
Ga 2a 0.865 0.000 0.464
Ga 2a 0.682 0.500 0.258
Ga 2a 0.648 0.000 0.551
Ga 2a 0.680 0.500 0.589
Ga 2a 0.847 0.500 0.628
Ga 2a 0.953 0.500 0.368
Ga 2a 0.867 0.000 0.805
Ga 2a 0.566 0.500 0.653
Ga 2a 0.652 0.000 0.217
Ga 2a 0.819 0.000 0.231
Ga 2a 0.740 0.500 0.104
Ga 2a 0.600 0.000 0.004
Ga 2a 0.795 0.500 0.386
Ga 2a 0.918 0.000 0.024
Ga 2a 0.555 0.000 0.462
Ga 2a 0.955 0.500 0.054
Ga 2a 0.817 0.000 0.909
Ga 2a 0.699 0.000 0.818
Ga 2a 0.601 0.000 0.679
Ga 2a 0.917 0.000 0.348
Ga 2a 0.555 0.000 0.142
Ga 2a 0.963 0.000 0.881
Ga 2a 0.755 0.000 0.621
Ba has 17 to 21 neighbours at 3.15–4.78 Å (uncounted ones from 4.04); Ta has 10 to 12 neighbours at 2.64–3.63 Å (uncounted ones from 2.95); Ga has 4 to 10 neighbours at 2.58–4.07 Å (uncounted ones from 2.70).

A calculation below may use another cell or other axes, or relax the structure again.

## Charges and bonding of Ba3Ta4Ga13 in polymorph F1-6

It is one ordered structure, in space group Cm.

Bader's analysis divides space at the surfaces across which the electron density has no gradient, so that each nucleus has a basin. The basins were found in the density of all electrons, rebuilt from the projector-augmented waves, with the weights of Yu and Trinkle in critic2. The smooth valence density was then added up in them, since a grid can't resolve the cusps at the nuclei.

The cell has 40 atoms, and these vectors in Å, which fix the axes x, y and z and all fractional coordinates: a₁ = (0.0000, 4.4115, 0.0000); a₂ = (-1.2242, 0.0000, 8.0512); a₃ = (24.1018, -2.2057, -0.0072). The density is that of r²SCAN+rVV10 in VASP at 600 eV, on an 8×4×2 mesh of k-points, and is tabulated on a grid of 80×144×432 points.

```
       N       E                     dE             d eps       ncg     rms          rms(c)
DAV:   1    -0.868540698845E+03   -0.86854E+03   -0.43366E-04 25410   0.452E-02    0.130E-01
DAV:   2    -0.868541160663E+03   -0.46182E-03   -0.36629E-03 20310   0.347E-01    0.159E-01
DAV:   3    -0.868540647328E+03    0.51334E-03   -0.18268E-03 19125   0.245E-01    0.127E-01
DAV:   4    -0.868540827927E+03   -0.18060E-03   -0.86049E-04 18675   0.146E-01    0.123E-01
DAV:   5    -0.868540700822E+03    0.12710E-03   -0.13179E-03 18405   0.187E-01    0.975E-02
DAV:   6    -0.868540695796E+03    0.50260E-05   -0.30187E-04 19845   0.986E-02    0.195E-02
DAV:   7    -0.868540692067E+03    0.37294E-05   -0.34775E-05 15855   0.403E-02
   1 F= -.86854069E+03 E0= -.86850060E+03  d E =-.801817E-01
```

This is critic2's table, with the atoms in order of atomic number. Volumes are in bohr³, each of 0.14818 Å³. The last column has the valence electrons in each basin, and the columns cp, ncp and mult, which label the sites, aren't used. Nor are Pop and Lap, the sums of the whole density and its Laplacian, which the cusps spoil.

```
* Integrated atomic properties
# Integrable properties 1 to 4
# Id   cp   ncp   Name  Z   mult     Volume            Pop             Lap          electrons
  1    1    1      Ga   31  --   1.07440298E+02  3.05763106E+01 -2.16055868E-01  1.32188370E+01
  2    2    2      Ga   31  --   1.61322925E+02  3.13077798E+01 -6.82394244E-01  1.33312325E+01
  3    3    3      Ga   31  --   1.73504549E+02  3.10233462E+01 -2.79460094E+00  1.35266144E+01
  4    4    4      Ga   31  --   1.52772726E+02  3.57037112E+01 -2.68806669E-01  1.33343785E+01
  5    5    5      Ga   31  --   1.24676949E+02  3.04484749E+01  1.07988950E+00  1.35242946E+01
  6    6    6      Ga   31  --   1.42509651E+02  3.04932109E+01 -1.58377556E-01  1.34054807E+01
  7    7    7      Ga   31  --   1.23895776E+02  3.07583699E+01 -8.34779185E-02  1.34857164E+01
  8    8    8      Ga   31  --   1.35841678E+02  3.03536665E+01 -1.63258676E-02  1.32528135E+01
  9    9    9      Ga   31  --   1.59960657E+02  3.56432500E+01  2.09197237E-01  1.32980959E+01
  10   10   10     Ga   31  --   1.48544723E+02  3.07319542E+01  1.05754480E+00  1.32932153E+01
  11   11   11     Ga   31  --   1.60943253E+02  3.24980945E+01  2.37364222E-01  1.33157678E+01
  12   12   12     Ga   31  --   1.43443245E+02  3.06667457E+01 -9.71862785E-01  1.34094599E+01
  13   13   13     Ga   31  --   1.30516400E+02  3.01706093E+01 -5.38723163E-01  1.33846518E+01
  14   14   14     Ga   31  --   1.11563101E+02  3.49693350E+01  6.16116975E-01  1.36758489E+01
  15   15   15     Ga   31  --   1.49499181E+02  3.05309529E+01 -2.62306342E+00  1.32976994E+01
  16   16   16     Ga   31  --   1.12552415E+02  3.03166930E+01  1.89473728E-01  1.34043432E+01
  17   17   17     Ga   31  --   1.55446552E+02  2.99805776E+01 -6.49998598E-01  1.33288747E+01
  18   18   18     Ga   31  --   1.74854152E+02  3.04162210E+01  3.67955940E-01  1.35161373E+01
  19   19   19     Ga   31  --   1.61247087E+02  3.07201842E+01 -5.89494622E-01  1.33398992E+01
  20   20   20     Ga   31  --   1.29861489E+02  3.10054596E+01 -8.59143996E-01  1.34673381E+01
  21   21   21     Ga   31  --   1.41393124E+02  3.16536153E+01  4.60926282E-01  1.35817015E+01
  22   22   22     Ga   31  --   1.46104457E+02  3.64201220E+01  2.32162772E+00  1.32773837E+01
  23   23   23     Ga   31  --   1.54443887E+02  3.16328276E+01  3.10953804E-01  1.33206102E+01
  24   24   24     Ga   31  --   1.74626763E+02  3.01711782E+01 -1.37635244E-01  1.35325420E+01
  25   25   25     Ga   31  --   1.72414643E+02  3.82300686E+01  2.36098491E+00  1.35195225E+01
  26   26   26     Ga   31  --   1.05142537E+02  3.03376705E+01  5.62729983E-01  1.36591954E+01
  27   27   27     Ba   56  --   1.76386504E+02  5.34468464E+01 -7.44810908E-02  8.87096082E+00
  28   28   28     Ba   56  --   1.96424015E+02  5.28275957E+01  5.53406786E-01  8.78352912E+00
  29   29   29     Ba   56  --   1.75966635E+02  5.49904422E+01  1.52018396E+00  8.85063885E+00
  30   30   30     Ba   56  --   1.97348756E+02  5.42613153E+01  8.76344558E-02  8.77913699E+00
  31   31   31     Ba   56  --   1.83181333E+02  5.29481265E+01  3.44770264E-01  8.78688154E+00
  32   32   32     Ba   56  --   1.76496533E+02  5.32227084E+01 -6.35478100E-01  8.84725977E+00
  33   33   33     Ta   73  --   1.08743113E+02  6.91433836E+01  8.63142269E-01  1.25273256E+01
  34   34   34     Ta   73  --   1.14930982E+02  7.06482718E+01 -4.22891239E-01  1.25416792E+01
  35   35   35     Ta   73  --   1.21368938E+02  6.80953788E+01  3.35508696E-01  1.26212144E+01
  36   36   36     Ta   73  --   1.08774113E+02  7.10841687E+01 -2.84543222E+00  1.25866061E+01
  37   37   37     Ta   73  --   1.11323071E+02  7.17287998E+01 -7.53021453E-02  1.25773288E+01
  38   38   38     Ta   73  --   1.21670244E+02  7.08125078E+01 -1.02188962E-01  1.24512491E+01
  39   39   39     Ta   73  --   1.17795914E+02  7.01749613E+01  9.25692287E-01  1.24371506E+01
  40   40   40     Ta   73  --   1.11664695E+02  7.06065387E+01  3.40630848E-01  1.26373864E+01
------------------------------------------------------------------------------------------------
  Sum                            5.77659706E+03  1.71075147E+03 -1.02043929E-11  5.02000002E+02
```

critic2 took 11.7 s, reading the grids included, with 16 threads (AMD EPYC).

The basins hold 502.000 of the cell's 502 valence electrons, and fill 856.00 of its 856.00 Å³. An atom's charge is the valence count that the calculation gives it, less the electrons N in its basin. Its radius is that of a sphere of the basin's volume.

| Site | Atoms | Fractional position | Valence | N | Charge (e) | Volume (Å³) | Radius (Å) |
| --- | --- | --- | --- | --- | --- | --- | --- |
| Ba1 | 1 | 0.586 0.324 0.173 | 10 | 8.871 | +1.129 | 26.14 | 1.84 |
| Ba2 | 1 | 0.994 0.740 0.988 | 10 | 8.784 | +1.216 | 29.11 | 1.91 |
| Ba3 | 1 | 0.854 0.111 0.708 | 10 | 8.851 | +1.149 | 26.08 | 1.84 |
| Ba4 | 1 | 0.488 0.237 0.976 | 10 | 8.779 | +1.221 | 29.24 | 1.91 |
| Ba5 | 1 | 0.630 0.870 0.261 | 10 | 8.787 | +1.213 | 27.14 | 1.86 |
| Ba6 | 1 | 0.893 0.655 0.787 | 10 | 8.847 | +1.153 | 26.15 | 1.84 |
| Ta1 | 1 | 0.298 0.524 0.596 | 13 | 12.527 | +0.473 | 16.11 | 1.57 |
| Ta2 | 1 | 0.766 0.227 0.532 | 13 | 12.542 | +0.458 | 17.03 | 1.60 |
| Ta3 | 1 | 0.707 0.940 0.413 | 13 | 12.621 | +0.379 | 17.99 | 1.63 |
| Ta4 | 1 | 0.765 0.574 0.530 | 13 | 12.587 | +0.413 | 16.12 | 1.57 |
| Ta5 | 1 | 0.237 0.698 0.475 | 13 | 12.577 | +0.423 | 16.50 | 1.58 |
| Ta6 | 1 | 0.292 0.854 0.584 | 13 | 12.451 | +0.549 | 18.03 | 1.63 |
| Ta7 | 1 | 0.710 0.283 0.420 | 13 | 12.437 | +0.563 | 17.46 | 1.61 |
| Ta8 | 1 | 0.239 0.051 0.478 | 13 | 12.637 | +0.363 | 16.55 | 1.58 |
| Ga1 | 1 | 0.188 0.432 0.376 | 13 | 13.219 | -0.219 | 15.92 | 1.56 |
| Ga2 | 1 | 0.935 0.030 0.871 | 13 | 13.331 | -0.331 | 23.91 | 1.79 |
| Ga3 | 1 | 0.037 0.441 0.074 | 13 | 13.527 | -0.527 | 25.71 | 1.83 |
| Ga4 | 1 | 0.135 0.536 0.271 | 13 | 13.334 | -0.334 | 22.64 | 1.75 |
| Ga5 | 1 | 0.818 0.742 0.636 | 13 | 13.524 | -0.524 | 18.48 | 1.64 |
| Ga6 | 1 | 0.352 0.449 0.704 | 13 | 13.405 | -0.405 | 21.12 | 1.71 |
| Ga7 | 1 | 0.820 0.411 0.639 | 13 | 13.486 | -0.486 | 18.36 | 1.64 |
| Ga8 | 1 | 0.653 0.372 0.306 | 13 | 13.253 | -0.253 | 20.13 | 1.69 |
| Ga9 | 1 | 0.547 0.632 0.095 | 13 | 13.298 | -0.298 | 23.70 | 1.78 |
| Ga10 | 1 | 0.133 0.195 0.266 | 13 | 13.293 | -0.293 | 22.01 | 1.74 |
| Ga11 | 1 | 0.934 0.347 0.868 | 13 | 13.316 | -0.316 | 23.85 | 1.79 |
| Ga12 | 1 | 0.348 0.783 0.696 | 13 | 13.409 | -0.409 | 21.26 | 1.72 |
| Ga13 | 1 | 0.181 0.769 0.362 | 13 | 13.385 | -0.385 | 19.34 | 1.67 |
| Ga14 | 1 | 0.760 0.896 0.521 | 13 | 13.676 | -0.676 | 16.53 | 1.58 |
| Ga15 | 1 | 0.400 0.996 0.799 | 13 | 13.298 | -0.298 | 22.15 | 1.74 |
| Ga16 | 1 | 0.705 0.614 0.409 | 13 | 13.404 | -0.404 | 16.68 | 1.58 |
| Ga17 | 1 | 0.082 0.976 0.163 | 13 | 13.329 | -0.329 | 23.03 | 1.77 |
| Ga18 | 1 | 0.445 0.538 0.891 | 13 | 13.516 | -0.516 | 25.91 | 1.84 |
| Ga19 | 1 | 0.545 0.946 0.091 | 13 | 13.340 | -0.340 | 23.89 | 1.79 |
| Ga20 | 1 | 0.183 0.091 0.365 | 13 | 13.467 | -0.467 | 19.24 | 1.66 |
| Ga21 | 1 | 0.301 0.182 0.601 | 13 | 13.582 | -0.582 | 20.95 | 1.71 |
| Ga22 | 1 | 0.399 0.321 0.799 | 13 | 13.277 | -0.277 | 21.65 | 1.73 |
| Ga23 | 1 | 0.083 0.652 0.167 | 13 | 13.321 | -0.321 | 22.89 | 1.76 |
| Ga24 | 1 | 0.445 0.858 0.890 | 13 | 13.533 | -0.533 | 25.88 | 1.83 |
| Ga25 | 1 | 0.037 0.119 0.074 | 13 | 13.520 | -0.520 | 25.55 | 1.83 |
| Ga26 | 1 | 0.245 0.379 0.490 | 13 | 13.659 | -0.659 | 15.58 | 1.55 |

For an error bar the charges were found again in r²SCAN with lighter settings: 500 eV, a 5×3×1 mesh, a grid of 64×120×360 points and no rVV10.

```
* Integrated atomic properties
# Integrable properties 1 to 4
# Id   cp   ncp   Name  Z   mult     Volume            Pop             Lap          electrons
  1    1    1      Ga   31  --   1.07271485E+02  3.04321820E+01 -1.84631927E-01  1.32103501E+01
  2    2    2      Ga   31  --   1.60715809E+02  2.99782344E+01 -4.14652100E-01  1.33252470E+01
  3    3    3      Ga   31  --   1.73876273E+02  3.02242860E+01  1.01325428E-01  1.35337151E+01
  4    4    4      Ga   31  --   1.53300394E+02  2.99140327E+01  1.79520100E-01  1.33426441E+01
  5    5    5      Ga   31  --   1.24462973E+02  3.12233990E+01  2.97891721E-02  1.35208845E+01
  6    6    6      Ga   31  --   1.42739389E+02  3.00967749E+01 -1.54535220E+00  1.34066272E+01
  7    7    7      Ga   31  --   1.23790435E+02  3.01926166E+01 -4.67727921E-01  1.34851781E+01
  8    8    8      Ga   31  --   1.35257603E+02  3.03505563E+01 -5.68063296E-01  1.32512891E+01
  9    9    9      Ga   31  --   1.59304787E+02  3.56993993E+01  1.85889062E+00  1.32925471E+01
  10   10   10     Ga   31  --   1.48877491E+02  2.97352082E+01  2.02022187E-01  1.32954210E+01
  11   11   11     Ga   31  --   1.60452403E+02  3.00775024E+01  5.18036419E-01  1.33134785E+01
  12   12   12     Ga   31  --   1.43678382E+02  3.03285688E+01  8.40855309E-01  1.34122616E+01
  13   13   13     Ga   31  --   1.30844153E+02  3.01609334E+01  2.57283239E+00  1.33877182E+01
  14   14   14     Ga   31  --   1.11530567E+02  3.01566197E+01  1.19004565E+01  1.36768836E+01
  15   15   15     Ga   31  --   1.49860978E+02  2.98515389E+01 -3.01158761E-01  1.33057611E+01
  16   16   16     Ga   31  --   1.12561506E+02  3.02946866E+01  3.44435819E+00  1.34067907E+01
  17   17   17     Ga   31  --   1.55793161E+02  3.29645121E+01  6.32814538E-01  1.33340800E+01
  18   18   18     Ga   31  --   1.74995123E+02  3.00137479E+01 -3.45685242E-01  1.35171281E+01
  19   19   19     Ga   31  --   1.60712315E+02  3.01597295E+01 -1.01096197E-01  1.33367771E+01
  20   20   20     Ga   31  --   1.30350174E+02  3.02851698E+01 -1.99932373E+00  1.34769561E+01
  21   21   21     Ga   31  --   1.41694347E+02  3.05402524E+01  2.01977150E+00  1.35862452E+01
  22   22   22     Ga   31  --   1.46355186E+02  2.97064342E+01  5.54971873E-03  1.32818398E+01
  23   23   23     Ga   31  --   1.54690405E+02  3.12603631E+01 -1.04888583E+00  1.33232821E+01
  24   24   24     Ga   31  --   1.75015793E+02  3.01804572E+01  6.10082382E-03  1.35405643E+01
  25   25   25     Ga   31  --   1.72607468E+02  3.00741338E+01 -7.60848914E-01  1.35233570E+01
  26   26   26     Ga   31  --   1.05080612E+02  3.02146069E+01  4.39722573E-01  1.36566193E+01
  27   27   27     Ba   56  --   1.76329837E+02  5.30566941E+01 -3.20912711E-01  8.86865133E+00
  28   28   28     Ba   56  --   1.96532915E+02  5.23751549E+01 -1.73801302E-01  8.77893768E+00
  29   29   29     Ba   56  --   1.75766325E+02  5.30233634E+01  3.37819376E-01  8.84483680E+00
  30   30   30     Ba   56  --   1.97453703E+02  5.23608705E+01  1.95627588E-01  8.77439187E+00
  31   31   31     Ba   56  --   1.82905706E+02  5.25861199E+01 -2.26063873E-01  8.78165131E+00
  32   32   32     Ba   56  --   1.76305444E+02  5.29038311E+01 -4.04514611E-01  8.84111007E+00
  33   33   33     Ta   73  --   1.08714303E+02  7.27913091E+01 -1.27330906E+00  1.25307030E+01
  34   34   34     Ta   73  --   1.14768768E+02  7.29547476E+01 -4.23044595E+00  1.25394190E+01
  35   35   35     Ta   73  --   1.21071280E+02  7.35338146E+01 -4.26446874E+00  1.26193301E+01
  36   36   36     Ta   73  --   1.08486548E+02  9.40264687E+01 -8.46684036E+00  1.25746105E+01
  37   37   37     Ta   73  --   1.11398035E+02  7.37582440E+01 -1.27645143E+00  1.25816023E+01
  38   38   38     Ta   73  --   1.21975087E+02  6.72715225E+01  8.81939948E-01  1.24591796E+01
  39   39   39     Ta   73  --   1.17698206E+02  6.94740609E+01  2.71471439E+00  1.24364866E+01
  40   40   40     Ta   73  --   1.11371695E+02  7.55086085E+01 -5.07912602E-01  1.26254430E+01
------------------------------------------------------------------------------------------------
  Sum                            5.77659706E+03  1.70974076E+03  2.43360887E-12  5.01999999E+02
```

critic2 took 11.0 s, reading the grids included, with 16 threads (AMD EPYC).

The error bar is the size of the change in each element's mean. It covers the settings, but neither the functional nor the choice of how to divide space.

| Element | First run (e) | Lighter settings (e) | ± |
| --- | --- | --- | --- |
| Ba | +1.180 | +1.185 | 0.005 |
| Ta | +0.453 | +0.454 | 0.002 |
| Ga | -0.412 | -0.413 | 0.002 |

Hirshfeld's rule divides space otherwise. It shares the density at each point among the atoms in proportion to their free, neutral densities, and usually gives smaller charges. Here it was applied to the smooth valence density of the first run.

```
* Integrated atomic properties
# Integrable properties 1 to 4
# Id   cp   ncp   Name  Z   mult     Volume            Pop             Lap          electrons
  1    1    1      Ga   31  --   1.01524919E+02  3.03345343E+01 -2.17800714E-01  1.29719535E+01
  2    2    2      Ga   31  --   1.39462464E+02  3.09881695E+01 -4.87142453E-01  1.30149563E+01
  3    3    3      Ga   31  --   1.41502753E+02  3.05577867E+01 -6.28213210E-01  1.30653940E+01
  4    4    4      Ga   31  --   1.33627899E+02  3.53836217E+01 -5.28035851E-01  1.30173873E+01
  5    5    5      Ga   31  --   1.06112253E+02  2.99190058E+01 -5.87352132E-01  1.29880825E+01
  6    6    6      Ga   31  --   1.24620556E+02  3.00973952E+01 -5.62974447E-01  1.30114511E+01
  7    7    7      Ga   31  --   1.07523271E+02  3.02728266E+01 -5.35295079E-01  1.29946429E+01
  8    8    8      Ga   31  --   1.22628274E+02  3.01067552E+01 -3.04189847E-01  1.30061357E+01
  9    9    9      Ga   31  --   1.39721215E+02  3.53502892E+01 -5.17072498E-01  1.30084173E+01
  10   10   10     Ga   31  --   1.32072491E+02  3.04420984E+01 -4.88112362E-01  1.30066156E+01
  11   11   11     Ga   31  --   1.39450274E+02  3.21892504E+01 -4.76607804E-01  1.30101889E+01
  12   12   12     Ga   31  --   1.24287948E+02  3.02666318E+01 -6.01831468E-01  1.30100142E+01
  13   13   13     Ga   31  --   1.14679447E+02  2.97951430E+01 -4.43492412E-01  1.30052514E+01
  14   14   14     Ga   31  --   9.15938677E+01  3.42851465E+01 -7.99421955E-01  1.29753013E+01
  15   15   15     Ga   31  --   1.34053374E+02  3.02326656E+01 -4.98202654E-01  1.30032034E+01
  16   16   16     Ga   31  --   1.00137704E+02  2.98919432E+01 -4.09687960E-01  1.29703277E+01
  17   17   17     Ga   31  --   1.37064449E+02  2.96580137E+01 -4.79238028E-01  1.30098826E+01
  18   18   18     Ga   31  --   1.42508612E+02  2.99574202E+01 -6.24533109E-01  1.30615901E+01
  19   19   19     Ga   31  --   1.39624477E+02  3.03951036E+01 -4.53341025E-01  1.30181753E+01
  20   20   20     Ga   31  --   1.11591969E+02  3.05420534E+01 -5.26544542E-01  1.29978879E+01
  21   21   21     Ga   31  --   1.14421974E+02  3.10767083E+01 -6.36658724E-01  1.29978626E+01
  22   22   22     Ga   31  --   1.32347901E+02  3.61475780E+01 -5.62725373E-01  1.30085119E+01
  23   23   23     Ga   31  --   1.37075523E+02  3.13190700E+01 -5.03293750E-01  1.30105173E+01
  24   24   24     Ga   31  --   1.41775120E+02  2.96972270E+01 -6.32716284E-01  1.30628167E+01
  25   25   25     Ga   31  --   1.40803087E+02  3.77637646E+01 -7.43156878E-01  1.30574957E+01
  26   26   26     Ga   31  --   8.79877459E+01  2.96734652E+01 -6.75562122E-01  1.29785820E+01
  27   27   27     Ba   56  --   2.36706265E+02  5.45661766E+01  1.84900149E+00  9.97685525E+00
  28   28   28     Ba   56  --   2.77211345E+02  5.39311942E+01  1.53066265E+00  9.87736149E+00
  29   29   29     Ba   56  --   2.33314583E+02  5.61087468E+01  1.85275372E+00  9.95225777E+00
  30   30   30     Ba   56  --   2.78262804E+02  5.53620253E+01  1.52924052E+00  9.87022085E+00
  31   31   31     Ba   56  --   2.46672605E+02  5.40791323E+01  1.79450322E+00  9.90263733E+00
  32   32   32     Ba   56  --   2.34651385E+02  5.43375781E+01  1.82941000E+00  9.94818837E+00
  33   33   33     Ta   73  --   1.24226583E+02  6.96428799E+01  5.49099483E-01  1.30418827E+01
  34   34   34     Ta   73  --   1.29704001E+02  7.11075035E+01  4.36525303E-01  1.30125321E+01
  35   35   35     Ta   73  --   1.35116615E+02  6.85170420E+01  3.91831670E-01  1.30571035E+01
  36   36   36     Ta   73  --   1.20753566E+02  7.15262439E+01  3.90917832E-01  1.30385457E+01
  37   37   37     Ta   73  --   1.23957759E+02  7.21706431E+01  4.69249706E-01  1.30312942E+01
  38   38   38     Ta   73  --   1.40238793E+02  7.13422139E+01  4.29265503E-01  1.29957215E+01
  39   39   39     Ta   73  --   1.34793585E+02  7.07206040E+01  5.00606238E-01  1.29966905E+01
  40   40   40     Ta   73  --   1.22787610E+02  7.09958235E+01  3.70135335E-01  1.30360653E+01
------------------------------------------------------------------------------------------------
  Sum                            5.77659706E+03  1.71075147E+03 -4.90818386E-10  5.02000002E+02
```

critic2 took 34.6 s, reading the grids included, with 16 threads (AMD EPYC).

| Element | Valence | Mean N | Hirshfeld charge (e) | Bader charge (e) |
| --- | --- | --- | --- | --- |
| Ba | 10 | 9.921 | +0.079 | +1.180 |
| Ta | 13 | 13.026 | -0.026 | +0.453 |
| Ga | 13 | 13.010 | -0.010 | -0.412 |

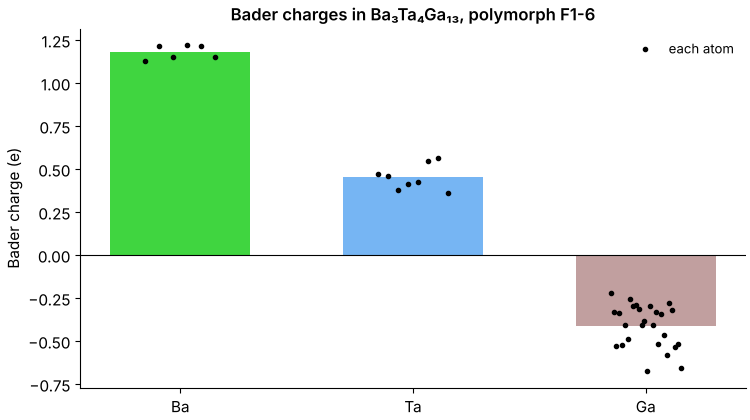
The Bader charge of each atom (dots) and each element's mean (bars).

Neighbours are pairs with no third atom in the sphere that they span, and within 1.2 times either atom's nearest distance, with each distance scaled by the two covalent radii. A contact with under a fifth of the density of the densest one between the same elements is left out, as is one whose line dips twice. Along each pair's straight line the density of all electrons was interpolated, and its least value found. That lies close to the bond critical point of an unbent bond. It is low where closed shells touch, and higher where electrons are shared. Its place divides the distance into two radii.

| Pair | Distance (Å) | In the cell | Least density (e/Å³) | First radius (Å) | Second radius (Å) |
| --- | --- | --- | --- | --- | --- |
| Ta1–Ta6 | 2.744 | 1 | 0.420 | 1.37 | 1.37 |
| Ta5–Ta6 | 2.753 | 1 | 0.407 | 1.38 | 1.38 |
| Ta3–Ta8 | 2.769 | 2 | 0.403 | 1.36 | 1.41 |
| Ta3–Ta7 | 2.770 | 1 | 0.389 | 1.39 | 1.39 |
| Ta1–Ta4 | 2.781 | 2 | 0.394 | 1.36 | 1.42 |
| Ta2–Ta7 | 2.813 | 1 | 0.368 | 1.41 | 1.41 |
| Ta2–Ta4 | 2.835 | 1 | 0.359 | 1.42 | 1.42 |
| Ta2–Ta8 | 2.844 | 2 | 0.359 | 1.39 | 1.45 |
| Ta4–Ta5 | 2.847 | 2 | 0.359 | 1.45 | 1.40 |
| Ta5–Ta8 | 2.863 | 1 | 0.339 | 1.46 | 1.40 |
| Ta6–Ta8 | 3.220 | 1 | 0.228 | 1.61 | 1.61 |
| Ta4–Ta7 | 3.278 | 1 | 0.211 | 1.61 | 1.67 |
| Ta4–Ta6 | 3.297 | 2 | 0.235 | 1.58 | 1.71 |
| Ta6–Ga21 | 2.635 | 1 | 0.359 | 1.34 | 1.29 |
| Ta8–Ga26 | 2.642 | 1 | 0.341 | 1.35 | 1.29 |
| Ta3–Ga16 | 2.645 | 1 | 0.354 | 1.38 | 1.27 |
| Ta1–Ga26 | 2.657 | 1 | 0.326 | 1.36 | 1.30 |
| Ta2–Ga14 | 2.662 | 1 | 0.339 | 1.38 | 1.28 |
| Ta3–Ga14 | 2.663 | 1 | 0.337 | 1.36 | 1.30 |
| Ta1–Ga7 | 2.664 | 2 | 0.320 | 1.39 | 1.28 |
| Ta4–Ga14 | 2.673 | 1 | 0.321 | 1.36 | 1.31 |
| Ta5–Ga26 | 2.680 | 1 | 0.334 | 1.39 | 1.29 |
| Ta4–Ga5 | 2.697 | 1 | 0.299 | 1.35 | 1.35 |
| Ta5–Ga16 | 2.733 | 2 | 0.282 | 1.39 | 1.34 |
| Ta6–Ga14 | 2.736 | 2 | 0.293 | 1.37 | 1.37 |
| Ta7–Ga16 | 2.747 | 1 | 0.298 | 1.43 | 1.32 |
| Ta6–Ga5 | 2.754 | 2 | 0.288 | 1.38 | 1.38 |
| Ta1–Ga6 | 2.772 | 1 | 0.271 | 1.39 | 1.39 |
| Ta8–Ga20 | 2.779 | 1 | 0.269 | 1.39 | 1.39 |
| Ta2–Ga7 | 2.780 | 1 | 0.264 | 1.39 | 1.39 |
| Ta3–Ga13 | 2.799 | 2 | 0.280 | 1.43 | 1.37 |
| Ta2–Ga26 | 2.800 | 2 | 0.269 | 1.37 | 1.43 |
| Ta7–Ga1 | 2.800 | 2 | 0.272 | 1.40 | 1.40 |
| Ta4–Ga26 | 2.806 | 2 | 0.266 | 1.37 | 1.43 |
| Ta7–Ga26 | 2.809 | 2 | 0.267 | 1.40 | 1.40 |
| Ta8–Ga14 | 2.811 | 2 | 0.261 | 1.38 | 1.43 |
| Ta1–Ga21 | 2.813 | 1 | 0.279 | 1.46 | 1.35 |
| Ta2–Ga21 | 2.813 | 2 | 0.255 | 1.41 | 1.41 |
| Ta6–Ga12 | 2.839 | 1 | 0.259 | 1.42 | 1.42 |
| Ta3–Ga20 | 2.853 | 2 | 0.266 | 1.40 | 1.46 |
| Ta5–Ga14 | 2.857 | 2 | 0.255 | 1.40 | 1.46 |
| Ta5–Ga13 | 2.860 | 1 | 0.233 | 1.43 | 1.43 |
| Ta1–Ga5 | 2.899 | 2 | 0.252 | 1.42 | 1.48 |
| Ta7–Ga20 | 2.905 | 2 | 0.251 | 1.45 | 1.45 |
| Ta1–Ga12 | 2.945 | 1 | 0.227 | 1.47 | 1.47 |
| Ta7–Ga8 | 2.949 | 1 | 0.241 | 1.50 | 1.45 |
| Ta5–Ga1 | 2.957 | 1 | 0.219 | 1.51 | 1.45 |
| Ta4–Ga16 | 2.981 | 1 | 0.218 | 1.43 | 1.55 |
| Ta8–Ga21 | 3.003 | 1 | 0.212 | 1.47 | 1.53 |
| Ta4–Ga7 | 3.117 | 1 | 0.217 | 1.46 | 1.65 |
| Ta8–Ga13 | 3.339 | 1 | 0.188 | 1.67 | 1.67 |
| Ga19–Ga9 | 2.576 | 1 | 0.343 | 1.29 | 1.29 |
| Ga11–Ga2 | 2.588 | 1 | 0.337 | 1.29 | 1.29 |
| Ga15–Ga24 | 2.602 | 1 | 0.301 | 1.33 | 1.27 |
| Ga17–Ga25 | 2.603 | 1 | 0.298 | 1.33 | 1.28 |
| Ga18–Ga24 | 2.605 | 1 | 0.325 | 1.30 | 1.30 |
| Ga23–Ga3 | 2.609 | 1 | 0.298 | 1.33 | 1.28 |
| Ga13–Ga20 | 2.616 | 1 | 0.286 | 1.31 | 1.31 |
| Ga25–Ga3 | 2.622 | 1 | 0.319 | 1.31 | 1.31 |
| Ga18–Ga22 | 2.623 | 1 | 0.291 | 1.29 | 1.34 |
| Ga12–Ga5 | 2.633 | 2 | 0.303 | 1.29 | 1.34 |
| Ga22–Ga6 | 2.639 | 1 | 0.321 | 1.29 | 1.35 |
| Ga15–Ga22 | 2.648 | 1 | 0.317 | 1.32 | 1.32 |
| Ga17–Ga23 | 2.652 | 1 | 0.310 | 1.33 | 1.33 |
| Ga10–Ga20 | 2.665 | 1 | 0.290 | 1.33 | 1.33 |
| Ga13–Ga4 | 2.675 | 1 | 0.297 | 1.34 | 1.34 |
| Ga19–Ga25 | 2.680 | 2 | 0.285 | 1.34 | 1.34 |
| Ga2–Ga24 | 2.692 | 2 | 0.279 | 1.35 | 1.35 |
| Ga6–Ga7 | 2.697 | 2 | 0.289 | 1.32 | 1.38 |
| Ga3–Ga9 | 2.703 | 2 | 0.275 | 1.35 | 1.35 |
| Ga11–Ga18 | 2.708 | 2 | 0.271 | 1.35 | 1.35 |
| Ga1–Ga16 | 2.710 | 2 | 0.263 | 1.35 | 1.35 |
| Ga10–Ga8 | 2.735 | 2 | 0.253 | 1.37 | 1.37 |
| Ga1–Ga20 | 2.748 | 1 | 0.239 | 1.40 | 1.35 |
| Ga12–Ga6 | 2.757 | 1 | 0.271 | 1.38 | 1.38 |
| Ga10–Ga4 | 2.759 | 1 | 0.247 | 1.38 | 1.38 |
| Ga11–Ga22 | 2.760 | 2 | 0.252 | 1.38 | 1.38 |
| Ga4–Ga8 | 2.775 | 2 | 0.242 | 1.36 | 1.42 |
| Ga1–Ga8 | 2.779 | 2 | 0.230 | 1.39 | 1.39 |
| Ga15–Ga2 | 2.785 | 2 | 0.243 | 1.39 | 1.39 |
| Ga23–Ga9 | 2.795 | 2 | 0.239 | 1.40 | 1.40 |
| Ga1–Ga4 | 2.796 | 1 | 0.233 | 1.40 | 1.40 |
| Ga17–Ga19 | 2.805 | 2 | 0.234 | 1.40 | 1.40 |
| Ga23–Ga4 | 2.812 | 1 | 0.252 | 1.38 | 1.43 |
| Ga10–Ga17 | 2.813 | 1 | 0.246 | 1.41 | 1.41 |
| Ga12–Ga15 | 2.819 | 1 | 0.251 | 1.44 | 1.38 |
| Ba3–Ga7 | 3.153 | 1 | 0.142 | 1.67 | 1.48 |
| Ba1–Ga8 | 3.175 | 1 | 0.141 | 1.65 | 1.52 |
| Ba3–Ga5 | 3.244 | 1 | 0.130 | 1.65 | 1.59 |
| Ba6–Ga6 | 3.257 | 2 | 0.124 | 1.69 | 1.56 |
| Ba3–Ga15 | 3.346 | 2 | 0.109 | 1.71 | 1.64 |
| Ba1–Ga9 | 3.353 | 1 | 0.105 | 1.71 | 1.64 |
| Ba3–Ga22 | 3.377 | 2 | 0.104 | 1.72 | 1.65 |
| Ba6–Ga12 | 3.386 | 2 | 0.108 | 1.73 | 1.66 |
| Ba1–Ga19 | 3.399 | 1 | 0.098 | 1.73 | 1.67 |
| Ba6–Ga2 | 3.402 | 1 | 0.097 | 1.74 | 1.67 |
| Ba6–Ga11 | 3.410 | 1 | 0.097 | 1.74 | 1.67 |
| Ba1–Ga10 | 3.416 | 2 | 0.102 | 1.74 | 1.67 |
| Ba5–Ga17 | 3.421 | 2 | 0.100 | 1.74 | 1.68 |
| Ba4–Ga18 | 3.432 | 1 | 0.109 | 1.72 | 1.72 |
| Ba5–Ga10 | 3.433 | 2 | 0.097 | 1.75 | 1.68 |
| Ba2–Ga3 | 3.434 | 1 | 0.108 | 1.72 | 1.72 |
| Ba2–Ga18 | 3.443 | 2 | 0.099 | 1.72 | 1.72 |
| Ba3–Ga12 | 3.445 | 2 | 0.099 | 1.72 | 1.72 |
| Ba4–Ga24 | 3.450 | 1 | 0.105 | 1.73 | 1.73 |
| Ba2–Ga25 | 3.452 | 1 | 0.102 | 1.73 | 1.73 |
| Ba5–Ga23 | 3.456 | 2 | 0.093 | 1.76 | 1.69 |
| Ba2–Ga24 | 3.462 | 2 | 0.096 | 1.73 | 1.73 |
| Ba4–Ga3 | 3.462 | 2 | 0.097 | 1.73 | 1.73 |
| Ba4–Ga25 | 3.469 | 2 | 0.095 | 1.73 | 1.73 |
| Ba5–Ga13 | 3.478 | 2 | 0.100 | 1.74 | 1.74 |
| Ba1–Ga23 | 3.482 | 2 | 0.093 | 1.74 | 1.74 |
| Ba1–Ga25 | 3.483 | 2 | 0.095 | 1.74 | 1.74 |
| Ba1–Ga3 | 3.487 | 2 | 0.096 | 1.74 | 1.74 |
| Ba1–Ga4 | 3.491 | 2 | 0.095 | 1.75 | 1.75 |
| Ba3–Ga21 | 3.509 | 2 | 0.091 | 1.75 | 1.75 |
| Ba6–Ga15 | 3.525 | 2 | 0.088 | 1.76 | 1.76 |
| Ba3–Ga6 | 3.538 | 2 | 0.090 | 1.77 | 1.77 |
| Ba5–Ga4 | 3.541 | 2 | 0.083 | 1.77 | 1.77 |
| Ba6–Ga24 | 3.541 | 2 | 0.090 | 1.77 | 1.77 |
| Ba6–Ga22 | 3.547 | 2 | 0.087 | 1.77 | 1.77 |
| Ba2–Ga19 | 3.550 | 2 | 0.084 | 1.77 | 1.77 |
| Ba6–Ga18 | 3.571 | 2 | 0.086 | 1.79 | 1.79 |
| Ba1–Ga17 | 3.574 | 2 | 0.085 | 1.79 | 1.79 |
| Ba4–Ga2 | 3.586 | 2 | 0.081 | 1.79 | 1.79 |
| Ba2–Ga9 | 3.608 | 2 | 0.078 | 1.80 | 1.80 |
| Ba5–Ga20 | 3.619 | 2 | 0.083 | 1.77 | 1.85 |
| Ba4–Ga11 | 3.621 | 2 | 0.077 | 1.81 | 1.81 |
| Ba6–Ga7 | 3.800 | 1 | 0.065 | 1.86 | 1.94 |
| Ba6–Ga5 | 3.818 | 1 | 0.065 | 1.87 | 1.95 |
| Ba4–Ga19 | 3.900 | 1 | 0.062 | 1.87 | 2.03 |
| Ba2–Ga2 | 3.936 | 1 | 0.060 | 1.89 | 2.05 |
| Ba2–Ga11 | 3.968 | 1 | 0.058 | 1.90 | 2.06 |
| Ba4–Ga9 | 3.970 | 1 | 0.058 | 1.91 | 2.06 |
| Ba3–Ga11 | 4.042 | 1 | 0.055 | 1.94 | 2.10 |
| Ba3–Ga2 | 4.068 | 1 | 0.055 | 1.91 | 2.16 |
| Ba5–Ta3 | 3.635 | 1 | 0.093 | 1.82 | 1.82 |
| Ba3–Ta6 | 4.040 | 2 | 0.075 | 1.86 | 2.18 |
| Ba1–Ba1 | 4.412 | 1 | 0.037 | 2.21 | 2.21 |
| Ba2–Ba2 | 4.412 | 1 | 0.033 | 2.21 | 2.21 |
| Ba3–Ba3 | 4.412 | 1 | 0.036 | 2.21 | 2.21 |
| Ba4–Ba4 | 4.412 | 1 | 0.031 | 2.21 | 2.21 |
| Ba5–Ba5 | 4.412 | 1 | 0.031 | 2.21 | 2.21 |
| Ba6–Ba6 | 4.412 | 1 | 0.040 | 2.21 | 2.21 |
| Ba3–Ba6 | 4.420 | 1 | 0.038 | 2.21 | 2.21 |
| Ba1–Ba5 | 4.530 | 1 | 0.036 | 2.27 | 2.27 |
| Ba3–Ba6 | 4.544 | 1 | 0.039 | 2.27 | 2.27 |

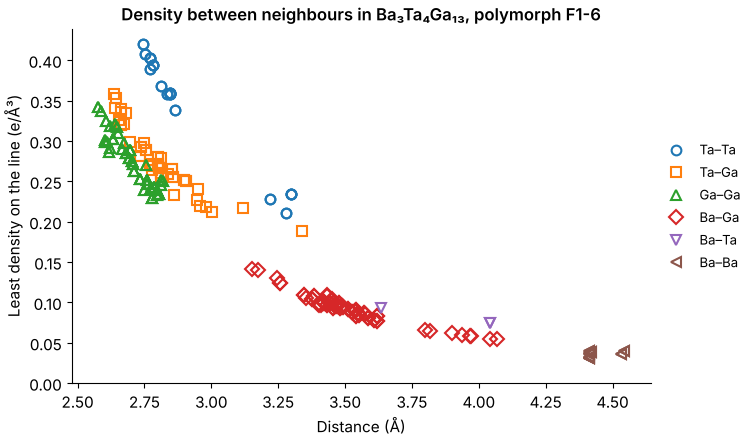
The least electron density on the straight line between each pair of neighbours, against their distance.

This is the density in e/Å³ along the densest contact of each pair of elements, against the share of the way from the first atom to the second.

| Share | Ta–Ta, 2.74 Å | Ta–Ga, 2.64 Å | Ga–Ga, 2.58 Å | Ba–Ga, 3.15 Å | Ba–Ta, 3.63 Å | Ba–Ba, 4.41 Å |
| --- | --- | --- | --- | --- | --- | --- |
| 0.15 | 23.6 | 28.1 | 21.4 | 13.6 | 6.89 | 3.03 |
| 0.20 | 8.18 | 9.41 | 6.34 | 3.62 | 2.22 | 1.27 |
| 0.25 | 3.63 | 4.25 | 2.09 | 1.78 | 1.15 | 0.55 |
| 0.30 | 1.69 | 1.98 | 0.913 | 1.03 | 0.579 | 0.221 |
| 0.35 | 0.884 | 0.979 | 0.543 | 0.573 | 0.283 | 0.0954 |
| 0.40 | 0.569 | 0.566 | 0.408 | 0.319 | 0.152 | 0.0543 |
| 0.45 | 0.451 | 0.407 | 0.356 | 0.194 | 0.103 | 0.0421 |
| 0.50 | 0.42 | 0.36 | 0.343 | 0.146 | 0.0932 | 0.0395 |
| 0.55 | 0.447 | 0.369 | 0.356 | 0.146 | 0.103 | 0.0421 |
| 0.60 | 0.56 | 0.422 | 0.409 | 0.18 | 0.131 | 0.0543 |
| 0.65 | 0.871 | 0.552 | 0.545 | 0.25 | 0.194 | 0.0954 |
| 0.70 | 1.67 | 0.879 | 0.914 | 0.402 | 0.368 | 0.221 |
| 0.75 | 3.62 | 1.91 | 2.09 | 0.812 | 0.933 | 0.55 |
| 0.80 | 8.17 | 5.69 | 6.34 | 2.33 | 2.76 | 1.27 |
| 0.85 | 23.6 | 19.7 | 21.4 | 9.47 | 8.34 | 3.03 |

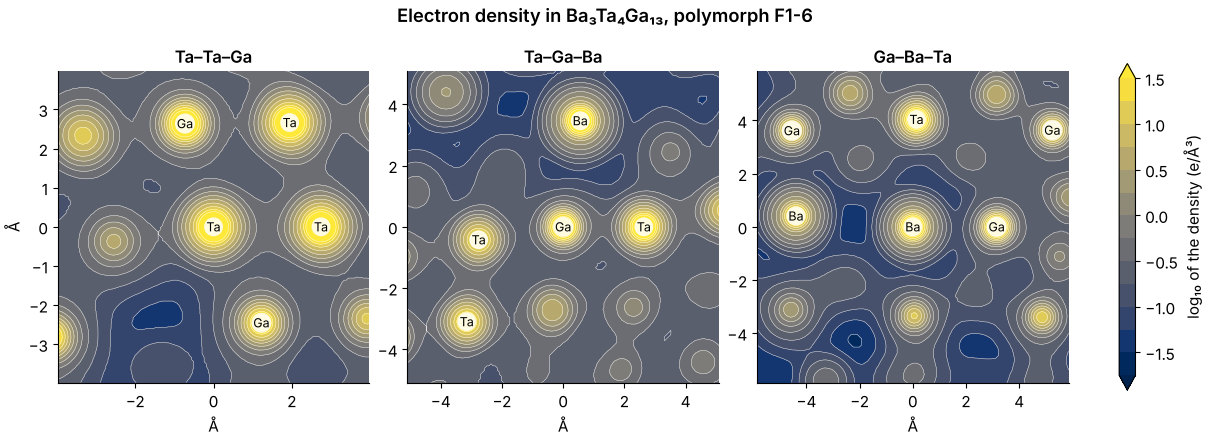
The density of all electrons in planes through Ta–Ta–Ga, Ta–Ga–Ba and Ga–Ba–Ta, with contours a quarter of a decade apart. Atoms within 0.35 Å of a plane are labelled.

The electron localisation function, ELF, is near 1 where electrons pair, 0.5 in a uniform gas, and near 0 between closed shells. It was found from the smooth valence orbitals on a grid of 28×50×150 points, so it is only qualitative near a nucleus, and means nothing inside the cores. These are its values along the same lines.

| Share | Ta–Ta | Ta–Ga | Ga–Ga | Ba–Ga | Ba–Ta | Ba–Ba |
| --- | --- | --- | --- | --- | --- | --- |
| 0.25 | 0.76 | 0.79 | 0.18 | 0.90 | 0.88 | 0.79 |
| 0.30 | 0.57 | 0.63 | 0.22 | 0.87 | 0.77 | 0.45 |
| 0.35 | 0.38 | 0.41 | 0.25 | 0.76 | 0.48 | 0.11 |
| 0.40 | 0.33 | 0.26 | 0.38 | 0.48 | 0.17 | 0.04 |
| 0.45 | 0.38 | 0.26 | 0.55 | 0.21 | 0.09 | 0.04 |
| 0.50 | 0.41 | 0.36 | 0.63 | 0.12 | 0.11 | 0.05 |
| 0.55 | 0.37 | 0.47 | 0.56 | 0.17 | 0.15 | 0.04 |
| 0.60 | 0.31 | 0.41 | 0.38 | 0.29 | 0.14 | 0.04 |
| 0.65 | 0.36 | 0.30 | 0.25 | 0.30 | 0.12 | 0.11 |
| 0.70 | 0.56 | 0.25 | 0.22 | 0.23 | 0.17 | 0.45 |
| 0.75 | 0.75 | 0.21 | 0.18 | 0.22 | 0.41 | 0.79 |

| Pair | Mean ELF where the density is least |
| --- | --- |
| Ta–Ta | 0.41 |
| Ta–Ga | 0.31 |
| Ga–Ga | 0.51 |
| Ba–Ga | 0.09 |
| Ba–Ta | 0.10 |
| Ba–Ba | 0.04 |

Its maxima above 0.6 that lie over 0.45 Å from every nucleus mark bonding pairs, lone pairs, or the closed outer shell of an anion or a cation. One this close to a heavy atom can lie inside its core. In a void with almost no density the function is unreliable. This is the highest beside each site.

| Nearest site | ELF | Fractional position | Distance (Å) | Next nearest | Its distance (Å) |
| --- | --- | --- | --- | --- | --- |
| Ba5 | 0.91 | 0.607 0.860 0.227 | 0.81 | Ga17 | 2.90 |
| Ba4 | 0.91 | 0.500 0.320 0.000 | 0.82 | Ga3 | 2.91 |
| Ba2 | 0.90 | 0.036 0.820 0.973 | 0.81 | Ga24 | 2.88 |
| Ba1 | 0.90 | 0.571 0.300 0.140 | 0.79 | Ga19 | 2.95 |
| Ba6 | 0.90 | 0.750 0.660 0.807 | 0.83 | Ga24 | 2.83 |
| Ba3 | 0.90 | 0.929 0.180 0.733 | 0.81 | Ga22 | 2.64 |
| Ta8 | 0.86 | 0.250 0.100 0.467 | 0.52 | Ga26 | 2.25 |
| Ta6 | 0.86 | 0.393 0.860 0.580 | 0.47 | Ga14 | 2.31 |
| Ta7 | 0.85 | 0.607 0.280 0.420 | 0.45 | Ga1 | 2.47 |
| Ta4 | 0.85 | 0.750 0.540 0.513 | 0.46 | Ga26 | 2.56 |
| Ta2 | 0.85 | 0.750 0.220 0.513 | 0.46 | Ta7 | 2.38 |
| Ta5 | 0.85 | 0.250 0.720 0.493 | 0.46 | Ta6 | 2.29 |
| Ta1 | 0.85 | 0.250 0.540 0.613 | 0.48 | Ga7 | 2.35 |
| Ta3 | 0.85 | 0.643 0.960 0.427 | 0.46 | Ta8 | 2.32 |
| Ga18 | 0.73 | 0.500 0.540 0.953 | 1.51 | Ba4 | 2.61 |
| Ga21 | 0.72 | 0.321 0.060 0.640 | 1.46 | Ta6 | 1.99 |
| Ga3 | 0.72 | 0.000 0.440 0.007 | 1.62 | Ba2 | 2.56 |
| Ga2 | 0.72 | 0.964 0.200 0.907 | 1.52 | Ga11 | 1.62 |
| Ga9 | 0.71 | 0.536 0.760 0.053 | 1.55 | Ga19 | 1.64 |
| Ga24 | 0.70 | 0.464 0.920 0.953 | 1.54 | Ba4 | 2.56 |
| Ga25 | 0.69 | 0.000 0.060 0.013 | 1.47 | Ba2 | 2.58 |
| Ga15 | 0.69 | 0.393 0.140 0.773 | 1.41 | Ga22 | 1.51 |
| Ga23 | 0.67 | 0.107 0.820 0.187 | 1.38 | Ga17 | 1.46 |
| Ga12 | 0.66 | 0.357 0.640 0.733 | 1.58 | Ga6 | 1.61 |
| Ga10 | 0.64 | 0.143 0.060 0.300 | 1.47 | Ga20 | 1.56 |
| Ga20 | 0.63 | 0.893 0.100 0.387 | 1.42 | Ta3 | 1.77 |
| Ga6 | 0.63 | 0.393 0.400 0.753 | 1.30 | Ga22 | 1.35 |
| Ga13 | 0.62 | 0.143 0.700 0.307 | 1.36 | Ga4 | 1.48 |
| Ga4 | 0.61 | 0.107 0.580 0.220 | 1.33 | Ga23 | 1.49 |
| Ga5 | 0.60 | 0.036 0.680 0.587 | 1.62 | Ta1 | 1.74 |

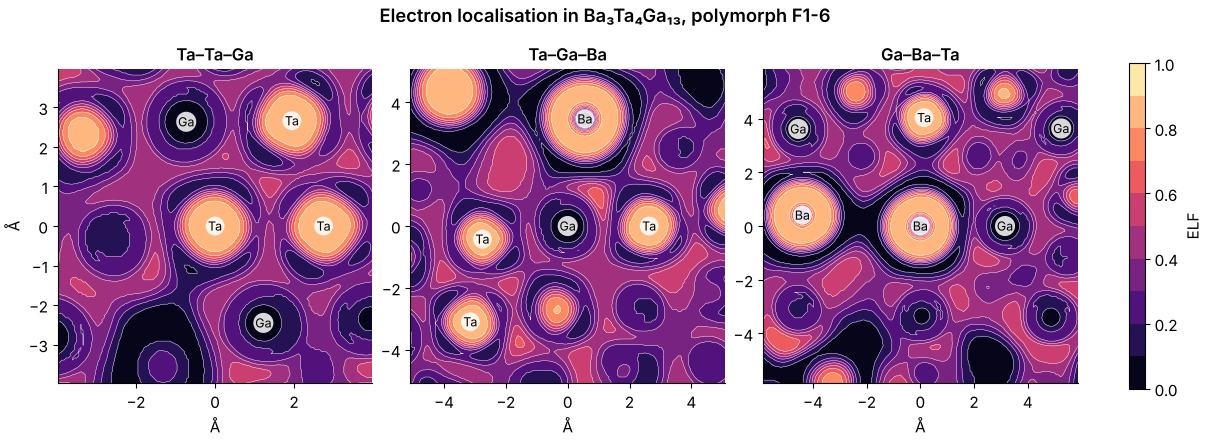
The electron localisation function of the valence electrons in planes through Ta–Ta–Ga, Ta–Ga–Ba and Ga–Ba–Ta. Atoms within 0.35 Å of a plane are labelled, and values inside their cores mean nothing. Any specks or ragged edges where the density is low are numerical noise.

VASP averages an electron's electrostatic energy in the smooth density over a small sphere round each nucleus. Between atoms of one element, a lower energy tends to bind the core electrons more tightly. It isn't a core level, which also feels exchange and correlation, and the true shape of the atom's own shells inside its sphere. So calculated core levels can split by more or less. These are VASP's values in eV, with the atoms in order of atomic number.

```
 average (electrostatic) potential at core
       1-114.1730       2-113.7312       3-113.5768       4-113.8058       5-113.7841
       6-113.9120       7-113.9073       8-113.8670       9-113.7461      10-113.9122
      11-113.7369      12-113.7774      13-113.6783      14-113.4387      15-113.8386
      16-113.9109      17-113.8098      18-113.5735      19-113.7446      20-113.6193
      21-113.4457      22-113.8432      23-113.8222      24-113.5820      25-113.6453
      26-113.5976      27 -85.3918      28 -85.8548      29 -85.4168      30 -85.8904
      31 -85.8004      32 -85.5273      33 -92.8155      34 -92.7351      35 -92.5939
      36 -92.5355      37 -92.6905      38 -92.9141      39 -93.1631      40 -92.5077
```

| Site | Energy at the core (eV) | Below the element's mean (eV) | Madelung potential of the Bader charges (V) |
| --- | --- | --- | --- |
| Ba1 | -85.392 | -0.26 | -7.89 |
| Ba2 | -85.855 | +0.21 | -5.78 |
| Ba3 | -85.417 | -0.23 | -8.02 |
| Ba4 | -85.890 | +0.24 | -5.72 |
| Ba5 | -85.800 | +0.15 | -8.11 |
| Ba6 | -85.527 | -0.12 | -8.20 |
| Ta1 | -92.816 | +0.07 | -5.18 |
| Ta2 | -92.735 | -0.01 | -4.00 |
| Ta3 | -92.594 | -0.15 | -3.34 |
| Ta4 | -92.535 | -0.21 | -3.01 |
| Ta5 | -92.691 | -0.05 | -3.93 |
| Ta6 | -92.914 | +0.17 | -4.58 |
| Ta7 | -93.163 | +0.42 | -5.71 |
| Ta8 | -92.508 | -0.24 | -2.45 |
| Ga1 | -114.173 | +0.42 | -2.47 |
| Ga2 | -113.731 | -0.02 | +1.69 |
| Ga3 | -113.577 | -0.17 | +4.40 |
| Ga4 | -113.806 | +0.06 | +0.18 |
| Ga5 | -113.784 | +0.03 | +3.38 |
| Ga6 | -113.912 | +0.16 | +1.40 |
| Ga7 | -113.907 | +0.16 | +1.81 |
| Ga8 | -113.867 | +0.12 | -1.47 |
| Ga9 | -113.746 | 0.00 | +1.37 |
| Ga10 | -113.912 | +0.16 | +0.67 |
| Ga11 | -113.737 | -0.01 | +1.53 |
| Ga12 | -113.777 | +0.03 | +2.30 |
| Ga13 | -113.678 | -0.07 | +0.91 |
| Ga14 | -113.439 | -0.31 | +6.39 |
| Ga15 | -113.839 | +0.09 | +1.18 |
| Ga16 | -113.911 | +0.16 | +0.71 |
| Ga17 | -113.810 | +0.06 | +1.31 |
| Ga18 | -113.573 | -0.18 | +4.24 |
| Ga19 | -113.745 | 0.00 | +1.75 |
| Ga20 | -113.619 | -0.13 | +2.72 |
| Ga21 | -113.446 | -0.30 | +3.80 |
| Ga22 | -113.843 | +0.09 | +0.75 |
| Ga23 | -113.822 | +0.07 | +1.24 |
| Ga24 | -113.582 | -0.17 | +4.27 |
| Ga25 | -113.645 | -0.10 | +4.20 |
| Ga26 | -113.598 | -0.15 | +5.82 |

The Madelung potentials are Ewald sums over point charges at the other nuclei. A higher one binds electrons more tightly, but it leaves out the atom's own charge and the shapes of its neighbours, so it need not follow small shifts. Their energy, E = ½ Σ qV, is -1.18 eV per atom with the Bader charges.

## Vibrations at the zone centre, in DFT: polymorph F1-6 of Ba3Ta4Ga13

### The relaxed cell

Frequencies are curvatures of the energy at its minimum, and a low one moves a lot with a small error in the structure. So the cell and the atoms were relaxed again with the settings that give the forces: r²SCAN+rVV10 in our DFT code, with projector-augmented waves up to 500 eV and a mesh of 8×5×2 k-points through Γ. All the runs here are without spin polarisation or spin–orbit coupling, so what follows holds for the unpolarised crystal only. Our DFT code's steps follow, between which the energy can also shift slightly as the basis follows the cell. The aim was forces under 0.004 eV/Å and stresses under 0.01 GPa.

| Step | Energy above the lowest (meV/atom) | Largest force component (eV/Å) | Pressure (GPa) |
| --- | --- | --- | --- |
| 1 | 0.364 | 0.1102 | 0.108 |
| 2 | 0.351 | 0.1699 | -0.091 |
| 3 | 0.048 | 0.0435 | -0.007 |
| 4 | 0.010 | 0.0305 | 0.003 |
| 5 | 0.002 | 0.0090 | 0.001 |
| 6 | 0.000 | 0.0038 | 0.001 |

The volume went from 21.400 to 21.444 Å³ per atom. The total energy at rest is -5345.8955 eV per atom, which compares only with runs of the same build and settings. The space group is Cm and the point group m. The primitive cell that it returned, averaged over that symmetry, has these vectors, as rows in Å. They fix the Cartesian axes x, y and z of every tensor below:

```
 0.0000   4.3935   0.0000
-1.2194   0.0000   8.0598
24.2169  -2.1968   0.0391
```

The conventional cell, to whose axes a, b and c the modes' labels refer, is:

```
-48.4338    0.0000   -0.0781
  0.0000    4.3935    0.0000
  1.2194    0.0000   -8.0598
```

| Atom | Fractional coordinates in the primitive cell |
| --- | --- |
| Ga1 | 0.81140 0.56629 0.62280 |
| Ga2 | 0.06467 0.96914 0.12933 |
| Ga3 | 0.96297 0.55956 0.92595 |
| Ga4 | 0.86414 0.46550 0.72829 |
| Ga5 | 0.18227 0.25626 0.36455 |
| Ga6 | 0.64786 0.54995 0.29572 |
| Ga7 | 0.18017 0.58822 0.36033 |
| Ga8 | 0.34646 0.63145 0.69293 |
| Ga9 | 0.45339 0.37075 0.90679 |
| Ga10 | 0.86716 0.80902 0.73433 |
| Ga11 | 0.06554 0.65113 0.13108 |
| Ga12 | 0.65232 0.21664 0.30464 |
| Ga13 | 0.81886 0.23197 0.63772 |
| Ga14 | 0.23977 0.10306 0.47953 |
| Ga15 | 0.60057 0.00298 0.20114 |
| Ga16 | 0.29503 0.38570 0.59006 |
| Ga17 | 0.91817 0.02397 0.83634 |
| Ga18 | 0.55488 0.46157 0.10975 |
| Ga19 | 0.45453 0.05537 0.90906 |
| Ga20 | 0.81753 0.90904 0.63506 |
| Ga21 | 0.69965 0.81846 0.39931 |
| Ga22 | 0.60083 0.67733 0.20165 |
| Ga23 | 0.91694 0.34763 0.83388 |
| Ga24 | 0.55545 0.14122 0.11091 |
| Ga25 | 0.96335 0.88349 0.92670 |
| Ga26 | 0.75485 0.62083 0.50969 |
| Ba1 | 0.41331 0.67699 0.82662 |
| Ba2 | 0.00651 0.26068 0.01302 |
| Ba3 | 0.14629 0.88798 0.29258 |
| Ba4 | 0.51204 0.76316 0.02408 |
| Ba5 | 0.36932 0.13227 0.73863 |
| Ba6 | 0.10687 0.34451 0.21373 |
| Ta1 | 0.70189 0.47619 0.40378 |
| Ta2 | 0.23355 0.77286 0.46710 |
| Ta3 | 0.29325 0.05950 0.58649 |
| Ta4 | 0.23464 0.42543 0.46928 |
| Ta5 | 0.76255 0.30117 0.52510 |
| Ta6 | 0.70778 0.14457 0.41556 |
| Ta7 | 0.28989 0.71698 0.57978 |
| Ta8 | 0.76124 0.94835 0.52248 |

On the 8×5×2 k-mesh, r²SCAN+rVV10 gives this structure no gap. The levels are filled as a metal's, with a Gaussian smearing of 0.1 eV, and the frequencies can depend on both that width and the mesh. The response to an electric field wasn't calculated, as that is done here only for gaps above 0.3 eV.

### Displaced cells and force constants

Each atom that symmetry doesn't relate to an earlier one was moved by 0.015 Å, in as many directions as its site's symmetry needs, and in both senses unless symmetry turns one into the other. That takes 160 cells, where there would be 240 without symmetry. Our DFT code returned these energies in eV (at zero smearing) and forces along x, y and z in eV/Å, with the shifts in Å:

```
at rest; energy -213835.821014
Ga1 0.00047 -0.00005 0.00272
Ga2 0.00029 0.00023 -0.00042
Ga3 -0.00019 0.00038 0.00111
Ga4 0.00169 0.00045 0.00109
Ga5 0.00029 0.00012 -0.00142
Ga6 -0.00051 -0.00041 -0.00026
Ga7 -0.00096 0.00040 0.00188
Ga8 0.00024 -0.00017 -0.00024
Ga9 -0.00062 -0.00024 -0.00031
Ga10 -0.00093 -0.00034 -0.00010
Ga11 -0.00019 -0.00034 0.00004
Ga12 -0.00046 -0.00037 -0.00047
Ga13 0.00131 -0.00054 0.00019
Ga14 0.00096 0.00009 0.00141
Ga15 -0.00073 0.00033 0.00036
Ga16 -0.00185 0.00029 -0.00102
Ga17 0.00054 0.00013 -0.00035
Ga18 -0.00002 -0.00047 -0.00007
Ga19 0.00083 -0.00022 -0.00003
Ga20 -0.00172 0.00019 -0.00094
Ga21 0.00021 -0.00065 -0.00089
Ga22 -0.00007 0.00133 0.00031
Ga23 0.00013 -0.00061 -0.00025
Ga24 -0.00014 -0.00029 0.00052
Ga25 -0.00081 0.00019 0.00019
Ga26 -0.00131 -0.00025 0.00014
Ba1 -0.00025 -0.00008 -0.00016
Ba2 0.00062 0.00016 0.00019
Ba3 0.00054 0.00014 -0.00108
Ba4 -0.00027 -0.00007 -0.00045
Ba5 -0.00033 0.00053 -0.00024
Ba6 -0.00051 -0.00073 0.00049
Ta1 0.00172 -0.00003 0.00176
Ta2 -0.00233 0.00203 -0.00025
Ta3 -0.00030 -0.00068 -0.00177
Ta4 -0.00121 -0.00014 -0.00186
Ta5 0.00127 -0.00021 -0.00249
Ta6 -0.00012 0.00054 0.00083
Ta7 0.00092 -0.00084 -0.00064
Ta8 0.00381 0.00022 0.00247

Ga1 moved by 0.01494 -0.00136 0.00002; energy -213835.820604
Ga1 -0.06516 0.00906 0.00280
Ga2 0.00011 0.00022 -0.00060
Ga3 -0.00126 0.00038 0.00256
Ga4 0.01621 0.00100 -0.00062
Ga5 0.00032 0.00015 -0.00171
Ga6 -0.00092 -0.00040 -0.00044
Ga7 -0.00123 0.00042 0.00175
Ga8 0.01227 -0.00251 0.00506
Ga9 -0.00181 -0.00025 -0.00091
Ga10 0.00336 -0.00008 0.00624
Ga11 -0.00004 -0.00034 0.00016
Ga12 -0.00042 -0.00036 -0.00015
Ga13 -0.00307 0.00004 -0.00750
Ga14 0.00150 0.00009 0.00111
Ga15 -0.00094 0.00032 0.00054
Ga16 -0.00995 -0.00336 0.00521
Ga17 0.00007 0.00022 -0.00004
Ga18 -0.00027 -0.00048 -0.00023
Ga19 0.00022 -0.00023 -0.00051
Ga20 -0.00476 0.00001 -0.00190
Ga21 -0.00043 -0.00073 -0.00063
Ga22 -0.00004 0.00135 0.00033
Ga23 0.00252 -0.00071 -0.00128
Ga24 -0.00011 -0.00028 0.00055
Ga25 0.00141 0.00023 -0.00008
Ga26 0.01452 -0.00024 -0.00515
Ba1 0.00072 -0.00006 0.00062
Ba2 0.00127 0.00015 -0.00025
Ba3 0.00061 0.00015 -0.00111
Ba4 -0.00087 -0.00009 0.00021
Ba5 0.00065 0.00048 -0.00261
Ba6 -0.00025 -0.00075 0.00055
Ta1 0.00022 0.00012 0.00183
Ta2 -0.00129 0.00245 0.00177
Ta3 -0.00035 -0.00061 -0.00011
Ta4 0.00627 -0.00057 0.00136
Ta5 0.01480 0.00033 0.00413
Ta6 -0.00120 0.00046 0.00100
Ta7 0.01472 -0.00578 -0.01403
Ta8 0.00259 0.00020 0.00207

Ga1 moved by -0.01494 0.00136 -0.00002; energy -213835.820441
Ga1 0.06525 -0.00941 0.00303
Ga2 0.00046 0.00024 -0.00025
Ga3 0.00089 0.00037 -0.00034
Ga4 -0.01152 -0.00007 0.00233
Ga5 0.00026 0.00009 -0.00115
Ga6 -0.00011 -0.00042 -0.00008
Ga7 -0.00071 0.00038 0.00200
Ga8 -0.01160 0.00195 -0.00524
Ga9 0.00059 -0.00023 0.00029
Ga10 -0.00506 -0.00057 -0.00622
Ga11 -0.00033 -0.00035 -0.00009
Ga12 -0.00051 -0.00037 -0.00079
Ga13 0.00557 -0.00113 0.00768
Ga14 0.00041 0.00009 0.00171
Ga15 -0.00053 0.00034 0.00018
Ga16 0.00653 0.00406 -0.00710
Ga17 0.00103 0.00004 -0.00065
Ga18 0.00024 -0.00047 0.00009
Ga19 0.00143 -0.00021 0.00043
Ga20 0.00135 0.00037 -0.00014
Ga21 0.00085 -0.00057 -0.00115
Ga22 -0.00011 0.00132 0.00029
Ga23 -0.00232 -0.00051 0.00076
Ga24 -0.00016 -0.00029 0.00048
Ga25 -0.00304 0.00015 0.00046
Ga26 -0.01796 -0.00027 0.00566
Ba1 -0.00115 -0.00010 -0.00094
Ba2 -0.00001 0.00016 0.00065
Ba3 0.00048 0.00012 -0.00105
Ba4 0.00035 -0.00006 -0.00110
Ba5 -0.00129 0.00059 0.00214
Ba6 -0.00077 -0.00070 0.00044
Ta1 0.00328 -0.00019 0.00174
Ta2 -0.00324 0.00160 -0.00228
Ta3 -0.00016 -0.00075 -0.00356
Ta4 -0.00874 0.00030 -0.00509
Ta5 -0.01269 -0.00076 -0.00963
Ta6 0.00096 0.00061 0.00063
Ta7 -0.01292 0.00441 0.01305
Ta8 0.00502 0.00024 0.00282

Ga1 moved by -0.00224 0.00000 0.01483; energy -213835.820455
Ga1 0.01045 -0.00005 -0.06679
Ga2 0.00028 0.00023 -0.00039
Ga3 0.00095 0.00038 0.00056
Ga4 -0.00410 0.00045 -0.00225
Ga5 0.00016 0.00012 -0.00105
Ga6 -0.00061 -0.00042 -0.00046
Ga7 -0.00069 0.00041 0.00162
Ga8 0.00339 -0.00017 -0.00360
Ga9 -0.00008 -0.00024 -0.00044
Ga10 0.00399 -0.00033 0.00146
Ga11 -0.00032 -0.00034 0.00000
Ga12 -0.00061 -0.00036 -0.00050
Ga13 -0.00415 -0.00056 0.01932
Ga14 0.00130 0.00009 0.00189
Ga15 -0.00080 0.00034 0.00040
Ga16 0.00822 0.00029 0.00920
Ga17 0.00220 0.00013 0.00000
Ga18 0.00026 -0.00048 0.00021
Ga19 0.00143 -0.00022 0.00035
Ga20 -0.00382 0.00018 0.02019
Ga21 0.00067 -0.00066 -0.00115
Ga22 -0.00025 0.00133 0.00027
Ga23 -0.00036 -0.00061 0.00142
Ga24 0.00009 -0.00029 0.00038
Ga25 -0.00201 0.00018 0.00045
Ga26 -0.00714 -0.00025 -0.00094
Ba1 0.00140 -0.00007 0.00000
Ba2 0.00014 0.00015 0.00050
Ba3 0.00042 0.00013 -0.00078
Ba4 -0.00009 -0.00007 -0.00090
Ba5 -0.00096 0.00054 0.00284
Ba6 -0.00050 -0.00073 0.00044
Ta1 0.00164 -0.00003 0.00223
Ta2 -0.00563 0.00201 -0.00005
Ta3 -0.00021 -0.00067 0.00361
Ta4 0.00130 -0.00013 -0.00007
Ta5 0.00725 -0.00021 -0.00132
Ta6 0.00045 0.00054 0.00121
Ta7 -0.01382 -0.00085 0.00779
Ta8 0.00017 0.00022 0.00437

Ga1 moved by 0.00224 0.00000 -0.01483; energy -213835.820518
Ga1 -0.00913 -0.00005 0.07267
Ga2 0.00029 0.00023 -0.00045
Ga3 -0.00133 0.00038 0.00164
Ga4 0.00778 0.00044 0.00450
Ga5 0.00042 0.00012 -0.00180
Ga6 -0.00043 -0.00041 -0.00006
Ga7 -0.00124 0.00039 0.00212
Ga8 -0.00302 -0.00017 0.00300
Ga9 -0.00114 -0.00024 -0.00018
Ga10 -0.00579 -0.00035 -0.00166
Ga11 -0.00006 -0.00034 0.00007
Ga12 -0.00032 -0.00037 -0.00043
Ga13 0.00707 -0.00053 -0.02032
Ga14 0.00062 0.00009 0.00095
Ga15 -0.00067 0.00032 0.00032
Ga16 -0.01228 0.00030 -0.01125
Ga17 -0.00109 0.00013 -0.00070
Ga18 -0.00028 -0.00047 -0.00035
Ga19 0.00023 -0.00022 -0.00041
Ga20 0.00027 0.00020 -0.02064
Ga21 -0.00026 -0.00064 -0.00062
Ga22 0.00011 0.00134 0.00035
Ga23 0.00061 -0.00061 -0.00196
Ga24 -0.00037 -0.00028 0.00065
Ga25 0.00037 0.00020 -0.00006
Ga26 0.00460 -0.00025 0.00122
Ba1 -0.00191 -0.00008 -0.00035
Ba2 0.00110 0.00016 -0.00011
Ba3 0.00066 0.00014 -0.00137
Ba4 -0.00043 -0.00008 0.00002
Ba5 0.00033 0.00053 -0.00333
Ba6 -0.00051 -0.00072 0.00055
Ta1 0.00181 -0.00003 0.00128
Ta2 0.00111 0.00203 -0.00044
Ta3 -0.00052 -0.00068 -0.00728
Ta4 -0.00367 -0.00015 -0.00363
Ta5 -0.00503 -0.00021 -0.00395
Ta6 -0.00065 0.00053 0.00042
Ta7 0.01532 -0.00084 -0.00894
Ta8 0.00744 0.00022 0.00055

Ga2 moved by 0.01494 -0.00136 0.00002; energy -213835.820739
Ga1 0.00030 -0.00006 0.00269
Ga2 -0.03008 0.00738 -0.00394
Ga3 0.00018 0.00037 0.00112
Ga4 0.00159 0.00044 0.00087
Ga5 0.00063 0.00013 -0.00147
Ga6 -0.00041 -0.00050 -0.00059
Ga7 -0.00099 0.00040 0.00162
Ga8 0.00015 -0.00018 -0.00039
Ga9 -0.00099 -0.00024 -0.00027
Ga10 -0.00102 -0.00033 0.00010
Ga11 -0.00003 -0.00064 -0.00672
Ga12 -0.00100 -0.00029 -0.00213
Ga13 0.00136 -0.00053 0.00024
Ga14 0.00076 0.00009 0.00148
Ga15 0.01827 -0.00220 0.00359
Ga16 -0.00171 0.00028 -0.00105
Ga17 0.00050 0.00013 -0.00057
Ga18 0.00298 -0.00035 0.00130
Ga19 0.00062 -0.00021 -0.00015
Ga20 -0.00183 0.00019 -0.00092
Ga21 0.00009 -0.00064 -0.00074
Ga22 0.00134 0.00126 -0.00131
Ga23 0.00023 -0.00061 -0.00018
Ga24 -0.00624 -0.00392 -0.00047
Ga25 -0.00125 0.00018 0.00026
Ga26 -0.00119 -0.00025 0.00009
Ba1 -0.00002 -0.00007 -0.00022
Ba2 0.00364 0.00003 -0.00042
Ba3 -0.00012 0.00011 -0.00033
Ba4 0.00717 -0.00077 0.00524
Ba5 -0.00049 0.00053 -0.00015
Ba6 0.00231 -0.00062 0.00518
Ta1 0.00104 0.00002 0.00143
Ta2 -0.00136 0.00200 -0.00004
Ta3 0.00004 -0.00065 -0.00161
Ta4 -0.00130 -0.00014 -0.00196
Ta5 0.00101 -0.00020 -0.00243
Ta6 0.00086 0.00048 0.00106
Ta7 0.00104 -0.00085 -0.00057
Ta8 0.00391 0.00025 0.00235

Ga2 moved by -0.01494 0.00136 -0.00002; energy -213835.820828
Ga1 0.00064 -0.00004 0.00275
Ga2 0.03029 -0.00691 0.00285
Ga3 -0.00056 0.00038 0.00109
Ga4 0.00178 0.00045 0.00131
Ga5 -0.00005 0.00011 -0.00137
Ga6 -0.00060 -0.00032 0.00008
Ga7 -0.00093 0.00039 0.00212
Ga8 0.00032 -0.00017 -0.00010
Ga9 -0.00025 -0.00024 -0.00035
Ga10 -0.00084 -0.00035 -0.00029
Ga11 -0.00044 -0.00003 0.00693
Ga12 0.00009 -0.00045 0.00119
Ga13 0.00125 -0.00056 0.00013
Ga14 0.00116 0.00009 0.00135
Ga15 -0.01939 0.00267 -0.00273
Ga16 -0.00198 0.00031 -0.00098
Ga17 0.00057 0.00013 -0.00011
Ga18 -0.00301 -0.00060 -0.00142
Ga19 0.00101 -0.00023 0.00008
Ga20 -0.00161 0.00019 -0.00096
Ga21 0.00034 -0.00066 -0.00104
Ga22 -0.00148 0.00140 0.00189
Ga23 0.00003 -0.00060 -0.00032
Ga24 0.00605 0.00349 0.00148
Ga25 -0.00033 0.00020 0.00012
Ga26 -0.00142 -0.00026 0.00020
Ba1 -0.00048 -0.00008 -0.00011
Ba2 -0.00247 0.00028 0.00089
Ba3 0.00135 0.00015 -0.00185
Ba4 -0.00783 0.00068 -0.00630
Ba5 -0.00016 0.00054 -0.00033
Ba6 -0.00331 -0.00083 -0.00408
Ta1 0.00239 -0.00008 0.00208
Ta2 -0.00330 0.00205 -0.00044
Ta3 -0.00064 -0.00070 -0.00193
Ta4 -0.00111 -0.00014 -0.00175
Ta5 0.00153 -0.00021 -0.00256
Ta6 -0.00111 0.00060 0.00061
Ta7 0.00078 -0.00084 -0.00070
Ta8 0.00372 0.00020 0.00259

Ga2 moved by -0.00224 0.00000 0.01483; energy -213835.820318
Ga1 0.00032 -0.00005 0.00273
Ga2 0.00154 0.00024 -0.09299
Ga3 -0.00061 0.00037 0.00054
Ga4 0.00169 0.00044 0.00099
Ga5 0.00040 0.00012 -0.00126
Ga6 -0.00093 -0.00041 0.00081
Ga7 -0.00059 0.00039 0.00148
Ga8 0.00015 -0.00018 -0.00023
Ga9 -0.00062 -0.00024 -0.00030
Ga10 -0.00089 -0.00033 0.00013
Ga11 -0.00951 -0.00035 0.04506
Ga12 -0.00046 -0.00035 -0.00029
Ga13 0.00128 -0.00054 0.00014
Ga14 0.00090 0.00009 0.00146
Ga15 0.00687 0.00031 -0.00026
Ga16 -0.00188 0.00030 -0.00115
Ga17 0.00061 0.00012 -0.00062
Ga18 0.00171 -0.00048 0.00032
Ga19 0.00102 -0.00022 0.00013
Ga20 -0.00158 0.00019 -0.00101
Ga21 0.00021 -0.00066 -0.00102
Ga22 -0.00357 0.00134 -0.00039
Ga23 0.00032 -0.00062 0.00000
Ga24 -0.01036 -0.00029 0.02793
Ga25 -0.00104 0.00018 0.00061
Ga26 -0.00115 -0.00025 0.00016
Ba1 -0.00009 -0.00007 -0.00007
Ba2 0.00026 0.00016 0.00172
Ba3 0.00077 0.00013 -0.00087
Ba4 0.00606 -0.00006 0.00150
Ba5 -0.00049 0.00054 -0.00025
Ba6 0.00721 -0.00072 0.01692
Ta1 0.00029 -0.00002 0.00148
Ta2 -0.00206 0.00203 0.00032
Ta3 -0.00023 -0.00068 -0.00174
Ta4 -0.00115 -0.00015 -0.00187
Ta5 0.00113 -0.00020 -0.00255
Ta6 -0.00003 0.00053 0.00085
Ta7 0.00084 -0.00085 -0.00063
Ta8 0.00364 0.00022 0.00223

Ga2 moved by 0.00224 0.00000 -0.01483; energy -213835.820318
Ga1 0.00062 -0.00005 0.00271
Ga2 -0.00111 0.00022 0.09427
Ga3 0.00023 0.00038 0.00166
Ga4 0.00168 0.00045 0.00120
Ga5 0.00018 0.00013 -0.00158
Ga6 -0.00008 -0.00042 -0.00133
Ga7 -0.00135 0.00040 0.00227
Ga8 0.00032 -0.00017 -0.00026
Ga9 -0.00061 -0.00024 -0.00032
Ga10 -0.00097 -0.00034 -0.00032
Ga11 0.00955 -0.00034 -0.04782
Ga12 -0.00047 -0.00038 -0.00065
Ga13 0.00133 -0.00054 0.00022
Ga14 0.00103 0.00009 0.00137
Ga15 -0.00848 0.00035 0.00092
Ga16 -0.00182 0.00029 -0.00088
Ga17 0.00047 0.00013 -0.00007
Ga18 -0.00174 -0.00047 -0.00046
Ga19 0.00063 -0.00022 -0.00020
Ga20 -0.00186 0.00019 -0.00087
Ga21 0.00022 -0.00065 -0.00075
Ga22 0.00337 0.00133 0.00101
Ga23 -0.00005 -0.00060 -0.00050
Ga24 0.00985 -0.00029 -0.02658
Ga25 -0.00058 0.00019 -0.00022
Ga26 -0.00147 -0.00026 0.00013
Ba1 -0.00041 -0.00008 -0.00025
Ba2 0.00091 0.00015 -0.00128
Ba3 0.00033 0.00014 -0.00128
Ba4 -0.00672 -0.00008 -0.00242
Ba5 -0.00017 0.00053 -0.00023
Ba6 -0.00790 -0.00073 -0.01553
Ta1 0.00317 -0.00004 0.00204
Ta2 -0.00261 0.00202 -0.00082
Ta3 -0.00037 -0.00067 -0.00180
Ta4 -0.00127 -0.00013 -0.00184
Ta5 0.00142 -0.00022 -0.00243
Ta6 -0.00024 0.00054 0.00081
Ta7 0.00099 -0.00084 -0.00066
Ta8 0.00398 0.00023 0.00272

Ga3 moved by 0.01494 -0.00136 0.00002; energy -213835.820619
Ga1 -0.00059 -0.00005 0.00371
Ga2 0.00065 0.00023 -0.00079
Ga3 -0.05271 0.00627 -0.00835
Ga4 0.00242 0.00040 0.00194
Ga5 0.00039 0.00013 -0.00130
Ga6 -0.00042 -0.00041 -0.00014
Ga7 -0.00078 0.00040 0.00164
Ga8 0.00084 -0.00020 0.00001
Ga9 -0.00804 -0.00402 0.00172
Ga10 -0.00102 -0.00033 -0.00079
Ga11 -0.00060 -0.00037 0.00004
Ga12 -0.00052 -0.00037 -0.00042
Ga13 0.00243 -0.00054 -0.00017
Ga14 0.00096 0.00010 0.00161
Ga15 -0.00098 0.00034 0.00064
Ga16 -0.00177 0.00031 -0.00110
Ga17 0.00302 0.00000 -0.00085
Ga18 0.00172 -0.00047 0.00083
Ga19 0.00353 -0.00012 0.00203
Ga20 -0.00215 0.00017 -0.00089
Ga21 0.00004 -0.00066 -0.00086
Ga22 0.00020 0.00134 -0.00018
Ga23 0.02720 0.00018 0.01234
Ga24 0.00124 -0.00028 0.00061
Ga25 -0.00480 -0.00051 -0.00440
Ga26 -0.00113 -0.00023 0.00006
Ba1 0.01198 -0.00131 -0.00436
Ba2 0.00523 0.00018 -0.00420
Ba3 0.00095 0.00014 -0.00113
Ba4 0.00671 -0.00094 0.00423
Ba5 0.00028 0.00047 -0.00029
Ba6 -0.00057 -0.00073 0.00056
Ta1 0.00184 -0.00004 0.00120
Ta2 -0.00100 0.00202 -0.00044
Ta3 -0.00057 -0.00071 -0.00253
Ta4 -0.00134 -0.00015 -0.00217
Ta5 0.00205 -0.00022 -0.00236
Ta6 -0.00006 0.00054 0.00120
Ta7 0.00046 -0.00081 0.00031
Ta8 0.00491 0.00025 0.00304

Ga3 moved by -0.01494 0.00136 -0.00002; energy -213835.820609
Ga1 0.00155 -0.00006 0.00174
Ga2 -0.00008 0.00023 -0.00006
Ga3 0.05309 -0.00554 0.01147
Ga4 0.00093 0.00049 0.00021
Ga5 0.00019 0.00011 -0.00154
Ga6 -0.00059 -0.00041 -0.00037
Ga7 -0.00115 0.00039 0.00211
Ga8 -0.00038 -0.00015 -0.00051
Ga9 0.00687 0.00356 -0.00224
Ga10 -0.00088 -0.00035 0.00060
Ga11 0.00022 -0.00032 0.00004
Ga12 -0.00041 -0.00036 -0.00053
Ga13 0.00016 -0.00055 0.00052
Ga14 0.00095 0.00008 0.00122
Ga15 -0.00048 0.00032 0.00009
Ga16 -0.00192 0.00028 -0.00092
Ga17 -0.00195 0.00026 0.00022
Ga18 -0.00176 -0.00048 -0.00097
Ga19 -0.00195 -0.00032 -0.00211
Ga20 -0.00128 0.00021 -0.00098
Ga21 0.00037 -0.00065 -0.00092
Ga22 -0.00034 0.00133 0.00079
Ga23 -0.02776 -0.00142 -0.01390
Ga24 -0.00153 -0.00029 0.00041
Ga25 0.00334 0.00088 0.00469
Ga26 -0.00148 -0.00027 0.00022
Ba1 -0.01279 0.00123 0.00413
Ba2 -0.00383 0.00014 0.00435
Ba3 0.00013 0.00013 -0.00103
Ba4 -0.00712 0.00073 -0.00489
Ba5 -0.00089 0.00060 -0.00019
Ba6 -0.00045 -0.00072 0.00043
Ta1 0.00159 -0.00002 0.00230
Ta2 -0.00362 0.00203 -0.00004
Ta3 -0.00003 -0.00064 -0.00100
Ta4 -0.00110 -0.00013 -0.00155
Ta5 0.00047 -0.00019 -0.00263
Ta6 -0.00016 0.00054 0.00047
Ta7 0.00136 -0.00088 -0.00158
Ta8 0.00270 0.00020 0.00192

Ga3 moved by -0.00224 0.00000 0.01483; energy -213835.820352
Ga1 0.00207 -0.00005 0.00225
Ga2 0.00025 0.00022 -0.00092
Ga3 -0.00156 0.00037 -0.08628
Ga4 0.00094 0.00045 0.00132
Ga5 0.00022 0.00013 -0.00133
Ga6 -0.00050 -0.00042 -0.00050
Ga7 -0.00104 0.00040 0.00170
Ga8 -0.00082 -0.00017 -0.00119
Ga9 -0.00960 -0.00024 0.02615
Ga10 -0.00187 -0.00034 -0.00032
Ga11 -0.00036 -0.00034 0.00040
Ga12 -0.00056 -0.00036 -0.00048
Ga13 0.00155 -0.00053 0.00084
Ga14 0.00108 0.00008 0.00119
Ga15 -0.00089 0.00034 0.00042
Ga16 -0.00178 0.00028 -0.00050
Ga17 -0.00097 0.00013 0.00228
Ga18 0.00070 -0.00048 -0.00011
Ga19 0.00143 -0.00022 -0.00104
Ga20 -0.00164 0.00018 -0.00105
Ga21 0.00042 -0.00066 -0.00094
Ga22 -0.00019 0.00134 0.00019
Ga23 0.02181 -0.00059 0.01632
Ga24 0.00026 -0.00028 0.00105
Ga25 -0.00450 0.00018 0.02728
Ga26 -0.00101 -0.00025 0.00033
Ba1 -0.00685 -0.00008 -0.00031
Ba2 -0.00902 0.00016 0.01011
Ba3 0.00051 0.00014 -0.00111
Ba4 0.00824 -0.00008 0.00432
Ba5 0.00204 0.00053 0.00100
Ba6 -0.00048 -0.00074 0.00069
Ta1 0.00169 -0.00003 0.00205
Ta2 -0.00287 0.00203 0.00011
Ta3 -0.00061 -0.00067 -0.00095
Ta4 -0.00113 -0.00013 -0.00148
Ta5 0.00046 -0.00023 -0.00279
Ta6 0.00018 0.00054 0.00087
Ta7 0.00032 -0.00085 -0.00145
Ta8 0.00407 0.00023 0.00190

Ga3 moved by 0.00224 0.00000 -0.01483; energy -213835.820395
Ga1 -0.00113 -0.00005 0.00319
Ga2 0.00033 0.00024 0.00008
Ga3 0.00193 0.00038 0.08741
Ga4 0.00246 0.00044 0.00085
Ga5 0.00036 0.00011 -0.00152
Ga6 -0.00051 -0.00040 -0.00001
Ga7 -0.00089 0.00039 0.00205
Ga8 0.00131 -0.00018 0.00071
Ga9 0.00815 -0.00024 -0.02719
Ga10 0.00002 -0.00034 0.00010
Ga11 -0.00001 -0.00034 -0.00032
Ga12 -0.00037 -0.00037 -0.00046
Ga13 0.00105 -0.00055 -0.00049
Ga14 0.00084 0.00010 0.00163
Ga15 -0.00058 0.00032 0.00030
Ga16 -0.00191 0.00030 -0.00152
Ga17 0.00206 0.00012 -0.00286
Ga18 -0.00074 -0.00047 -0.00003
Ga19 0.00020 -0.00022 0.00096
Ga20 -0.00182 0.00020 -0.00082
Ga21 0.00000 -0.00064 -0.00083
Ga22 0.00005 0.00133 0.00042
Ga23 -0.02217 -0.00063 -0.01716
Ga24 -0.00055 -0.00029 -0.00003
Ga25 0.00255 0.00019 -0.02482
Ga26 -0.00160 -0.00026 -0.00005
Ba1 0.00630 -0.00007 -0.00004
Ba2 0.01061 0.00015 -0.01000
Ba3 0.00057 0.00013 -0.00105
Ba4 -0.00869 -0.00007 -0.00519
Ba5 -0.00266 0.00054 -0.00147
Ba6 -0.00054 -0.00072 0.00030
Ta1 0.00174 -0.00003 0.00147
Ta2 -0.00177 0.00202 -0.00061
Ta3 0.00003 -0.00068 -0.00257
Ta4 -0.00130 -0.00015 -0.00223
Ta5 0.00208 -0.00019 -0.00219
Ta6 -0.00042 0.00053 0.00080
Ta7 0.00149 -0.00084 0.00019
Ta8 0.00354 0.00022 0.00304

Ga4 moved by 0.01494 -0.00136 0.00002; energy -213835.820514
Ga1 0.01379 0.00046 -0.00097
Ga2 0.00019 0.00022 -0.00043
Ga3 0.00058 0.00032 0.00047
Ga4 -0.06975 0.00224 0.00274
Ga5 0.00040 0.00013 -0.00148
Ga6 -0.00046 -0.00044 -0.00027
Ga7 -0.00107 0.00039 0.00181
Ga8 0.00933 -0.00196 -0.00587
Ga9 -0.00151 -0.00014 0.00082
Ga10 0.00416 0.00077 -0.00675
Ga11 -0.00040 -0.00034 0.00002
Ga12 -0.00063 -0.00036 -0.00047
Ga13 0.01982 -0.00061 0.01454
Ga14 0.00138 0.00007 0.00105
Ga15 -0.00079 0.00033 0.00037
Ga16 0.00107 0.00023 -0.00196
Ga17 -0.00055 0.00014 0.00124
Ga18 0.00013 -0.00047 -0.00005
Ga19 0.00132 -0.00027 -0.00063
Ga20 -0.00177 0.00005 -0.00032
Ga21 0.00022 -0.00060 -0.00084
Ga22 -0.00021 0.00132 0.00027
Ga23 0.01081 -0.00095 -0.00129
Ga24 -0.00001 -0.00028 0.00054
Ga25 -0.00149 0.00020 0.00078
Ga26 -0.00105 -0.00025 0.00045
Ba1 0.00963 -0.00071 0.01040
Ba2 0.00118 0.00018 0.00045
Ba3 0.00074 0.00015 -0.00108
Ba4 -0.00013 -0.00010 -0.00094
Ba5 -0.00240 0.00006 -0.00470
Ba6 -0.00046 -0.00072 0.00050
Ta1 0.00175 -0.00006 0.00157
Ta2 -0.00333 0.00184 -0.00049
Ta3 -0.00179 -0.00075 -0.00547
Ta4 0.00071 -0.00006 -0.00157
Ta5 0.00066 -0.00036 -0.00328
Ta6 -0.00015 0.00053 0.00105
Ta7 0.00431 -0.00043 -0.00200
Ta8 0.00575 0.00022 0.00178

Ga4 moved by -0.01494 0.00136 -0.00002; energy -213835.820440
Ga1 -0.01395 -0.00059 0.00683
Ga2 0.00038 0.00024 -0.00041
Ga3 -0.00091 0.00043 0.00177
Ga4 0.07382 -0.00134 -0.00015
Ga5 0.00019 0.00011 -0.00137
Ga6 -0.00055 -0.00039 -0.00024
Ga7 -0.00087 0.00040 0.00194
Ga8 -0.00882 0.00174 0.00561
Ga9 0.00030 -0.00035 -0.00145
Ga10 -0.00594 -0.00146 0.00648
Ga11 0.00003 -0.00035 0.00006
Ga12 -0.00030 -0.00037 -0.00047
Ga13 -0.01775 -0.00050 -0.01503
Ga14 0.00055 0.00011 0.00177
Ga15 -0.00067 0.00033 0.00036
Ga16 -0.00485 0.00036 -0.00007
Ga17 0.00167 0.00011 -0.00196
Ga18 -0.00016 -0.00048 -0.00009
Ga19 0.00031 -0.00016 0.00058
Ga20 -0.00166 0.00033 -0.00159
Ga21 0.00020 -0.00071 -0.00094
Ga22 0.00007 0.00135 0.00034
Ga23 -0.00978 -0.00027 0.00050
Ga24 -0.00027 -0.00029 0.00049
Ga25 -0.00010 0.00018 -0.00043
Ga26 -0.00155 -0.00026 -0.00017
Ba1 -0.00995 0.00051 -0.01052
Ba2 0.00004 0.00013 -0.00006
Ba3 0.00034 0.00012 -0.00108
Ba4 -0.00042 -0.00005 0.00005
Ba5 0.00172 0.00099 0.00424
Ba6 -0.00056 -0.00074 0.00049
Ta1 0.00168 0.00000 0.00193
Ta2 -0.00125 0.00221 -0.00001
Ta3 0.00121 -0.00060 0.00195
Ta4 -0.00317 -0.00022 -0.00214
Ta5 0.00176 -0.00005 -0.00176
Ta6 -0.00006 0.00054 0.00061
Ta7 -0.00261 -0.00125 0.00074
Ta8 0.00185 0.00022 0.00321

Ga4 moved by -0.00224 0.00000 0.01483; energy -213835.820614
Ga1 -0.00308 -0.00006 -0.00032
Ga2 0.00008 0.00023 -0.00056
Ga3 0.00054 0.00038 0.00159
Ga4 0.01442 0.00043 -0.06709
Ga5 0.00016 0.00011 -0.00134
Ga6 -0.00052 -0.00041 -0.00018
Ga7 -0.00082 0.00039 0.00192
Ga8 -0.01423 -0.00017 0.00846
Ga9 -0.00033 -0.00025 0.00038
Ga10 0.00252 -0.00033 0.02457
Ga11 -0.00022 -0.00034 0.00018
Ga12 -0.00019 -0.00036 -0.00051
Ga13 0.00604 -0.00055 0.01094
Ga14 0.00114 0.00009 0.00118
Ga15 -0.00092 0.00033 0.00061
Ga16 -0.00205 0.00030 -0.00064
Ga17 -0.00246 0.00014 -0.00114
Ga18 0.00032 -0.00048 -0.00003
Ga19 0.00074 -0.00023 0.00006
Ga20 0.00008 0.00017 -0.00220
Ga21 0.00017 -0.00064 -0.00083
Ga22 -0.00005 0.00133 0.00008
Ga23 -0.00150 -0.00061 0.00430
Ga24 0.00014 -0.00028 0.00058
Ga25 0.00083 0.00020 -0.00058
Ga26 -0.00249 -0.00026 -0.00057
Ba1 0.00347 -0.00008 0.00230
Ba2 0.00007 0.00015 0.00014
Ba3 0.00049 0.00013 -0.00092
Ba4 -0.00042 -0.00006 0.00026
Ba5 -0.00257 0.00054 0.01399
Ba6 -0.00052 -0.00072 0.00042
Ta1 0.00201 -0.00002 0.00188
Ta2 -0.00243 0.00202 -0.00032
Ta3 0.00009 -0.00066 0.00262
Ta4 -0.00185 -0.00015 -0.00109
Ta5 -0.00037 -0.00021 -0.00243
Ta6 0.00001 0.00055 0.00046
Ta7 0.00157 -0.00085 0.00070
Ta8 0.00212 0.00022 0.00314

Ga4 moved by 0.00224 0.00000 -0.01483; energy -213835.820379
Ga1 0.00399 -0.00005 0.00569
Ga2 0.00049 0.00023 -0.00029
Ga3 -0.00095 0.00037 0.00066
Ga4 -0.01024 0.00046 0.06853
Ga5 0.00043 0.00013 -0.00151
Ga6 -0.00049 -0.00041 -0.00033
Ga7 -0.00110 0.00040 0.00184
Ga8 0.01423 -0.00017 -0.00886
Ga9 -0.00089 -0.00024 -0.00102
Ga10 -0.00449 -0.00035 -0.02321
Ga11 -0.00016 -0.00035 -0.00010
Ga12 -0.00073 -0.00037 -0.00043
Ga13 -0.00406 -0.00054 -0.01103
Ga14 0.00078 0.00010 0.00164
Ga15 -0.00054 0.00033 0.00011
Ga16 -0.00164 0.00028 -0.00136
Ga17 0.00351 0.00012 0.00041
Ga18 -0.00035 -0.00047 -0.00012
Ga19 0.00090 -0.00021 -0.00012
Ga20 -0.00352 0.00021 0.00029
Ga21 0.00024 -0.00067 -0.00095
Ga22 -0.00009 0.00133 0.00053
Ga23 0.00187 -0.00061 -0.00485
Ga24 -0.00042 -0.00029 0.00045
Ga25 -0.00243 0.00017 0.00094
Ga26 -0.00017 -0.00025 0.00085
Ba1 -0.00383 -0.00007 -0.00263
Ba2 0.00117 0.00016 0.00024
Ba3 0.00060 0.00014 -0.00123
Ba4 -0.00011 -0.00008 -0.00115
Ba5 0.00205 0.00053 -0.01487
Ba6 -0.00051 -0.00073 0.00057
Ta1 0.00144 -0.00004 0.00163
Ta2 -0.00222 0.00203 -0.00017
Ta3 -0.00064 -0.00070 -0.00612
Ta4 -0.00058 -0.00013 -0.00263
Ta5 0.00297 -0.00021 -0.00254
Ta6 -0.00027 0.00052 0.00119
Ta7 0.00025 -0.00084 -0.00192
Ta8 0.00550 0.00022 0.00186

Ga5 moved by 0.01494 -0.00136 0.00002; energy -213835.820401
Ga1 0.00049 -0.00002 0.00260
Ga2 0.00062 0.00024 -0.00027
Ga3 -0.00009 0.00038 0.00105
Ga4 0.00179 0.00045 0.00097
Ga5 -0.10676 0.01383 -0.02552
Ga6 0.00242 -0.00049 -0.00279
Ga7 -0.00156 0.00025 -0.00249
Ga8 0.00029 -0.00017 -0.00047
Ga9 -0.00054 -0.00024 -0.00037
Ga10 -0.00089 -0.00032 -0.00005
Ga11 -0.00039 -0.00035 -0.00013
Ga12 0.02454 -0.00472 0.00534
Ga13 0.00132 -0.00056 0.00008
Ga14 0.00675 0.00021 0.00122
Ga15 -0.00077 0.00034 -0.00049
Ga16 -0.00214 0.00030 -0.00175
Ga17 0.00061 0.00014 -0.00020
Ga18 0.00065 -0.00049 0.00006
Ga19 0.00086 -0.00022 0.00011
Ga20 -0.00175 0.00019 -0.00075
Ga21 0.00051 -0.00060 -0.00134
Ga22 0.00088 0.00132 0.00038
Ga23 0.00028 -0.00062 -0.00019
Ga24 -0.00025 -0.00028 0.00065
Ga25 -0.00083 0.00020 0.00023
Ga26 0.00043 -0.00027 0.00097
Ba1 -0.00020 -0.00007 -0.00005
Ba2 0.00040 0.00015 0.00025
Ba3 0.00458 0.00001 0.00600
Ba4 -0.00049 -0.00008 -0.00067
Ba5 -0.00051 0.00053 -0.00015
Ba6 0.00120 -0.00059 0.00020
Ta1 -0.00214 -0.00337 0.00201
Ta2 -0.00302 0.00213 0.00281
Ta3 0.00056 -0.00063 -0.00172
Ta4 0.05401 -0.00009 0.03279
Ta5 0.00555 -0.00019 -0.00069
Ta6 0.01094 -0.00550 -0.01718
Ta7 -0.00088 -0.00091 -0.00259
Ta8 0.00353 0.00010 0.00213

Ga5 moved by -0.01494 0.00136 -0.00002; energy -213835.820026
Ga1 0.00043 -0.00008 0.00284
Ga2 -0.00006 0.00022 -0.00059
Ga3 -0.00029 0.00037 0.00116
Ga4 0.00159 0.00045 0.00121
Ga5 0.10511 -0.01346 0.02182
Ga6 -0.00341 -0.00033 0.00227
Ga7 -0.00035 0.00052 0.00619
Ga8 0.00018 -0.00018 -0.00001
Ga9 -0.00070 -0.00024 -0.00025
Ga10 -0.00098 -0.00036 -0.00013
Ga11 0.00002 -0.00033 0.00020
Ga12 -0.02552 0.00433 -0.00648
Ga13 0.00130 -0.00052 0.00028
Ga14 -0.00479 -0.00002 0.00154
Ga15 -0.00073 0.00033 0.00121
Ga16 -0.00151 0.00029 -0.00026
Ga17 0.00047 0.00012 -0.00049
Ga18 -0.00068 -0.00046 -0.00019
Ga19 0.00078 -0.00021 -0.00018
Ga20 -0.00167 0.00019 -0.00113
Ga21 -0.00014 -0.00070 -0.00042
Ga22 -0.00107 0.00134 0.00023
Ga23 -0.00001 -0.00060 -0.00031
Ga24 -0.00002 -0.00029 0.00038
Ga25 -0.00078 0.00018 0.00016
Ga26 -0.00305 -0.00023 -0.00070
Ba1 -0.00031 -0.00008 -0.00028
Ba2 0.00085 0.00016 0.00013
Ba3 -0.00342 0.00026 -0.00814
Ba4 -0.00004 -0.00007 -0.00022
Ba5 -0.00016 0.00054 -0.00033
Ba6 -0.00251 -0.00086 0.00086
Ta1 0.00553 0.00319 0.00134
Ta2 -0.00170 0.00193 -0.00323
Ta3 -0.00117 -0.00073 -0.00182
Ta4 -0.05412 -0.00015 -0.03485
Ta5 -0.00295 -0.00023 -0.00427
Ta6 -0.01097 0.00617 0.01838
Ta7 0.00270 -0.00078 0.00131
Ta8 0.00413 0.00035 0.00279

Ga5 moved by -0.00224 0.00000 0.01483; energy -213835.820371
Ga1 0.00018 -0.00005 0.00307
Ga2 0.00019 0.00023 -0.00029
Ga3 -0.00008 0.00037 0.00123
Ga4 0.00162 0.00045 0.00119
Ga5 -0.00741 0.00012 -0.09487
Ga6 -0.00549 -0.00041 0.00196
Ga7 -0.00946 0.00040 0.02879
Ga8 0.00067 -0.00017 -0.00048
Ga9 -0.00068 -0.00024 -0.00030
Ga10 -0.00098 -0.00035 -0.00020
Ga11 0.00004 -0.00035 0.00002
Ga12 0.00217 -0.00036 -0.00408
Ga13 0.00159 -0.00055 -0.00015
Ga14 -0.00526 0.00009 0.00219
Ga15 -0.00173 0.00033 0.00050
Ga16 -0.00270 0.00029 -0.00150
Ga17 0.00050 0.00012 -0.00039
Ga18 0.00004 -0.00047 -0.00016
Ga19 0.00089 -0.00023 -0.00004
Ga20 -0.00161 0.00019 -0.00092
Ga21 0.00023 -0.00066 0.00013
Ga22 -0.00035 0.00134 0.00127
Ga23 0.00007 -0.00061 -0.00038
Ga24 -0.00050 -0.00029 0.00042
Ga25 -0.00085 0.00019 0.00014
Ga26 -0.00028 -0.00026 -0.00027
Ba1 -0.00034 -0.00007 -0.00011
Ba2 0.00059 0.00015 -0.00001
Ba3 0.01114 0.00014 0.02260
Ba4 -0.00014 -0.00007 -0.00030
Ba5 -0.00028 0.00054 0.00004
Ba6 -0.00019 -0.00073 0.00086
Ta1 0.01129 -0.00002 0.01728
Ta2 -0.00381 0.00204 0.00426
Ta3 -0.00173 -0.00068 -0.00164
Ta4 0.02064 -0.00014 0.00455
Ta5 0.00008 -0.00019 -0.00510
Ta6 -0.01326 0.00052 0.02042
Ta7 0.00051 -0.00084 -0.00227
Ta8 0.00472 0.00021 0.00256

Ga5 moved by 0.00224 0.00000 -0.01483; energy -213835.820302
Ga1 0.00075 -0.00005 0.00236
Ga2 0.00039 0.00023 -0.00055
Ga3 -0.00029 0.00038 0.00099
Ga4 0.00176 0.00045 0.00099
Ga5 0.00744 0.00012 0.09031
Ga6 0.00443 -0.00041 -0.00239
Ga7 0.00721 0.00039 -0.02335
Ga8 -0.00019 -0.00018 0.00000
Ga9 -0.00055 -0.00025 -0.00032
Ga10 -0.00089 -0.00032 0.00001
Ga11 -0.00042 -0.00034 0.00006
Ga12 -0.00279 -0.00037 0.00319
Ga13 0.00103 -0.00054 0.00052
Ga14 0.00717 0.00009 0.00071
Ga15 0.00027 0.00033 0.00023
Ga16 -0.00103 0.00029 -0.00053
Ga17 0.00059 0.00013 -0.00031
Ga18 -0.00007 -0.00048 0.00003
Ga19 0.00077 -0.00021 -0.00002
Ga20 -0.00182 0.00019 -0.00095
Ga21 0.00013 -0.00065 -0.00190
Ga22 0.00019 0.00133 -0.00064
Ga23 0.00020 -0.00060 -0.00012
Ga24 0.00022 -0.00028 0.00061
Ga25 -0.00078 0.00018 0.00025
Ga26 -0.00233 -0.00025 0.00055
Ba1 -0.00017 -0.00008 -0.00022
Ba2 0.00066 0.00016 0.00040
Ba3 -0.01050 0.00013 -0.02546
Ba4 -0.00039 -0.00008 -0.00059
Ba5 -0.00037 0.00052 -0.00052
Ba6 -0.00082 -0.00072 0.00012
Ta1 -0.00755 -0.00004 -0.01348
Ta2 -0.00078 0.00202 -0.00476
Ta3 0.00115 -0.00068 -0.00190
Ta4 -0.02260 -0.00014 -0.00832
Ta5 0.00248 -0.00022 0.00013
Ta6 0.01334 0.00055 -0.01850
Ta7 0.00133 -0.00084 0.00102
Ta8 0.00285 0.00023 0.00236

Ga6 moved by 0.01494 -0.00136 0.00002; energy -213835.820060
Ga1 0.00007 -0.00003 0.00257
Ga2 0.00040 0.00015 -0.00083
Ga3 -0.00011 0.00037 0.00113
Ga4 0.00173 0.00042 0.00108
Ga5 0.00321 0.00004 -0.00596
Ga6 -0.12940 0.00543 0.01085
Ga7 0.02328 -0.00316 0.00734
Ga8 -0.00003 -0.00019 -0.00026
Ga9 -0.00059 -0.00024 -0.00032
Ga10 -0.00095 -0.00033 -0.00008
Ga11 -0.00063 -0.00023 0.00026
Ga12 0.00455 -0.00040 -0.00546
Ga13 0.00098 -0.00057 0.00026
Ga14 0.00061 0.00010 0.00111
Ga15 -0.00105 0.00030 0.00071
Ga16 -0.00192 0.00031 -0.00111
Ga17 0.00052 0.00011 -0.00038
Ga18 0.00159 -0.00060 0.00052
Ga19 0.00077 -0.00020 -0.00005
Ga20 -0.00194 0.00020 -0.00093
Ga21 0.00384 -0.00040 0.00502
Ga22 0.02663 0.00092 -0.00981
Ga23 0.00017 -0.00061 -0.00032
Ga24 -0.00045 -0.00020 0.00027
Ga25 -0.00073 0.00017 0.00017
Ga26 -0.00018 -0.00021 0.00013
Ba1 -0.00022 -0.00007 -0.00013
Ba2 0.00057 0.00015 -0.00008
Ba3 -0.00040 -0.00047 -0.00481
Ba4 0.00006 -0.00004 -0.00044
Ba5 -0.00021 0.00054 -0.00019
Ba6 0.01138 -0.00292 0.01619
Ta1 0.05077 0.00095 -0.00930
Ta2 0.00020 0.00213 -0.00076
Ta3 0.00015 -0.00066 -0.00154
Ta4 -0.00090 -0.00015 -0.00226
Ta5 0.00162 -0.00031 -0.00156
Ta6 0.00116 0.00033 -0.00418
Ta7 0.00122 -0.00084 -0.00072
Ta8 0.00421 0.00019 0.00387

Ga6 moved by -0.01494 0.00136 -0.00002; energy -213835.820044
Ga1 0.00087 -0.00008 0.00287
Ga2 0.00020 0.00031 0.00000
Ga3 -0.00027 0.00038 0.00109
Ga4 0.00164 0.00047 0.00110
Ga5 -0.00262 0.00020 0.00313
Ga6 0.12679 -0.00609 -0.01137
Ga7 -0.02477 0.00365 -0.00346
Ga8 0.00051 -0.00015 -0.00022
Ga9 -0.00064 -0.00025 -0.00030
Ga10 -0.00092 -0.00034 -0.00010
Ga11 0.00020 -0.00045 -0.00017
Ga12 -0.00547 -0.00033 0.00443
Ga13 0.00164 -0.00052 0.00011
Ga14 0.00132 0.00008 0.00173
Ga15 -0.00049 0.00036 0.00008
Ga16 -0.00177 0.00027 -0.00093
Ga17 0.00056 0.00014 -0.00032
Ga18 -0.00166 -0.00035 -0.00070
Ga19 0.00089 -0.00024 -0.00001
Ga20 -0.00150 0.00018 -0.00095
Ga21 -0.00331 -0.00089 -0.00668
Ga22 -0.02838 0.00171 0.01127
Ga23 0.00010 -0.00061 -0.00017
Ga24 0.00016 -0.00038 0.00078
Ga25 -0.00088 0.00021 0.00022
Ga26 -0.00242 -0.00030 0.00016
Ba1 -0.00028 -0.00008 -0.00020
Ba2 0.00068 0.00016 0.00046
Ba3 0.00150 0.00075 0.00256
Ba4 -0.00059 -0.00011 -0.00044
Ba5 -0.00046 0.00053 -0.00029
Ba6 -0.01248 0.00157 -0.01549
Ta1 -0.04464 -0.00096 0.01213
Ta2 -0.00475 0.00192 0.00033
Ta3 -0.00077 -0.00069 -0.00198
Ta4 -0.00145 -0.00013 -0.00145
Ta5 0.00093 -0.00011 -0.00343
Ta6 -0.00140 0.00073 0.00577
Ta7 0.00055 -0.00085 -0.00057
Ta8 0.00335 0.00026 0.00104

Ga6 moved by -0.00224 0.00000 0.01483; energy -213835.820464
Ga1 0.00035 -0.00006 0.00252
Ga2 -0.00006 0.00023 0.00065
Ga3 -0.00009 0.00036 0.00087
Ga4 0.00167 0.00046 0.00117
Ga5 -0.00267 0.00013 0.00105
Ga6 0.03006 -0.00041 -0.05591
Ga7 -0.00159 0.00039 0.00187
Ga8 0.00028 -0.00017 -0.00007
Ga9 -0.00066 -0.00024 -0.00037
Ga10 -0.00077 -0.00034 -0.00017
Ga11 -0.00026 -0.00036 0.00090
Ga12 -0.00098 -0.00038 0.01784
Ga13 0.00129 -0.00053 0.00043
Ga14 0.00145 0.00010 0.00176
Ga15 -0.00209 0.00032 0.00085
Ga16 -0.00177 0.00029 -0.00122
Ga17 0.00059 0.00013 -0.00044
Ga18 0.00174 -0.00046 -0.00152
Ga19 0.00077 -0.00021 -0.00005
Ga20 -0.00196 0.00020 -0.00095
Ga21 -0.00548 -0.00065 -0.00221
Ga22 -0.01253 0.00132 0.01058
Ga23 0.00016 -0.00058 -0.00013
Ga24 0.00013 -0.00028 0.00072
Ga25 -0.00071 0.00018 0.00053
Ga26 -0.00124 -0.00024 -0.00008
Ba1 -0.00020 -0.00008 -0.00018
Ba2 0.00030 0.00016 0.00048
Ba3 -0.00195 0.00016 0.01399
Ba4 -0.00073 -0.00007 0.00001
Ba5 -0.00048 0.00053 -0.00045
Ba6 0.01219 -0.00072 0.00671
Ta1 -0.01929 -0.00003 -0.00064
Ta2 0.00223 0.00200 -0.00023
Ta3 0.00052 -0.00069 -0.00148
Ta4 -0.00165 -0.00014 -0.00233
Ta5 0.00199 -0.00021 -0.00226
Ta6 -0.00086 0.00053 0.00642
Ta7 0.00099 -0.00085 -0.00021
Ta8 0.00132 0.00023 0.00154

Ga6 moved by 0.00224 0.00000 -0.01483; energy -213835.820659
Ga1 0.00059 -0.00004 0.00293
Ga2 0.00063 0.00024 -0.00151
Ga3 -0.00029 0.00039 0.00133
Ga4 0.00171 0.00044 0.00102
Ga5 0.00323 0.00011 -0.00390
Ga6 -0.03063 -0.00041 0.05679
Ga7 -0.00051 0.00040 0.00176
Ga8 0.00021 -0.00018 -0.00041
Ga9 -0.00057 -0.00024 -0.00025
Ga10 -0.00109 -0.00033 -0.00003
Ga11 -0.00015 -0.00033 -0.00081
Ga12 0.00055 -0.00035 -0.02032
Ga13 0.00132 -0.00056 -0.00006
Ga14 0.00046 0.00009 0.00108
Ga15 0.00059 0.00034 -0.00013
Ga16 -0.00192 0.00029 -0.00081
Ga17 0.00049 0.00013 -0.00025
Ga18 -0.00179 -0.00049 0.00135
Ga19 0.00088 -0.00023 -0.00001
Ga20 -0.00148 0.00018 -0.00093
Ga21 0.00581 -0.00066 0.00035
Ga22 0.01186 0.00134 -0.00994
Ga23 0.00011 -0.00064 -0.00037
Ga24 -0.00039 -0.00029 0.00033
Ga25 -0.00091 0.00019 -0.00013
Ga26 -0.00138 -0.00027 0.00036
Ba1 -0.00030 -0.00007 -0.00015
Ba2 0.00093 0.00015 -0.00009
Ba3 0.00295 0.00011 -0.01581
Ba4 0.00021 -0.00007 -0.00090
Ba5 -0.00018 0.00054 -0.00003
Ba6 -0.01344 -0.00073 -0.00573
Ta1 0.02300 -0.00003 0.00422
Ta2 -0.00690 0.00205 -0.00032
Ta3 -0.00109 -0.00067 -0.00205
Ta4 -0.00076 -0.00014 -0.00144
Ta5 0.00051 -0.00021 -0.00271
Ta6 0.00073 0.00054 -0.00476
Ta7 0.00080 -0.00084 -0.00105
Ta8 0.00623 0.00022 0.00338

Ga7 moved by 0.01494 -0.00136 0.00002; energy -213835.820396
Ga1 0.00021 -0.00005 0.00296
Ga2 0.00026 0.00024 -0.00005
Ga3 0.00000 0.00038 0.00106
Ga4 0.00159 0.00044 0.00122
Ga5 -0.00035 -0.00002 -0.00975
Ga6 0.02335 -0.00369 0.00280
Ga7 -0.09909 0.01426 0.02132
Ga8 0.00087 -0.00019 -0.00063
Ga9 -0.00057 -0.00024 -0.00028
Ga10 -0.00127 -0.00033 -0.00023
Ga11 -0.00015 -0.00032 -0.00031
Ga12 0.00016 -0.00064 0.00031
Ga13 0.00084 -0.00057 0.00023
Ga14 0.00121 0.00012 0.00183
Ga15 -0.00043 0.00023 0.00007
Ga16 -0.00291 0.00030 -0.00173
Ga17 0.00059 0.00011 -0.00032
Ga18 -0.00003 -0.00048 -0.00055
Ga19 0.00080 -0.00022 -0.00010
Ga20 -0.00173 0.00020 -0.00097
Ga21 -0.00401 -0.00147 0.00063
Ga22 0.00032 0.00132 0.00147
Ga23 -0.00004 -0.00062 -0.00028
Ga24 0.00018 -0.00029 0.00056
Ga25 -0.00076 0.00019 0.00023
Ga26 0.00040 -0.00024 0.00075
Ba1 -0.00044 -0.00008 -0.00019
Ba2 0.00040 0.00014 0.00020
Ba3 0.01345 0.00038 -0.01750
Ba4 -0.00024 -0.00006 -0.00039
Ba5 -0.00035 0.00054 -0.00021
Ba6 0.00098 -0.00049 -0.00008
Ta1 0.02230 -0.01032 -0.01463
Ta2 0.03859 0.00239 0.02135
Ta3 -0.00010 -0.00073 -0.00156
Ta4 0.00242 -0.00025 -0.00334
Ta5 0.00083 -0.00031 0.00052
Ta6 -0.00015 0.00081 -0.00446
Ta7 0.00010 -0.00081 -0.00158
Ta8 0.00275 0.00039 0.00162

Ga7 moved by -0.01494 0.00136 -0.00002; energy -213835.820156
Ga1 0.00073 -0.00005 0.00248
Ga2 0.00032 0.00022 -0.00080
Ga3 -0.00037 0.00037 0.00115
Ga4 0.00179 0.00045 0.00096
Ga5 0.00085 0.00026 0.00712
Ga6 -0.02471 0.00315 -0.00339
Ga7 0.09611 -0.01320 -0.01830
Ga8 -0.00040 -0.00016 0.00014
Ga9 -0.00066 -0.00024 -0.00034
Ga10 -0.00060 -0.00035 0.00006
Ga11 -0.00025 -0.00036 0.00039
Ga12 -0.00110 -0.00009 -0.00125
Ga13 0.00177 -0.00052 0.00014
Ga14 0.00071 0.00006 0.00099
Ga15 -0.00105 0.00043 0.00066
Ga16 -0.00077 0.00028 -0.00029
Ga17 0.00050 0.00014 -0.00038
Ga18 -0.00002 -0.00047 0.00039
Ga19 0.00086 -0.00022 0.00004
Ga20 -0.00169 0.00018 -0.00091
Ga21 0.00426 0.00014 -0.00250
Ga22 -0.00049 0.00136 -0.00089
Ga23 0.00031 -0.00060 -0.00022
Ga24 -0.00045 -0.00028 0.00050
Ga25 -0.00085 0.00019 0.00016
Ga26 -0.00295 -0.00027 -0.00046
Ba1 -0.00007 -0.00007 -0.00014
Ba2 0.00083 0.00017 0.00019
Ba3 -0.01254 -0.00012 0.01579
Ba4 -0.00030 -0.00009 -0.00051
Ba5 -0.00032 0.00053 -0.00028
Ba6 -0.00226 -0.00096 0.00092
Ta1 -0.01902 0.00972 0.01788
Ta2 -0.04177 0.00169 -0.02078
Ta3 -0.00052 -0.00062 -0.00200
Ta4 -0.00400 -0.00002 -0.00073
Ta5 0.00163 -0.00011 -0.00544
Ta6 -0.00012 0.00027 0.00605
Ta7 0.00174 -0.00087 0.00030
Ta8 0.00488 0.00006 0.00330

Ga7 moved by -0.00224 0.00000 0.01483; energy -213835.820215
Ga1 0.00039 -0.00006 0.00241
Ga2 0.00005 0.00023 -0.00091
Ga3 -0.00045 0.00037 0.00091
Ga4 0.00164 0.00045 0.00110
Ga5 -0.00385 0.00011 0.02446
Ga6 0.00138 -0.00041 0.00025
Ga7 0.03319 0.00040 -0.08557
Ga8 0.00029 -0.00017 0.00022
Ga9 -0.00058 -0.00024 -0.00041
Ga10 -0.00069 -0.00034 -0.00015
Ga11 -0.00084 -0.00034 0.00025
Ga12 0.00088 -0.00037 0.00437
Ga13 0.00118 -0.00054 0.00042
Ga14 0.00077 0.00009 0.00190
Ga15 -0.00073 0.00033 0.00055
Ga16 -0.00082 0.00030 0.00010
Ga17 0.00049 0.00013 -0.00039
Ga18 -0.00074 -0.00047 0.00027
Ga19 0.00088 -0.00021 0.00002
Ga20 -0.00195 0.00019 -0.00120
Ga21 0.00075 -0.00065 0.00742
Ga22 0.00052 0.00133 -0.00017
Ga23 0.00012 -0.00060 -0.00010
Ga24 0.00038 -0.00029 0.00057
Ga25 -0.00094 0.00018 0.00029
Ga26 -0.00148 -0.00026 0.00074
Ba1 -0.00007 -0.00008 -0.00024
Ba2 0.00064 0.00016 0.00028
Ba3 -0.02047 0.00013 0.02382
Ba4 -0.00016 -0.00008 -0.00058
Ba5 -0.00045 0.00053 -0.00048
Ba6 0.00010 -0.00073 0.00166
Ta1 -0.02101 -0.00003 0.00658
Ta2 0.00892 0.00201 0.00578
Ta3 0.00157 -0.00069 -0.00266
Ta4 -0.00637 -0.00014 0.00093
Ta5 0.00217 -0.00021 -0.00275
Ta6 -0.00115 0.00054 0.00676
Ta7 0.00312 -0.00084 0.00029
Ta8 0.00334 0.00024 0.00322

Ga7 moved by 0.00224 0.00000 -0.01483; energy -213835.820432
Ga1 0.00056 -0.00004 0.00303
Ga2 0.00053 0.00023 0.00007
Ga3 0.00007 0.00038 0.00131
Ga4 0.00174 0.00044 0.00108
Ga5 0.00468 0.00013 -0.02891
Ga6 -0.00212 -0.00041 -0.00055
Ga7 -0.03577 0.00039 0.09006
Ga8 0.00018 -0.00017 -0.00070
Ga9 -0.00066 -0.00024 -0.00021
Ga10 -0.00117 -0.00034 -0.00004
Ga11 0.00047 -0.00034 -0.00018
Ga12 -0.00177 -0.00037 -0.00539
Ga13 0.00144 -0.00055 -0.00005
Ga14 0.00120 0.00009 0.00094
Ga15 -0.00075 0.00033 0.00017
Ga16 -0.00287 0.00029 -0.00214
Ga17 0.00059 0.00013 -0.00030
Ga18 0.00069 -0.00048 -0.00041
Ga19 0.00077 -0.00023 -0.00009
Ga20 -0.00148 0.00019 -0.00068
Ga21 -0.00026 -0.00066 -0.00914
Ga22 -0.00065 0.00133 0.00078
Ga23 0.00015 -0.00061 -0.00040
Ga24 -0.00065 -0.00028 0.00047
Ga25 -0.00067 0.00019 0.00009
Ga26 -0.00111 -0.00025 -0.00051
Ba1 -0.00043 -0.00008 -0.00009
Ba2 0.00061 0.00015 0.00010
Ba3 0.02081 0.00014 -0.02527
Ba4 -0.00038 -0.00007 -0.00032
Ba5 -0.00021 0.00054 0.00000
Ba6 -0.00115 -0.00072 -0.00070
Ta1 0.02473 -0.00003 -0.00300
Ta2 -0.01353 0.00204 -0.00625
Ta3 -0.00215 -0.00067 -0.00090
Ta4 0.00430 -0.00014 -0.00468
Ta5 0.00036 -0.00021 -0.00222
Ta6 0.00097 0.00053 -0.00514
Ta7 -0.00131 -0.00085 -0.00159
Ta8 0.00423 0.00021 0.00172

Ga8 moved by 0.01494 -0.00136 0.00002; energy -213835.820512
Ga1 0.01228 -0.00215 0.00770
Ga2 0.00020 0.00024 -0.00052
Ga3 0.00041 0.00036 0.00014
Ga4 0.01075 -0.00146 -0.01192
Ga5 0.00035 0.00012 -0.00099
Ga6 -0.00077 -0.00042 -0.00027
Ga7 -0.00034 0.00038 0.00202
Ga8 -0.07948 0.00658 -0.01074
Ga9 -0.00009 -0.00021 -0.00021
Ga10 0.00056 -0.00309 0.01166
Ga11 -0.00021 -0.00034 0.00013
Ga12 -0.00060 -0.00036 -0.00044
Ga13 0.00148 -0.00063 0.00088
Ga14 0.00045 0.00007 0.00190
Ga15 -0.00068 0.00034 0.00029
Ga16 0.00507 0.00046 0.00879
Ga17 0.00088 0.00004 0.00044
Ga18 -0.00007 -0.00048 -0.00012
Ga19 0.00113 -0.00015 -0.00003
Ga20 -0.00090 0.00001 -0.00424
Ga21 -0.00102 -0.00065 -0.00124
Ga22 0.00001 0.00131 0.00033
Ga23 -0.00072 -0.00058 -0.00047
Ga24 -0.00003 -0.00028 0.00061
Ga25 -0.00143 0.00011 0.00088
Ga26 -0.00235 -0.00014 -0.00096
Ba1 0.02891 -0.00015 0.00328
Ba2 0.00003 0.00015 0.00026
Ba3 0.00070 0.00014 -0.00113
Ba4 -0.00045 -0.00007 -0.00069
Ba5 0.00167 0.00051 0.00054
Ba6 -0.00049 -0.00072 0.00038
Ta1 0.00189 -0.00003 0.00315
Ta2 -0.00032 0.00215 -0.00177
Ta3 0.00366 -0.00093 -0.00501
Ta4 -0.00229 -0.00008 -0.00317
Ta5 0.00183 -0.00020 -0.00095
Ta6 0.00094 0.00044 0.00062
Ta7 0.01758 -0.00060 -0.00424
Ta8 0.00145 0.00032 0.00507

Ga8 moved by -0.01494 0.00136 -0.00002; energy -213835.820311
Ga1 -0.01160 0.00227 -0.00236
Ga2 0.00037 0.00022 -0.00032
Ga3 -0.00081 0.00039 0.00211
Ga4 -0.00743 0.00222 0.01396
Ga5 0.00024 0.00012 -0.00187
Ga6 -0.00024 -0.00040 -0.00025
Ga7 -0.00161 0.00041 0.00171
Ga8 0.08080 -0.00687 0.01035
Ga9 -0.00115 -0.00028 -0.00040
Ga10 -0.00251 0.00230 -0.01175
Ga11 -0.00017 -0.00034 -0.00006
Ga12 -0.00032 -0.00037 -0.00051
Ga13 0.00111 -0.00046 -0.00053
Ga14 0.00147 0.00011 0.00091
Ga15 -0.00079 0.00032 0.00044
Ga16 -0.00894 0.00011 -0.01107
Ga17 0.00022 0.00021 -0.00115
Ga18 0.00004 -0.00047 -0.00002
Ga19 0.00051 -0.00028 -0.00006
Ga20 -0.00248 0.00037 0.00237
Ga21 0.00147 -0.00066 -0.00053
Ga22 -0.00015 0.00135 0.00028
Ga23 0.00101 -0.00064 -0.00004
Ga24 -0.00024 -0.00029 0.00042
Ga25 -0.00015 0.00026 -0.00052
Ga26 -0.00022 -0.00037 0.00127
Ba1 -0.02813 0.00002 -0.00342
Ba2 0.00122 0.00016 0.00012
Ba3 0.00038 0.00013 -0.00102
Ba4 -0.00010 -0.00008 -0.00020
Ba5 -0.00232 0.00055 -0.00104
Ba6 -0.00053 -0.00073 0.00061
Ta1 0.00152 -0.00003 0.00034
Ta2 -0.00439 0.00190 0.00137
Ta3 -0.00424 -0.00043 0.00162
Ta4 -0.00006 -0.00020 -0.00049
Ta5 0.00056 -0.00021 -0.00418
Ta6 -0.00119 0.00063 0.00106
Ta7 -0.01734 -0.00109 0.00310
Ta8 0.00619 0.00013 -0.00021

Ga8 moved by -0.00224 0.00000 0.01483; energy -213835.820746
Ga1 0.00380 -0.00005 -0.00053
Ga2 0.00015 0.00023 -0.00041
Ga3 -0.00003 0.00038 0.00035
Ga4 -0.00522 0.00044 0.01077
Ga5 0.00006 0.00013 -0.00177
Ga6 -0.00049 -0.00041 -0.00009
Ga7 -0.00144 0.00040 0.00226
Ga8 0.00160 -0.00017 -0.02641
Ga9 -0.00047 -0.00025 0.00002
Ga10 0.01202 -0.00033 0.00893
Ga11 -0.00028 -0.00034 -0.00006
Ga12 -0.00058 -0.00037 -0.00052
Ga13 0.00341 -0.00054 0.00257
Ga14 0.00126 0.00009 0.00167
Ga15 -0.00066 0.00033 0.00035
Ga16 -0.00220 0.00028 0.00143
Ga17 -0.00002 0.00013 -0.00097
Ga18 0.00011 -0.00048 0.00020
Ga19 0.00159 -0.00021 0.00074
Ga20 -0.00419 0.00018 0.00045
Ga21 0.00071 -0.00065 -0.00101
Ga22 -0.00009 0.00134 0.00013
Ga23 0.00013 -0.00061 -0.00003
Ga24 0.00009 -0.00028 0.00030
Ga25 -0.00194 0.00017 0.00001
Ga26 -0.00180 -0.00025 0.00040
Ba1 -0.00152 -0.00008 0.00073
Ba2 0.00015 0.00016 0.00023
Ba3 0.00068 0.00013 -0.00112
Ba4 -0.00004 -0.00007 -0.00063
Ba5 0.00073 0.00054 -0.00129
Ba6 -0.00049 -0.00073 0.00054
Ta1 0.00293 -0.00003 0.00224
Ta2 -0.00428 0.00201 -0.00164
Ta3 -0.00094 -0.00067 0.00006
Ta4 -0.00440 -0.00014 -0.00259
Ta5 0.00164 -0.00021 -0.00124
Ta6 -0.00012 0.00055 0.00035
Ta7 -0.00430 -0.00083 0.00254
Ta8 0.00445 0.00024 0.00306

Ga8 moved by 0.00224 0.00000 -0.01483; energy -213835.820890
Ga1 -0.00284 -0.00005 0.00604
Ga2 0.00042 0.00023 -0.00043
Ga3 -0.00036 0.00038 0.00188
Ga4 0.00894 0.00046 -0.00871
Ga5 0.00053 0.00011 -0.00109
Ga6 -0.00053 -0.00041 -0.00043
Ga7 -0.00049 0.00039 0.00150
Ga8 -0.00161 -0.00018 0.02627
Ga9 -0.00074 -0.00024 -0.00066
Ga10 -0.01357 -0.00035 -0.00920
Ga11 -0.00009 -0.00034 0.00014
Ga12 -0.00036 -0.00036 -0.00043
Ga13 -0.00082 -0.00055 -0.00228
Ga14 0.00066 0.00010 0.00116
Ga15 -0.00080 0.00033 0.00039
Ga16 -0.00159 0.00030 -0.00349
Ga17 0.00112 0.00012 0.00024
Ga18 -0.00014 -0.00047 -0.00034
Ga19 0.00005 -0.00022 -0.00076
Ga20 0.00068 0.00020 -0.00238
Ga21 -0.00027 -0.00065 -0.00076
Ga22 -0.00005 0.00133 0.00048
Ga23 0.00013 -0.00061 -0.00048
Ga24 -0.00036 -0.00029 0.00073
Ga25 0.00034 0.00020 0.00035
Ga26 -0.00083 -0.00025 -0.00009
Ba1 0.00101 -0.00007 -0.00100
Ba2 0.00108 0.00015 0.00015
Ba3 0.00041 0.00015 -0.00103
Ba4 -0.00050 -0.00007 -0.00027
Ba5 -0.00132 0.00053 0.00089
Ba6 -0.00053 -0.00072 0.00045
Ta1 0.00053 -0.00003 0.00127
Ta2 -0.00035 0.00204 0.00111
Ta3 0.00032 -0.00068 -0.00363
Ta4 0.00196 -0.00014 -0.00112
Ta5 0.00092 -0.00020 -0.00383
Ta6 -0.00014 0.00053 0.00131
Ta7 0.00603 -0.00085 -0.00386
Ta8 0.00314 0.00021 0.00188

Ga9 moved by 0.01494 -0.00136 0.00002; energy -213835.820771
Ga1 -0.00073 -0.00006 0.00307
Ga2 -0.00008 0.00022 -0.00048
Ga3 -0.00759 -0.00344 -0.00901
Ga4 0.00079 0.00056 0.00123
Ga5 0.00037 0.00012 -0.00148
Ga6 -0.00048 -0.00041 -0.00030
Ga7 -0.00092 0.00040 0.00192
Ga8 0.00075 -0.00014 -0.00002
Ga9 -0.03662 0.00661 0.02432
Ga10 -0.00058 -0.00037 0.00026
Ga11 -0.00024 -0.00032 -0.00004
Ga12 -0.00057 -0.00037 -0.00042
Ga13 0.00116 -0.00057 -0.00038
Ga14 0.00071 0.00009 0.00136
Ga15 -0.00061 0.00032 0.00039
Ga16 -0.00157 0.00029 -0.00136
Ga17 0.00037 0.00009 0.00093
Ga18 -0.00025 -0.00049 -0.00008
Ga19 0.00063 -0.00047 -0.00963
Ga20 -0.00154 0.00020 -0.00066
Ga21 0.00021 -0.00066 -0.00088
Ga22 -0.00026 0.00132 0.00046
Ga23 0.02033 -0.00287 0.00291
Ga24 0.00016 -0.00028 0.00049
Ga25 0.00364 0.00032 0.00081
Ga26 -0.00127 -0.00025 0.00016
Ba1 0.00759 0.00003 -0.00643
Ba2 0.01170 -0.00060 -0.00338
Ba3 0.00033 0.00013 -0.00109
Ba4 0.00233 -0.00018 0.00077
Ba5 -0.00176 0.00061 -0.00140
Ba6 -0.00050 -0.00072 0.00051
Ta1 0.00195 -0.00001 0.00188
Ta2 -0.00245 0.00205 -0.00066
Ta3 -0.00024 -0.00066 -0.00163
Ta4 -0.00101 -0.00013 -0.00185
Ta5 0.00163 -0.00022 -0.00245
Ta6 -0.00003 0.00053 0.00081
Ta7 0.00137 -0.00086 -0.00091
Ta8 0.00327 0.00019 0.00225

Ga9 moved by -0.01494 0.00136 -0.00002; energy -213835.820708
Ga1 0.00167 -0.00004 0.00236
Ga2 0.00065 0.00024 -0.00036
Ga3 0.00728 0.00414 0.01103
Ga4 0.00259 0.00034 0.00093
Ga5 0.00021 0.00012 -0.00137
Ga6 -0.00053 -0.00041 -0.00022
Ga7 -0.00101 0.00040 0.00183
Ga8 -0.00030 -0.00020 -0.00046
Ga9 0.03586 -0.00719 -0.02497
Ga10 -0.00130 -0.00031 -0.00044
Ga11 -0.00013 -0.00036 0.00012
Ga12 -0.00036 -0.00036 -0.00052
Ga13 0.00144 -0.00051 0.00074
Ga14 0.00121 0.00010 0.00147
Ga15 -0.00085 0.00034 0.00034
Ga16 -0.00211 0.00030 -0.00066
Ga17 0.00072 0.00017 -0.00160
Ga18 0.00020 -0.00046 -0.00007
Ga19 0.00088 0.00003 0.00972
Ga20 -0.00190 0.00018 -0.00123
Ga21 0.00020 -0.00065 -0.00090
Ga22 0.00013 0.00134 0.00017
Ga23 -0.02048 0.00183 -0.00347
Ga24 -0.00043 -0.00030 0.00055
Ga25 -0.00523 0.00006 -0.00042
Ga26 -0.00134 -0.00026 0.00013
Ba1 -0.00829 -0.00018 0.00634
Ba2 -0.01019 0.00086 0.00362
Ba3 0.00076 0.00014 -0.00107
Ba4 -0.00288 0.00003 -0.00165
Ba5 0.00106 0.00047 0.00090
Ba6 -0.00053 -0.00073 0.00048
Ta1 0.00148 -0.00005 0.00163
Ta2 -0.00220 0.00200 0.00017
Ta3 -0.00034 -0.00070 -0.00190
Ta4 -0.00142 -0.00015 -0.00187
Ta5 0.00089 -0.00020 -0.00253
Ta6 -0.00021 0.00054 0.00086
Ta7 0.00045 -0.00082 -0.00037
Ta8 0.00435 0.00025 0.00269

Ga9 moved by -0.00224 0.00000 0.01483; energy -213835.820321
Ga1 0.00004 -0.00005 0.00245
Ga2 0.00038 0.00024 -0.00040
Ga3 0.00290 0.00037 0.02976
Ga4 0.00295 0.00045 0.00193
Ga5 0.00022 0.00011 -0.00141
Ga6 -0.00052 -0.00041 -0.00031
Ga7 -0.00094 0.00040 0.00177
Ga8 0.00026 -0.00017 0.00010
Ga9 0.02913 -0.00024 -0.09078
Ga10 0.00010 -0.00035 -0.00001
Ga11 -0.00032 -0.00035 0.00010
Ga12 -0.00043 -0.00035 -0.00051
Ga13 0.00157 -0.00054 0.00027
Ga14 0.00116 0.00010 0.00143
Ga15 -0.00086 0.00033 0.00049
Ga16 -0.00194 0.00030 -0.00090
Ga17 0.00373 0.00012 -0.00051
Ga18 -0.00017 -0.00047 0.00006
Ga19 -0.00680 -0.00022 0.04898
Ga20 -0.00188 0.00019 -0.00098
Ga21 0.00019 -0.00067 -0.00083
Ga22 -0.00008 0.00133 0.00027
Ga23 -0.00830 -0.00061 -0.00443
Ga24 0.00018 -0.00030 0.00030
Ga25 -0.00322 0.00019 -0.00084
Ga26 -0.00138 -0.00025 0.00015
Ba1 -0.01412 -0.00007 0.01450
Ba2 -0.00570 0.00016 0.00033
Ba3 0.00071 0.00014 -0.00104
Ba4 -0.00009 -0.00007 0.00080
Ba5 -0.00038 0.00053 0.00005
Ba6 -0.00044 -0.00073 0.00045
Ta1 0.00143 -0.00003 0.00164
Ta2 -0.00216 0.00203 -0.00019
Ta3 -0.00036 -0.00068 -0.00180
Ta4 -0.00146 -0.00014 -0.00193
Ta5 0.00109 -0.00020 -0.00234
Ta6 -0.00008 0.00054 0.00095
Ta7 0.00077 -0.00085 -0.00004
Ta8 0.00479 0.00023 0.00247

Ga9 moved by 0.00224 0.00000 -0.01483; energy -213835.820282
Ga1 0.00088 -0.00005 0.00300
Ga2 0.00018 0.00022 -0.00044
Ga3 -0.00318 0.00038 -0.02719
Ga4 0.00043 0.00044 0.00024
Ga5 0.00036 0.00013 -0.00143
Ga6 -0.00049 -0.00042 -0.00020
Ga7 -0.00099 0.00039 0.00198
Ga8 0.00023 -0.00018 -0.00055
Ga9 -0.03099 -0.00024 0.09233
Ga10 -0.00199 -0.00033 -0.00019
Ga11 -0.00006 -0.00033 -0.00002
Ga12 -0.00050 -0.00038 -0.00044
Ga13 0.00103 -0.00054 0.00008
Ga14 0.00076 0.00008 0.00139
Ga15 -0.00061 0.00033 0.00024
Ga16 -0.00177 0.00029 -0.00115
Ga17 -0.00257 0.00013 -0.00013
Ga18 0.00014 -0.00047 -0.00020
Ga19 0.00908 -0.00022 -0.05200
Ga20 -0.00158 0.00019 -0.00089
Ga21 0.00024 -0.00064 -0.00094
Ga22 -0.00006 0.00133 0.00034
Ga23 0.00875 -0.00061 0.00393
Ga24 -0.00045 -0.00027 0.00072
Ga25 0.00161 0.00018 0.00120
Ga26 -0.00124 -0.00025 0.00014
Ba1 0.01317 -0.00008 -0.01449
Ba2 0.00702 0.00016 0.00006
Ba3 0.00039 0.00013 -0.00112
Ba4 -0.00042 -0.00008 -0.00162
Ba5 -0.00030 0.00054 -0.00052
Ba6 -0.00058 -0.00072 0.00054
Ta1 0.00200 -0.00003 0.00187
Ta2 -0.00249 0.00202 -0.00031
Ta3 -0.00021 -0.00068 -0.00172
Ta4 -0.00097 -0.00014 -0.00177
Ta5 0.00144 -0.00022 -0.00265
Ta6 -0.00015 0.00053 0.00071
Ta7 0.00108 -0.00083 -0.00124
Ta8 0.00281 0.00022 0.00246

Ga10 moved by 0.01494 -0.00136 0.00002; energy -213835.820592
Ga1 0.00465 0.00018 0.00819
Ga2 0.00020 0.00023 -0.00039
Ga3 -0.00024 0.00040 0.00016
Ga4 0.00670 0.00154 0.00547
Ga5 0.00034 0.00013 -0.00146
Ga6 -0.00053 -0.00041 -0.00010
Ga7 -0.00130 0.00040 0.00207
Ga8 0.00182 -0.00279 0.01283
Ga9 -0.00027 -0.00028 0.00079
Ga10 -0.06095 0.00325 0.00139
Ga11 -0.00032 -0.00034 0.00009
Ga12 -0.00024 -0.00037 -0.00061
Ga13 0.00034 -0.00052 -0.00159
Ga14 0.00117 0.00010 0.00118
Ga15 -0.00071 0.00034 0.00027
Ga16 -0.00492 0.00016 -0.00315
Ga17 0.00962 -0.00027 0.00326
Ga18 0.00003 -0.00047 -0.00021
Ga19 0.00031 -0.00020 -0.00009
Ga20 0.02622 0.00049 -0.01508
Ga21 0.00019 -0.00064 -0.00078
Ga22 -0.00016 0.00132 0.00024
Ga23 -0.00127 -0.00062 -0.00329
Ga24 -0.00011 -0.00029 0.00061
Ga25 -0.00053 0.00020 0.00021
Ga26 -0.00143 -0.00020 0.00005
Ba1 0.01447 -0.00103 -0.00784
Ba2 0.00074 0.00017 0.00015
Ba3 0.00047 0.00014 -0.00097
Ba4 -0.00009 -0.00008 -0.00027
Ba5 -0.00125 -0.00034 0.00022
Ba6 -0.00056 -0.00073 0.00051
Ta1 0.00295 -0.00004 0.00121
Ta2 -0.00275 0.00192 -0.00027
Ta3 0.00373 -0.00073 -0.00335
Ta4 -0.00221 -0.00014 -0.00174
Ta5 0.00153 -0.00033 -0.00228
Ta6 -0.00074 0.00054 0.00028
Ta7 0.00506 -0.00087 0.00069
Ta8 0.00008 0.00018 0.00359

Ga10 moved by -0.01494 0.00136 -0.00002; energy -213835.820535
Ga1 -0.00378 -0.00031 -0.00294
Ga2 0.00038 0.00023 -0.00045
Ga3 -0.00011 0.00036 0.00209
Ga4 -0.00337 -0.00066 -0.00319
Ga5 0.00025 0.00011 -0.00139
Ga6 -0.00049 -0.00042 -0.00042
Ga7 -0.00063 0.00039 0.00169
Ga8 -0.00125 0.00257 -0.01343
Ga9 -0.00099 -0.00021 -0.00142
Ga10 0.06020 -0.00392 -0.00258
Ga11 -0.00006 -0.00035 -0.00002
Ga12 -0.00069 -0.00036 -0.00034
Ga13 0.00223 -0.00057 0.00192
Ga14 0.00075 0.00008 0.00164
Ga15 -0.00075 0.00033 0.00045
Ga16 0.00128 0.00043 0.00115
Ga17 -0.00802 0.00053 -0.00349
Ga18 -0.00007 -0.00048 0.00006
Ga19 0.00133 -0.00024 0.00004
Ga20 -0.03186 -0.00016 0.01401
Ga21 0.00024 -0.00066 -0.00099
Ga22 0.00002 0.00135 0.00037
Ga23 0.00154 -0.00059 0.00278
Ga24 -0.00018 -0.00028 0.00043
Ga25 -0.00109 0.00017 0.00012
Ga26 -0.00115 -0.00031 0.00028
Ba1 -0.01461 0.00079 0.00733
Ba2 0.00050 0.00014 0.00024
Ba3 0.00062 0.00013 -0.00119
Ba4 -0.00044 -0.00007 -0.00065
Ba5 0.00064 0.00143 -0.00068
Ba6 -0.00045 -0.00072 0.00048
Ta1 0.00047 -0.00003 0.00227
Ta2 -0.00187 0.00214 -0.00021
Ta3 -0.00425 -0.00062 -0.00017
Ta4 -0.00019 -0.00014 -0.00196
Ta5 0.00103 -0.00009 -0.00272
Ta6 0.00050 0.00054 0.00140
Ta7 -0.00319 -0.00082 -0.00188
Ta8 0.00751 0.00027 0.00136

Ga10 moved by -0.00224 0.00000 0.01483; energy -213835.820384
Ga1 0.00602 -0.00005 0.00436
Ga2 0.00049 0.00023 -0.00018
Ga3 -0.00088 0.00037 0.00098
Ga4 -0.00564 0.00044 0.02256
Ga5 0.00032 0.00013 -0.00152
Ga6 -0.00050 -0.00041 -0.00035
Ga7 -0.00106 0.00040 0.00178
Ga8 0.01137 -0.00018 0.00859
Ga9 -0.00032 -0.00024 -0.00035
Ga10 0.01044 -0.00033 -0.06157
Ga11 -0.00012 -0.00034 -0.00018
Ga12 -0.00072 -0.00037 -0.00042
Ga13 -0.00095 -0.00054 0.00107
Ga14 0.00081 0.00010 0.00095
Ga15 -0.00067 0.00033 0.00036
Ga16 -0.00330 0.00030 -0.00152
Ga17 0.00068 0.00012 0.00397
Ga18 0.00039 -0.00047 0.00041
Ga19 0.00143 -0.00022 -0.00082
Ga20 -0.00405 0.00019 0.00323
Ga21 0.00084 -0.00067 -0.00090
Ga22 0.00007 0.00134 0.00041
Ga23 0.00126 -0.00062 0.00088
Ga24 0.00035 -0.00029 0.00020
Ga25 0.00025 0.00018 0.00068
Ga26 -0.00047 -0.00025 -0.00013
Ba1 -0.00688 -0.00008 0.00083
Ba2 0.00047 0.00016 0.00046
Ba3 0.00058 0.00013 -0.00123
Ba4 -0.00148 -0.00008 0.00005
Ba5 -0.00584 0.00054 0.01450
Ba6 -0.00041 -0.00072 0.00041
Ta1 0.00095 -0.00001 0.00232
Ta2 -0.00442 0.00204 0.00073
Ta3 -0.00524 -0.00068 0.00179
Ta4 -0.00117 -0.00015 -0.00114
Ta5 -0.00143 -0.00022 -0.00272
Ta6 0.00054 0.00052 0.00093
Ta7 0.00196 -0.00085 -0.00231
Ta8 0.00632 0.00023 0.00290

Ga10 moved by 0.00224 0.00000 -0.01483; energy -213835.820719
Ga1 -0.00507 -0.00005 0.00104
Ga2 0.00008 0.00023 -0.00067
Ga3 0.00048 0.00038 0.00131
Ga4 0.00909 0.00045 -0.02193
Ga5 0.00025 0.00011 -0.00133
Ga6 -0.00052 -0.00041 -0.00017
Ga7 -0.00087 0.00040 0.00198
Ga8 -0.01138 -0.00017 -0.00912
Ga9 -0.00092 -0.00024 -0.00030
Ga10 -0.01189 -0.00035 0.06222
Ga11 -0.00027 -0.00035 0.00026
Ga12 -0.00020 -0.00036 -0.00053
Ga13 0.00356 -0.00055 -0.00062
Ga14 0.00111 0.00009 0.00189
Ga15 -0.00081 0.00033 0.00038
Ga16 -0.00028 0.00029 -0.00048
Ga17 0.00056 0.00013 -0.00459
Ga18 -0.00041 -0.00048 -0.00055
Ga19 0.00022 -0.00022 0.00075
Ga20 0.00008 0.00019 -0.00510
Ga21 -0.00042 -0.00063 -0.00088
Ga22 -0.00021 0.00133 0.00019
Ga23 -0.00101 -0.00060 -0.00141
Ga24 -0.00062 -0.00029 0.00084
Ga25 -0.00186 0.00019 -0.00034
Ga26 -0.00216 -0.00026 0.00042
Ba1 0.00657 -0.00007 -0.00111
Ba2 0.00077 0.00015 -0.00008
Ba3 0.00052 0.00014 -0.00092
Ba4 0.00094 -0.00007 -0.00092
Ba5 0.00509 0.00053 -0.01457
Ba6 -0.00060 -0.00073 0.00058
Ta1 0.00247 -0.00006 0.00118
Ta2 -0.00022 0.00201 -0.00121
Ta3 0.00473 -0.00068 -0.00536
Ta4 -0.00125 -0.00013 -0.00257
Ta5 0.00397 -0.00020 -0.00224
Ta6 -0.00077 0.00056 0.00074
Ta7 0.00000 -0.00083 0.00109
Ta8 0.00123 0.00022 0.00213

Ga11 moved by 0.01494 -0.00136 0.00002; energy -213835.820714
Ga1 0.00062 -0.00005 0.00262
Ga2 0.00056 -0.00008 -0.00998
Ga3 -0.00059 0.00036 0.00088
Ga4 0.00147 0.00044 0.00103
Ga5 0.00008 0.00011 -0.00122
Ga6 -0.00092 -0.00030 -0.00036
Ga7 -0.00091 0.00042 0.00121
Ga8 0.00022 -0.00018 -0.00034
Ga9 -0.00068 -0.00023 -0.00045
Ga10 -0.00107 -0.00033 -0.00004
Ga11 -0.03917 0.00677 0.02155
Ga12 0.00026 -0.00037 -0.00063
Ga13 0.00131 -0.00053 0.00024
Ga14 0.00080 0.00009 0.00134
Ga15 -0.00157 0.00025 0.00233
Ga16 -0.00172 0.00031 -0.00108
Ga17 0.00069 0.00011 -0.00048
Ga18 -0.00793 -0.00405 -0.00855
Ga19 0.00051 -0.00021 -0.00007
Ga20 -0.00177 0.00018 -0.00098
Ga21 -0.00019 -0.00068 -0.00094
Ga22 0.02170 -0.00124 0.00369
Ga23 0.00016 -0.00062 -0.00012
Ga24 0.00431 -0.00019 0.00059
Ga25 -0.00104 0.00018 0.00047
Ga26 -0.00137 -0.00026 -0.00004
Ba1 0.00002 -0.00007 -0.00003
Ba2 0.00365 0.00004 0.00164
Ba3 -0.00029 0.00014 -0.00213
Ba4 0.01034 -0.00069 -0.00373
Ba5 -0.00030 0.00053 -0.00020
Ba6 0.00716 -0.00069 -0.00506
Ta1 0.00209 -0.00013 0.00163
Ta2 -0.00127 0.00203 -0.00007
Ta3 -0.00016 -0.00068 -0.00150
Ta4 -0.00119 -0.00012 -0.00168
Ta5 0.00107 -0.00021 -0.00259
Ta6 0.00088 0.00055 0.00102
Ta7 0.00064 -0.00084 -0.00049
Ta8 0.00356 0.00023 0.00253

Ga11 moved by -0.01494 0.00136 -0.00002; energy -213835.820728
Ga1 0.00033 -0.00005 0.00283
Ga2 0.00015 0.00054 0.00899
Ga3 0.00024 0.00040 0.00135
Ga4 0.00191 0.00046 0.00116
Ga5 0.00050 0.00013 -0.00162
Ga6 -0.00009 -0.00053 -0.00013
Ga7 -0.00101 0.00037 0.00252
Ga8 0.00025 -0.00017 -0.00014
Ga9 -0.00057 -0.00025 -0.00017
Ga10 -0.00080 -0.00035 -0.00015
Ga11 0.03816 -0.00733 -0.02152
Ga12 -0.00117 -0.00036 -0.00032
Ga13 0.00130 -0.00056 0.00013
Ga14 0.00112 0.00009 0.00149
Ga15 0.00007 0.00041 -0.00161
Ga16 -0.00198 0.00028 -0.00096
Ga17 0.00038 0.00014 -0.00021
Ga18 0.00791 0.00317 0.00865
Ga19 0.00114 -0.00023 0.00000
Ga20 -0.00167 0.00020 -0.00090
Ga21 0.00060 -0.00062 -0.00084
Ga22 -0.02143 0.00369 -0.00304
Ga23 0.00010 -0.00060 -0.00040
Ga24 -0.00458 -0.00039 0.00042
Ga25 -0.00058 0.00020 -0.00008
Ga26 -0.00125 -0.00025 0.00032
Ba1 -0.00052 -0.00008 -0.00030
Ba2 -0.00241 0.00027 -0.00127
Ba3 0.00147 0.00012 0.00003
Ba4 -0.01115 0.00059 0.00297
Ba5 -0.00034 0.00054 -0.00028
Ba6 -0.00799 -0.00076 0.00581
Ta1 0.00138 0.00007 0.00187
Ta2 -0.00338 0.00202 -0.00042
Ta3 -0.00044 -0.00067 -0.00204
Ta4 -0.00122 -0.00016 -0.00204
Ta5 0.00147 -0.00021 -0.00239
Ta6 -0.00113 0.00052 0.00064
Ta7 0.00118 -0.00085 -0.00078
Ta8 0.00406 0.00022 0.00241

Ga11 moved by -0.00224 0.00000 0.01483; energy -213835.820334
Ga1 0.00057 -0.00004 0.00272
Ga2 -0.00689 0.00022 0.04781
Ga3 -0.00013 0.00037 0.00149
Ga4 0.00170 0.00046 0.00124
Ga5 0.00015 0.00013 -0.00150
Ga6 -0.00025 -0.00042 0.00065
Ga7 -0.00132 0.00040 0.00213
Ga8 0.00033 -0.00018 -0.00031
Ga9 -0.00069 -0.00024 -0.00024
Ga10 -0.00086 -0.00034 -0.00031
Ga11 0.02747 -0.00034 -0.08711
Ga12 -0.00017 -0.00036 0.00066
Ga13 0.00135 -0.00055 0.00012
Ga14 0.00113 0.00009 0.00129
Ga15 0.00309 0.00034 0.00044
Ga16 -0.00191 0.00029 -0.00080
Ga17 0.00033 0.00012 -0.00004
Ga18 0.00207 -0.00048 0.02618
Ga19 0.00064 -0.00021 -0.00001
Ga20 -0.00170 0.00019 -0.00089
Ga21 0.00068 -0.00066 -0.00077
Ga22 -0.00706 0.00134 -0.00275
Ga23 0.00001 -0.00060 -0.00046
Ga24 -0.00234 -0.00028 0.00026
Ga25 -0.00014 0.00018 -0.00027
Ga26 -0.00146 -0.00025 0.00006
Ba1 -0.00035 -0.00008 -0.00028
Ba2 0.00057 0.00016 0.00124
Ba3 0.00083 0.00014 -0.00114
Ba4 -0.00675 -0.00008 -0.00041
Ba5 -0.00023 0.00053 -0.00019
Ba6 -0.01183 -0.00073 0.01242
Ta1 0.00294 -0.00003 0.00222
Ta2 -0.00279 0.00205 -0.00017
Ta3 -0.00047 -0.00067 -0.00194
Ta4 -0.00159 -0.00013 -0.00160
Ta5 0.00157 -0.00022 -0.00250
Ta6 -0.00138 0.00053 0.00077
Ta7 0.00086 -0.00085 -0.00085
Ta8 0.00399 0.00020 0.00285

Ga11 moved by 0.00224 0.00000 -0.01483; energy -213835.820357
Ga1 0.00037 -0.00006 0.00272
Ga2 0.00690 0.00024 -0.04586
Ga3 -0.00025 0.00038 0.00071
Ga4 0.00167 0.00044 0.00094
Ga5 0.00041 0.00011 -0.00135
Ga6 -0.00080 -0.00041 -0.00116
Ga7 -0.00061 0.00039 0.00161
Ga8 0.00014 -0.00017 -0.00017
Ga9 -0.00055 -0.00025 -0.00038
Ga10 -0.00101 -0.00034 0.00012
Ga11 -0.02719 -0.00035 0.08510
Ga12 -0.00072 -0.00037 -0.00157
Ga13 0.00126 -0.00054 0.00024
Ga14 0.00079 0.00009 0.00154
Ga15 -0.00461 0.00032 0.00023
Ga16 -0.00179 0.00030 -0.00123
Ga17 0.00075 0.00013 -0.00065
Ga18 -0.00223 -0.00047 -0.02666
Ga19 0.00101 -0.00022 -0.00005
Ga20 -0.00174 0.00019 -0.00099
Ga21 -0.00025 -0.00064 -0.00101
Ga22 0.00674 0.00133 0.00339
Ga23 0.00026 -0.00061 -0.00004
Ga24 0.00204 -0.00029 0.00078
Ga25 -0.00147 0.00019 0.00067
Ga26 -0.00117 -0.00025 0.00023
Ba1 -0.00015 -0.00007 -0.00005
Ba2 0.00064 0.00015 -0.00093
Ba3 0.00027 0.00013 -0.00102
Ba4 0.00611 -0.00007 -0.00049
Ba5 -0.00043 0.00054 -0.00029
Ba6 0.01123 -0.00073 -0.01174
Ta1 0.00055 -0.00003 0.00130
Ta2 -0.00188 0.00200 -0.00032
Ta3 -0.00013 -0.00069 -0.00160
Ta4 -0.00083 -0.00015 -0.00211
Ta5 0.00099 -0.00020 -0.00248
Ta6 0.00109 0.00055 0.00090
Ta7 0.00098 -0.00084 -0.00044
Ta8 0.00363 0.00025 0.00210

Ga12 moved by 0.01494 -0.00136 0.00002; energy -213835.820250
Ga1 0.00052 -0.00004 0.00258
Ga2 -0.00027 0.00030 -0.00051
Ga3 -0.00024 0.00037 0.00100
Ga4 0.00152 0.00046 0.00134
Ga5 0.02542 -0.00458 0.00494
Ga6 0.00451 -0.00045 -0.00022
Ga7 -0.00035 0.00012 0.00326
Ga8 0.00010 -0.00019 -0.00037
Ga9 -0.00072 -0.00024 -0.00029
Ga10 -0.00071 -0.00035 -0.00032
Ga11 0.00053 -0.00035 0.00043
Ga12 -0.09828 0.00660 -0.01112
Ga13 0.00143 -0.00050 0.00060
Ga14 0.00117 0.00010 0.00209
Ga15 0.00737 -0.00009 0.00536
Ga16 -0.00200 0.00024 -0.00123
Ga17 0.00049 0.00013 -0.00028
Ga18 -0.00039 -0.00047 -0.00139
Ga19 0.00064 -0.00020 0.00001
Ga20 -0.00195 0.00019 -0.00132
Ga21 -0.00035 -0.00057 -0.00298
Ga22 -0.00095 0.00128 -0.00234
Ga23 0.00020 -0.00060 -0.00034
Ga24 0.00014 -0.00034 0.00121
Ga25 -0.00057 0.00017 0.00029
Ga26 -0.00087 -0.00026 -0.00133
Ba1 -0.00026 -0.00008 -0.00017
Ba2 0.00048 0.00014 0.00051
Ba3 -0.00190 -0.00055 0.00272
Ba4 -0.00022 -0.00004 -0.00031
Ba5 -0.00025 0.00054 -0.00023
Ba6 0.01700 -0.00206 -0.00889
Ta1 0.01263 0.00009 0.01458
Ta2 -0.00076 0.00207 0.00175
Ta3 -0.00025 -0.00073 -0.00160
Ta4 0.00125 -0.00012 -0.00497
Ta5 0.00518 -0.00010 -0.00218
Ta6 0.02568 0.00069 -0.00073
Ta7 0.00005 -0.00080 -0.00105
Ta8 0.00500 0.00022 0.00148

Ga12 moved by -0.01494 0.00136 -0.00002; energy -213835.820325
Ga1 0.00043 -0.00007 0.00286
Ga2 0.00082 0.00016 -0.00035
Ga3 -0.00014 0.00038 0.00121
Ga4 0.00185 0.00044 0.00084
Ga5 -0.02464 0.00446 -0.00762
Ga6 -0.00550 -0.00038 -0.00027
Ga7 -0.00161 0.00067 0.00039
Ga8 0.00038 -0.00016 -0.00011
Ga9 -0.00051 -0.00024 -0.00033
Ga10 -0.00115 -0.00033 0.00013
Ga11 -0.00090 -0.00034 -0.00034
Ga12 0.09535 -0.00708 0.00996
Ga13 0.00119 -0.00059 -0.00023
Ga14 0.00076 0.00009 0.00076
Ga15 -0.00928 0.00074 -0.00503
Ga16 -0.00170 0.00035 -0.00079
Ga17 0.00059 0.00012 -0.00042
Ga18 0.00039 -0.00048 0.00123
Ga19 0.00101 -0.00023 -0.00008
Ga20 -0.00147 0.00019 -0.00056
Ga21 0.00080 -0.00073 0.00121
Ga22 0.00077 0.00139 0.00292
Ga23 0.00007 -0.00061 -0.00016
Ga24 -0.00047 -0.00023 -0.00017
Ga25 -0.00105 0.00020 0.00010
Ga26 -0.00177 -0.00025 0.00159
Ba1 -0.00024 -0.00007 -0.00016
Ba2 0.00075 0.00017 -0.00012
Ba3 0.00294 0.00081 -0.00469
Ba4 -0.00030 -0.00011 -0.00057
Ba5 -0.00041 0.00053 -0.00026
Ba6 -0.01844 0.00071 0.01013
Ta1 -0.00866 -0.00014 -0.01058
Ta2 -0.00395 0.00198 -0.00223
Ta3 -0.00037 -0.00063 -0.00191
Ta4 -0.00348 -0.00017 0.00129
Ta5 -0.00260 -0.00031 -0.00276
Ta6 -0.02387 0.00039 0.00198
Ta7 0.00176 -0.00089 -0.00025
Ta8 0.00264 0.00023 0.00342

Ga12 moved by -0.00224 0.00000 0.01483; energy -213835.820575
Ga1 0.00079 -0.00004 0.00276
Ga2 -0.00127 0.00023 -0.00048
Ga3 -0.00013 0.00039 0.00112
Ga4 0.00171 0.00044 0.00101
Ga5 0.00227 0.00012 -0.00513
Ga6 -0.00641 -0.00043 0.01888
Ga7 -0.00032 0.00041 0.00668
Ga8 0.00029 -0.00016 -0.00026
Ga9 -0.00055 -0.00024 -0.00034
Ga10 -0.00110 -0.00035 -0.00003
Ga11 -0.00045 -0.00035 0.00107
Ga12 0.00402 -0.00035 -0.06007
Ga13 0.00109 -0.00055 0.00010
Ga14 0.00115 0.00009 0.00094
Ga15 0.00067 0.00033 0.00497
Ga16 -0.00126 0.00030 -0.00108
Ga17 0.00052 0.00013 -0.00031
Ga18 -0.00011 -0.00049 -0.00035
Ga19 0.00089 -0.00024 0.00002
Ga20 -0.00152 0.00019 -0.00062
Ga21 -0.00252 -0.00066 0.00115
Ga22 0.00033 0.00135 -0.00013
Ga23 0.00018 -0.00063 -0.00044
Ga24 -0.00023 -0.00029 -0.00026
Ga25 -0.00080 0.00021 0.00018
Ga26 -0.00224 -0.00027 0.00049
Ba1 -0.00021 -0.00007 -0.00014
Ba2 0.00012 0.00015 0.00066
Ba3 0.00043 0.00013 0.01540
Ba4 -0.00006 -0.00006 -0.00015
Ba5 -0.00039 0.00054 -0.00033
Ba6 -0.01051 -0.00073 0.00059
Ta1 0.01664 -0.00005 0.01259
Ta2 -0.00214 0.00204 -0.00072
Ta3 -0.00068 -0.00068 -0.00180
Ta4 0.00143 -0.00012 0.00057
Ta5 -0.00310 -0.00020 -0.00386
Ta6 -0.00194 0.00053 0.00638
Ta7 0.00021 -0.00085 -0.00085
Ta8 0.00519 0.00023 0.00181

Ga12 moved by 0.00224 0.00000 -0.01483; energy -213835.820568
Ga1 0.00015 -0.00006 0.00269
Ga2 0.00186 0.00023 -0.00037
Ga3 -0.00026 0.00036 0.00109
Ga4 0.00166 0.00045 0.00117
Ga5 -0.00195 0.00013 0.00225
Ga6 0.00499 -0.00040 -0.01779
Ga7 -0.00166 0.00038 -0.00287
Ga8 0.00017 -0.00018 -0.00022
Ga9 -0.00068 -0.00025 -0.00028
Ga10 -0.00076 -0.00032 -0.00017
Ga11 0.00009 -0.00034 -0.00099
Ga12 -0.00434 -0.00038 0.05778
Ga13 0.00152 -0.00053 0.00027
Ga14 0.00079 0.00010 0.00191
Ga15 -0.00233 0.00033 -0.00432
Ga16 -0.00242 0.00029 -0.00095
Ga17 0.00056 0.00012 -0.00039
Ga18 0.00009 -0.00046 0.00020
Ga19 0.00076 -0.00020 -0.00008
Ga20 -0.00191 0.00019 -0.00127
Ga21 0.00296 -0.00065 -0.00297
Ga22 -0.00048 0.00132 0.00074
Ga23 0.00010 -0.00058 -0.00006
Ga24 -0.00005 -0.00028 0.00131
Ga25 -0.00082 0.00017 0.00021
Ga26 -0.00038 -0.00024 -0.00021
Ba1 -0.00029 -0.00008 -0.00018
Ba2 0.00114 0.00016 -0.00027
Ba3 0.00058 0.00014 -0.01803
Ba4 -0.00047 -0.00009 -0.00075
Ba5 -0.00028 0.00053 -0.00015
Ba6 0.00932 -0.00072 0.00037
Ta1 -0.01270 -0.00002 -0.00883
Ta2 -0.00252 0.00201 0.00025
Ta3 0.00007 -0.00068 -0.00170
Ta4 -0.00382 -0.00016 -0.00430
Ta5 0.00564 -0.00021 -0.00110
Ta6 0.00168 0.00054 -0.00465
Ta7 0.00159 -0.00084 -0.00044
Ta8 0.00240 0.00022 0.00310

Ga13 moved by 0.01494 -0.00136 0.00002; energy -213835.820451
Ga1 -0.00378 0.00052 -0.00357
Ga2 0.00034 0.00024 -0.00044
Ga3 0.00094 0.00039 0.00153
Ga4 0.02080 0.00043 0.00945
Ga5 0.00031 0.00010 -0.00115
Ga6 -0.00083 -0.00043 -0.00032
Ga7 -0.00143 0.00035 0.00168
Ga8 0.00041 -0.00026 0.00193
Ga9 -0.00076 -0.00026 -0.00007
Ga10 -0.00185 -0.00032 -0.00250
Ga11 -0.00018 -0.00034 0.00009
Ga12 -0.00034 -0.00032 -0.00067
Ga13 -0.08680 0.00504 0.00224
Ga14 0.00053 0.00021 0.00026
Ga15 -0.00082 0.00033 0.00040
Ga16 0.00532 -0.00129 -0.00935
Ga17 0.00193 0.00007 0.00024
Ga18 -0.00005 -0.00048 -0.00028
Ga19 0.00083 -0.00021 -0.00009
Ga20 -0.00485 0.00030 -0.00282
Ga21 -0.00066 -0.00061 -0.00003
Ga22 -0.00003 0.00133 0.00040
Ga23 -0.00114 -0.00063 0.00048
Ga24 -0.00025 -0.00029 0.00068
Ga25 -0.00161 0.00014 -0.00049
Ga26 -0.00012 -0.00015 -0.00065
Ba1 -0.00060 -0.00016 -0.00085
Ba2 0.00079 0.00015 0.00052
Ba3 0.00020 0.00011 -0.00108
Ba4 -0.00001 -0.00007 -0.00082
Ba5 0.01714 -0.00014 -0.00566
Ba6 -0.00050 -0.00073 0.00062
Ta1 0.00261 -0.00012 0.00204
Ta2 0.00009 0.00220 0.00164
Ta3 0.01701 -0.00544 0.01519
Ta4 -0.00240 0.00011 -0.00044
Ta5 0.04292 0.00067 -0.01024
Ta6 -0.00239 0.00047 0.00115
Ta7 -0.00261 -0.00066 0.00121
Ta8 0.00183 -0.00024 -0.00025

Ga13 moved by -0.01494 0.00136 -0.00002; energy -213835.820248
Ga1 0.00486 -0.00063 0.00897
Ga2 0.00023 0.00022 -0.00040
Ga3 -0.00133 0.00036 0.00068
Ga4 -0.01680 0.00048 -0.00645
Ga5 0.00029 0.00014 -0.00172
Ga6 -0.00017 -0.00039 -0.00019
Ga7 -0.00049 0.00044 0.00209
Ga8 0.00004 -0.00009 -0.00240
Ga9 -0.00047 -0.00022 -0.00057
Ga10 0.00003 -0.00036 0.00233
Ga11 -0.00019 -0.00034 -0.00001
Ga12 -0.00058 -0.00041 -0.00027
Ga13 0.09022 -0.00641 -0.00309
Ga14 0.00136 -0.00002 0.00258
Ga15 -0.00065 0.00033 0.00033
Ga16 -0.00901 0.00197 0.00748
Ga17 -0.00087 0.00019 -0.00092
Ga18 0.00001 -0.00047 0.00014
Ga19 0.00083 -0.00023 0.00004
Ga20 0.00135 0.00008 0.00119
Ga21 0.00108 -0.00070 -0.00175
Ga22 -0.00011 0.00134 0.00021
Ga23 0.00144 -0.00059 -0.00097
Ga24 -0.00002 -0.00028 0.00035
Ga25 0.00002 0.00024 0.00089
Ga26 -0.00252 -0.00036 0.00096
Ba1 0.00013 0.00000 0.00054
Ba2 0.00043 0.00016 -0.00014
Ba3 0.00090 0.00016 -0.00107
Ba4 -0.00054 -0.00008 -0.00007
Ba5 -0.01730 0.00114 0.00497
Ba6 -0.00052 -0.00072 0.00037
Ta1 0.00084 0.00006 0.00145
Ta2 -0.00474 0.00185 -0.00216
Ta3 -0.01749 0.00437 -0.01903
Ta4 -0.00006 -0.00039 -0.00326
Ta5 -0.04243 -0.00112 0.00568
Ta6 0.00214 0.00060 0.00051
Ta7 0.00439 -0.00102 -0.00241
Ta8 0.00570 0.00070 0.00511

Ga13 moved by -0.00224 0.00000 0.01483; energy -213835.820340
Ga1 -0.00663 -0.00005 0.02294
Ga2 0.00033 0.00024 -0.00045
Ga3 -0.00071 0.00037 0.00167
Ga4 0.01381 0.00046 0.01327
Ga5 0.00019 0.00011 -0.00182
Ga6 -0.00038 -0.00041 0.00001
Ga7 -0.00086 0.00039 0.00215
Ga8 0.00089 -0.00017 0.00200
Ga9 -0.00115 -0.00024 -0.00035
Ga10 -0.00251 -0.00036 0.00085
Ga11 -0.00014 -0.00035 -0.00002
Ga12 -0.00006 -0.00036 -0.00046
Ga13 0.01737 -0.00053 -0.08754
Ga14 0.00127 0.00009 0.00226
Ga15 -0.00088 0.00033 0.00045
Ga16 -0.00738 0.00029 0.00430
Ga17 0.00020 0.00013 -0.00131
Ga18 -0.00010 -0.00047 -0.00010
Ga19 0.00004 -0.00022 -0.00051
Ga20 -0.00764 0.00020 0.03260
Ga21 -0.00005 -0.00064 -0.00115
Ga22 -0.00015 0.00134 0.00019
Ga23 -0.00008 -0.00060 -0.00210
Ga24 -0.00013 -0.00029 0.00051
Ga25 0.00005 0.00019 -0.00004
Ga26 -0.00039 -0.00026 -0.00086
Ba1 -0.00245 -0.00007 -0.00068
Ba2 0.00087 0.00015 -0.00010
Ba3 0.00097 0.00014 -0.00096
Ba4 -0.00087 -0.00009 0.00003
Ba5 -0.00483 0.00052 -0.00175
Ba6 -0.00051 -0.00073 0.00051
Ta1 0.00174 -0.00006 0.00023
Ta2 -0.00356 0.00203 0.00035
Ta3 0.00881 -0.00068 0.01214
Ta4 0.00123 -0.00012 -0.00295
Ta5 -0.01267 -0.00021 -0.00054
Ta6 -0.00235 0.00054 0.00191
Ta7 0.00308 -0.00084 0.00259
Ta8 0.00560 0.00022 0.00274

Ga13 moved by 0.00224 0.00000 -0.01483; energy -213835.820347
Ga1 0.00722 -0.00005 -0.01631
Ga2 0.00024 0.00023 -0.00039
Ga3 0.00031 0.00038 0.00056
Ga4 -0.00986 0.00044 -0.01076
Ga5 0.00040 0.00013 -0.00104
Ga6 -0.00063 -0.00042 -0.00053
Ga7 -0.00108 0.00040 0.00161
Ga8 -0.00045 -0.00018 -0.00241
Ga9 -0.00008 -0.00025 -0.00029
Ga10 0.00069 -0.00032 -0.00104
Ga11 -0.00024 -0.00034 0.00009
Ga12 -0.00086 -0.00037 -0.00048
Ga13 -0.01479 -0.00055 0.08908
Ga14 0.00064 0.00009 0.00056
Ga15 -0.00059 0.00034 0.00028
Ga16 0.00346 0.00030 -0.00631
Ga17 0.00088 0.00013 0.00062
Ga18 0.00007 -0.00048 -0.00004
Ga19 0.00162 -0.00022 0.00044
Ga20 0.00460 0.00018 -0.03698
Ga21 0.00046 -0.00066 -0.00064
Ga22 0.00001 0.00133 0.00042
Ga23 0.00037 -0.00062 0.00158
Ga24 -0.00014 -0.00028 0.00052
Ga25 -0.00164 0.00018 0.00043
Ga26 -0.00222 -0.00025 0.00111
Ba1 0.00193 -0.00008 0.00037
Ba2 0.00036 0.00016 0.00048
Ba3 0.00013 0.00013 -0.00119
Ba4 0.00033 -0.00006 -0.00092
Ba5 0.00419 0.00055 0.00130
Ba6 -0.00051 -0.00072 0.00048
Ta1 0.00172 -0.00001 0.00328
Ta2 -0.00108 0.00202 -0.00078
Ta3 -0.00955 -0.00068 -0.01592
Ta4 -0.00366 -0.00016 -0.00072
Ta5 0.01534 -0.00021 -0.00451
Ta6 0.00207 0.00053 -0.00028
Ta7 -0.00153 -0.00084 -0.00388
Ta8 0.00190 0.00023 0.00220

Ga14 moved by 0.01494 -0.00136 0.00002; energy -213835.820012
Ga1 0.00101 -0.00005 0.00315
Ga2 0.00009 0.00023 -0.00052
Ga3 -0.00018 0.00038 0.00123
Ga4 0.00210 0.00044 0.00134
Ga5 0.00604 0.00023 -0.00681
Ga6 -0.00087 -0.00041 0.00018
Ga7 -0.00071 0.00043 0.00171
Ga8 -0.00028 -0.00020 -0.00002
Ga9 -0.00086 -0.00025 -0.00015
Ga10 -0.00073 -0.00033 -0.00021
Ga11 -0.00035 -0.00035 0.00019
Ga12 -0.00025 -0.00036 -0.00026
Ga13 0.00089 -0.00044 0.00046
Ga14 -0.14028 0.01409 0.04164
Ga15 -0.00102 0.00034 0.00065
Ga16 0.00169 0.00018 0.00208
Ga17 0.00027 0.00013 -0.00077
Ga18 0.00023 -0.00047 0.00000
Ga19 0.00083 -0.00023 -0.00027
Ga20 -0.00029 0.00029 -0.00222
Ga21 0.00277 -0.00101 0.00112
Ga22 -0.00003 0.00134 0.00048
Ga23 0.00003 -0.00060 -0.00032
Ga24 0.00007 -0.00029 0.00045
Ga25 -0.00080 0.00020 0.00015
Ga26 -0.00280 -0.00018 0.00112
Ba1 -0.00006 -0.00008 -0.00011
Ba2 0.00050 0.00015 0.00023
Ba3 0.00080 0.00012 0.00030
Ba4 -0.00017 -0.00008 -0.00042
Ba5 -0.00058 0.00051 -0.00064
Ba6 0.00009 -0.00075 0.00035
Ta1 0.00241 0.00002 -0.00160
Ta2 -0.00289 0.00218 -0.00337
Ta3 0.07379 -0.00092 -0.01114
Ta4 -0.00569 -0.00018 -0.01835
Ta5 0.00831 -0.00376 0.01253
Ta6 0.03668 -0.00523 -0.00311
Ta7 0.00058 -0.00069 -0.00210
Ta8 0.01967 -0.00442 -0.01697

Ga14 moved by -0.01494 0.00136 -0.00002; energy -213835.819919
Ga1 -0.00008 -0.00005 0.00229
Ga2 0.00048 0.00023 -0.00033
Ga3 -0.00020 0.00037 0.00098
Ga4 0.00128 0.00046 0.00085
Ga5 -0.00551 0.00000 0.00396
Ga6 -0.00015 -0.00042 -0.00070
Ga7 -0.00121 0.00036 0.00207
Ga8 0.00074 -0.00015 -0.00046
Ga9 -0.00037 -0.00024 -0.00048
Ga10 -0.00114 -0.00034 0.00003
Ga11 -0.00003 -0.00033 -0.00011
Ga12 -0.00067 -0.00037 -0.00069
Ga13 0.00172 -0.00065 -0.00005
Ga14 0.13854 -0.01402 -0.03849
Ga15 -0.00044 0.00032 0.00008
Ga16 -0.00534 0.00041 -0.00407
Ga17 0.00081 0.00012 0.00007
Ga18 -0.00026 -0.00048 -0.00014
Ga19 0.00082 -0.00021 0.00021
Ga20 -0.00315 0.00010 0.00029
Ga21 -0.00236 -0.00029 -0.00290
Ga22 -0.00011 0.00133 0.00013
Ga23 0.00025 -0.00061 -0.00018
Ga24 -0.00035 -0.00028 0.00058
Ga25 -0.00081 0.00017 0.00024
Ga26 0.00019 -0.00032 -0.00083
Ba1 -0.00044 -0.00007 -0.00021
Ba2 0.00074 0.00016 0.00015
Ba3 0.00032 0.00015 -0.00246
Ba4 -0.00037 -0.00007 -0.00047
Ba5 -0.00010 0.00056 0.00015
Ba6 -0.00111 -0.00070 0.00063
Ta1 0.00103 -0.00008 0.00512
Ta2 -0.00170 0.00187 0.00308
Ta3 -0.07010 -0.00038 0.00701
Ta4 0.00347 -0.00013 0.01458
Ta5 -0.00605 0.00318 -0.01731
Ta6 -0.03750 0.00681 0.00516
Ta7 0.00119 -0.00101 0.00074
Ta8 -0.01204 0.00460 0.02146

Ga14 moved by -0.00224 0.00000 0.01483; energy -213835.819575
Ga1 0.00009 -0.00005 0.00308
Ga2 0.00038 0.00024 -0.00035
Ga3 0.00000 0.00037 0.00090
Ga4 0.00126 0.00044 0.00077
Ga5 -0.00073 0.00012 0.00007
Ga6 -0.00077 -0.00041 -0.00003
Ga7 -0.00061 0.00040 0.00244
Ga8 0.00081 -0.00016 0.00006
Ga9 -0.00063 -0.00024 -0.00032
Ga10 -0.00119 -0.00035 -0.00057
Ga11 -0.00024 -0.00034 -0.00012
Ga12 0.00018 -0.00036 -0.00089
Ga13 0.00022 -0.00054 0.00082
Ga14 0.06195 0.00010 -0.18568
Ga15 -0.00064 0.00033 0.00040
Ga16 0.00160 0.00029 0.00113
Ga17 0.00092 0.00013 -0.00018
Ga18 0.00005 -0.00047 -0.00006
Ga19 0.00044 -0.00023 -0.00001
Ga20 -0.00233 0.00019 -0.00113
Ga21 0.00413 -0.00065 0.00253
Ga22 0.00009 0.00133 0.00012
Ga23 0.00024 -0.00061 -0.00055
Ga24 -0.00024 -0.00029 0.00056
Ga25 -0.00058 0.00019 0.00038
Ga26 -0.00278 -0.00025 0.00207
Ba1 -0.00032 -0.00007 -0.00014
Ba2 0.00045 0.00015 0.00013
Ba3 0.00022 0.00013 -0.00252
Ba4 -0.00061 -0.00007 -0.00048
Ba5 0.00015 0.00054 -0.00017
Ba6 -0.00053 -0.00073 0.00070
Ta1 0.00036 -0.00003 0.00369
Ta2 -0.00033 0.00201 0.06830
Ta3 -0.01790 -0.00068 0.00031
Ta4 -0.01823 -0.00014 0.07329
Ta5 0.01268 -0.00020 0.01416
Ta6 -0.01300 0.00053 -0.00118
Ta7 -0.00249 -0.00084 -0.00183
Ta8 -0.02207 0.00022 0.02032

Ga14 moved by 0.00224 0.00000 -0.01483; energy -213835.819545
Ga1 0.00085 -0.00005 0.00236
Ga2 0.00020 0.00023 -0.00048
Ga3 -0.00038 0.00038 0.00132
Ga4 0.00210 0.00045 0.00141
Ga5 0.00132 0.00012 -0.00297
Ga6 -0.00026 -0.00042 -0.00049
Ga7 -0.00136 0.00039 0.00130
Ga8 -0.00034 -0.00018 -0.00053
Ga9 -0.00060 -0.00025 -0.00030
Ga10 -0.00067 -0.00033 0.00040
Ga11 -0.00013 -0.00034 0.00020
Ga12 -0.00109 -0.00037 -0.00005
Ga13 0.00240 -0.00055 -0.00046
Ga14 -0.06009 0.00009 0.18881
Ga15 -0.00083 0.00034 0.00033
Ga16 -0.00520 0.00030 -0.00311
Ga17 0.00016 0.00013 -0.00051
Ga18 -0.00008 -0.00047 -0.00009
Ga19 0.00121 -0.00021 -0.00005
Ga20 -0.00111 0.00019 -0.00074
Ga21 -0.00373 -0.00065 -0.00435
Ga22 -0.00022 0.00133 0.00049
Ga23 0.00004 -0.00061 0.00006
Ga24 -0.00004 -0.00028 0.00047
Ga25 -0.00102 0.00018 0.00001
Ga26 0.00019 -0.00026 -0.00173
Ba1 -0.00019 -0.00008 -0.00019
Ba2 0.00078 0.00016 0.00025
Ba3 0.00087 0.00014 0.00036
Ba4 0.00007 -0.00007 -0.00042
Ba5 -0.00082 0.00053 -0.00031
Ba6 -0.00049 -0.00072 0.00029
Ta1 0.00301 -0.00003 -0.00022
Ta2 -0.00426 0.00204 -0.07323
Ta3 0.01732 -0.00067 -0.00365
Ta4 0.01477 -0.00014 -0.07283
Ta5 -0.00984 -0.00022 -0.01895
Ta6 0.01284 0.00055 0.00272
Ta7 0.00440 -0.00085 0.00051
Ta8 0.03021 0.00023 -0.01562

Ga15 moved by 0.01494 -0.00136 0.00002; energy -213835.820340
Ga1 0.00027 -0.00007 0.00262
Ga2 0.01892 -0.00208 0.01004
Ga3 -0.00043 0.00037 0.00091
Ga4 0.00163 0.00045 0.00089
Ga5 0.00027 0.00013 -0.00243
Ga6 -0.00078 -0.00044 -0.00166
Ga7 -0.00066 0.00032 0.00193
Ga8 0.00029 -0.00017 -0.00016
Ga9 -0.00050 -0.00025 -0.00042
Ga10 -0.00091 -0.00033 -0.00002
Ga11 -0.00098 -0.00042 0.00378
Ga12 0.00811 -0.00077 0.00250
Ga13 0.00122 -0.00053 0.00003
Ga14 0.00067 0.00010 0.00147
Ga15 -0.09122 0.00440 0.02281
Ga16 -0.00203 0.00029 -0.00095
Ga17 0.00057 0.00012 -0.00059
Ga18 0.00136 -0.00057 -0.00116
Ga19 0.00093 -0.00023 0.00004
Ga20 -0.00186 0.00018 -0.00085
Ga21 0.00035 -0.00066 -0.00042
Ga22 0.00371 0.00145 -0.00222
Ga23 0.00020 -0.00060 -0.00004
Ga24 0.03735 0.00043 -0.02032
Ga25 -0.00122 0.00019 0.00034
Ga26 -0.00104 -0.00025 0.00047
Ba1 -0.00018 -0.00008 -0.00004
Ba2 0.00305 0.00023 0.00048
Ba3 0.02044 -0.00116 -0.01200
Ba4 0.00114 -0.00005 -0.00012
Ba5 -0.00043 0.00055 -0.00013
Ba6 -0.00275 -0.00129 0.00041
Ta1 -0.00069 -0.00012 -0.00028
Ta2 -0.00278 0.00202 -0.00061
Ta3 -0.00017 -0.00067 -0.00193
Ta4 -0.00176 -0.00014 -0.00207
Ta5 0.00069 -0.00019 -0.00258
Ta6 0.00315 0.00048 0.00029
Ta7 0.00167 -0.00087 -0.00063
Ta8 0.00439 0.00025 0.00263

Ga15 moved by -0.01494 0.00136 -0.00002; energy -213835.820321
Ga1 0.00068 -0.00004 0.00282
Ga2 -0.01871 0.00276 -0.01112
Ga3 0.00007 0.00039 0.00130
Ga4 0.00175 0.00045 0.00129
Ga5 0.00032 0.00011 -0.00041
Ga6 -0.00022 -0.00039 0.00113
Ga7 -0.00128 0.00047 0.00181
Ga8 0.00018 -0.00017 -0.00032
Ga9 -0.00074 -0.00024 -0.00020
Ga10 -0.00095 -0.00034 -0.00017
Ga11 0.00066 -0.00026 -0.00373
Ga12 -0.00855 0.00005 -0.00306
Ga13 0.00139 -0.00056 0.00034
Ga14 0.00125 0.00008 0.00136
Ga15 0.09112 -0.00383 -0.02321
Ga16 -0.00167 0.00029 -0.00108
Ga17 0.00051 0.00014 -0.00010
Ga18 -0.00152 -0.00038 0.00098
Ga19 0.00072 -0.00021 -0.00011
Ga20 -0.00158 0.00020 -0.00103
Ga21 0.00005 -0.00064 -0.00136
Ga22 -0.00391 0.00121 0.00296
Ga23 0.00007 -0.00062 -0.00047
Ga24 -0.03948 -0.00105 0.02253
Ga25 -0.00037 0.00019 0.00005
Ga26 -0.00159 -0.00026 -0.00019
Ba1 -0.00033 -0.00007 -0.00028
Ba2 -0.00186 0.00009 -0.00005
Ba3 -0.01891 0.00134 0.00961
Ba4 -0.00176 -0.00010 -0.00080
Ba5 -0.00023 0.00052 -0.00035
Ba6 0.00177 -0.00015 0.00055
Ta1 0.00418 0.00005 0.00378
Ta2 -0.00189 0.00203 0.00012
Ta3 -0.00043 -0.00069 -0.00162
Ta4 -0.00064 -0.00014 -0.00164
Ta5 0.00184 -0.00023 -0.00238
Ta6 -0.00333 0.00060 0.00137
Ta7 0.00016 -0.00082 -0.00065
Ta8 0.00323 0.00020 0.00232

Ga15 moved by -0.00224 0.00000 0.01483; energy -213835.820463
Ga1 0.00068 -0.00004 0.00280
Ga2 0.00068 0.00023 -0.00215
Ga3 0.00013 0.00038 0.00124
Ga4 0.00171 0.00044 0.00138
Ga5 -0.00056 0.00011 -0.00126
Ga6 -0.00017 -0.00041 0.00047
Ga7 -0.00131 0.00039 0.00201
Ga8 0.00015 -0.00017 -0.00029
Ga9 -0.00061 -0.00025 -0.00017
Ga10 -0.00102 -0.00033 -0.00013
Ga11 0.00189 -0.00034 -0.00010
Ga12 0.00352 -0.00036 0.00457
Ga13 0.00135 -0.00055 0.00030
Ga14 0.00129 0.00010 0.00149
Ga15 0.03579 0.00033 -0.06957
Ga16 -0.00183 0.00029 -0.00098
Ga17 0.00052 0.00014 -0.00019
Ga18 -0.00047 -0.00048 0.00283
Ga19 0.00062 -0.00020 -0.00022
Ga20 -0.00142 0.00019 -0.00112
Ga21 0.00087 -0.00064 -0.00124
Ga22 -0.00778 0.00132 0.03393
Ga23 0.00010 -0.00060 -0.00026
Ga24 -0.01452 -0.00028 0.01311
Ga25 0.00001 0.00018 0.00021
Ga26 -0.00078 -0.00025 0.00032
Ba1 -0.00045 -0.00008 -0.00037
Ba2 -0.00121 0.00016 0.00062
Ba3 -0.01092 0.00014 -0.00034
Ba4 -0.00162 -0.00008 -0.00003
Ba5 -0.00016 0.00052 -0.00040
Ba6 -0.00287 -0.00072 0.01651
Ta1 -0.00013 -0.00004 0.00133
Ta2 -0.00197 0.00202 -0.00024
Ta3 -0.00063 -0.00068 -0.00133
Ta4 -0.00163 -0.00014 -0.00200
Ta5 0.00168 -0.00021 -0.00250
Ta6 -0.00246 0.00054 0.00005
Ta7 0.00054 -0.00082 -0.00063
Ta8 0.00296 0.00021 0.00234

Ga15 moved by 0.00224 0.00000 -0.01483; energy -213835.820430
Ga1 0.00026 -0.00006 0.00264
Ga2 0.00005 0.00023 0.00126
Ga3 -0.00050 0.00037 0.00098
Ga4 0.00167 0.00045 0.00081
Ga5 0.00113 0.00013 -0.00158
Ga6 -0.00088 -0.00041 -0.00102
Ga7 -0.00063 0.00040 0.00173
Ga8 0.00032 -0.00018 -0.00020
Ga9 -0.00063 -0.00024 -0.00046
Ga10 -0.00084 -0.00035 -0.00006
Ga11 -0.00227 -0.00035 0.00023
Ga12 -0.00427 -0.00037 -0.00545
Ga13 0.00126 -0.00053 0.00007
Ga14 0.00064 0.00008 0.00134
Ga15 -0.03751 0.00033 0.07206
Ga16 -0.00186 0.00030 -0.00106
Ga17 0.00056 0.00012 -0.00050
Ga18 0.00042 -0.00047 -0.00302
Ga19 0.00102 -0.00023 0.00015
Ga20 -0.00202 0.00019 -0.00076
Ga21 -0.00045 -0.00066 -0.00054
Ga22 0.00809 0.00135 -0.03569
Ga23 0.00017 -0.00062 -0.00025
Ga24 0.01363 -0.00029 -0.01197
Ga25 -0.00160 0.00020 0.00018
Ga26 -0.00184 -0.00025 -0.00003
Ba1 -0.00005 -0.00008 0.00004
Ba2 0.00243 0.00015 -0.00023
Ba3 0.01216 0.00013 -0.00173
Ba4 0.00108 -0.00007 -0.00085
Ba5 -0.00050 0.00055 -0.00009
Ba6 0.00188 -0.00073 -0.01513
Ta1 0.00357 -0.00002 0.00220
Ta2 -0.00270 0.00203 -0.00025
Ta3 0.00003 -0.00067 -0.00219
Ta4 -0.00079 -0.00014 -0.00171
Ta5 0.00086 -0.00021 -0.00247
Ta6 0.00219 0.00053 0.00161
Ta7 0.00128 -0.00086 -0.00065
Ta8 0.00465 0.00023 0.00260

Ga16 moved by 0.01494 -0.00136 0.00002; energy -213835.820303
Ga1 -0.00787 -0.00383 0.01176
Ga2 0.00042 0.00022 -0.00043
Ga3 -0.00011 0.00039 0.00119
Ga4 0.00468 0.00039 0.00131
Ga5 -0.00005 0.00013 -0.00232
Ga6 -0.00059 -0.00039 -0.00020
Ga7 -0.00204 0.00041 0.00276
Ga8 0.00728 0.00001 0.00057
Ga9 -0.00035 -0.00024 -0.00035
Ga10 -0.00408 -0.00050 -0.00209
Ga11 -0.00005 -0.00034 0.00000
Ga12 -0.00062 -0.00041 0.00009
Ga13 0.00842 -0.00221 -0.00428
Ga14 0.00447 -0.00003 0.00535
Ga15 -0.00091 0.00033 0.00035
Ga16 -0.05409 0.01199 0.00326
Ga17 0.00127 0.00009 -0.00049
Ga18 0.00004 -0.00047 -0.00008
Ga19 0.00036 -0.00020 -0.00039
Ga20 -0.00203 0.00039 -0.00299
Ga21 0.00040 -0.00059 -0.00120
Ga22 -0.00014 0.00134 0.00016
Ga23 -0.00029 -0.00059 0.00021
Ga24 -0.00006 -0.00029 0.00060
Ga25 -0.00015 0.00018 -0.00012
Ga26 0.00329 -0.00068 -0.00226
Ba1 0.00008 -0.00008 -0.00029
Ba2 0.00088 0.00016 0.00011
Ba3 -0.00002 0.00015 -0.00107
Ba4 -0.00058 -0.00007 -0.00031
Ba5 -0.00225 0.00053 -0.00002
Ba6 -0.00062 -0.00073 0.00056
Ta1 0.00068 0.00024 0.00147
Ta2 -0.00002 0.00205 0.00020
Ta3 -0.00278 -0.00005 -0.00507
Ta4 0.01575 -0.00070 -0.00350
Ta5 0.02072 -0.00713 0.00672
Ta6 0.00369 0.00066 0.00006
Ta7 0.00276 -0.00017 -0.01505
Ta8 0.00453 0.00003 0.00578

Ga16 moved by -0.01494 0.00136 -0.00002; energy -213835.820913
Ga1 0.00862 0.00361 -0.00642
Ga2 0.00015 0.00024 -0.00041
Ga3 -0.00026 0.00037 0.00104
Ga4 -0.00124 0.00050 0.00083
Ga5 0.00058 0.00012 -0.00054
Ga6 -0.00044 -0.00043 -0.00033
Ga7 0.00010 0.00038 0.00102
Ga8 -0.00676 -0.00035 -0.00095
Ga9 -0.00089 -0.00025 -0.00027
Ga10 0.00213 -0.00019 0.00190
Ga11 -0.00032 -0.00035 0.00008
Ga12 -0.00032 -0.00032 -0.00103
Ga13 -0.00590 0.00102 0.00446
Ga14 -0.00255 0.00021 -0.00258
Ga15 -0.00056 0.00034 0.00037
Ga16 0.05247 -0.01171 -0.00531
Ga17 -0.00014 0.00017 -0.00021
Ga18 -0.00008 -0.00047 -0.00007
Ga19 0.00129 -0.00024 0.00031
Ga20 -0.00132 -0.00001 0.00114
Ga21 0.00003 -0.00072 -0.00057
Ga22 0.00000 0.00132 0.00046
Ga23 0.00056 -0.00062 -0.00073
Ga24 -0.00022 -0.00028 0.00044
Ga25 -0.00145 0.00020 0.00049
Ga26 -0.00593 0.00018 0.00256
Ba1 -0.00052 -0.00007 -0.00003
Ba2 0.00037 0.00015 0.00028
Ba3 0.00109 0.00012 -0.00107
Ba4 0.00005 -0.00007 -0.00058
Ba5 0.00155 0.00054 -0.00049
Ba6 -0.00040 -0.00072 0.00043
Ta1 0.00281 -0.00032 0.00207
Ta2 -0.00459 0.00201 -0.00061
Ta3 0.00211 -0.00131 0.00172
Ta4 -0.01978 0.00044 0.00002
Ta5 -0.01825 0.00722 -0.01207
Ta6 -0.00405 0.00041 0.00148
Ta7 -0.00105 -0.00151 0.01406
Ta8 0.00310 0.00042 -0.00088

Ga16 moved by -0.00224 0.00000 0.01483; energy -213835.819792
Ga1 0.00791 -0.00006 0.01257
Ga2 0.00023 0.00023 -0.00056
Ga3 -0.00029 0.00038 0.00159
Ga4 0.00029 0.00045 0.00126
Ga5 -0.00041 0.00012 -0.00190
Ga6 -0.00058 -0.00041 -0.00048
Ga7 -0.00152 0.00039 0.00277
Ga8 0.00915 -0.00017 0.00369
Ga9 -0.00100 -0.00024 -0.00023
Ga10 -0.00260 -0.00034 -0.00065
Ga11 -0.00027 -0.00034 0.00025
Ga12 -0.00066 -0.00038 -0.00066
Ga13 -0.00806 -0.00054 0.00490
Ga14 0.00346 0.00009 0.00341
Ga15 -0.00064 0.00033 0.00042
Ga16 0.01037 0.00029 -0.15284
Ga17 0.00016 0.00013 -0.00046
Ga18 -0.00007 -0.00047 -0.00023
Ga19 0.00069 -0.00022 -0.00029
Ga20 -0.00009 0.00018 0.00036
Ga21 0.00056 -0.00064 -0.00078
Ga22 -0.00002 0.00133 0.00034
Ga23 0.00046 -0.00061 -0.00026
Ga24 -0.00020 -0.00028 0.00058
Ga25 -0.00014 0.00019 -0.00011
Ga26 -0.00559 -0.00025 0.00353
Ba1 -0.00046 -0.00007 -0.00003
Ba2 0.00077 0.00015 0.00017
Ba3 0.00075 0.00014 -0.00085
Ba4 -0.00044 -0.00007 -0.00033
Ba5 -0.00058 0.00054 -0.00097
Ba6 -0.00059 -0.00073 0.00047
Ta1 0.00350 -0.00003 0.00137
Ta2 -0.00544 0.00202 -0.00172
Ta3 -0.01120 -0.00067 0.07158
Ta4 -0.00669 -0.00015 -0.00340
Ta5 0.01072 -0.00021 -0.00757
Ta6 -0.00138 0.00055 0.00129
Ta7 -0.00615 -0.00084 0.05546
Ta8 0.00601 0.00023 0.00832

Ga16 moved by 0.00224 0.00000 -0.01483; energy -213835.819947
Ga1 -0.00675 -0.00004 -0.00700
Ga2 0.00034 0.00023 -0.00028
Ga3 -0.00008 0.00037 0.00062
Ga4 0.00306 0.00044 0.00090
Ga5 0.00097 0.00012 -0.00097
Ga6 -0.00043 -0.00042 -0.00003
Ga7 -0.00042 0.00040 0.00100
Ga8 -0.00845 -0.00017 -0.00398
Ga9 -0.00022 -0.00024 -0.00039
Ga10 0.00073 -0.00034 0.00045
Ga11 -0.00011 -0.00034 -0.00018
Ga12 -0.00027 -0.00036 -0.00029
Ga13 0.01082 -0.00055 -0.00449
Ga14 -0.00158 0.00009 -0.00056
Ga15 -0.00082 0.00033 0.00031
Ga16 -0.01465 0.00030 0.15172
Ga17 0.00092 0.00012 -0.00024
Ga18 0.00004 -0.00047 0.00010
Ga19 0.00097 -0.00022 0.00023
Ga20 -0.00335 0.00020 -0.00230
Ga21 -0.00014 -0.00066 -0.00102
Ga22 -0.00013 0.00133 0.00027
Ga23 -0.00020 -0.00060 -0.00023
Ga24 -0.00008 -0.00029 0.00045
Ga25 -0.00148 0.00019 0.00049
Ga26 0.00296 -0.00025 -0.00320
Ba1 -0.00006 -0.00008 -0.00030
Ba2 0.00046 0.00016 0.00022
Ba3 0.00034 0.00013 -0.00130
Ba4 -0.00010 -0.00007 -0.00056
Ba5 -0.00007 0.00053 0.00050
Ba6 -0.00044 -0.00073 0.00051
Ta1 -0.00005 -0.00003 0.00217
Ta2 0.00072 0.00203 0.00131
Ta3 0.01120 -0.00068 -0.07983
Ta4 0.00422 -0.00014 -0.00032
Ta5 -0.00783 -0.00021 0.00272
Ta6 0.00118 0.00053 0.00037
Ta7 0.00732 -0.00085 -0.05342
Ta8 0.00147 0.00022 -0.00344

Ga17 moved by 0.01494 -0.00136 0.00002; energy -213835.820408
Ga1 0.00000 0.00005 0.00430
Ga2 0.00025 0.00023 -0.00036
Ga3 0.00237 0.00025 -0.00002
Ga4 0.00058 0.00046 -0.00208
Ga5 0.00036 0.00012 -0.00146
Ga6 -0.00052 -0.00042 -0.00021
Ga7 -0.00092 0.00037 0.00183
Ga8 0.00056 -0.00025 -0.00078
Ga9 -0.00083 -0.00028 0.00285
Ga10 0.00763 -0.00076 0.00110
Ga11 -0.00003 -0.00035 -0.00014
Ga12 -0.00051 -0.00036 -0.00050
Ga13 0.00270 -0.00062 0.00005
Ga14 0.00068 0.00009 0.00175
Ga15 -0.00071 0.00033 0.00034
Ga16 -0.00114 0.00025 -0.00129
Ga17 -0.08503 0.00350 0.01923
Ga18 -0.00021 -0.00048 -0.00001
Ga19 0.01830 -0.00263 0.01111
Ga20 -0.00414 0.00024 0.00065
Ga21 0.00014 -0.00064 -0.00083
Ga22 0.00001 0.00133 0.00035
Ga23 0.00340 -0.00045 -0.00416
Ga24 -0.00018 -0.00029 0.00045
Ga25 0.03565 0.00097 -0.02100
Ga26 -0.00131 -0.00024 0.00024
Ba1 -0.00318 -0.00056 -0.00084
Ba2 0.00192 0.00018 0.00041
Ba3 0.00052 0.00013 -0.00111
Ba4 0.00205 -0.00001 -0.00040
Ba5 0.01512 -0.00036 -0.00684
Ba6 -0.00058 -0.00072 0.00049
Ta1 0.00158 -0.00004 0.00150
Ta2 -0.00124 0.00204 -0.00036
Ta3 -0.00031 -0.00077 -0.00317
Ta4 -0.00091 -0.00007 -0.00201
Ta5 0.00227 -0.00018 -0.00269
Ta6 -0.00013 0.00050 0.00114
Ta7 0.00180 -0.00081 -0.00023
Ta8 0.00398 0.00023 0.00270

Ga17 moved by -0.01494 0.00136 -0.00002; energy -213835.820351
Ga1 0.00096 -0.00016 0.00113
Ga2 0.00033 0.00023 -0.00049
Ga3 -0.00260 0.00050 0.00227
Ga4 0.00278 0.00044 0.00428
Ga5 0.00023 0.00012 -0.00139
Ga6 -0.00049 -0.00041 -0.00030
Ga7 -0.00101 0.00042 0.00192
Ga8 -0.00011 -0.00010 0.00027
Ga9 -0.00048 -0.00021 -0.00344
Ga10 -0.01001 0.00008 -0.00171
Ga11 -0.00034 -0.00034 0.00022
Ga12 -0.00041 -0.00037 -0.00044
Ga13 -0.00009 -0.00047 0.00031
Ga14 0.00123 0.00009 0.00107
Ga15 -0.00076 0.00033 0.00038
Ga16 -0.00255 0.00034 -0.00074
Ga17 0.08478 -0.00315 -0.01867
Ga18 0.00016 -0.00047 -0.00014
Ga19 -0.01623 0.00199 -0.01099
Ga20 0.00060 0.00014 -0.00251
Ga21 0.00027 -0.00067 -0.00094
Ga22 -0.00015 0.00133 0.00027
Ga23 -0.00311 -0.00077 0.00347
Ga24 -0.00011 -0.00028 0.00058
Ga25 -0.03551 -0.00055 0.02025
Ga26 -0.00130 -0.00026 0.00006
Ba1 0.00263 0.00039 0.00049
Ba2 -0.00060 0.00013 -0.00001
Ba3 0.00056 0.00014 -0.00105
Ba4 -0.00255 -0.00013 -0.00052
Ba5 -0.01621 0.00150 0.00659
Ba6 -0.00044 -0.00073 0.00049
Ta1 0.00185 -0.00002 0.00201
Ta2 -0.00339 0.00201 -0.00013
Ta3 -0.00024 -0.00058 -0.00034
Ta4 -0.00151 -0.00021 -0.00170
Ta5 0.00026 -0.00024 -0.00231
Ta6 -0.00010 0.00058 0.00053
Ta7 0.00004 -0.00088 -0.00101
Ta8 0.00364 0.00022 0.00225

Ga17 moved by -0.00224 0.00000 0.01483; energy -213835.820457
Ga1 0.00084 -0.00005 0.00288
Ga2 0.00007 0.00023 -0.00074
Ga3 -0.00106 0.00037 0.00381
Ga4 0.00344 0.00045 0.00103
Ga5 0.00043 0.00013 -0.00144
Ga6 -0.00053 -0.00041 -0.00036
Ga7 -0.00094 0.00040 0.00184
Ga8 0.00097 -0.00018 -0.00064
Ga9 0.00066 -0.00024 -0.00080
Ga10 0.00098 -0.00033 0.00446
Ga11 -0.00034 -0.00034 0.00035
Ga12 -0.00039 -0.00038 -0.00042
Ga13 0.00167 -0.00053 -0.00068
Ga14 0.00058 0.00010 0.00147
Ga15 -0.00098 0.00033 0.00048
Ga16 -0.00209 0.00029 -0.00110
Ga17 0.03236 0.00012 -0.06823
Ga18 0.00021 -0.00047 -0.00024
Ga19 0.00054 -0.00021 -0.00135
Ga20 -0.00592 0.00021 -0.00021
Ga21 0.00007 -0.00066 -0.00091
Ga22 -0.00025 0.00133 0.00021
Ga23 -0.00794 -0.00060 0.03699
Ga24 -0.00009 -0.00028 0.00064
Ga25 -0.01517 0.00019 0.01143
Ga26 -0.00137 -0.00026 0.00046
Ba1 -0.00239 -0.00008 0.01215
Ba2 -0.00101 0.00016 0.00073
Ba3 0.00082 0.00015 -0.00106
Ba4 -0.00166 -0.00007 -0.00033
Ba5 -0.00898 0.00053 -0.00011
Ba6 -0.00048 -0.00072 0.00048
Ta1 0.00174 -0.00003 0.00207
Ta2 -0.00185 0.00200 -0.00038
Ta3 0.00142 -0.00068 -0.00118
Ta4 -0.00042 -0.00014 -0.00206
Ta5 0.00192 -0.00021 -0.00239
Ta6 -0.00043 0.00052 0.00063
Ta7 0.00166 -0.00084 0.00041
Ta8 0.00393 0.00022 0.00213

Ga17 moved by 0.00224 0.00000 -0.01483; energy -213835.820508
Ga1 0.00010 -0.00005 0.00256
Ga2 0.00051 0.00023 -0.00011
Ga3 0.00076 0.00038 -0.00150
Ga4 -0.00007 0.00045 0.00114
Ga5 0.00016 0.00011 -0.00141
Ga6 -0.00048 -0.00041 -0.00015
Ga7 -0.00099 0.00039 0.00191
Ga8 -0.00051 -0.00017 0.00017
Ga9 -0.00191 -0.00025 0.00015
Ga10 -0.00304 -0.00034 -0.00469
Ga11 -0.00002 -0.00034 -0.00027
Ga12 -0.00054 -0.00036 -0.00053
Ga13 0.00093 -0.00056 0.00105
Ga14 0.00133 0.00009 0.00136
Ga15 -0.00048 0.00033 0.00025
Ga16 -0.00160 0.00030 -0.00093
Ga17 -0.03099 0.00014 0.06572
Ga18 -0.00025 -0.00047 0.00010
Ga19 0.00096 -0.00022 0.00127
Ga20 0.00249 0.00017 -0.00167
Ga21 0.00035 -0.00064 -0.00087
Ga22 0.00011 0.00133 0.00040
Ga23 0.00772 -0.00062 -0.03512
Ga24 -0.00019 -0.00029 0.00039
Ga25 0.01417 0.00019 -0.01116
Ga26 -0.00124 -0.00025 -0.00018
Ba1 0.00189 -0.00007 -0.01284
Ba2 0.00225 0.00015 -0.00034
Ba3 0.00027 0.00012 -0.00109
Ba4 0.00109 -0.00007 -0.00057
Ba5 0.00819 0.00054 -0.00043
Ba6 -0.00054 -0.00073 0.00051
Ta1 0.00170 -0.00004 0.00144
Ta2 -0.00280 0.00205 -0.00012
Ta3 -0.00200 -0.00067 -0.00236
Ta4 -0.00202 -0.00014 -0.00165
Ta5 0.00061 -0.00021 -0.00259
Ta6 0.00020 0.00055 0.00104
Ta7 0.00019 -0.00085 -0.00169
Ta8 0.00367 0.00023 0.00284

Ga18 moved by 0.01494 -0.00136 0.00002; energy -213835.820577
Ga1 0.00022 -0.00004 0.00296
Ga2 0.00332 0.00036 0.00178
Ga3 0.00156 0.00038 0.00210
Ga4 0.00184 0.00046 0.00145
Ga5 0.00095 0.00010 -0.00126
Ga6 0.00114 -0.00052 0.00179
Ga7 -0.00097 0.00040 0.00115
Ga8 0.00018 -0.00017 -0.00013
Ga9 -0.00084 -0.00025 -0.00050
Ga10 -0.00088 -0.00034 0.00032
Ga11 -0.00818 -0.00398 0.00099
Ga12 -0.00084 -0.00034 -0.00062
Ga13 0.00128 -0.00056 0.00009
Ga14 0.00121 0.00009 0.00152
Ga15 0.00074 0.00023 0.00012
Ga16 -0.00179 0.00029 -0.00107
Ga17 0.00036 0.00013 -0.00015
Ga18 -0.05220 0.00508 -0.00988
Ga19 0.00126 -0.00021 -0.00034
Ga20 -0.00119 0.00020 -0.00107
Ga21 0.00098 -0.00065 -0.00125
Ga22 0.02775 0.00201 0.01237
Ga23 0.00045 -0.00060 -0.00086
Ga24 -0.00250 -0.00098 -0.00409
Ga25 0.00115 0.00019 0.00027
Ga26 -0.00100 -0.00025 0.00030
Ba1 -0.00059 -0.00008 0.00009
Ba2 0.00788 -0.00074 0.00553
Ba3 0.00156 0.00008 -0.00136
Ba4 0.00358 -0.00009 -0.00465
Ba5 -0.00014 0.00053 -0.00046
Ba6 0.01075 -0.00159 -0.00187
Ta1 0.00261 -0.00002 0.00095
Ta2 -0.00281 0.00205 0.00044
Ta3 -0.00073 -0.00069 -0.00174
Ta4 -0.00102 -0.00014 -0.00197
Ta5 0.00187 -0.00021 -0.00264
Ta6 -0.00138 0.00053 0.00059
Ta7 0.00116 -0.00084 -0.00116
Ta8 0.00328 0.00020 0.00226

Ga18 moved by -0.01494 0.00136 -0.00002; energy -213835.820670
Ga1 0.00073 -0.00007 0.00249
Ga2 -0.00267 0.00010 -0.00261
Ga3 -0.00192 0.00037 0.00012
Ga4 0.00154 0.00044 0.00073
Ga5 -0.00037 0.00014 -0.00157
Ga6 -0.00211 -0.00030 -0.00224
Ga7 -0.00096 0.00040 0.00259
Ga8 0.00029 -0.00018 -0.00036
Ga9 -0.00039 -0.00023 -0.00012
Ga10 -0.00098 -0.00033 -0.00050
Ga11 0.00769 0.00325 -0.00102
Ga12 -0.00006 -0.00039 -0.00031
Ga13 0.00134 -0.00052 0.00027
Ga14 0.00072 0.00009 0.00131
Ga15 -0.00214 0.00043 0.00058
Ga16 -0.00191 0.00029 -0.00097
Ga17 0.00072 0.00013 -0.00055
Ga18 0.05168 -0.00602 0.00885
Ga19 0.00040 -0.00023 0.00027
Ga20 -0.00224 0.00018 -0.00081
Ga21 -0.00056 -0.00065 -0.00053
Ga22 -0.02712 0.00067 -0.01082
Ga23 -0.00018 -0.00061 0.00037
Ga24 0.00201 0.00042 0.00527
Ga25 -0.00273 0.00018 0.00013
Ga26 -0.00163 -0.00025 -0.00002
Ba1 0.00007 -0.00007 -0.00043
Ba2 -0.00684 0.00112 -0.00542
Ba3 -0.00053 0.00019 -0.00083
Ba4 -0.00433 -0.00007 0.00401
Ba5 -0.00052 0.00054 -0.00002
Ba6 -0.01154 0.00008 0.00279
Ta1 0.00091 -0.00004 0.00256
Ta2 -0.00185 0.00200 -0.00093
Ta3 0.00011 -0.00066 -0.00178
Ta4 -0.00140 -0.00014 -0.00176
Ta5 0.00069 -0.00021 -0.00234
Ta6 0.00109 0.00055 0.00106
Ta7 0.00064 -0.00084 -0.00013
Ta8 0.00434 0.00025 0.00269

Ga18 moved by -0.00224 0.00000 0.01483; energy -213835.820349
Ga1 0.00035 -0.00004 0.00294
Ga2 0.00120 0.00024 -0.00016
Ga3 0.00046 0.00038 0.00105
Ga4 0.00169 0.00044 0.00109
Ga5 0.00031 0.00011 -0.00152
Ga6 -0.00016 -0.00040 -0.00189
Ga7 -0.00144 0.00039 0.00225
Ga8 0.00020 -0.00018 0.00000
Ga9 -0.00059 -0.00024 -0.00016
Ga10 -0.00107 -0.00033 0.00030
Ga11 -0.00748 -0.00034 0.02523
Ga12 -0.00170 -0.00037 -0.00091
Ga13 0.00111 -0.00055 0.00014
Ga14 0.00099 0.00010 0.00142
Ga15 -0.00201 0.00034 0.00311
Ga16 -0.00186 0.00029 -0.00117
Ga17 0.00064 0.00013 -0.00053
Ga18 -0.00174 -0.00047 -0.08965
Ga19 0.00108 -0.00022 -0.00040
Ga20 -0.00163 0.00020 -0.00100
Ga21 0.00075 -0.00064 -0.00069
Ga22 0.02138 0.00132 0.01592
Ga23 0.00023 -0.00061 -0.00026
Ga24 -0.00623 -0.00030 0.02967
Ga25 -0.00101 0.00019 0.00073
Ga26 -0.00119 -0.00025 0.00023
Ba1 -0.00020 -0.00007 -0.00010
Ba2 0.00911 0.00015 0.00519
Ba3 0.00290 0.00013 0.00027
Ba4 -0.01095 -0.00007 0.01053
Ba5 -0.00043 0.00052 -0.00045
Ba6 -0.00579 -0.00072 0.00036
Ta1 0.00123 -0.00004 0.00241
Ta2 -0.00366 0.00201 -0.00078
Ta3 -0.00016 -0.00068 -0.00182
Ta4 -0.00142 -0.00013 -0.00163
Ta5 0.00085 -0.00021 -0.00266
Ta6 0.00037 0.00053 0.00128
Ta7 0.00182 -0.00084 -0.00050
Ta8 0.00402 0.00023 0.00215

Ga18 moved by 0.00224 0.00000 -0.01483; energy -213835.820344
Ga1 0.00059 -0.00006 0.00250
Ga2 -0.00060 0.00022 -0.00068
Ga3 -0.00081 0.00038 0.00117
Ga4 0.00169 0.00046 0.00110
Ga5 0.00027 0.00013 -0.00132
Ga6 -0.00089 -0.00043 0.00140
Ga7 -0.00050 0.00040 0.00150
Ga8 0.00028 -0.00017 -0.00048
Ga9 -0.00066 -0.00025 -0.00047
Ga10 -0.00079 -0.00035 -0.00050
Ga11 0.00729 -0.00035 -0.02473
Ga12 0.00078 -0.00036 -0.00002
Ga13 0.00151 -0.00053 0.00023
Ga14 0.00093 0.00008 0.00141
Ga15 0.00056 0.00033 -0.00250
Ga16 -0.00184 0.00029 -0.00086
Ga17 0.00044 0.00012 -0.00016
Ga18 0.00094 -0.00048 0.09079
Ga19 0.00056 -0.00022 0.00034
Ga20 -0.00181 0.00018 -0.00088
Ga21 -0.00033 -0.00066 -0.00110
Ga22 -0.02088 0.00134 -0.01496
Ga23 0.00004 -0.00060 -0.00024
Ga24 0.00637 -0.00027 -0.03091
Ga25 -0.00057 0.00018 -0.00033
Ga26 -0.00143 -0.00025 0.00005
Ba1 -0.00032 -0.00008 -0.00023
Ba2 -0.00796 0.00016 -0.00484
Ba3 -0.00184 0.00014 -0.00241
Ba4 0.01001 -0.00007 -0.01112
Ba5 -0.00023 0.00055 -0.00004
Ba6 0.00479 -0.00073 0.00064
Ta1 0.00221 -0.00002 0.00108
Ta2 -0.00097 0.00204 0.00028
Ta3 -0.00046 -0.00067 -0.00172
Ta4 -0.00101 -0.00015 -0.00208
Ta5 0.00171 -0.00020 -0.00232
Ta6 -0.00066 0.00054 0.00039
Ta7 -0.00001 -0.00085 -0.00078
Ta8 0.00360 0.00022 0.00281

Ga19 moved by 0.01494 -0.00136 0.00002; energy -213835.820869
Ga1 -0.00014 -0.00007 0.00323
Ga2 0.00010 0.00023 -0.00026
Ga3 0.00256 0.00048 0.00213
Ga4 0.00219 0.00038 0.00109
Ga5 0.00034 0.00012 -0.00135
Ga6 -0.00057 -0.00041 -0.00032
Ga7 -0.00099 0.00040 0.00193
Ga8 0.00054 -0.00011 0.00057
Ga9 -0.00070 -0.00051 -0.00831
Ga10 -0.00146 -0.00032 0.00045
Ga11 -0.00050 -0.00033 -0.00019
Ga12 -0.00065 -0.00036 -0.00044
Ga13 0.00131 -0.00053 -0.00061
Ga14 0.00096 0.00009 0.00103
Ga15 -0.00062 0.00033 0.00017
Ga16 -0.00231 0.00032 -0.00123
Ga17 0.01765 -0.00209 0.00200
Ga18 0.00042 -0.00047 0.00026
Ga19 -0.02576 0.00684 -0.00310
Ga20 -0.00088 0.00016 -0.00102
Ga21 0.00038 -0.00065 -0.00093
Ga22 0.00010 0.00132 0.00032
Ga23 0.00149 -0.00063 -0.00136
Ga24 -0.00053 -0.00030 0.00031
Ga25 -0.00669 -0.00371 0.00012
Ga26 -0.00136 -0.00027 0.00028
Ba1 0.00253 0.00002 0.00341
Ba2 0.00839 -0.00073 0.00627
Ba3 0.00046 0.00014 -0.00093
Ba4 0.00291 -0.00015 -0.00109
Ba5 -0.00276 0.00069 -0.00049
Ba6 -0.00039 -0.00073 0.00043
Ta1 0.00205 -0.00003 0.00165
Ta2 -0.00347 0.00203 -0.00042
Ta3 0.00001 -0.00071 -0.00141
Ta4 -0.00122 -0.00014 -0.00163
Ta5 0.00167 -0.00022 -0.00244
Ta6 -0.00010 0.00055 0.00085
Ta7 0.00171 -0.00088 -0.00134
Ta8 0.00334 0.00022 0.00236

Ga19 moved by -0.01494 0.00136 -0.00002; energy -213835.820749
Ga1 0.00107 -0.00004 0.00221
Ga2 0.00049 0.00023 -0.00058
Ga3 -0.00292 0.00027 0.00006
Ga4 0.00118 0.00051 0.00109
Ga5 0.00025 0.00012 -0.00149
Ga6 -0.00045 -0.00042 -0.00019
Ga7 -0.00094 0.00039 0.00183
Ga8 -0.00008 -0.00024 -0.00107
Ga9 -0.00044 0.00001 0.00755
Ga10 -0.00043 -0.00035 -0.00062
Ga11 0.00012 -0.00035 0.00027
Ga12 -0.00028 -0.00037 -0.00051
Ga13 0.00130 -0.00056 0.00098
Ga14 0.00095 0.00010 0.00180
Ga15 -0.00084 0.00033 0.00054
Ga16 -0.00138 0.00027 -0.00080
Ga17 -0.01690 0.00253 -0.00280
Ga18 -0.00044 -0.00048 -0.00039
Ga19 0.02771 -0.00729 0.00323
Ga20 -0.00257 0.00022 -0.00085
Ga21 0.00004 -0.00066 -0.00084
Ga22 -0.00024 0.00135 0.00029
Ga23 -0.00123 -0.00058 0.00086
Ga24 0.00024 -0.00028 0.00072
Ga25 0.00495 0.00396 0.00030
Ga26 -0.00126 -0.00024 0.00001
Ba1 -0.00304 -0.00017 -0.00382
Ba2 -0.00703 0.00098 -0.00572
Ba3 0.00063 0.00014 -0.00122
Ba4 -0.00339 0.00000 0.00012
Ba5 0.00201 0.00038 0.00003
Ba6 -0.00064 -0.00072 0.00055
Ta1 0.00138 -0.00003 0.00187
Ta2 -0.00120 0.00202 -0.00007
Ta3 -0.00059 -0.00065 -0.00211
Ta4 -0.00120 -0.00014 -0.00208
Ta5 0.00085 -0.00020 -0.00256
Ta6 -0.00015 0.00052 0.00082
Ta7 0.00017 -0.00080 0.00004
Ta8 0.00429 0.00023 0.00257

Ga19 moved by -0.00224 0.00000 0.01483; energy -213835.820328
Ga1 0.00009 -0.00005 0.00295
Ga2 0.00020 0.00022 -0.00030
Ga3 0.00145 0.00038 0.00027
Ga4 0.00100 0.00045 0.00109
Ga5 0.00043 0.00013 -0.00142
Ga6 -0.00052 -0.00042 -0.00027
Ga7 -0.00103 0.00039 0.00191
Ga8 0.00021 -0.00017 0.00039
Ga9 -0.01051 -0.00025 0.05142
Ga10 -0.00092 -0.00034 -0.00095
Ga11 -0.00018 -0.00034 0.00008
Ga12 -0.00039 -0.00038 -0.00042
Ga13 0.00123 -0.00055 -0.00018
Ga14 0.00072 0.00009 0.00145
Ga15 -0.00067 0.00034 0.00022
Ga16 -0.00212 0.00029 -0.00130
Ga17 0.00899 0.00012 -0.00032
Ga18 -0.00038 -0.00047 -0.00053
Ga19 0.00195 -0.00022 -0.09703
Ga20 -0.00312 0.00019 -0.00082
Ga21 0.00025 -0.00065 -0.00086
Ga22 -0.00002 0.00133 0.00053
Ga23 -0.00254 -0.00060 -0.00140
Ga24 -0.00035 -0.00027 0.00071
Ga25 -0.01146 0.00019 0.02750
Ga26 -0.00123 -0.00025 0.00023
Ba1 0.00787 -0.00007 0.01614
Ba2 0.00677 0.00016 0.00228
Ba3 0.00034 0.00014 -0.00109
Ba4 -0.00056 -0.00007 0.00102
Ba5 0.00022 0.00054 0.00055
Ba6 -0.00057 -0.00073 0.00046
Ta1 0.00181 -0.00004 0.00161
Ta2 -0.00199 0.00204 -0.00033
Ta3 0.00026 -0.00069 -0.00192
Ta4 -0.00100 -0.00015 -0.00201
Ta5 0.00152 -0.00021 -0.00254
Ta6 -0.00003 0.00053 0.00080
Ta7 0.00106 -0.00084 -0.00038
Ta8 0.00324 0.00023 0.00247

Ga19 moved by 0.00224 0.00000 -0.01483; energy -213835.820278
Ga1 0.00084 -0.00005 0.00249
Ga2 0.00037 0.00024 -0.00054
Ga3 -0.00184 0.00038 0.00195
Ga4 0.00236 0.00044 0.00109
Ga5 0.00016 0.00012 -0.00143
Ga6 -0.00050 -0.00041 -0.00025
Ga7 -0.00090 0.00040 0.00184
Ga8 0.00027 -0.00017 -0.00087
Ga9 0.00883 -0.00024 -0.04904
Ga10 -0.00095 -0.00034 0.00079
Ga11 -0.00020 -0.00035 -0.00001
Ga12 -0.00053 -0.00036 -0.00052
Ga13 0.00136 -0.00054 0.00054
Ga14 0.00120 0.00009 0.00137
Ga15 -0.00079 0.00032 0.00051
Ga16 -0.00157 0.00029 -0.00074
Ga17 -0.00776 0.00013 -0.00030
Ga18 0.00035 -0.00047 0.00040
Ga19 -0.00012 -0.00022 0.09459
Ga20 -0.00033 0.00019 -0.00105
Ga21 0.00017 -0.00065 -0.00091
Ga22 -0.00012 0.00134 0.00008
Ga23 0.00288 -0.00061 0.00091
Ga24 0.00008 -0.00030 0.00032
Ga25 0.01011 0.00019 -0.02741
Ga26 -0.00139 -0.00025 0.00006
Ba1 -0.00869 -0.00008 -0.01688
Ba2 -0.00543 0.00015 -0.00188
Ba3 0.00075 0.00014 -0.00107
Ba4 0.00007 -0.00007 -0.00197
Ba5 -0.00089 0.00053 -0.00105
Ba6 -0.00045 -0.00072 0.00053
Ta1 0.00162 -0.00003 0.00190
Ta2 -0.00266 0.00201 -0.00016
Ta3 -0.00084 -0.00066 -0.00158
Ta4 -0.00142 -0.00013 -0.00170
Ta5 0.00101 -0.00021 -0.00246
Ta6 -0.00020 0.00054 0.00087
Ta7 0.00080 -0.00085 -0.00090
Ta8 0.00437 0.00022 0.00247

Ga20 moved by 0.01494 -0.00136 0.00002; energy -213835.820118
Ga1 -0.00257 -0.00023 0.00030
Ga2 0.00017 0.00023 -0.00030
Ga3 -0.00063 0.00037 0.00113
Ga4 0.00162 0.00031 0.00290
Ga5 0.00025 0.00013 -0.00133
Ga6 -0.00073 -0.00042 -0.00053
Ga7 -0.00099 0.00041 0.00165
Ga8 0.00098 -0.00037 -0.00255
Ga9 -0.00043 -0.00024 -0.00044
Ga10 0.02919 0.00003 0.00181
Ga11 -0.00024 -0.00034 0.00004
Ga12 -0.00070 -0.00039 -0.00031
Ga13 -0.00173 -0.00042 -0.00649
Ga14 0.00237 0.00019 0.00104
Ga15 -0.00088 0.00031 0.00065
Ga16 -0.00218 0.00049 0.00057
Ga17 -0.00182 0.00017 -0.00493
Ga18 0.00051 -0.00047 0.00010
Ga19 0.00167 -0.00024 -0.00129
Ga20 -0.10666 0.00657 0.01550
Ga21 0.00004 -0.00074 -0.00012
Ga22 0.00006 0.00136 0.00023
Ga23 0.00068 -0.00064 -0.00039
Ga24 0.00077 -0.00027 0.00040
Ga25 0.00155 0.00020 0.00188
Ga26 0.00061 -0.00020 -0.00107
Ba1 -0.00037 -0.00006 -0.00014
Ba2 0.00022 0.00015 -0.00011
Ba3 0.00078 0.00015 -0.00116
Ba4 -0.00123 -0.00010 0.00029
Ba5 0.00497 0.00002 0.00061
Ba6 -0.00035 -0.00073 0.00044
Ta1 0.00189 0.00001 0.00288
Ta2 -0.00232 0.00209 0.00062
Ta3 0.01115 -0.00355 -0.01098
Ta4 -0.00218 -0.00019 -0.00115
Ta5 0.00258 -0.00029 -0.00768
Ta6 -0.00217 0.00061 0.00117
Ta7 0.00859 -0.00410 0.01176
Ta8 0.05754 0.00018 -0.00500

Ga20 moved by -0.01494 0.00136 -0.00002; energy -213835.820338
Ga1 0.00354 0.00014 0.00527
Ga2 0.00039 0.00023 -0.00055
Ga3 0.00023 0.00038 0.00108
Ga4 0.00175 0.00058 -0.00071
Ga5 0.00032 0.00011 -0.00152
Ga6 -0.00029 -0.00040 0.00002
Ga7 -0.00095 0.00038 0.00212
Ga8 -0.00060 0.00002 0.00211
Ga9 -0.00079 -0.00024 -0.00020
Ga10 -0.02885 -0.00067 -0.00280
Ga11 -0.00014 -0.00034 0.00003
Ga12 -0.00022 -0.00035 -0.00063
Ga13 0.00445 -0.00066 0.00666
Ga14 -0.00048 -0.00001 0.00184
Ga15 -0.00060 0.00035 0.00008
Ga16 -0.00145 0.00010 -0.00261
Ga17 0.00291 0.00009 0.00425
Ga18 -0.00054 -0.00048 -0.00024
Ga19 -0.00003 -0.00020 0.00126
Ga20 0.10368 -0.00661 -0.01734
Ga21 0.00042 -0.00057 -0.00170
Ga22 -0.00021 0.00131 0.00037
Ga23 -0.00040 -0.00057 -0.00017
Ga24 -0.00104 -0.00030 0.00064
Ga25 -0.00319 0.00017 -0.00149
Ga26 -0.00323 -0.00031 0.00138
Ba1 -0.00004 -0.00010 -0.00018
Ba2 0.00102 0.00016 0.00049
Ba3 0.00031 0.00012 -0.00099
Ba4 0.00073 -0.00005 -0.00117
Ba5 -0.00551 0.00101 -0.00089
Ba6 -0.00067 -0.00073 0.00055
Ta1 0.00153 -0.00008 0.00061
Ta2 -0.00243 0.00197 -0.00115
Ta3 -0.01185 0.00247 0.00780
Ta4 -0.00021 -0.00010 -0.00253
Ta5 -0.00006 -0.00012 0.00277
Ta6 0.00205 0.00046 0.00047
Ta7 -0.00664 0.00257 -0.01322
Ta8 -0.05292 0.00026 0.01031

Ga20 moved by -0.00224 0.00000 0.01483; energy -213835.820336
Ga1 0.00000 -0.00005 0.02265
Ga2 0.00032 0.00023 -0.00051
Ga3 -0.00008 0.00038 0.00099
Ga4 0.00236 0.00045 -0.00031
Ga5 0.00049 0.00012 -0.00140
Ga6 -0.00046 -0.00041 -0.00023
Ga7 -0.00099 0.00039 0.00165
Ga8 -0.00315 -0.00018 0.00102
Ga9 -0.00036 -0.00024 -0.00030
Ga10 -0.01953 -0.00034 0.00154
Ga11 -0.00022 -0.00034 0.00008
Ga12 -0.00080 -0.00037 -0.00023
Ga13 -0.00041 -0.00054 0.03692
Ga14 -0.00049 0.00010 0.00108
Ga15 -0.00062 0.00033 0.00016
Ga16 -0.00386 0.00030 -0.00022
Ga17 0.00247 0.00012 0.00131
Ga18 -0.00022 -0.00047 -0.00017
Ga19 0.00062 -0.00022 0.00026
Ga20 0.03071 0.00020 -0.09214
Ga21 0.00014 -0.00065 -0.00068
Ga22 -0.00003 0.00133 0.00048
Ga23 -0.00004 -0.00061 0.00016
Ga24 -0.00037 -0.00029 0.00057
Ga25 -0.00129 0.00019 -0.00026
Ga26 0.00308 -0.00025 0.00221
Ba1 -0.00021 -0.00008 -0.00034
Ba2 0.00087 0.00016 0.00029
Ba3 0.00038 0.00014 -0.00130
Ba4 0.00017 -0.00007 -0.00073
Ba5 0.00310 0.00053 0.00295
Ba6 -0.00044 -0.00072 0.00053
Ta1 0.00058 -0.00003 0.00176
Ta2 -0.00088 0.00203 -0.00066
Ta3 -0.01535 -0.00070 0.01116
Ta4 -0.00007 -0.00014 -0.00077
Ta5 0.00025 -0.00020 -0.00342
Ta6 0.00167 0.00053 0.00012
Ta7 0.01136 -0.00083 0.01611
Ta8 -0.00871 0.00022 -0.00033

Ga20 moved by 0.00224 0.00000 -0.01483; energy -213835.820276
Ga1 0.00090 -0.00006 -0.01867
Ga2 0.00024 0.00023 -0.00033
Ga3 -0.00030 0.00038 0.00122
Ga4 0.00108 0.00045 0.00254
Ga5 0.00009 0.00012 -0.00145
Ga6 -0.00055 -0.00041 -0.00029
Ga7 -0.00093 0.00040 0.00211
Ga8 0.00366 -0.00017 -0.00151
Ga9 -0.00087 -0.00024 -0.00033
Ga10 0.01806 -0.00034 -0.00173
Ga11 -0.00016 -0.00034 -0.00001
Ga12 -0.00011 -0.00036 -0.00072
Ga13 0.00277 -0.00054 -0.03403
Ga14 0.00243 0.00009 0.00173
Ga15 -0.00084 0.00033 0.00057
Ga16 0.00014 0.00029 -0.00178
Ga17 -0.00138 0.00013 -0.00200
Ga18 0.00019 -0.00048 0.00003
Ga19 0.00103 -0.00022 -0.00032
Ga20 -0.03374 0.00018 0.08931
Ga21 0.00029 -0.00065 -0.00109
Ga22 -0.00011 0.00134 0.00013
Ga23 0.00028 -0.00061 -0.00068
Ga24 0.00009 -0.00028 0.00046
Ga25 -0.00033 0.00019 0.00065
Ga26 -0.00571 -0.00025 -0.00191
Ba1 -0.00027 -0.00008 0.00000
Ba2 0.00036 0.00015 0.00010
Ba3 0.00072 0.00013 -0.00085
Ba4 -0.00070 -0.00007 -0.00017
Ba5 -0.00368 0.00054 -0.00341
Ba6 -0.00058 -0.00073 0.00046
Ta1 0.00285 -0.00003 0.00174
Ta2 -0.00381 0.00202 0.00017
Ta3 0.01443 -0.00066 -0.01453
Ta4 -0.00237 -0.00014 -0.00289
Ta5 0.00224 -0.00021 -0.00158
Ta6 -0.00198 0.00054 0.00154
Ta7 -0.00977 -0.00086 -0.01764
Ta8 0.01635 0.00023 0.00516

Ga21 moved by 0.01494 -0.00136 0.00002; energy -213835.820555
Ga1 -0.00017 -0.00012 0.00310
Ga2 0.00017 0.00023 -0.00044
Ga3 -0.00036 0.00036 0.00129
Ga4 0.00169 0.00050 0.00104
Ga5 0.00060 0.00016 -0.00133
Ga6 0.00303 -0.00017 -0.00539
Ga7 -0.00509 -0.00039 0.00179
Ga8 -0.00100 -0.00017 0.00007
Ga9 -0.00061 -0.00025 -0.00034
Ga10 -0.00097 -0.00034 0.00054
Ga11 -0.00059 -0.00036 0.00044
Ga12 -0.00102 -0.00027 -0.00333
Ga13 0.00044 -0.00052 -0.00021
Ga14 0.00354 -0.00028 0.00580
Ga15 -0.00058 0.00035 0.00106
Ga16 -0.00166 0.00038 -0.00063
Ga17 0.00047 0.00013 -0.00050
Ga18 0.00074 -0.00047 0.00059
Ga19 0.00100 -0.00022 0.00003
Ga20 -0.00191 0.00011 -0.00104
Ga21 -0.06165 0.00597 0.01086
Ga22 0.00076 0.00138 -0.00020
Ga23 0.00037 -0.00061 -0.00030
Ga24 -0.00064 -0.00030 -0.00020
Ga25 -0.00096 0.00018 0.00013
Ga26 0.00404 -0.00040 -0.00230
Ba1 0.00006 -0.00008 -0.00008
Ba2 0.00056 0.00018 -0.00005
Ba3 0.01465 -0.00088 -0.00484
Ba4 -0.00043 -0.00009 -0.00040
Ba5 -0.00020 0.00053 -0.00017
Ba6 -0.00026 -0.00078 0.00060
Ta1 -0.00158 0.00063 -0.00416
Ta2 0.01654 -0.00247 -0.00229
Ta3 -0.00062 -0.00042 -0.00039
Ta4 0.00254 -0.00048 -0.00170
Ta5 -0.00053 -0.00010 -0.00668
Ta6 0.00304 0.00036 0.00591
Ta7 0.00242 -0.00100 -0.00372
Ta8 0.02418 -0.00031 0.00742

Ga21 moved by -0.01494 0.00136 -0.00002; energy -213835.820548
Ga1 0.00111 0.00002 0.00236
Ga2 0.00042 0.00023 -0.00040
Ga3 -0.00003 0.00039 0.00092
Ga4 0.00167 0.00040 0.00112
Ga5 -0.00004 0.00008 -0.00153
Ga6 -0.00417 -0.00067 0.00491
Ga7 0.00317 0.00122 0.00200
Ga8 0.00149 -0.00018 -0.00054
Ga9 -0.00062 -0.00024 -0.00029
Ga10 -0.00091 -0.00034 -0.00073
Ga11 0.00020 -0.00032 -0.00038
Ga12 0.00012 -0.00046 0.00236
Ga13 0.00217 -0.00056 0.00057
Ga14 -0.00159 0.00045 -0.00290
Ga15 -0.00088 0.00031 -0.00032
Ga16 -0.00203 0.00021 -0.00140
Ga17 0.00061 0.00012 -0.00019
Ga18 -0.00079 -0.00048 -0.00073
Ga19 0.00066 -0.00021 -0.00010
Ga20 -0.00154 0.00026 -0.00083
Ga21 0.06130 -0.00697 -0.01300
Ga22 -0.00089 0.00128 0.00077
Ga23 -0.00011 -0.00061 -0.00020
Ga24 0.00035 -0.00027 0.00124
Ga25 -0.00065 0.00019 0.00027
Ga26 -0.00658 -0.00011 0.00263
Ba1 -0.00057 -0.00008 -0.00024
Ba2 0.00068 0.00013 0.00044
Ba3 -0.01410 0.00122 0.00272
Ba4 -0.00011 -0.00006 -0.00050
Ba5 -0.00046 0.00054 -0.00031
Ba6 -0.00082 -0.00067 0.00033
Ta1 0.00504 -0.00069 0.00743
Ta2 -0.02081 0.00612 0.00172
Ta3 0.00016 -0.00091 -0.00312
Ta4 -0.00492 0.00019 -0.00202
Ta5 0.00290 -0.00031 0.00159
Ta6 -0.00329 0.00072 -0.00401
Ta7 -0.00068 -0.00069 0.00242
Ta8 -0.01546 0.00074 -0.00208

Ga21 moved by -0.00224 0.00000 0.01483; energy -213835.820048
Ga1 0.00083 -0.00005 0.00245
Ga2 0.00046 0.00023 -0.00053
Ga3 -0.00014 0.00038 0.00103
Ga4 0.00173 0.00045 0.00116
Ga5 -0.00024 0.00012 -0.00047
Ga6 0.00470 -0.00041 0.00008
Ga7 0.00114 0.00039 0.01032
Ga8 0.00008 -0.00018 -0.00046
Ga9 -0.00061 -0.00024 -0.00025
Ga10 -0.00083 -0.00033 -0.00019
Ga11 -0.00017 -0.00035 0.00009
Ga12 -0.00246 -0.00037 0.00172
Ga13 0.00228 -0.00054 0.00011
Ga14 0.00257 0.00009 0.00453
Ga15 -0.00028 0.00033 -0.00002
Ga16 -0.00219 0.00029 -0.00101
Ga17 0.00060 0.00012 -0.00033
Ga18 -0.00049 -0.00047 -0.00002
Ga19 0.00076 -0.00021 -0.00002
Ga20 -0.00090 0.00019 -0.00059
Ga21 0.02152 -0.00065 -0.14270
Ga22 -0.00024 0.00133 -0.00001
Ga23 0.00013 -0.00060 -0.00007
Ga24 0.00003 -0.00029 0.00058
Ga25 -0.00091 0.00018 0.00015
Ga26 -0.00488 -0.00025 0.00085
Ba1 -0.00028 -0.00008 -0.00020
Ba2 0.00082 0.00016 0.00031
Ba3 -0.00216 0.00014 -0.00116
Ba4 -0.00004 -0.00008 -0.00062
Ba5 -0.00026 0.00053 -0.00002
Ba6 -0.00021 -0.00072 0.00101
Ta1 -0.00751 -0.00003 0.04946
Ta2 -0.00854 0.00203 -0.00322
Ta3 -0.00316 -0.00069 -0.00245
Ta4 -0.00543 -0.00014 0.00037
Ta5 0.00639 -0.00022 -0.00045
Ta6 -0.01040 0.00054 0.07853
Ta7 0.00007 -0.00084 0.00139
Ta8 0.00822 0.00022 0.00065

Ga21 moved by 0.00224 0.00000 -0.01483; energy -213835.819838
Ga1 0.00012 -0.00006 0.00301
Ga2 0.00013 0.00023 -0.00031
Ga3 -0.00024 0.00037 0.00119
Ga4 0.00164 0.00045 0.00101
Ga5 0.00079 0.00012 -0.00233
Ga6 -0.00585 -0.00041 -0.00067
Ga7 -0.00318 0.00040 -0.00674
Ga8 0.00040 -0.00017 -0.00001
Ga9 -0.00063 -0.00024 -0.00037
Ga10 -0.00104 -0.00035 0.00000
Ga11 -0.00019 -0.00034 -0.00001
Ga12 0.00153 -0.00036 -0.00262
Ga13 0.00032 -0.00055 0.00025
Ga14 -0.00064 0.00010 -0.00165
Ga15 -0.00118 0.00033 0.00074
Ga16 -0.00150 0.00030 -0.00103
Ga17 0.00048 0.00013 -0.00036
Ga18 0.00046 -0.00048 -0.00012
Ga19 0.00089 -0.00023 -0.00004
Ga20 -0.00253 0.00018 -0.00127
Ga21 -0.02110 -0.00065 0.13863
Ga22 0.00011 0.00133 0.00062
Ga23 0.00014 -0.00061 -0.00044
Ga24 -0.00031 -0.00028 0.00046
Ga25 -0.00069 0.00019 0.00024
Ga26 0.00230 -0.00025 -0.00050
Ba1 -0.00023 -0.00008 -0.00012
Ba2 0.00042 0.00015 0.00008
Ba3 0.00310 0.00013 -0.00102
Ba4 -0.00051 -0.00007 -0.00027
Ba5 -0.00040 0.00054 -0.00048
Ba6 -0.00083 -0.00073 -0.00005
Ta1 0.01143 -0.00003 -0.04870
Ta2 0.00363 0.00202 0.00292
Ta3 0.00263 -0.00067 -0.00108
Ta4 0.00315 -0.00014 -0.00414
Ta5 -0.00384 -0.00019 -0.00445
Ta6 0.01037 0.00053 -0.07189
Ta7 0.00167 -0.00085 -0.00272
Ta8 -0.00083 0.00023 0.00425

Ga22 moved by 0.01494 -0.00136 0.00002; energy -213835.820331
Ga1 0.00050 -0.00005 0.00255
Ga2 0.00171 0.00017 -0.00369
Ga3 0.00009 0.00037 0.00103
Ga4 0.00155 0.00045 0.00109
Ga5 0.00126 0.00012 -0.00153
Ga6 0.02781 -0.00081 -0.00876
Ga7 -0.00053 0.00037 0.00249
Ga8 0.00032 -0.00018 -0.00025
Ga9 -0.00081 -0.00025 -0.00035
Ga10 -0.00102 -0.00035 0.00003
Ga11 0.02115 -0.00268 -0.00366
Ga12 -0.00131 -0.00043 -0.00018
Ga13 0.00135 -0.00055 0.00011
Ga14 0.00100 0.00009 0.00158
Ga15 0.00313 0.00044 -0.00707
Ga16 -0.00192 0.00029 -0.00097
Ga17 0.00062 0.00013 -0.00051
Ga18 0.02698 0.00016 0.02483
Ga19 0.00100 -0.00024 0.00004
Ga20 -0.00159 0.00019 -0.00088
Ga21 0.00104 -0.00059 -0.00095
Ga22 -0.09060 0.00545 -0.01283
Ga23 0.00021 -0.00060 -0.00009
Ga24 0.00031 -0.00037 0.00119
Ga25 -0.00062 0.00020 0.00040
Ga26 -0.00148 -0.00025 0.00040
Ba1 -0.00031 -0.00008 -0.00029
Ba2 0.00226 0.00022 -0.00001
Ba3 0.01186 -0.00112 0.01139
Ba4 0.00019 -0.00002 -0.00028
Ba5 -0.00040 0.00054 -0.00025
Ba6 -0.00232 -0.00138 -0.00494
Ta1 -0.00220 -0.00011 0.00281
Ta2 -0.00221 0.00192 0.00057
Ta3 -0.00018 -0.00066 -0.00206
Ta4 -0.00166 -0.00010 -0.00177
Ta5 0.00094 -0.00020 -0.00271
Ta6 -0.00062 0.00051 0.00199
Ta7 0.00013 -0.00085 -0.00069
Ta8 0.00435 0.00026 0.00224

Ga22 moved by -0.01494 0.00136 -0.00002; energy -213835.820343
Ga1 0.00043 -0.00005 0.00289
Ga2 -0.00112 0.00030 0.00288
Ga3 -0.00045 0.00038 0.00119
Ga4 0.00183 0.00045 0.00109
Ga5 -0.00069 0.00012 -0.00128
Ga6 -0.02719 0.00001 0.00747
Ga7 -0.00134 0.00042 0.00119
Ga8 0.00016 -0.00016 -0.00023
Ga9 -0.00042 -0.00024 -0.00028
Ga10 -0.00085 -0.00033 -0.00022
Ga11 -0.02201 0.00223 0.00373
Ga12 0.00043 -0.00030 -0.00073
Ga13 0.00126 -0.00053 0.00026
Ga14 0.00092 0.00009 0.00125
Ga15 -0.00451 0.00021 0.00763
Ga16 -0.00178 0.00029 -0.00106
Ga17 0.00046 0.00012 -0.00018
Ga18 -0.02784 -0.00116 -0.02608
Ga19 0.00066 -0.00020 -0.00011
Ga20 -0.00185 0.00019 -0.00100
Ga21 -0.00061 -0.00072 -0.00085
Ga22 0.08982 -0.00291 0.01532
Ga23 0.00007 -0.00061 -0.00041
Ga24 -0.00070 -0.00021 -0.00014
Ga25 -0.00099 0.00018 -0.00001
Ga26 -0.00114 -0.00026 -0.00011
Ba1 -0.00019 -0.00007 -0.00004
Ba2 -0.00106 0.00010 0.00035
Ba3 -0.01063 0.00132 -0.01337
Ba4 -0.00082 -0.00012 -0.00059
Ba5 -0.00025 0.00053 -0.00022
Ba6 0.00132 -0.00007 0.00594
Ta1 0.00578 0.00005 0.00068
Ta2 -0.00248 0.00213 -0.00105
Ta3 -0.00043 -0.00069 -0.00147
Ta4 -0.00074 -0.00018 -0.00195
Ta5 0.00160 -0.00021 -0.00227
Ta6 0.00035 0.00057 -0.00034
Ta7 0.00170 -0.00084 -0.00060
Ta8 0.00327 0.00019 0.00271

Ga22 moved by -0.00224 0.00000 0.01483; energy -213835.820431
Ga1 0.00049 -0.00006 0.00271
Ga2 -0.00151 0.00023 -0.00090
Ga3 -0.00071 0.00037 0.00093
Ga4 0.00168 0.00045 0.00086
Ga5 0.00020 0.00012 -0.00044
Ga6 -0.01489 -0.00040 0.00963
Ga7 0.00014 0.00039 0.00147
Ga8 0.00025 -0.00017 -0.00041
Ga9 -0.00045 -0.00024 -0.00032
Ga10 -0.00098 -0.00034 -0.00002
Ga11 -0.00002 -0.00034 -0.00193
Ga12 -0.00294 -0.00037 -0.00135
Ga13 0.00139 -0.00054 0.00009
Ga14 0.00113 0.00009 0.00123
Ga15 -0.00410 0.00033 0.03710
Ga16 -0.00199 0.00030 -0.00101
Ga17 0.00057 0.00012 -0.00040
Ga18 0.00714 -0.00047 0.01319
Ga19 0.00081 -0.00022 0.00018
Ga20 -0.00181 0.00019 -0.00079
Ga21 -0.00040 -0.00065 -0.00127
Ga22 -0.00043 0.00133 -0.07978
Ga23 0.00016 -0.00060 -0.00003
Ga24 0.00020 -0.00028 0.00332
Ga25 -0.00099 0.00018 0.00009
Ga26 -0.00108 -0.00025 0.00011
Ba1 -0.00014 -0.00008 -0.00014
Ba2 0.00226 0.00015 0.00072
Ba3 0.01017 0.00014 0.00439
Ba4 0.00135 -0.00008 -0.00020
Ba5 -0.00051 0.00054 -0.00008
Ba6 -0.00190 -0.00073 0.01543
Ta1 0.00401 -0.00002 0.00114
Ta2 -0.00004 0.00202 -0.00033
Ta3 -0.00035 -0.00068 -0.00195
Ta4 -0.00141 -0.00015 -0.00132
Ta5 0.00100 -0.00019 -0.00263
Ta6 -0.00066 0.00053 0.00054
Ta7 0.00071 -0.00084 -0.00031
Ta8 0.00364 0.00022 0.00248

Ga22 moved by 0.00224 0.00000 -0.01483; energy -213835.820423
Ga1 0.00046 -0.00004 0.00273
Ga2 0.00209 0.00023 0.00000
Ga3 0.00034 0.00039 0.00128
Ga4 0.00170 0.00044 0.00132
Ga5 0.00034 0.00012 -0.00241
Ga6 0.01431 -0.00042 -0.01015
Ga7 -0.00208 0.00040 0.00227
Ga8 0.00023 -0.00017 -0.00007
Ga9 -0.00079 -0.00024 -0.00031
Ga10 -0.00088 -0.00034 -0.00018
Ga11 -0.00023 -0.00035 0.00209
Ga12 0.00202 -0.00036 0.00040
Ga13 0.00122 -0.00055 0.00028
Ga14 0.00080 0.00009 0.00160
Ga15 0.00231 0.00033 -0.03396
Ga16 -0.00171 0.00029 -0.00102
Ga17 0.00051 0.00013 -0.00028
Ga18 -0.00759 -0.00048 -0.01352
Ga19 0.00084 -0.00022 -0.00024
Ga20 -0.00163 0.00019 -0.00109
Ga21 0.00081 -0.00065 -0.00051
Ga22 0.00017 0.00133 0.07847
Ga23 0.00010 -0.00062 -0.00047
Ga24 -0.00053 -0.00029 -0.00226
Ga25 -0.00062 0.00019 0.00030
Ga26 -0.00154 -0.00025 0.00017
Ba1 -0.00037 -0.00008 -0.00018
Ba2 -0.00100 0.00016 -0.00033
Ba3 -0.00890 0.00013 -0.00656
Ba4 -0.00186 -0.00006 -0.00068
Ba5 -0.00015 0.00053 -0.00041
Ba6 0.00100 -0.00072 -0.01478
Ta1 -0.00051 -0.00004 0.00240
Ta2 -0.00462 0.00203 -0.00017
Ta3 -0.00026 -0.00067 -0.00157
Ta4 -0.00101 -0.00013 -0.00240
Ta5 0.00154 -0.00022 -0.00234
Ta6 0.00042 0.00054 0.00112
Ta7 0.00111 -0.00084 -0.00097
Ta8 0.00397 0.00023 0.00246

Ga23 moved by 0.01494 -0.00136 0.00002; energy -213835.820520
Ga1 0.00295 -0.00015 0.00258
Ga2 0.00038 0.00022 -0.00022
Ga3 0.02770 0.00120 0.02800
Ga4 0.01161 0.00008 0.00108
Ga5 0.00044 0.00011 -0.00147
Ga6 -0.00047 -0.00041 -0.00023
Ga7 -0.00114 0.00038 0.00183
Ga8 -0.00065 -0.00014 -0.00035
Ga9 0.02004 -0.00269 -0.00581
Ga10 -0.00236 -0.00035 0.00083
Ga11 -0.00016 -0.00035 -0.00008
Ga12 -0.00040 -0.00036 -0.00042
Ga13 -0.00001 -0.00056 -0.00024
Ga14 0.00085 0.00009 0.00150
Ga15 -0.00066 0.00034 0.00034
Ga16 -0.00228 0.00032 -0.00075
Ga17 0.00376 0.00030 -0.00758
Ga18 0.00029 -0.00048 0.00007
Ga19 0.00219 -0.00025 -0.00256
Ga20 -0.00119 0.00014 -0.00101
Ga21 0.00045 -0.00064 -0.00086
Ga22 0.00000 0.00133 0.00035
Ga23 -0.06906 0.00303 -0.02275
Ga24 0.00002 -0.00029 0.00046
Ga25 0.00101 0.00007 0.00143
Ga26 -0.00142 -0.00026 -0.00013
Ba1 -0.00231 -0.00080 -0.00435
Ba2 0.00069 0.00019 -0.00022
Ba3 0.00040 0.00013 -0.00108
Ba4 0.00125 -0.00001 -0.00025
Ba5 0.00821 -0.00030 0.01093
Ba6 -0.00060 -0.00073 0.00045
Ta1 0.00157 -0.00004 0.00171
Ta2 -0.00216 0.00198 0.00017
Ta3 0.00001 -0.00072 -0.00088
Ta4 -0.00133 -0.00013 -0.00165
Ta5 0.00040 -0.00024 -0.00279
Ta6 -0.00002 0.00054 0.00075
Ta7 -0.00070 -0.00080 0.00021
Ta8 0.00271 0.00021 0.00297

Ga23 moved by -0.01494 0.00136 -0.00002; energy -213835.820470
Ga1 -0.00189 0.00005 0.00282
Ga2 0.00019 0.00024 -0.00062
Ga3 -0.02722 -0.00040 -0.02466
Ga4 -0.00898 0.00081 0.00136
Ga5 0.00015 0.00013 -0.00138
Ga6 -0.00054 -0.00041 -0.00029
Ga7 -0.00079 0.00041 0.00192
Ga8 0.00108 -0.00021 -0.00009
Ga9 -0.02080 0.00200 0.00520
Ga10 0.00046 -0.00033 -0.00104
Ga11 -0.00022 -0.00034 0.00016
Ga12 -0.00053 -0.00037 -0.00052
Ga13 0.00257 -0.00052 0.00062
Ga14 0.00107 0.00009 0.00133
Ga15 -0.00080 0.00032 0.00039
Ga16 -0.00143 0.00026 -0.00128
Ga17 -0.00277 -0.00003 0.00708
Ga18 -0.00033 -0.00047 -0.00022
Ga19 -0.00054 -0.00020 0.00248
Ga20 -0.00227 0.00024 -0.00086
Ga21 -0.00003 -0.00066 -0.00092
Ga22 -0.00014 0.00133 0.00027
Ga23 0.06901 -0.00415 0.02089
Ga24 -0.00030 -0.00028 0.00057
Ga25 -0.00251 0.00031 -0.00105
Ga26 -0.00121 -0.00025 0.00041
Ba1 0.00177 0.00065 0.00401
Ba2 0.00060 0.00012 0.00058
Ba3 0.00069 0.00015 -0.00108
Ba4 -0.00177 -0.00014 -0.00060
Ba5 -0.00903 0.00143 -0.01166
Ba6 -0.00042 -0.00073 0.00053
Ta1 0.00186 -0.00002 0.00181
Ta2 -0.00248 0.00207 -0.00065
Ta3 -0.00058 -0.00064 -0.00263
Ta4 -0.00110 -0.00015 -0.00206
Ta5 0.00211 -0.00018 -0.00220
Ta6 -0.00021 0.00053 0.00090
Ta7 0.00247 -0.00089 -0.00150
Ta8 0.00487 0.00024 0.00198

Ga23 moved by -0.00224 0.00000 0.01483; energy -213835.820523
Ga1 -0.00091 -0.00006 0.00428
Ga2 0.00035 0.00024 -0.00019
Ga3 0.00894 0.00037 0.01598
Ga4 -0.00082 0.00045 0.00555
Ga5 0.00033 0.00012 -0.00154
Ga6 -0.00059 -0.00041 -0.00015
Ga7 -0.00097 0.00040 0.00203
Ga8 0.00015 -0.00017 -0.00004
Ga9 -0.00059 -0.00023 -0.00322
Ga10 -0.00374 -0.00034 0.00045
Ga11 -0.00005 -0.00034 -0.00013
Ga12 -0.00056 -0.00036 -0.00069
Ga13 0.00222 -0.00054 -0.00148
Ga14 0.00090 0.00009 0.00108
Ga15 -0.00053 0.00033 0.00039
Ga16 -0.00131 0.00029 -0.00100
Ga17 -0.00360 0.00014 0.03503
Ga18 -0.00068 -0.00047 -0.00019
Ga19 -0.00049 -0.00022 -0.00096
Ga20 -0.00191 0.00019 -0.00052
Ga21 0.00012 -0.00064 -0.00071
Ga22 0.00008 0.00134 0.00055
Ga23 -0.01121 -0.00062 -0.07528
Ga24 -0.00031 -0.00029 0.00033
Ga25 -0.00004 0.00018 0.00332
Ga26 -0.00120 -0.00025 0.00065
Ba1 -0.00216 -0.00008 0.01532
Ba2 0.00268 0.00016 0.00104
Ba3 0.00046 0.00012 -0.00111
Ba4 0.00111 -0.00008 0.00003
Ba5 0.00842 0.00054 0.00341
Ba6 -0.00052 -0.00073 0.00045
Ta1 0.00171 -0.00005 0.00148
Ta2 -0.00264 0.00203 -0.00060
Ta3 0.00001 -0.00067 -0.00171
Ta4 -0.00075 -0.00013 -0.00192
Ta5 0.00266 -0.00022 -0.00258
Ta6 -0.00037 0.00056 0.00114
Ta7 0.00239 -0.00085 -0.00031
Ta8 0.00342 0.00022 0.00181

Ga23 moved by 0.00224 0.00000 -0.01483; energy -213835.820405
Ga1 0.00185 -0.00005 0.00117
Ga2 0.00024 0.00022 -0.00066
Ga3 -0.00880 0.00038 -0.01354
Ga4 0.00406 0.00044 -0.00336
Ga5 0.00026 0.00012 -0.00131
Ga6 -0.00043 -0.00041 -0.00036
Ga7 -0.00096 0.00039 0.00172
Ga8 0.00031 -0.00017 -0.00045
Ga9 -0.00080 -0.00025 0.00253
Ga10 0.00187 -0.00033 -0.00064
Ga11 -0.00032 -0.00034 0.00021
Ga12 -0.00037 -0.00037 -0.00026
Ga13 0.00039 -0.00055 0.00185
Ga14 0.00102 0.00010 0.00175
Ga15 -0.00093 0.00033 0.00033
Ga16 -0.00237 0.00029 -0.00104
Ga17 0.00509 0.00012 -0.03813
Ga18 0.00064 -0.00048 0.00005
Ga19 0.00213 -0.00021 0.00093
Ga20 -0.00153 0.00019 -0.00136
Ga21 0.00030 -0.00066 -0.00106
Ga22 -0.00022 0.00132 0.00007
Ga23 0.01112 -0.00059 0.07661
Ga24 0.00003 -0.00028 0.00070
Ga25 -0.00150 0.00019 -0.00296
Ga26 -0.00141 -0.00026 -0.00037
Ba1 0.00153 -0.00008 -0.01528
Ba2 -0.00146 0.00015 -0.00068
Ba3 0.00063 0.00015 -0.00105
Ba4 -0.00169 -0.00007 -0.00090
Ba5 -0.00925 0.00053 -0.00388
Ba6 -0.00050 -0.00072 0.00054
Ta1 0.00173 -0.00001 0.00203
Ta2 -0.00198 0.00202 0.00011
Ta3 -0.00059 -0.00068 -0.00183
Ta4 -0.00168 -0.00015 -0.00179
Ta5 -0.00012 -0.00020 -0.00240
Ta6 0.00013 0.00051 0.00052
Ta7 -0.00057 -0.00084 -0.00096
Ta8 0.00419 0.00023 0.00315

Ga24 moved by 0.01494 -0.00136 0.00002; energy -213835.820569
Ga1 0.00049 -0.00004 0.00296
Ga2 -0.00592 -0.00356 -0.01151
Ga3 0.00120 0.00039 0.00172
Ga4 0.00182 0.00044 0.00139
Ga5 0.00017 0.00013 -0.00179
Ga6 -0.00082 -0.00031 -0.00005
Ga7 -0.00066 0.00038 0.00244
Ga8 0.00034 -0.00016 -0.00001
Ga9 -0.00033 -0.00025 0.00005
Ga10 -0.00091 -0.00034 0.00040
Ga11 0.00427 -0.00024 -0.00150
Ga12 -0.00015 -0.00045 -0.00051
Ga13 0.00119 -0.00055 0.00017
Ga14 0.00117 0.00009 0.00135
Ga15 0.03855 0.00110 -0.00855
Ga16 -0.00176 0.00030 -0.00106
Ga17 0.00050 0.00012 -0.00030
Ga18 -0.00226 -0.00115 -0.00676
Ga19 0.00045 -0.00023 -0.00031
Ga20 -0.00082 0.00019 -0.00103
Ga21 -0.00028 -0.00065 -0.00079
Ga22 0.00046 0.00123 0.00079
Ga23 0.00029 -0.00060 -0.00039
Ga24 -0.06344 0.00533 0.02258
Ga25 0.00219 0.00019 0.00020
Ga26 -0.00168 -0.00026 -0.00002
Ba1 -0.00072 -0.00008 -0.00031
Ba2 0.01063 -0.00062 -0.00318
Ba3 0.00267 0.00007 -0.00029
Ba4 0.00060 -0.00008 0.00114
Ba5 -0.00017 0.00053 -0.00063
Ba6 0.00843 -0.00177 0.00547
Ta1 0.00313 -0.00009 0.00282
Ta2 -0.00330 0.00200 -0.00088
Ta3 -0.00073 -0.00071 -0.00179
Ta4 -0.00121 -0.00015 -0.00144
Ta5 0.00109 -0.00022 -0.00258
Ta6 0.00092 0.00057 0.00101
Ta7 0.00103 -0.00082 -0.00097
Ta8 0.00356 0.00024 0.00218

Ga24 moved by -0.01494 0.00136 -0.00002; energy -213835.820515
Ga1 0.00045 -0.00007 0.00249
Ga2 0.00633 0.00389 0.01061
Ga3 -0.00157 0.00036 0.00048
Ga4 0.00156 0.00046 0.00079
Ga5 0.00041 0.00011 -0.00103
Ga6 -0.00020 -0.00051 -0.00047
Ga7 -0.00128 0.00041 0.00131
Ga8 0.00013 -0.00019 -0.00049
Ga9 -0.00092 -0.00024 -0.00068
Ga10 -0.00097 -0.00034 -0.00059
Ga11 -0.00463 -0.00044 0.00157
Ga12 -0.00075 -0.00028 -0.00043
Ga13 0.00142 -0.00054 0.00020
Ga14 0.00075 0.00009 0.00148
Ga15 -0.03824 -0.00040 0.00817
Ga16 -0.00192 0.00029 -0.00097
Ga17 0.00057 0.00013 -0.00039
Ga18 0.00223 0.00021 0.00649
Ga19 0.00122 -0.00021 0.00025
Ga20 -0.00263 0.00019 -0.00085
Ga21 0.00070 -0.00065 -0.00099
Ga22 -0.00055 0.00144 -0.00011
Ga23 -0.00004 -0.00062 -0.00010
Ga24 0.06163 -0.00583 -0.02059
Ga25 -0.00378 0.00018 0.00019
Ga26 -0.00094 -0.00025 0.00031
Ba1 0.00021 -0.00008 -0.00002
Ba2 -0.00972 0.00100 0.00377
Ba3 -0.00164 0.00019 -0.00186
Ba4 -0.00114 -0.00008 -0.00207
Ba5 -0.00048 0.00054 0.00015
Ba6 -0.00933 0.00026 -0.00437
Ta1 0.00037 0.00003 0.00069
Ta2 -0.00135 0.00205 0.00039
Ta3 0.00013 -0.00065 -0.00174
Ta4 -0.00119 -0.00013 -0.00228
Ta5 0.00145 -0.00020 -0.00240
Ta6 -0.00118 0.00051 0.00064
Ta7 0.00080 -0.00086 -0.00030
Ta8 0.00406 0.00020 0.00276

Ga24 moved by -0.00224 0.00000 0.01483; energy -213835.820320
Ga1 0.00050 -0.00005 0.00255
Ga2 0.00033 0.00023 0.02816
Ga3 -0.00029 0.00037 0.00157
Ga4 0.00169 0.00046 0.00111
Ga5 0.00044 0.00013 -0.00144
Ga6 -0.00072 -0.00043 -0.00014
Ga7 -0.00099 0.00041 0.00184
Ga8 0.00032 -0.00017 -0.00048
Ga9 -0.00070 -0.00024 -0.00059
Ga10 -0.00084 -0.00036 -0.00048
Ga11 -0.00076 -0.00035 0.00002
Ga12 0.00018 -0.00037 -0.00115
Ga13 0.00149 -0.00054 0.00021
Ga14 0.00087 0.00008 0.00146
Ga15 -0.02739 0.00034 0.01085
Ga16 -0.00178 0.00029 -0.00093
Ga17 0.00048 0.00012 -0.00024
Ga18 -0.00452 -0.00048 0.03165
Ga19 0.00067 -0.00024 0.00017
Ga20 -0.00197 0.00017 -0.00089
Ga21 -0.00043 -0.00065 -0.00095
Ga22 0.00051 0.00135 0.00318
Ga23 0.00005 -0.00062 -0.00043
Ga24 0.03061 -0.00029 -0.08866
Ga25 -0.00112 0.00020 -0.00008
Ga26 -0.00145 -0.00025 0.00005
Ba1 -0.00034 -0.00007 -0.00014
Ba2 -0.00851 0.00017 0.00218
Ba3 -0.00231 0.00013 -0.00022
Ba4 0.00574 -0.00006 0.01193
Ba5 -0.00020 0.00056 0.00000
Ba6 0.00487 -0.00074 0.00216
Ta1 0.00177 -0.00003 0.00108
Ta2 -0.00102 0.00205 0.00024
Ta3 -0.00025 -0.00067 -0.00173
Ta4 -0.00083 -0.00014 -0.00218
Ta5 0.00146 -0.00022 -0.00228
Ta6 0.00046 0.00054 0.00064
Ta7 0.00017 -0.00086 -0.00069
Ta8 0.00381 0.00022 0.00261

Ga24 moved by 0.00224 0.00000 -0.01483; energy -213835.820327
Ga1 0.00044 -0.00005 0.00288
Ga2 0.00052 0.00023 -0.02938
Ga3 -0.00007 0.00038 0.00064
Ga4 0.00169 0.00044 0.00107
Ga5 0.00014 0.00011 -0.00141
Ga6 -0.00030 -0.00039 -0.00039
Ga7 -0.00095 0.00039 0.00191
Ga8 0.00015 -0.00018 -0.00001
Ga9 -0.00055 -0.00025 -0.00004
Ga10 -0.00101 -0.00032 0.00028
Ga11 0.00041 -0.00033 0.00006
Ga12 -0.00110 -0.00036 0.00020
Ga13 0.00113 -0.00055 0.00016
Ga14 0.00106 0.00010 0.00137
Ga15 0.02670 0.00032 -0.01030
Ga16 -0.00192 0.00030 -0.00110
Ga17 0.00060 0.00014 -0.00045
Ga18 0.00420 -0.00047 -0.02951
Ga19 0.00097 -0.00020 -0.00024
Ga20 -0.00146 0.00020 -0.00099
Ga21 0.00084 -0.00065 -0.00083
Ga22 -0.00065 0.00131 -0.00247
Ga23 0.00021 -0.00060 -0.00008
Ga24 -0.03131 -0.00028 0.08828
Ga25 -0.00046 0.00018 0.00048
Ga26 -0.00117 -0.00026 0.00023
Ba1 -0.00018 -0.00008 -0.00020
Ba2 0.00967 0.00015 -0.00181
Ba3 0.00336 0.00014 -0.00195
Ba4 -0.00655 -0.00009 -0.01316
Ba5 -0.00046 0.00051 -0.00049
Ba6 -0.00586 -0.00071 -0.00118
Ta1 0.00168 -0.00003 0.00242
Ta2 -0.00361 0.00200 -0.00075
Ta3 -0.00036 -0.00068 -0.00181
Ta4 -0.00160 -0.00014 -0.00154
Ta5 0.00110 -0.00020 -0.00269
Ta6 -0.00073 0.00053 0.00102
Ta7 0.00164 -0.00083 -0.00059
Ta8 0.00381 0.00023 0.00235

Ga25 moved by 0.01494 -0.00136 0.00002; energy -213835.820405
Ga1 0.00271 -0.00002 0.00185
Ga2 -0.00019 0.00022 -0.00073
Ga3 -0.00423 -0.00033 -0.00294
Ga4 0.00100 0.00046 0.00263
Ga5 0.00027 0.00012 -0.00147
Ga6 -0.00043 -0.00043 -0.00014
Ga7 -0.00092 0.00040 0.00175
Ga8 -0.00041 -0.00025 -0.00149
Ga9 0.00378 -0.00011 -0.00208
Ga10 -0.00066 -0.00032 0.00101
Ga11 -0.00042 -0.00036 0.00067
Ga12 -0.00022 -0.00036 -0.00043
Ga13 0.00049 -0.00060 0.00091
Ga14 0.00096 0.00010 0.00164
Ga15 -0.00117 0.00032 0.00112
Ga16 -0.00119 0.00029 -0.00024
Ga17 0.03528 0.00087 -0.00918
Ga18 0.00193 -0.00046 0.00001
Ga19 -0.00491 -0.00399 -0.01172
Ga20 0.00062 0.00020 -0.00105
Ga21 0.00005 -0.00066 -0.00102
Ga22 0.00011 0.00134 0.00014
Ga23 0.00185 -0.00072 0.00070
Ga24 0.00284 -0.00028 0.00064
Ga25 -0.05673 0.00601 0.01882
Ga26 -0.00123 -0.00024 -0.00003
Ba1 0.00826 -0.00130 0.00600
Ba2 0.00083 0.00023 0.00152
Ba3 0.00096 0.00015 -0.00090
Ba4 0.00917 -0.00099 -0.00318
Ba5 0.00171 0.00045 -0.00100
Ba6 -0.00042 -0.00072 0.00016
Ta1 0.00159 -0.00003 0.00173
Ta2 -0.00183 0.00205 -0.00005
Ta3 -0.00090 -0.00062 -0.00118
Ta4 -0.00143 -0.00015 -0.00157
Ta5 0.00046 -0.00019 -0.00274
Ta6 0.00035 0.00051 0.00084
Ta7 -0.00078 -0.00081 -0.00120
Ta8 0.00282 0.00020 0.00218

Ga25 moved by -0.01494 0.00136 -0.00002; energy -213835.820774
Ga1 -0.00174 -0.00008 0.00358
Ga2 0.00073 0.00024 -0.00013
Ga3 0.00392 0.00108 0.00530
Ga4 0.00238 0.00043 -0.00044
Ga5 0.00032 0.00012 -0.00139
Ga6 -0.00059 -0.00040 -0.00037
Ga7 -0.00101 0.00040 0.00201
Ga8 0.00086 -0.00010 0.00100
Ga9 -0.00510 -0.00038 0.00145
Ga10 -0.00123 -0.00036 -0.00121
Ga11 0.00004 -0.00033 -0.00059
Ga12 -0.00070 -0.00037 -0.00051
Ga13 0.00212 -0.00049 -0.00055
Ga14 0.00095 0.00009 0.00119
Ga15 -0.00031 0.00034 -0.00038
Ga16 -0.00249 0.00030 -0.00178
Ga17 -0.03585 -0.00066 0.00959
Ga18 -0.00195 -0.00049 -0.00014
Ga19 0.00670 0.00367 0.01167
Ga20 -0.00412 0.00018 -0.00081
Ga21 0.00036 -0.00064 -0.00076
Ga22 -0.00025 0.00132 0.00046
Ga23 -0.00166 -0.00050 -0.00131
Ga24 -0.00312 -0.00029 0.00040
Ga25 0.05653 -0.00572 -0.01933
Ga26 -0.00138 -0.00027 0.00031
Ba1 -0.00887 0.00122 -0.00648
Ba2 0.00041 0.00009 -0.00112
Ba3 0.00012 0.00013 -0.00125
Ba4 -0.00941 0.00077 0.00212
Ba5 -0.00231 0.00062 0.00050
Ba6 -0.00060 -0.00073 0.00082
Ta1 0.00184 -0.00003 0.00176
Ta2 -0.00279 0.00200 -0.00043
Ta3 0.00033 -0.00074 -0.00236
Ta4 -0.00101 -0.00013 -0.00214
Ta5 0.00208 -0.00023 -0.00224
Ta6 -0.00058 0.00056 0.00083
Ta7 0.00260 -0.00088 -0.00005
Ta8 0.00478 0.00025 0.00277

Ga25 moved by -0.00224 0.00000 0.01483; energy -213835.820352
Ga1 -0.00013 -0.00005 0.00306
Ga2 0.00043 0.00023 0.00005
Ga3 -0.00400 0.00037 0.02606
Ga4 0.00240 0.00044 0.00021
Ga5 0.00034 0.00012 -0.00147
Ga6 -0.00054 -0.00040 0.00005
Ga7 -0.00094 0.00038 0.00200
Ga8 0.00103 -0.00018 -0.00012
Ga9 -0.00069 -0.00025 -0.00096
Ga10 -0.00092 -0.00034 0.00025
Ga11 0.00012 -0.00034 -0.00049
Ga12 -0.00041 -0.00038 -0.00048
Ga13 0.00075 -0.00055 -0.00027
Ga14 0.00091 0.00010 0.00156
Ga15 -0.00052 0.00032 0.00028
Ga16 -0.00224 0.00030 -0.00148
Ga17 -0.02565 0.00012 0.00936
Ga18 -0.00024 -0.00047 0.00046
Ga19 0.00141 -0.00022 0.02934
Ga20 -0.00041 0.00020 -0.00112
Ga21 0.00017 -0.00063 -0.00093
Ga22 0.00010 0.00132 0.00025
Ga23 0.00109 -0.00062 0.00286
Ga24 -0.00059 -0.00029 0.00021
Ga25 0.02699 0.00019 -0.08307
Ga26 -0.00171 -0.00025 -0.00007
Ba1 0.00603 -0.00007 0.00256
Ba2 0.00702 0.00015 0.01328
Ba3 0.00057 0.00013 -0.00107
Ba4 -0.01024 -0.00006 0.00172
Ba5 -0.00308 0.00054 -0.00057
Ba6 -0.00052 -0.00071 0.00046
Ta1 0.00181 -0.00002 0.00155
Ta2 -0.00239 0.00201 -0.00037
Ta3 -0.00054 -0.00068 -0.00224
Ta4 -0.00156 -0.00015 -0.00197
Ta5 0.00183 -0.00019 -0.00224
Ta6 -0.00046 0.00053 0.00070
Ta7 0.00149 -0.00083 -0.00039
Ta8 0.00330 0.00022 0.00302

Ga25 moved by 0.00224 0.00000 -0.01483; energy -213835.820374
Ga1 0.00108 -0.00006 0.00237
Ga2 0.00016 0.00023 -0.00089
Ga3 0.00389 0.00038 -0.02593
Ga4 0.00099 0.00046 0.00201
Ga5 0.00025 0.00013 -0.00138
Ga6 -0.00047 -0.00043 -0.00057
Ga7 -0.00099 0.00041 0.00175
Ga8 -0.00056 -0.00017 -0.00036
Ga9 -0.00058 -0.00024 0.00036
Ga10 -0.00091 -0.00034 -0.00045
Ga11 -0.00049 -0.00035 0.00056
Ga12 -0.00053 -0.00036 -0.00046
Ga13 0.00187 -0.00053 0.00063
Ga14 0.00100 0.00008 0.00127
Ga15 -0.00094 0.00034 0.00044
Ga16 -0.00145 0.00029 -0.00055
Ga17 0.02600 0.00013 -0.00985
Ga18 0.00020 -0.00047 -0.00060
Ga19 -0.00006 -0.00022 -0.02906
Ga20 -0.00305 0.00018 -0.00075
Ga21 0.00026 -0.00067 -0.00085
Ga22 -0.00025 0.00134 0.00036
Ga23 -0.00082 -0.00060 -0.00349
Ga24 0.00029 -0.00028 0.00081
Ga25 -0.02815 0.00018 0.08463
Ga26 -0.00091 -0.00025 0.00035
Ba1 -0.00657 -0.00009 -0.00286
Ba2 -0.00552 0.00016 -0.01253
Ba3 0.00052 0.00014 -0.00109
Ba4 0.00976 -0.00009 -0.00259
Ba5 0.00246 0.00053 0.00010
Ba6 -0.00050 -0.00074 0.00053
Ta1 0.00161 -0.00004 0.00196
Ta2 -0.00224 0.00204 -0.00013
Ta3 -0.00006 -0.00067 -0.00130
Ta4 -0.00087 -0.00013 -0.00175
Ta5 0.00070 -0.00022 -0.00273
Ta6 0.00023 0.00054 0.00097
Ta7 0.00032 -0.00086 -0.00087
Ta8 0.00432 0.00023 0.00193

Ga26 moved by 0.01494 -0.00136 0.00002; energy -213835.819861
Ga1 0.01714 -0.00003 -0.00081
Ga2 0.00040 0.00023 -0.00025
Ga3 -0.00001 0.00039 0.00143
Ga4 0.00193 0.00045 -0.00005
Ga5 0.00203 0.00010 -0.00014
Ga6 0.00061 -0.00036 -0.00002
Ga7 0.00067 0.00042 0.00193
Ga8 -0.00086 -0.00007 -0.00090
Ga9 -0.00058 -0.00024 -0.00038
Ga10 -0.00109 -0.00027 0.00072
Ga11 -0.00025 -0.00034 -0.00011
Ga12 -0.00001 -0.00038 -0.00133
Ga13 0.00250 -0.00043 0.00131
Ga14 -0.00055 0.00017 -0.00030
Ga15 -0.00047 0.00034 0.00094
Ga16 0.00280 -0.00014 -0.00463
Ga17 0.00054 0.00014 -0.00041
Ga18 0.00030 -0.00047 0.00009
Ga19 0.00077 -0.00023 0.00004
Ga20 0.00019 0.00025 0.00380
Ga21 0.00550 -0.00081 -0.00369
Ga22 -0.00024 0.00133 0.00051
Ga23 0.00003 -0.00060 -0.00017
Ga24 -0.00051 -0.00029 0.00032
Ga25 -0.00073 0.00020 -0.00020
Ga26 -0.13403 0.01296 -0.01568
Ba1 -0.00098 -0.00005 -0.00033
Ba2 0.00072 0.00015 0.00003
Ba3 0.00073 0.00013 -0.00056
Ba4 -0.00039 -0.00008 -0.00044
Ba5 -0.00003 0.00052 0.00024
Ba6 -0.00073 -0.00075 0.00060
Ta1 0.06111 0.00006 0.03245
Ta2 0.01652 -0.00227 -0.01733
Ta3 -0.00022 -0.00059 -0.00121
Ta4 0.00250 -0.00479 0.01244
Ta5 0.00386 -0.00025 -0.01959
Ta6 -0.00189 0.00063 0.00316
Ta7 0.02552 -0.00522 0.01269
Ta8 -0.00282 0.00019 -0.00420

Ga26 moved by -0.01494 0.00136 -0.00002; energy -213835.820147
Ga1 -0.01533 -0.00006 0.00611
Ga2 0.00017 0.00023 -0.00060
Ga3 -0.00035 0.00036 0.00078
Ga4 0.00143 0.00045 0.00221
Ga5 -0.00146 0.00014 -0.00273
Ga6 -0.00163 -0.00046 -0.00049
Ga7 -0.00268 0.00038 0.00180
Ga8 0.00128 -0.00027 0.00041
Ga9 -0.00065 -0.00024 -0.00024
Ga10 -0.00081 -0.00041 -0.00093
Ga11 -0.00012 -0.00034 0.00019
Ga12 -0.00090 -0.00035 0.00040
Ga13 0.00010 -0.00066 -0.00089
Ga14 0.00243 0.00002 0.00314
Ga15 -0.00102 0.00032 -0.00021
Ga16 -0.00642 0.00071 0.00258
Ga17 0.00056 0.00012 -0.00027
Ga18 -0.00034 -0.00048 -0.00024
Ga19 0.00087 -0.00021 -0.00010
Ga20 -0.00363 0.00013 -0.00564
Ga21 -0.00512 -0.00050 0.00193
Ga22 0.00010 0.00134 0.00010
Ga23 0.00024 -0.00061 -0.00034
Ga24 0.00023 -0.00028 0.00071
Ga25 -0.00089 0.00018 0.00058
Ga26 0.13311 -0.01354 0.01779
Ba1 0.00047 -0.00010 -0.00001
Ba2 0.00051 0.00016 0.00036
Ba3 0.00037 0.00014 -0.00160
Ba4 -0.00015 -0.00007 -0.00046
Ba5 -0.00063 0.00055 -0.00073
Ba6 -0.00028 -0.00070 0.00039
Ta1 -0.06076 -0.00019 -0.03082
Ta2 -0.02094 0.00661 0.01733
Ta3 -0.00040 -0.00077 -0.00239
Ta4 -0.00470 0.00467 -0.01614
Ta5 -0.00146 -0.00015 0.01424
Ta6 0.00173 0.00044 -0.00146
Ta7 -0.02338 0.00319 -0.01356
Ta8 0.01044 0.00027 0.00879

Ga26 moved by -0.00224 0.00000 0.01483; energy -213835.819459
Ga1 -0.00733 -0.00006 0.00138
Ga2 0.00022 0.00023 -0.00044
Ga3 -0.00030 0.00037 0.00124
Ga4 0.00196 0.00044 0.00059
Ga5 0.00086 0.00012 -0.00190
Ga6 -0.00069 -0.00041 -0.00052
Ga7 -0.00061 0.00040 0.00258
Ga8 -0.00071 -0.00017 -0.00006
Ga9 -0.00061 -0.00025 -0.00029
Ga10 -0.00102 -0.00033 -0.00051
Ga11 -0.00036 -0.00034 -0.00005
Ga12 -0.00198 -0.00036 -0.00021
Ga13 0.00033 -0.00054 -0.00109
Ga14 0.00212 0.00009 0.00373
Ga15 -0.00045 0.00034 0.00051
Ga16 -0.00492 0.00029 0.00252
Ga17 0.00063 0.00013 -0.00001
Ga18 0.00010 -0.00047 0.00002
Ga19 0.00097 -0.00022 0.00006
Ga20 -0.00322 0.00019 0.00021
Ga21 -0.00304 -0.00065 -0.00016
Ga22 0.00020 0.00132 0.00028
Ga23 -0.00011 -0.00060 0.00020
Ga24 -0.00024 -0.00029 0.00043
Ga25 -0.00099 0.00019 0.00002
Ga26 0.00244 -0.00025 -0.20017
Ba1 0.00032 -0.00008 -0.00008
Ba2 0.00058 0.00016 0.00012
Ba3 0.00079 0.00013 -0.00186
Ba4 -0.00013 -0.00007 -0.00056
Ba5 -0.00006 0.00054 -0.00002
Ba6 -0.00033 -0.00073 0.00040
Ta1 0.02088 -0.00002 0.00844
Ta2 -0.02073 0.00201 0.01422
Ta3 0.00248 -0.00067 0.00406
Ta4 0.01492 -0.00014 0.02390
Ta5 -0.02031 -0.00020 0.05815
Ta6 0.00382 0.00052 0.00119
Ta7 0.01260 -0.00084 -0.00103
Ta8 0.00191 0.00023 0.08472

Ga26 moved by 0.00224 0.00000 -0.01483; energy -213835.819595
Ga1 0.00827 -0.00005 0.00412
Ga2 0.00036 0.00023 -0.00040
Ga3 -0.00008 0.00038 0.00098
Ga4 0.00141 0.00045 0.00158
Ga5 -0.00027 0.00012 -0.00094
Ga6 -0.00032 -0.00041 -0.00001
Ga7 -0.00131 0.00040 0.00116
Ga8 0.00118 -0.00018 -0.00040
Ga9 -0.00062 -0.00024 -0.00033
Ga10 -0.00084 -0.00034 0.00033
Ga11 -0.00002 -0.00035 0.00013
Ga12 0.00105 -0.00037 -0.00073
Ga13 0.00228 -0.00055 0.00145
Ga14 -0.00026 0.00009 -0.00089
Ga15 -0.00101 0.00032 0.00023
Ga16 0.00126 0.00030 -0.00457
Ga17 0.00045 0.00013 -0.00069
Ga18 -0.00012 -0.00047 -0.00015
Ga19 0.00068 -0.00022 -0.00012
Ga20 -0.00021 0.00019 -0.00213
Ga21 0.00345 -0.00065 -0.00161
Ga22 -0.00035 0.00134 0.00033
Ga23 0.00039 -0.00061 -0.00071
Ga24 -0.00003 -0.00028 0.00060
Ga25 -0.00062 0.00019 0.00038
Ga26 -0.00516 -0.00025 0.19995
Ba1 -0.00082 -0.00008 -0.00024
Ba2 0.00065 0.00015 0.00026
Ba3 0.00029 0.00014 -0.00030
Ba4 -0.00042 -0.00007 -0.00033
Ba5 -0.00060 0.00053 -0.00047
Ba6 -0.00070 -0.00072 0.00058
Ta1 -0.01758 -0.00004 -0.00474
Ta2 0.01568 0.00204 -0.01465
Ta3 -0.00295 -0.00068 -0.00760
Ta4 -0.01785 -0.00014 -0.02795
Ta5 0.02416 -0.00021 -0.06706
Ta6 -0.00411 0.00055 0.00039
Ta7 -0.01090 -0.00084 -0.00035
Ta8 0.00556 0.00022 -0.07507

Ba1 moved by 0.01494 -0.00136 0.00002; energy -213835.820203
Ga1 0.00132 -0.00003 0.00449
Ga2 0.00052 0.00023 -0.00022
Ga3 0.01233 -0.00095 -0.00376
Ga4 0.01137 -0.00015 0.00611
Ga5 0.00035 0.00012 -0.00151
Ga6 -0.00048 -0.00041 -0.00020
Ga7 -0.00115 0.00039 0.00203
Ga8 0.02809 -0.00026 0.00271
Ga9 0.00740 -0.00013 -0.01298
Ga10 0.01339 -0.00120 -0.00456
Ga11 0.00009 -0.00035 -0.00002
Ga12 -0.00048 -0.00038 -0.00043
Ga13 0.00093 -0.00061 -0.00208
Ga14 0.00115 0.00009 0.00138
Ga15 -0.00066 0.00033 0.00017
Ga16 -0.00155 0.00028 -0.00116
Ga17 -0.00235 -0.00035 -0.00295
Ga18 -0.00035 -0.00047 -0.00007
Ga19 0.00357 -0.00012 0.00881
Ga20 -0.00197 0.00022 -0.00093
Ga21 0.00052 -0.00066 -0.00087
Ga22 -0.00013 0.00134 0.00042
Ga23 -0.00192 -0.00135 -0.00235
Ga24 -0.00062 -0.00029 0.00037
Ga25 0.00781 -0.00111 0.00795
Ga26 -0.00204 -0.00024 0.00060
Ba1 -0.09627 0.00564 0.00144
Ba2 0.00318 0.00003 0.00042
Ba3 0.00053 0.00014 -0.00123
Ba4 0.00574 -0.00015 0.00011
Ba5 0.00260 0.00038 -0.00112
Ba6 -0.00069 -0.00072 0.00050
Ta1 0.00168 -0.00001 0.00214
Ta2 -0.00456 0.00213 0.00007
Ta3 0.00006 -0.00071 -0.00103
Ta4 -0.00083 -0.00019 -0.00160
Ta5 0.00265 -0.00027 -0.00231
Ta6 -0.00050 0.00054 0.00076
Ta7 0.00757 -0.00101 -0.00070
Ta8 0.00370 0.00025 0.00159

Ba1 moved by -0.01494 0.00136 -0.00002; energy -213835.820370
Ga1 -0.00055 -0.00008 0.00087
Ga2 0.00006 0.00023 -0.00061
Ga3 -0.01243 0.00162 0.00575
Ga4 -0.00822 0.00109 -0.00422
Ga5 0.00024 0.00012 -0.00134
Ga6 -0.00054 -0.00042 -0.00031
Ga7 -0.00078 0.00040 0.00172
Ga8 -0.02895 -0.00008 -0.00337
Ga9 -0.00850 -0.00035 0.01206
Ga10 -0.01569 0.00059 0.00458
Ga11 -0.00046 -0.00033 0.00009
Ga12 -0.00045 -0.00035 -0.00051
Ga13 0.00164 -0.00047 0.00244
Ga14 0.00077 0.00010 0.00146
Ga15 -0.00080 0.00033 0.00055
Ga16 -0.00215 0.00030 -0.00085
Ga17 0.00345 0.00061 0.00220
Ga18 0.00031 -0.00047 -0.00009
Ga19 -0.00197 -0.00031 -0.00876
Ga20 -0.00163 0.00016 -0.00094
Ga21 -0.00011 -0.00065 -0.00091
Ga22 -0.00001 0.00132 0.00020
Ga23 0.00217 0.00012 0.00193
Ga24 0.00031 -0.00029 0.00068
Ga25 -0.00932 0.00141 -0.00734
Ga26 -0.00058 -0.00027 -0.00032
Ba1 0.09755 -0.00578 -0.00140
Ba2 -0.00193 0.00027 -0.00003
Ba3 0.00055 0.00013 -0.00093
Ba4 -0.00612 0.00001 -0.00098
Ba5 -0.00326 0.00068 0.00067
Ba6 -0.00033 -0.00073 0.00049
Ta1 0.00174 -0.00005 0.00136
Ta2 -0.00009 0.00192 -0.00056
Ta3 -0.00059 -0.00064 -0.00250
Ta4 -0.00160 -0.00009 -0.00213
Ta5 -0.00016 -0.00014 -0.00270
Ta6 0.00026 0.00053 0.00091
Ta7 -0.00577 -0.00068 -0.00053
Ta8 0.00391 0.00020 0.00338

Ba1 moved by -0.00224 0.00000 0.01483; energy -213835.820426
Ga1 0.00109 -0.00006 0.00274
Ga2 0.00020 0.00023 -0.00037
Ga3 -0.00627 0.00038 0.00106
Ga4 0.01054 0.00045 0.00434
Ga5 0.00040 0.00012 -0.00134
Ga6 -0.00047 -0.00042 -0.00027
Ga7 -0.00096 0.00040 0.00178
Ga8 -0.00065 -0.00018 0.00067
Ga9 -0.00797 -0.00025 0.01490
Ga10 -0.01071 -0.00034 0.00039
Ga11 -0.00009 -0.00034 -0.00005
Ga12 -0.00046 -0.00036 -0.00046
Ga13 0.00065 -0.00054 -0.00012
Ga14 0.00098 0.00009 0.00146
Ga15 -0.00062 0.00033 0.00021
Ga16 -0.00202 0.00029 -0.00088
Ga17 0.00032 0.00013 0.01265
Ga18 0.00029 -0.00047 0.00003
Ga19 0.00409 -0.00021 0.01592
Ga20 -0.00171 0.00020 -0.00110
Ga21 0.00024 -0.00066 -0.00092
Ga22 -0.00018 0.00133 0.00029
Ga23 -0.00365 -0.00060 0.01451
Ga24 -0.00021 -0.00028 0.00055
Ga25 0.00410 0.00018 0.00268
Ga26 -0.00136 -0.00025 0.00013
Ba1 0.01552 -0.00008 -0.07729
Ba2 -0.00016 0.00016 0.00156
Ba3 0.00037 0.00014 -0.00102
Ba4 0.00001 -0.00007 -0.00014
Ba5 -0.00194 0.00053 0.00911
Ba6 -0.00049 -0.00072 0.00056
Ta1 0.00175 -0.00003 0.00186
Ta2 -0.00194 0.00202 -0.00016
Ta3 0.00090 -0.00068 -0.00201
Ta4 -0.00167 -0.00013 -0.00212
Ta5 0.00168 -0.00021 -0.00155
Ta6 -0.00022 0.00053 0.00031
Ta7 -0.00227 -0.00084 -0.00031
Ta8 0.00289 0.00023 0.00241

Ba1 moved by 0.00224 0.00000 -0.01483; energy -213835.820425
Ga1 -0.00017 -0.00005 0.00270
Ga2 0.00038 0.00023 -0.00047
Ga3 0.00588 0.00037 0.00118
Ga4 -0.00728 0.00045 -0.00219
Ga5 0.00019 0.00012 -0.00151
Ga6 -0.00054 -0.00041 -0.00024
Ga7 -0.00097 0.00039 0.00198
Ga8 0.00127 -0.00017 -0.00115
Ga9 0.00715 -0.00024 -0.01593
Ga10 0.00872 -0.00034 -0.00064
Ga11 -0.00028 -0.00035 0.00012
Ga12 -0.00046 -0.00037 -0.00049
Ga13 0.00192 -0.00055 0.00046
Ga14 0.00094 0.00009 0.00138
Ga15 -0.00084 0.00033 0.00052
Ga16 -0.00167 0.00030 -0.00116
Ga17 0.00081 0.00012 -0.01291
Ga18 -0.00033 -0.00047 -0.00017
Ga19 -0.00220 -0.00022 -0.01555
Ga20 -0.00180 0.00018 -0.00077
Ga21 0.00018 -0.00065 -0.00086
Ga22 0.00004 0.00134 0.00032
Ga23 0.00409 -0.00062 -0.01548
Ga24 -0.00007 -0.00029 0.00048
Ga25 -0.00569 0.00020 -0.00231
Ga26 -0.00126 -0.00025 0.00016
Ba1 -0.01667 -0.00007 0.07709
Ba2 0.00142 0.00016 -0.00118
Ba3 0.00072 0.00014 -0.00114
Ba4 -0.00057 -0.00007 -0.00075
Ba5 0.00124 0.00054 -0.00959
Ba6 -0.00052 -0.00073 0.00043
Ta1 0.00167 -0.00003 0.00164
Ta2 -0.00272 0.00203 -0.00033
Ta3 -0.00147 -0.00068 -0.00152
Ta4 -0.00077 -0.00015 -0.00160
Ta5 0.00086 -0.00021 -0.00344
Ta6 -0.00002 0.00054 0.00135
Ta7 0.00414 -0.00084 -0.00096
Ta8 0.00469 0.00022 0.00253

Ba2 moved by 0.01494 -0.00136 0.00002; energy -213835.820599
Ga1 0.00111 -0.00007 0.00234
Ga2 0.00340 0.00010 -0.00031
Ga3 0.00427 0.00040 -0.00794
Ga4 0.00226 0.00048 0.00063
Ga5 0.00006 0.00011 -0.00149
Ga6 -0.00056 -0.00042 -0.00059
Ga7 -0.00118 0.00038 0.00186
Ga8 -0.00036 -0.00018 -0.00080
Ga9 0.01016 -0.00095 -0.00501
Ga10 -0.00080 -0.00031 -0.00023
Ga11 0.00287 -0.00046 0.00048
Ga12 -0.00059 -0.00038 -0.00100
Ga13 0.00149 -0.00054 0.00048
Ga14 0.00084 0.00009 0.00123
Ga15 0.00176 0.00039 -0.00112
Ga16 -0.00159 0.00030 -0.00082
Ga17 0.00178 0.00015 -0.00178
Ga18 0.00741 -0.00145 0.00978
Ga19 0.00844 -0.00104 0.00721
Ga20 -0.00212 0.00019 -0.00075
Ga21 0.00014 -0.00063 -0.00070
Ga22 0.00161 0.00140 0.00223
Ga23 0.00016 -0.00057 0.00182
Ga24 0.01022 -0.00112 -0.00721
Ga25 -0.00062 0.00024 0.00652
Ga26 -0.00120 -0.00026 0.00012
Ba1 0.00228 -0.00020 -0.00057
Ba2 -0.05699 0.00401 -0.00140
Ba3 -0.00084 0.00003 -0.00163
Ba4 -0.00080 -0.00030 -0.00211
Ba5 0.00024 0.00053 0.00007
Ba6 0.00420 -0.00083 0.00174
Ta1 0.00076 -0.00003 0.00180
Ta2 -0.00159 0.00201 0.00001
Ta3 -0.00034 -0.00067 -0.00160
Ta4 -0.00124 -0.00014 -0.00189
Ta5 0.00074 -0.00021 -0.00242
Ta6 0.00039 0.00056 0.00084
Ta7 0.00005 -0.00083 -0.00020
Ta8 0.00418 0.00021 0.00243

Ba2 moved by -0.01494 0.00136 -0.00002; energy -213835.820565
Ga1 -0.00017 -0.00004 0.00310
Ga2 -0.00271 0.00036 -0.00058
Ga3 -0.00480 0.00035 0.01043
Ga4 0.00112 0.00041 0.00157
Ga5 0.00052 0.00013 -0.00135
Ga6 -0.00045 -0.00040 0.00007
Ga7 -0.00075 0.00041 0.00189
Ga8 0.00083 -0.00017 0.00032
Ga9 -0.01173 0.00052 0.00448
Ga10 -0.00104 -0.00036 0.00004
Ga11 -0.00319 -0.00023 -0.00037
Ga12 -0.00033 -0.00035 0.00006
Ga13 0.00112 -0.00055 -0.00010
Ga14 0.00108 0.00010 0.00160
Ga15 -0.00316 0.00027 0.00180
Ga16 -0.00210 0.00029 -0.00121
Ga17 -0.00075 0.00010 0.00112
Ga18 -0.00729 0.00044 -0.00966
Ga19 -0.00698 0.00066 -0.00743
Ga20 -0.00131 0.00019 -0.00114
Ga21 0.00027 -0.00067 -0.00108
Ga22 -0.00170 0.00126 -0.00156
Ga23 0.00007 -0.00065 -0.00237
Ga24 -0.01015 0.00048 0.00802
Ga25 -0.00102 0.00013 -0.00621
Ga26 -0.00141 -0.00024 0.00016
Ba1 -0.00283 0.00004 0.00024
Ba2 0.05814 -0.00367 0.00164
Ba3 0.00191 0.00024 -0.00053
Ba4 0.00026 0.00015 0.00122
Ba5 -0.00091 0.00054 -0.00056
Ba6 -0.00510 -0.00062 -0.00074
Ta1 0.00267 -0.00003 0.00171
Ta2 -0.00303 0.00203 -0.00050
Ta3 -0.00028 -0.00068 -0.00194
Ta4 -0.00119 -0.00014 -0.00183
Ta5 0.00180 -0.00021 -0.00255
Ta6 -0.00062 0.00052 0.00081
Ta7 0.00176 -0.00085 -0.00107
Ta8 0.00344 0.00023 0.00252

Ba2 moved by -0.00224 0.00000 0.01483; energy -213835.820696
Ga1 -0.00006 -0.00005 0.00301
Ga2 -0.00079 0.00023 0.00093
Ga3 -0.00532 0.00039 0.01206
Ga4 0.00186 0.00044 0.00115
Ga5 0.00039 0.00012 -0.00161
Ga6 -0.00077 -0.00041 0.00004
Ga7 -0.00092 0.00040 0.00196
Ga8 0.00040 -0.00018 -0.00011
Ga9 -0.00576 -0.00025 -0.00002
Ga10 -0.00100 -0.00034 0.00018
Ga11 0.00082 -0.00035 0.00131
Ga12 -0.00013 -0.00038 0.00012
Ga13 0.00161 -0.00054 -0.00010
Ga14 0.00102 0.00009 0.00139
Ga15 -0.00082 0.00033 0.00105
Ga16 -0.00197 0.00029 -0.00108
Ga17 0.00056 0.00012 0.00045
Ga18 0.00435 -0.00047 0.00432
Ga19 0.00557 -0.00023 0.00187
Ga20 -0.00196 0.00019 -0.00092
Ga21 -0.00003 -0.00065 -0.00084
Ga22 -0.00048 0.00133 0.00053
Ga23 -0.00028 -0.00061 0.00023
Ga24 -0.00509 -0.00029 0.00314
Ga25 0.00033 0.00021 0.01214
Ga26 -0.00148 -0.00026 0.00005
Ba1 -0.00041 -0.00007 0.00130
Ba2 0.00803 0.00014 -0.04970
Ba3 0.00058 0.00014 -0.00099
Ba4 -0.00161 -0.00007 0.00908
Ba5 -0.00048 0.00054 -0.00029
Ba6 -0.00082 -0.00073 0.00054
Ta1 0.00219 -0.00003 0.00221
Ta2 -0.00226 0.00200 -0.00038
Ta3 -0.00022 -0.00067 -0.00171
Ta4 -0.00118 -0.00014 -0.00185
Ta5 0.00133 -0.00022 -0.00242
Ta6 -0.00048 0.00055 0.00103
Ta7 0.00107 -0.00086 -0.00055
Ta8 0.00423 0.00025 0.00247

Ba2 moved by 0.00224 0.00000 -0.01483; energy -213835.820575
Ga1 0.00102 -0.00005 0.00242
Ga2 0.00144 0.00023 -0.00182
Ga3 0.00457 0.00036 -0.00953
Ga4 0.00152 0.00046 0.00103
Ga5 0.00020 0.00012 -0.00124
Ga6 -0.00025 -0.00042 -0.00055
Ga7 -0.00100 0.00040 0.00178
Ga8 0.00007 -0.00017 -0.00039
Ga9 0.00448 -0.00024 -0.00066
Ga10 -0.00087 -0.00034 -0.00039
Ga11 -0.00115 -0.00034 -0.00117
Ga12 -0.00079 -0.00035 -0.00106
Ga13 0.00101 -0.00055 0.00048
Ga14 0.00090 0.00009 0.00144
Ga15 -0.00061 0.00033 -0.00032
Ga16 -0.00172 0.00029 -0.00095
Ga17 0.00052 0.00013 -0.00112
Ga18 -0.00429 -0.00048 -0.00444
Ga19 -0.00400 -0.00021 -0.00189
Ga20 -0.00149 0.00019 -0.00096
Ga21 0.00045 -0.00065 -0.00094
Ga22 0.00038 0.00134 0.00010
Ga23 0.00053 -0.00060 -0.00075
Ga24 0.00487 -0.00028 -0.00210
Ga25 -0.00219 0.00017 -0.01216
Ga26 -0.00113 -0.00025 0.00023
Ba1 -0.00009 -0.00008 -0.00163
Ba2 -0.00640 0.00017 0.05012
Ba3 0.00049 0.00013 -0.00117
Ba4 0.00108 -0.00008 -0.00995
Ba5 -0.00014 0.00053 -0.00018
Ba6 -0.00022 -0.00072 0.00044
Ta1 0.00126 -0.00003 0.00128
Ta2 -0.00238 0.00205 -0.00011
Ta3 -0.00038 -0.00069 -0.00182
Ta4 -0.00124 -0.00014 -0.00187
Ta5 0.00120 -0.00020 -0.00257
Ta6 0.00025 0.00052 0.00064
Ta7 0.00074 -0.00083 -0.00072
Ta8 0.00339 0.00020 0.00247

Ba3 moved by 0.01494 -0.00136 0.00002; energy -213835.820556
Ga1 0.00054 -0.00003 0.00261
Ga2 -0.00050 0.00022 -0.00031
Ga3 0.00022 0.00038 0.00114
Ga4 0.00189 0.00047 0.00107
Ga5 0.00427 0.00000 0.01018
Ga6 -0.00146 -0.00103 -0.00278
Ga7 0.01212 0.00066 -0.01709
Ga8 0.00039 -0.00017 -0.00008
Ga9 -0.00083 -0.00025 -0.00018
Ga10 -0.00101 -0.00033 -0.00008
Ga11 -0.00111 -0.00032 0.00017
Ga12 -0.00287 -0.00106 -0.00095
Ga13 0.00096 -0.00057 0.00056
Ga14 0.00119 0.00007 0.00112
Ga15 0.01871 -0.00086 -0.00818
Ga16 -0.00241 0.00030 -0.00089
Ga17 0.00052 0.00013 -0.00007
Ga18 0.00102 -0.00053 0.00246
Ga19 0.00075 -0.00020 -0.00025
Ga20 -0.00148 0.00020 -0.00107
Ga21 0.01482 -0.00173 -0.00145
Ga22 0.01108 0.00013 0.01150
Ga23 -0.00001 -0.00060 -0.00035
Ga24 0.00201 -0.00035 -0.00198
Ga25 -0.00039 0.00018 0.00029
Ga26 -0.00114 -0.00025 0.00043
Ba1 -0.00027 -0.00007 -0.00034
Ba2 -0.00077 0.00007 0.00003
Ba3 -0.06463 0.00587 0.00444
Ba4 0.00019 -0.00012 -0.00051
Ba5 -0.00001 0.00051 -0.00038
Ba6 0.00127 -0.00087 -0.00129
Ta1 -0.00128 -0.00027 0.00292
Ta2 -0.00427 0.00200 -0.00079
Ta3 -0.00021 -0.00066 -0.00301
Ta4 -0.00015 -0.00022 -0.00108
Ta5 0.00181 -0.00026 -0.00185
Ta6 0.00494 0.00030 0.00325
Ta7 0.00085 -0.00085 0.00023
Ta8 0.00524 0.00009 0.00259

Ba3 moved by -0.01494 0.00136 -0.00002; energy -213835.820493
Ga1 0.00041 -0.00007 0.00283
Ga2 0.00097 0.00024 -0.00054
Ga3 -0.00060 0.00037 0.00107
Ga4 0.00149 0.00043 0.00111
Ga5 -0.00372 0.00025 -0.01291
Ga6 0.00044 0.00019 0.00240
Ga7 -0.01388 0.00015 0.02047
Ga8 0.00008 -0.00018 -0.00041
Ga9 -0.00040 -0.00024 -0.00044
Ga10 -0.00086 -0.00035 -0.00011
Ga11 0.00066 -0.00036 -0.00013
Ga12 0.00197 0.00033 -0.00012
Ga13 0.00166 -0.00052 -0.00018
Ga14 0.00070 0.00011 0.00170
Ga15 -0.02064 0.00163 0.00911
Ga16 -0.00129 0.00029 -0.00114
Ga17 0.00056 0.00012 -0.00061
Ga18 -0.00106 -0.00041 -0.00264
Ga19 0.00091 -0.00024 0.00019
Ga20 -0.00195 0.00018 -0.00081
Ga21 -0.01392 0.00035 -0.00050
Ga22 -0.01141 0.00261 -0.01113
Ga23 0.00028 -0.00062 -0.00015
Ga24 -0.00231 -0.00022 0.00307
Ga25 -0.00122 0.00020 0.00010
Ga26 -0.00151 -0.00026 -0.00012
Ba1 -0.00025 -0.00008 0.00001
Ba2 0.00199 0.00025 0.00035
Ba3 0.06573 -0.00570 -0.00624
Ba4 -0.00075 -0.00003 -0.00039
Ba5 -0.00065 0.00056 -0.00010
Ba6 -0.00227 -0.00059 0.00230
Ta1 0.00462 0.00021 0.00066
Ta2 -0.00027 0.00204 0.00026
Ta3 -0.00041 -0.00070 -0.00054
Ta4 -0.00223 -0.00006 -0.00266
Ta5 0.00068 -0.00016 -0.00316
Ta6 -0.00496 0.00075 -0.00146
Ta7 0.00094 -0.00084 -0.00151
Ta8 0.00245 0.00035 0.00236

Ba3 moved by -0.00224 0.00000 0.01483; energy -213835.820118
Ga1 0.00043 -0.00006 0.00303
Ga2 0.00115 0.00024 -0.00012
Ga3 -0.00030 0.00037 0.00107
Ga4 0.00166 0.00045 0.00125
Ga5 0.00687 0.00013 0.02231
Ga6 -0.00396 -0.00041 0.01427
Ga7 -0.01909 0.00039 0.02640
Ga8 0.00016 -0.00018 -0.00032
Ga9 -0.00059 -0.00024 -0.00029
Ga10 -0.00081 -0.00034 -0.00024
Ga11 -0.00113 -0.00034 -0.00021
Ga12 0.00362 -0.00037 0.01714
Ga13 0.00135 -0.00054 0.00025
Ga14 0.00230 0.00009 0.00023
Ga15 -0.01445 0.00033 0.00066
Ga16 -0.00176 0.00029 -0.00081
Ga17 0.00051 0.00012 -0.00038
Ga18 -0.00046 -0.00047 0.00084
Ga19 0.00098 -0.00022 0.00002
Ga20 -0.00184 0.00019 -0.00116
Ga21 -0.00574 -0.00066 -0.00147
Ga22 0.01046 0.00134 0.00597
Ga23 0.00016 -0.00061 -0.00027
Ga24 0.00030 -0.00029 0.00188
Ga25 -0.00069 0.00019 0.00022
Ga26 -0.00082 -0.00025 -0.00060
Ba1 -0.00040 -0.00008 -0.00010
Ba2 0.00027 0.00016 0.00022
Ba3 0.01531 0.00013 -0.11103
Ba4 0.00000 -0.00007 -0.00040
Ba5 -0.00046 0.00054 -0.00023
Ba6 -0.00221 -0.00072 0.01279
Ta1 0.00497 -0.00003 0.00712
Ta2 0.00029 0.00204 -0.00024
Ta3 -0.00001 -0.00067 -0.00198
Ta4 -0.00157 -0.00014 -0.00081
Ta5 0.00193 -0.00020 -0.00256
Ta6 -0.00025 0.00053 0.00412
Ta7 0.00104 -0.00086 0.00000
Ta8 0.00278 0.00022 0.00344

Ba3 moved by 0.00224 0.00000 -0.01483; energy -213835.820247
Ga1 0.00052 -0.00005 0.00242
Ga2 -0.00059 0.00023 -0.00072
Ga3 -0.00008 0.00038 0.00115
Ga4 0.00172 0.00044 0.00093
Ga5 -0.00590 0.00011 -0.02441
Ga6 0.00312 -0.00041 -0.01521
Ga7 0.01795 0.00040 -0.02332
Ga8 0.00031 -0.00017 -0.00016
Ga9 -0.00064 -0.00025 -0.00033
Ga10 -0.00105 -0.00033 0.00005
Ga11 0.00075 -0.00034 0.00027
Ga12 -0.00441 -0.00036 -0.01753
Ga13 0.00126 -0.00055 0.00013
Ga14 -0.00037 0.00009 0.00260
Ga15 0.01291 0.00033 -0.00009
Ga16 -0.00193 0.00029 -0.00122
Ga17 0.00057 0.00013 -0.00032
Ga18 0.00039 -0.00048 -0.00099
Ga19 0.00067 -0.00021 -0.00008
Ga20 -0.00160 0.00019 -0.00073
Ga21 0.00608 -0.00065 -0.00033
Ga22 -0.01072 0.00133 -0.00530
Ga23 0.00011 -0.00061 -0.00023
Ga24 -0.00060 -0.00028 -0.00085
Ga25 -0.00092 0.00019 0.00017
Ga26 -0.00180 -0.00026 0.00088
Ba1 -0.00011 -0.00007 -0.00023
Ba2 0.00094 0.00015 0.00016
Ba3 -0.01523 0.00014 0.10875
Ba4 -0.00054 -0.00008 -0.00049
Ba5 -0.00020 0.00053 -0.00025
Ba6 0.00113 -0.00073 -0.01183
Ta1 -0.00159 -0.00003 -0.00353
Ta2 -0.00500 0.00201 -0.00028
Ta3 -0.00060 -0.00068 -0.00154
Ta4 -0.00078 -0.00014 -0.00287
Ta5 0.00058 -0.00022 -0.00242
Ta6 -0.00001 0.00054 -0.00241
Ta7 0.00079 -0.00083 -0.00130
Ta8 0.00485 0.00023 0.00149

Ba4 moved by 0.01494 -0.00136 0.00002; energy -213835.820685
Ga1 -0.00013 -0.00007 0.00279
Ga2 0.00787 -0.00052 0.00723
Ga3 0.00665 -0.00043 0.01056
Ga4 0.00183 0.00043 0.00096
Ga5 0.00006 0.00012 -0.00133
Ga6 -0.00019 -0.00037 -0.00068
Ga7 -0.00093 0.00040 0.00199
Ga8 0.00006 -0.00016 -0.00004
Ga9 0.00196 -0.00034 0.00023
Ga10 -0.00076 -0.00035 -0.00128
Ga11 0.01071 -0.00102 -0.00486
Ga12 -0.00042 -0.00033 -0.00026
Ga13 0.00157 -0.00054 -0.00037
Ga14 0.00106 0.00009 0.00109
Ga15 0.00074 0.00035 -0.00078
Ga16 -0.00216 0.00029 -0.00123
Ga17 0.00281 0.00019 -0.00135
Ga18 0.00403 -0.00048 -0.01015
Ga19 0.00392 -0.00031 0.00016
Ga20 -0.00270 0.00018 -0.00065
Ga21 0.00005 -0.00065 -0.00067
Ga22 0.00046 0.00139 0.00203
Ga23 0.00162 -0.00056 0.00136
Ga24 0.00074 -0.00028 0.00689
Ga25 0.00833 -0.00064 -0.00835
Ga26 -0.00143 -0.00026 0.00027
Ba1 0.00561 -0.00017 0.00100
Ba2 0.00008 -0.00008 -0.00122
Ba3 0.00101 0.00009 -0.00073
Ba4 -0.05675 0.00349 -0.00153
Ba5 -0.00150 0.00047 -0.00003
Ba6 0.00157 -0.00083 0.00043
Ta1 0.00234 -0.00003 0.00221
Ta2 -0.00312 0.00204 -0.00071
Ta3 -0.00010 -0.00067 -0.00167
Ta4 -0.00094 -0.00012 -0.00175
Ta5 0.00134 -0.00021 -0.00209
Ta6 -0.00082 0.00054 0.00058
Ta7 0.00128 -0.00087 -0.00023
Ta8 0.00424 0.00023 0.00221

Ba4 moved by -0.01494 0.00136 -0.00002; energy -213835.820498
Ga1 0.00109 -0.00003 0.00264
Ga2 -0.00712 0.00093 -0.00792
Ga3 -0.00716 0.00123 -0.00860
Ga4 0.00155 0.00046 0.00123
Ga5 0.00052 0.00012 -0.00152
Ga6 -0.00084 -0.00045 0.00016
Ga7 -0.00099 0.00039 0.00176
Ga8 0.00041 -0.00018 -0.00045
Ga9 -0.00325 -0.00014 -0.00089
Ga10 -0.00111 -0.00032 0.00110
Ga11 -0.01079 0.00027 0.00484
Ga12 -0.00051 -0.00040 -0.00068
Ga13 0.00104 -0.00055 0.00075
Ga14 0.00086 0.00010 0.00174
Ga15 -0.00217 0.00031 0.00149
Ga16 -0.00153 0.00029 -0.00080
Ga17 -0.00180 0.00007 0.00072
Ga18 -0.00390 -0.00047 0.00973
Ga19 -0.00238 -0.00013 -0.00016
Ga20 -0.00074 0.00020 -0.00123
Ga21 0.00037 -0.00065 -0.00110
Ga22 -0.00055 0.00128 -0.00136
Ga23 -0.00140 -0.00065 -0.00192
Ga24 -0.00098 -0.00029 -0.00578
Ga25 -0.01028 0.00108 0.00898
Ga26 -0.00119 -0.00025 0.00001
Ba1 -0.00624 0.00002 -0.00137
Ba2 0.00115 0.00039 0.00162
Ba3 0.00007 0.00018 -0.00142
Ba4 0.05633 -0.00367 0.00076
Ba5 0.00085 0.00061 -0.00046
Ba6 -0.00256 -0.00063 0.00055
Ta1 0.00110 -0.00003 0.00131
Ta2 -0.00151 0.00201 0.00021
Ta3 -0.00053 -0.00068 -0.00187
Ta4 -0.00148 -0.00016 -0.00196
Ta5 0.00120 -0.00020 -0.00288
Ta6 0.00057 0.00053 0.00108
Ta7 0.00053 -0.00081 -0.00103
Ta8 0.00337 0.00022 0.00274

Ba4 moved by -0.00224 0.00000 0.01483; energy -213835.820560
Ga1 0.00122 -0.00006 0.00234
Ga2 0.00492 0.00023 0.00125
Ga3 0.00326 0.00038 0.00510
Ga4 0.00118 0.00045 0.00175
Ga5 0.00010 0.00011 -0.00132
Ga6 -0.00056 -0.00041 0.00025
Ga7 -0.00091 0.00039 0.00174
Ga8 0.00002 -0.00017 -0.00049
Ga9 0.00016 -0.00024 0.00097
Ga10 -0.00077 -0.00033 0.00060
Ga11 -0.00512 -0.00033 0.00033
Ga12 -0.00033 -0.00035 -0.00018
Ga13 0.00090 -0.00055 0.00070
Ga14 0.00097 0.00009 0.00144
Ga15 -0.00061 0.00032 0.00099
Ga16 -0.00166 0.00030 -0.00085
Ga17 0.00024 0.00014 -0.00005
Ga18 -0.00473 -0.00048 0.01142
Ga19 -0.00029 -0.00021 0.00137
Ga20 -0.00085 0.00019 -0.00116
Ga21 0.00028 -0.00066 -0.00109
Ga22 0.00001 0.00133 0.00033
Ga23 0.00006 -0.00061 -0.00001
Ga24 0.00144 -0.00028 0.01255
Ga25 -0.00486 0.00017 0.00325
Ga26 -0.00128 -0.00025 0.00001
Ba1 -0.00060 -0.00008 0.00004
Ba2 -0.00096 0.00016 0.00966
Ba3 0.00039 0.00013 -0.00110
Ba4 0.00696 -0.00009 -0.05013
Ba5 -0.00005 0.00053 -0.00067
Ba6 -0.00068 -0.00072 0.00258
Ta1 0.00177 -0.00002 0.00159
Ta2 -0.00212 0.00203 0.00003
Ta3 -0.00082 -0.00068 -0.00162
Ta4 -0.00133 -0.00014 -0.00192
Ta5 0.00120 -0.00021 -0.00244
Ta6 -0.00032 0.00053 0.00073
Ta7 0.00020 -0.00083 -0.00069
Ta8 0.00360 0.00020 0.00272

Ba4 moved by 0.00224 0.00000 -0.01483; energy -213835.820715
Ga1 -0.00027 -0.00005 0.00309
Ga2 -0.00429 0.00023 -0.00214
Ga3 -0.00370 0.00037 -0.00291
Ga4 0.00220 0.00045 0.00044
Ga5 0.00048 0.00013 -0.00152
Ga6 -0.00046 -0.00041 -0.00078
Ga7 -0.00102 0.00040 0.00201
Ga8 0.00045 -0.00017 0.00001
Ga9 -0.00145 -0.00025 -0.00165
Ga10 -0.00109 -0.00034 -0.00079
Ga11 0.00477 -0.00035 -0.00020
Ga12 -0.00059 -0.00038 -0.00076
Ga13 0.00172 -0.00054 -0.00031
Ga14 0.00095 0.00010 0.00139
Ga15 -0.00085 0.00034 -0.00028
Ga16 -0.00203 0.00029 -0.00119
Ga17 0.00081 0.00011 -0.00062
Ga18 0.00509 -0.00047 -0.01191
Ga19 0.00186 -0.00023 -0.00139
Ga20 -0.00260 0.00019 -0.00073
Ga21 0.00014 -0.00065 -0.00068
Ga22 -0.00014 0.00134 0.00031
Ga23 0.00016 -0.00061 -0.00051
Ga24 -0.00145 -0.00030 -0.01111
Ga25 0.00320 0.00020 -0.00287
Ga26 -0.00134 -0.00026 0.00027
Ba1 0.00010 -0.00007 -0.00037
Ba2 0.00221 0.00016 -0.00929
Ba3 0.00066 0.00014 -0.00107
Ba4 -0.00790 -0.00005 0.04922
Ba5 -0.00060 0.00054 0.00019
Ba6 -0.00035 -0.00073 -0.00159
Ta1 0.00166 -0.00004 0.00192
Ta2 -0.00251 0.00202 -0.00052
Ta3 0.00020 -0.00067 -0.00190
Ta4 -0.00110 -0.00014 -0.00179
Ta5 0.00133 -0.00021 -0.00254
Ta6 0.00009 0.00054 0.00093
Ta7 0.00161 -0.00086 -0.00058
Ta8 0.00402 0.00024 0.00222

Ba5 moved by 0.01494 -0.00136 0.00002; energy -213835.820579
Ga1 0.00143 -0.00011 0.00224
Ga2 0.00012 0.00024 -0.00061
Ga3 0.00040 0.00031 0.00359
Ga4 -0.00036 -0.00002 -0.00158
Ga5 0.00012 0.00012 -0.00141
Ga6 -0.00038 -0.00040 -0.00039
Ga7 -0.00098 0.00041 0.00176
Ga8 0.00221 -0.00018 0.00110
Ga9 -0.00201 -0.00017 -0.00056
Ga10 -0.00193 -0.00124 -0.00565
Ga11 -0.00017 -0.00036 0.00015
Ga12 -0.00039 -0.00035 -0.00052
Ga13 0.01829 -0.00113 -0.00170
Ga14 0.00072 0.00007 0.00187
Ga15 -0.00084 0.00033 0.00052
Ga16 -0.00373 0.00029 -0.00155
Ga17 0.01642 -0.00084 -0.00670
Ga18 0.00018 -0.00047 -0.00014
Ga19 -0.00154 -0.00009 0.00017
Ga20 0.00345 -0.00028 0.00318
Ga21 0.00034 -0.00067 -0.00080
Ga22 -0.00015 0.00134 0.00011
Ga23 0.00882 -0.00152 0.01004
Ga24 0.00001 -0.00030 0.00067
Ga25 0.00122 0.00012 -0.00232
Ga26 -0.00100 -0.00026 0.00047
Ba1 0.00269 -0.00022 -0.00132
Ba2 0.00120 0.00015 0.00011
Ba3 0.00087 0.00014 -0.00116
Ba4 -0.00144 -0.00016 -0.00035
Ba5 -0.06273 0.00548 0.00329
Ba6 -0.00056 -0.00073 0.00066
Ta1 0.00118 -0.00003 0.00218
Ta2 -0.00296 0.00194 0.00039
Ta3 0.01550 -0.00093 -0.00249
Ta4 -0.00114 -0.00017 -0.00177
Ta5 0.00217 -0.00026 -0.00270
Ta6 -0.00015 0.00053 0.00066
Ta7 0.00012 -0.00081 -0.00177
Ta8 0.00500 0.00022 0.00234

Ba5 moved by -0.01494 0.00136 -0.00002; energy -213835.820508
Ga1 -0.00050 0.00001 0.00324
Ga2 0.00045 0.00022 -0.00024
Ga3 -0.00076 0.00044 -0.00133
Ga4 0.00377 0.00093 0.00365
Ga5 0.00046 0.00012 -0.00144
Ga6 -0.00063 -0.00042 -0.00013
Ga7 -0.00095 0.00038 0.00201
Ga8 -0.00178 -0.00017 -0.00156
Ga9 0.00081 -0.00032 -0.00005
Ga10 -0.00005 0.00056 0.00560
Ga11 -0.00021 -0.00033 -0.00007
Ga12 -0.00055 -0.00038 -0.00043
Ga13 -0.01614 0.00011 0.00219
Ga14 0.00120 0.00012 0.00097
Ga15 -0.00063 0.00033 0.00020
Ga16 0.00006 0.00029 -0.00046
Ga17 -0.01491 0.00102 0.00586
Ga18 -0.00020 -0.00048 0.00000
Ga19 0.00324 -0.00035 -0.00022
Ga20 -0.00702 0.00070 -0.00524
Ga21 0.00008 -0.00064 -0.00098
Ga22 0.00000 0.00133 0.00050
Ga23 -0.00842 0.00024 -0.01038
Ga24 -0.00029 -0.00028 0.00037
Ga25 -0.00281 0.00026 0.00266
Ga26 -0.00160 -0.00025 -0.00016
Ba1 -0.00318 0.00007 0.00097
Ba2 0.00005 0.00016 0.00028
Ba3 0.00022 0.00013 -0.00099
Ba4 0.00092 0.00001 -0.00054
Ba5 0.06263 -0.00439 -0.00376
Ba6 -0.00046 -0.00072 0.00033
Ta1 0.00224 -0.00003 0.00131
Ta2 -0.00168 0.00211 -0.00092
Ta3 -0.01654 -0.00042 -0.00114
Ta4 -0.00127 -0.00011 -0.00196
Ta5 0.00024 -0.00015 -0.00226
Ta6 -0.00003 0.00054 0.00102
Ta7 0.00170 -0.00088 0.00052
Ta8 0.00253 0.00023 0.00261

Ba5 moved by -0.00224 0.00000 0.01483; energy -213835.820800
Ga1 -0.00205 -0.00005 0.00554
Ga2 0.00040 0.00023 -0.00039
Ga3 -0.00032 0.00037 0.00197
Ga4 -0.00255 0.00046 0.01541
Ga5 0.00040 0.00012 -0.00114
Ga6 -0.00048 -0.00041 -0.00044
Ga7 -0.00093 0.00039 0.00166
Ga8 0.00073 -0.00017 -0.00146
Ga9 -0.00154 -0.00023 -0.00016
Ga10 -0.00040 -0.00035 0.01512
Ga11 -0.00016 -0.00034 0.00008
Ga12 -0.00046 -0.00036 -0.00055
Ga13 -0.00655 -0.00055 -0.00190
Ga14 0.00060 0.00009 0.00137
Ga15 -0.00061 0.00033 0.00020
Ga16 -0.00131 0.00029 -0.00162
Ga17 -0.00845 0.00012 -0.00021
Ga18 -0.00026 -0.00048 -0.00030
Ga19 0.00094 -0.00022 0.00070
Ga20 -0.00178 0.00019 0.00171
Ga21 0.00026 -0.00065 -0.00066
Ga22 -0.00007 0.00133 0.00050
Ga23 0.01009 -0.00062 0.00352
Ga24 -0.00055 -0.00030 0.00068
Ga25 -0.00184 0.00020 0.00013
Ga26 -0.00087 -0.00025 0.00040
Ba1 -0.00157 -0.00007 0.00924
Ba2 0.00085 0.00015 0.00019
Ba3 0.00036 0.00014 -0.00108
Ba4 0.00013 -0.00006 -0.00085
Ba5 0.01255 0.00053 -0.04625
Ba6 -0.00046 -0.00072 0.00054
Ta1 0.00092 -0.00002 0.00130
Ta2 -0.00150 0.00204 0.00027
Ta3 0.00035 -0.00068 -0.00152
Ta4 0.00039 -0.00014 -0.00154
Ta5 0.00066 -0.00019 -0.00411
Ta6 0.00017 0.00051 0.00130
Ta7 0.00102 -0.00085 0.00078
Ta8 0.00389 0.00021 0.00158

Ba5 moved by 0.00224 0.00000 -0.01483; energy -213835.820517
Ga1 0.00296 -0.00005 -0.00007
Ga2 0.00017 0.00023 -0.00045
Ga3 -0.00005 0.00038 0.00025
Ga4 0.00575 0.00044 -0.01289
Ga5 0.00018 0.00012 -0.00171
Ga6 -0.00054 -0.00041 -0.00007
Ga7 -0.00100 0.00040 0.00209
Ga8 -0.00025 -0.00017 0.00089
Ga9 0.00032 -0.00025 -0.00046
Ga10 -0.00153 -0.00033 -0.01578
Ga11 -0.00023 -0.00034 0.00000
Ga12 -0.00047 -0.00037 -0.00039
Ga13 0.00917 -0.00054 0.00216
Ga14 0.00131 0.00009 0.00148
Ga15 -0.00086 0.00033 0.00052
Ga16 -0.00234 0.00030 -0.00038
Ga17 0.00958 0.00014 -0.00040
Ga18 0.00023 -0.00047 0.00015
Ga19 0.00073 -0.00021 -0.00077
Ga20 -0.00169 0.00019 -0.00361
Ga21 0.00016 -0.00066 -0.00112
Ga22 -0.00007 0.00133 0.00011
Ga23 -0.00973 -0.00060 -0.00409
Ga24 0.00027 -0.00028 0.00036
Ga25 0.00026 0.00017 0.00028
Ga26 -0.00174 -0.00026 -0.00011
Ba1 0.00112 -0.00008 -0.00954
Ba2 0.00040 0.00016 0.00018
Ba3 0.00073 0.00013 -0.00108
Ba4 -0.00065 -0.00009 -0.00003
Ba5 -0.01343 0.00054 0.04599
Ba6 -0.00056 -0.00073 0.00045
Ta1 0.00252 -0.00004 0.00220
Ta2 -0.00312 0.00201 -0.00074
Ta3 -0.00075 -0.00067 -0.00207
Ta4 -0.00281 -0.00014 -0.00219
Ta5 0.00185 -0.00022 -0.00085
Ta6 -0.00039 0.00056 0.00038
Ta7 0.00079 -0.00083 -0.00205
Ta8 0.00369 0.00024 0.00337

Ba6 moved by 0.01494 -0.00136 0.00002; energy -213835.820501
Ga1 0.00073 -0.00008 0.00276
Ga2 0.00307 0.00033 0.00758
Ga3 -0.00024 0.00037 0.00113
Ga4 0.00174 0.00046 0.00110
Ga5 0.00225 0.00026 -0.00083
Ga6 0.01148 -0.00272 0.01463
Ga7 0.00073 0.00062 0.00280
Ga8 0.00026 -0.00016 -0.00022
Ga9 -0.00060 -0.00024 -0.00024
Ga10 -0.00099 -0.00036 -0.00001
Ga11 0.00730 -0.00032 -0.01025
Ga12 0.01748 -0.00179 -0.00789
Ga13 0.00132 -0.00055 0.00019
Ga14 0.00156 0.00007 0.00149
Ga15 -0.00301 -0.00024 -0.00228
Ga16 -0.00196 0.00028 -0.00111
Ga17 0.00047 0.00012 -0.00033
Ga18 0.01101 -0.00127 -0.00363
Ga19 0.00095 -0.00022 -0.00007
Ga20 -0.00156 0.00017 -0.00085
Ga21 0.00049 -0.00069 -0.00053
Ga22 -0.00188 0.00069 -0.00145
Ga23 0.00005 -0.00060 -0.00027
Ga24 0.00867 -0.00129 0.00716
Ga25 -0.00071 0.00019 0.00020
Ga26 -0.00153 -0.00026 0.00029
Ba1 -0.00044 -0.00007 -0.00018
Ba2 0.00520 0.00006 0.00058
Ba3 0.00231 0.00001 -0.00249
Ba4 0.00179 -0.00017 -0.00029
Ba5 -0.00038 0.00054 -0.00020
Ba6 -0.07054 0.00616 -0.00044
Ta1 0.00151 -0.00012 -0.00189
Ta2 -0.00336 0.00207 -0.00155
Ta3 -0.00027 -0.00063 -0.00210
Ta4 0.00077 -0.00016 -0.00110
Ta5 -0.00037 -0.00019 -0.00362
Ta6 0.00238 0.00037 0.00279
Ta7 0.00057 -0.00087 -0.00059
Ta8 0.00373 0.00020 0.00176

Ba6 moved by -0.01494 0.00136 -0.00002; energy -213835.820472
Ga1 0.00021 -0.00003 0.00268
Ga2 -0.00253 0.00013 -0.00854
Ga3 -0.00012 0.00039 0.00109
Ga4 0.00164 0.00043 0.00109
Ga5 -0.00145 -0.00002 -0.00202
Ga6 -0.01238 0.00178 -0.01483
Ga7 -0.00251 0.00017 0.00104
Ga8 0.00021 -0.00019 -0.00026
Ga9 -0.00063 -0.00025 -0.00038
Ga10 -0.00087 -0.00031 -0.00018
Ga11 -0.00786 -0.00037 0.01064
Ga12 -0.01796 0.00096 0.00671
Ga13 0.00130 -0.00054 0.00018
Ga14 0.00036 0.00011 0.00135
Ga15 0.00151 0.00090 0.00314
Ga16 -0.00174 0.00030 -0.00093
Ga17 0.00061 0.00013 -0.00036
Ga18 -0.01128 0.00039 0.00366
Ga19 0.00070 -0.00022 0.00001
Ga20 -0.00187 0.00021 -0.00103
Ga21 -0.00008 -0.00061 -0.00124
Ga22 0.00177 0.00199 0.00197
Ga23 0.00022 -0.00062 -0.00023
Ga24 -0.00907 0.00078 -0.00635
Ga25 -0.00089 0.00018 0.00019
Ga26 -0.00108 -0.00024 -0.00001
Ba1 -0.00008 -0.00008 -0.00015
Ba2 -0.00410 0.00026 -0.00022
Ba3 -0.00123 0.00026 0.00030
Ba4 -0.00234 0.00003 -0.00060
Ba5 -0.00028 0.00053 -0.00028
Ba6 0.06926 -0.00751 0.00121
Ta1 0.00184 0.00005 0.00534
Ta2 -0.00123 0.00198 0.00106
Ta3 -0.00035 -0.00072 -0.00144
Ta4 -0.00317 -0.00013 -0.00261
Ta5 0.00290 -0.00022 -0.00138
Ta6 -0.00255 0.00069 -0.00110
Ta7 0.00123 -0.00082 -0.00068
Ta8 0.00389 0.00025 0.00317

Ba6 moved by -0.00224 0.00000 0.01483; energy -213835.820379
Ga1 0.00048 -0.00005 0.00267
Ga2 0.00430 0.00022 0.01506
Ga3 -0.00011 0.00039 0.00130
Ga4 0.00169 0.00044 0.00101
Ga5 -0.00029 0.00011 -0.00120
Ga6 0.01350 -0.00040 0.00611
Ga7 -0.00170 0.00039 0.00288
Ga8 0.00012 -0.00018 -0.00022
Ga9 -0.00061 -0.00025 -0.00037
Ga10 -0.00090 -0.00032 -0.00018
Ga11 -0.00692 -0.00034 0.01306
Ga12 -0.01251 -0.00037 -0.00064
Ga13 0.00143 -0.00055 0.00022
Ga14 0.00072 0.00010 0.00159
Ga15 -0.00052 0.00034 0.01632
Ga16 -0.00177 0.00030 -0.00101
Ga17 0.00055 0.00012 -0.00036
Ga18 -0.00397 -0.00048 -0.00003
Ga19 0.00075 -0.00020 -0.00007
Ga20 -0.00180 0.00019 -0.00093
Ga21 0.00031 -0.00066 -0.00038
Ga22 -0.00532 0.00133 0.01507
Ga23 0.00011 -0.00061 -0.00030
Ga24 0.00342 -0.00028 0.00193
Ga25 -0.00115 0.00017 0.00011
Ga26 -0.00117 -0.00025 0.00004
Ba1 -0.00022 -0.00008 -0.00009
Ba2 0.00116 0.00015 0.00036
Ba3 -0.00150 0.00013 0.01117
Ba4 -0.00065 -0.00008 0.00161
Ba5 -0.00016 0.00054 -0.00017
Ba6 0.00950 -0.00073 -0.08271
Ta1 0.00216 -0.00003 0.00113
Ta2 -0.00291 0.00203 0.00000
Ta3 -0.00033 -0.00069 -0.00172
Ta4 -0.00034 -0.00015 -0.00201
Ta5 0.00153 -0.00021 -0.00198
Ta6 -0.00130 0.00054 0.00126
Ta7 0.00078 -0.00083 -0.00074
Ta8 0.00365 0.00023 0.00222

Ba6 moved by 0.00224 0.00000 -0.01483; energy -213835.820394
Ga1 0.00045 -0.00005 0.00277
Ga2 -0.00401 0.00024 -0.01635
Ga3 -0.00026 0.00037 0.00091
Ga4 0.00169 0.00045 0.00117
Ga5 0.00092 0.00013 -0.00166
Ga6 -0.01436 -0.00043 -0.00666
Ga7 -0.00021 0.00040 0.00093
Ga8 0.00036 -0.00017 -0.00027
Ga9 -0.00062 -0.00023 -0.00026
Ga10 -0.00096 -0.00035 0.00000
Ga11 0.00619 -0.00034 -0.01261
Ga12 0.01170 -0.00036 -0.00020
Ga13 0.00118 -0.00054 0.00015
Ga14 0.00119 0.00008 0.00124
Ga15 -0.00101 0.00032 -0.01611
Ga16 -0.00193 0.00029 -0.00102
Ga17 0.00053 0.00013 -0.00033
Ga18 0.00400 -0.00047 -0.00014
Ga19 0.00090 -0.00023 0.00001
Ga20 -0.00164 0.00019 -0.00095
Ga21 0.00013 -0.00064 -0.00138
Ga22 0.00499 0.00134 -0.01402
Ga23 0.00016 -0.00061 -0.00020
Ga24 -0.00369 -0.00030 -0.00087
Ga25 -0.00047 0.00020 0.00028
Ga26 -0.00145 -0.00025 0.00024
Ba1 -0.00029 -0.00008 -0.00023
Ba2 0.00010 0.00016 0.00002
Ba3 0.00264 0.00014 -0.01333
Ba4 0.00010 -0.00007 -0.00250
Ba5 -0.00051 0.00053 -0.00031
Ba6 -0.01013 -0.00072 0.08370
Ta1 0.00129 -0.00003 0.00241
Ta2 -0.00170 0.00202 -0.00049
Ta3 -0.00028 -0.00067 -0.00182
Ta4 -0.00212 -0.00013 -0.00172
Ta5 0.00101 -0.00020 -0.00300
Ta6 0.00107 0.00053 0.00040
Ta7 0.00105 -0.00085 -0.00053
Ta8 0.00398 0.00022 0.00273

Ta1 moved by 0.01494 -0.00136 0.00002; energy -213835.819138
Ga1 -0.00108 0.00012 0.00245
Ga2 -0.00038 0.00026 -0.00197
Ga3 -0.00006 0.00039 0.00111
Ga4 0.00173 0.00041 0.00137
Ga5 -0.00359 -0.00309 0.00757
Ga6 0.04601 0.00052 -0.01392
Ga7 0.01982 -0.00940 -0.01785
Ga8 0.00041 -0.00017 0.00099
Ga9 -0.00038 -0.00025 -0.00056
Ga10 0.00029 -0.00031 -0.00066
Ga11 0.00015 -0.00043 0.00129
Ga12 0.01001 -0.00027 0.01554
Ga13 0.00218 -0.00064 0.00033
Ga14 0.00170 0.00016 0.00016
Ga15 -0.00315 0.00024 -0.00180
Ga16 -0.00289 0.00057 0.00067
Ga17 0.00041 0.00013 -0.00036
Ga18 0.00086 -0.00047 -0.00043
Ga19 0.00116 -0.00021 0.00011
Ga20 -0.00152 0.00024 -0.00208
Ga21 -0.00311 -0.00001 -0.01082
Ga22 -0.00410 0.00127 0.00195
Ga23 -0.00002 -0.00063 -0.00027
Ga24 0.00123 -0.00033 0.00078
Ga25 -0.00093 0.00018 0.00028
Ga26 0.06121 -0.00010 0.02967
Ba1 -0.00028 -0.00008 -0.00013
Ba2 -0.00034 0.00014 0.00051
Ba3 -0.00239 -0.00010 0.00183
Ba4 0.00035 -0.00009 -0.00029
Ba5 -0.00086 0.00054 -0.00113
Ba6 -0.00072 -0.00080 0.00088
Ta1 -0.22795 0.02050 0.00807
Ta2 0.00949 0.00097 0.00098
Ta3 0.00240 -0.00089 -0.00330
Ta4 0.06211 -0.00616 -0.01382
Ta5 0.01169 -0.00158 -0.00738
Ta6 0.00993 0.00033 -0.00991
Ta7 0.01130 -0.00093 0.00503
Ta8 -0.00073 -0.00007 0.00514

Ta1 moved by -0.01494 0.00136 -0.00002; energy -213835.819458
Ga1 0.00199 -0.00022 0.00308
Ga2 0.00097 0.00020 0.00114
Ga3 -0.00032 0.00036 0.00111
Ga4 0.00166 0.00048 0.00079
Ga5 0.00410 0.00345 -0.01029
Ga6 -0.04941 -0.00139 0.01427
Ga7 -0.02149 0.01068 0.02196
Ga8 0.00004 -0.00018 -0.00149
Ga9 -0.00085 -0.00024 -0.00006
Ga10 -0.00219 -0.00036 0.00050
Ga11 -0.00056 -0.00025 -0.00122
Ga12 -0.01125 -0.00046 -0.01728
Ga13 0.00042 -0.00045 0.00004
Ga14 0.00032 0.00002 0.00261
Ga15 0.00172 0.00042 0.00266
Ga16 -0.00075 0.00003 -0.00257
Ga17 0.00067 0.00012 -0.00036
Ga18 -0.00084 -0.00048 0.00030
Ga19 0.00050 -0.00022 -0.00018
Ga20 -0.00189 0.00014 0.00015
Ga21 0.00351 -0.00127 0.00909
Ga22 0.00388 0.00139 -0.00139
Ga23 0.00028 -0.00059 -0.00021
Ga24 -0.00153 -0.00024 0.00027
Ga25 -0.00067 0.00019 0.00012
Ga26 -0.06067 -0.00036 -0.02756
Ba1 -0.00022 -0.00007 -0.00020
Ba2 0.00157 0.00017 -0.00014
Ba3 0.00352 0.00038 -0.00389
Ba4 -0.00089 -0.00006 -0.00059
Ba5 0.00019 0.00052 0.00064
Ba6 -0.00037 -0.00066 0.00006
Ta1 0.22747 -0.02068 -0.00601
Ta2 -0.01431 0.00311 -0.00197
Ta3 -0.00295 -0.00048 -0.00032
Ta4 -0.06152 0.00535 0.00944
Ta5 -0.00904 0.00118 0.00244
Ta6 -0.01014 0.00073 0.01156
Ta7 -0.00929 -0.00078 -0.00620
Ta8 0.00834 0.00051 -0.00028

Ta1 moved by -0.00224 0.00000 0.01483; energy -213835.819764
Ga1 0.00075 -0.00006 0.00326
Ga2 0.00006 0.00023 -0.00053
Ga3 -0.00075 0.00040 0.00131
Ga4 0.00152 0.00044 0.00114
Ga5 0.00103 0.00012 0.01263
Ga6 -0.01821 -0.00041 -0.00219
Ga7 -0.02044 0.00041 0.00719
Ga8 0.00162 -0.00017 0.00026
Ga9 -0.00053 -0.00025 -0.00036
Ga10 -0.00164 -0.00033 0.00049
Ga11 -0.00037 -0.00035 0.00029
Ga12 0.01020 -0.00036 0.00946
Ga13 0.00146 -0.00053 -0.00131
Ga14 -0.00244 0.00010 0.00307
Ga15 -0.00236 0.00033 -0.00001
Ga16 -0.00199 0.00029 -0.00174
Ga17 0.00030 0.00012 -0.00009
Ga18 -0.00095 -0.00047 0.00055
Ga19 0.00067 -0.00022 -0.00022
Ga20 -0.00059 0.00020 -0.00059
Ga21 -0.00535 -0.00065 0.05015
Ga22 0.00154 0.00134 -0.00043
Ga23 0.00010 -0.00062 -0.00052
Ga24 0.00072 -0.00029 -0.00004
Ga25 -0.00079 0.00021 -0.00001
Ga26 0.02103 -0.00027 0.00706
Ba1 0.00014 -0.00007 0.00000
Ba2 0.00080 0.00013 0.00061
Ba3 0.00211 0.00014 0.00392
Ba4 0.00009 -0.00007 -0.00056
Ba5 0.00017 0.00053 -0.00048
Ba6 -0.00409 -0.00072 -0.00076
Ta1 0.04279 -0.00003 -0.16914
Ta2 0.00179 0.00199 0.00447
Ta3 -0.00261 -0.00067 0.00201
Ta4 -0.02119 -0.00014 0.02999
Ta5 -0.00053 -0.00021 -0.00369
Ta6 -0.01005 0.00053 0.04574
Ta7 0.00259 -0.00086 -0.00285
Ta8 0.00340 0.00027 0.00193

Ta1 moved by 0.00224 0.00000 -0.01483; energy -213835.819631
Ga1 0.00020 -0.00005 0.00221
Ga2 0.00050 0.00023 -0.00035
Ga3 0.00038 0.00035 0.00090
Ga4 0.00189 0.00046 0.00103
Ga5 -0.00075 0.00012 -0.01554
Ga6 0.01736 -0.00042 0.00166
Ga7 0.01807 0.00038 -0.00348
Ga8 -0.00112 -0.00017 -0.00075
Ga9 -0.00071 -0.00024 -0.00025
Ga10 -0.00020 -0.00034 -0.00067
Ga11 -0.00002 -0.00033 -0.00022
Ga12 -0.01155 -0.00037 -0.01081
Ga13 0.00114 -0.00055 0.00169
Ga14 0.00444 0.00009 -0.00020
Ga15 0.00093 0.00033 0.00080
Ga16 -0.00171 0.00030 -0.00036
Ga17 0.00077 0.00014 -0.00064
Ga18 0.00091 -0.00047 -0.00065
Ga19 0.00099 -0.00021 0.00015
Ga20 -0.00279 0.00017 -0.00128
Ga21 0.00534 -0.00065 -0.04926
Ga22 -0.00178 0.00132 0.00102
Ga23 0.00016 -0.00060 0.00003
Ga24 -0.00097 -0.00028 0.00105
Ga25 -0.00081 0.00016 0.00042
Ga26 -0.02342 -0.00024 -0.00702
Ba1 -0.00066 -0.00008 -0.00032
Ba2 0.00043 0.00018 -0.00024
Ba3 -0.00101 0.00013 -0.00622
Ba4 -0.00063 -0.00007 -0.00033
Ba5 -0.00086 0.00054 0.00002
Ba6 0.00303 -0.00073 0.00173
Ta1 -0.04021 -0.00003 0.17495
Ta2 -0.00637 0.00206 -0.00479
Ta3 0.00202 -0.00068 -0.00547
Ta4 0.01929 -0.00014 -0.03396
Ta5 0.00317 -0.00020 -0.00114
Ta6 0.01159 0.00055 -0.04802
Ta7 -0.00083 -0.00083 0.00151
Ta8 0.00381 0.00018 0.00280

Ta2 moved by 0.01494 -0.00136 0.00002; energy -213835.819449
Ga1 0.00151 0.00036 -0.00056
Ga2 0.00127 0.00024 0.00001
Ga3 0.00109 0.00036 0.00073
Ga4 0.00061 0.00028 0.00082
Ga5 -0.00034 0.00023 -0.00303
Ga6 0.00193 -0.00030 0.00471
Ga7 0.03834 0.00071 0.01861
Ga8 0.00233 -0.00003 -0.00188
Ga9 -0.00073 -0.00022 -0.00018
Ga10 -0.00139 -0.00047 -0.00224
Ga11 0.00088 -0.00034 -0.00026
Ga12 0.00113 -0.00036 -0.00002
Ga13 0.00372 -0.00037 -0.00073
Ga14 0.00024 0.00025 0.00347
Ga15 -0.00118 0.00032 0.00066
Ga16 0.00048 0.00029 -0.00381
Ga17 0.00163 0.00014 0.00026
Ga18 -0.00048 -0.00046 -0.00150
Ga19 -0.00032 -0.00022 0.00014
Ga20 -0.00155 0.00026 0.00053
Ga21 0.01855 -0.00472 -0.00412
Ga22 0.00004 0.00121 0.00262
Ga23 0.00034 -0.00067 -0.00058
Ga24 -0.00114 -0.00029 0.00167
Ga25 -0.00029 0.00022 0.00023
Ga26 0.01745 -0.00484 -0.01537
Ba1 -0.00248 0.00004 -0.00008
Ba2 0.00134 0.00016 0.00035
Ba3 -0.00163 0.00013 0.00131
Ba4 -0.00109 -0.00006 -0.00036
Ba5 -0.00101 0.00047 0.00041
Ba6 -0.00163 -0.00066 -0.00030
Ta1 0.01350 -0.00109 0.00735
Ta2 -0.17257 0.01845 -0.02321
Ta3 0.00212 -0.00184 0.00288
Ta4 0.01278 -0.00168 -0.02108
Ta5 0.00605 -0.00004 -0.00096
Ta6 -0.00406 -0.00007 0.01054
Ta7 0.03316 -0.00031 0.00689
Ta8 0.03138 -0.00508 0.01606

Ta2 moved by -0.01494 0.00136 -0.00002; energy -213835.820045
Ga1 -0.00045 -0.00045 0.00593
Ga2 -0.00067 0.00022 -0.00084
Ga3 -0.00153 0.00039 0.00144
Ga4 0.00269 0.00061 0.00134
Ga5 0.00097 0.00000 0.00020
Ga6 -0.00300 -0.00052 -0.00524
Ga7 -0.04203 0.00003 -0.01620
Ga8 -0.00175 -0.00032 0.00147
Ga9 -0.00047 -0.00027 -0.00047
Ga10 -0.00052 -0.00021 0.00212
Ga11 -0.00124 -0.00034 0.00034
Ga12 -0.00206 -0.00037 -0.00088
Ga13 -0.00112 -0.00072 0.00104
Ga14 0.00144 -0.00008 -0.00053
Ga15 -0.00029 0.00035 0.00005
Ga16 -0.00409 0.00030 0.00170
Ga17 -0.00052 0.00012 -0.00102
Ga18 0.00047 -0.00049 0.00135
Ga19 0.00195 -0.00022 -0.00018
Ga20 -0.00166 0.00014 -0.00243
Ga21 -0.01882 0.00382 0.00251
Ga22 -0.00022 0.00146 -0.00203
Ga23 0.00002 -0.00055 0.00003
Ga24 0.00082 -0.00028 -0.00064
Ga25 -0.00124 0.00015 0.00023
Ga26 -0.02000 0.00404 0.01558
Ba1 0.00199 -0.00020 -0.00019
Ba2 -0.00010 0.00015 0.00001
Ba3 0.00238 0.00015 -0.00341
Ba4 0.00051 -0.00008 -0.00050
Ba5 0.00027 0.00060 -0.00102
Ba6 0.00050 -0.00078 0.00125
Ta1 -0.01029 0.00103 -0.00450
Ta2 0.16764 -0.01428 0.02460
Ta3 -0.00232 0.00048 -0.00624
Ta4 -0.01521 0.00142 0.01728
Ta5 -0.00340 -0.00036 -0.00408
Ta6 0.00395 0.00117 -0.00889
Ta7 -0.02885 -0.00141 -0.00866
Ta8 -0.02376 0.00530 -0.01051

Ta2 moved by -0.00224 0.00000 0.01483; energy -213835.819514
Ga1 0.00241 -0.00005 0.00374
Ga2 0.00035 0.00025 0.00012
Ga3 -0.00060 0.00036 0.00150
Ga4 0.00160 0.00045 0.00102
Ga5 0.00330 0.00012 0.00372
Ga6 -0.00142 -0.00040 -0.00103
Ga7 0.01372 0.00040 0.00843
Ga8 -0.00164 -0.00017 -0.00157
Ga9 -0.00100 -0.00023 -0.00034
Ga10 -0.00090 -0.00036 0.00123
Ga11 -0.00016 -0.00034 0.00018
Ga12 0.00128 -0.00034 -0.00076
Ga13 0.00285 -0.00054 0.00117
Ga14 -0.00235 0.00009 0.07351
Ga15 -0.00103 0.00034 0.00028
Ga16 -0.00174 0.00029 -0.00208
Ga17 0.00026 0.00014 -0.00061
Ga18 0.00075 -0.00048 -0.00028
Ga19 0.00083 -0.00023 -0.00017
Ga20 -0.00077 0.00019 -0.00145
Ga21 -0.00448 -0.00066 -0.00379
Ga22 0.00070 0.00132 0.00001
Ga23 0.00053 -0.00062 -0.00050
Ga24 -0.00063 -0.00030 0.00074
Ga25 -0.00067 0.00019 0.00012
Ga26 -0.02097 -0.00026 0.01421
Ba1 0.00041 -0.00007 -0.00004
Ba2 0.00077 0.00015 0.00007
Ba3 0.00022 0.00013 -0.00143
Ba4 -0.00062 -0.00007 -0.00025
Ba5 0.00041 0.00054 0.00024
Ba6 -0.00167 -0.00072 0.00066
Ta1 0.00136 -0.00003 0.00559
Ta2 -0.00138 0.00202 -0.20430
Ta3 -0.00219 -0.00070 -0.00167
Ta4 -0.01133 -0.00013 0.05080
Ta5 -0.00293 -0.00019 0.01161
Ta6 0.00959 0.00053 -0.00510
Ta7 -0.00523 -0.00083 0.00860
Ta8 0.02236 0.00022 0.03782

Ta2 moved by 0.00224 0.00000 -0.01483; energy -213835.819490
Ga1 -0.00133 -0.00005 0.00176
Ga2 0.00025 0.00022 -0.00095
Ga3 0.00020 0.00039 0.00072
Ga4 0.00177 0.00044 0.00117
Ga5 -0.00289 0.00012 -0.00670
Ga6 0.00039 -0.00042 0.00053
Ga7 -0.01600 0.00039 -0.00470
Ga8 0.00209 -0.00018 0.00116
Ga9 -0.00022 -0.00025 -0.00029
Ga10 -0.00097 -0.00032 -0.00136
Ga11 -0.00018 -0.00035 -0.00011
Ga12 -0.00220 -0.00039 -0.00026
Ga13 -0.00019 -0.00054 -0.00079
Ga14 0.00411 0.00010 -0.06644
Ga15 -0.00043 0.00032 0.00047
Ga16 -0.00186 0.00030 -0.00001
Ga17 0.00081 0.00012 -0.00012
Ga18 -0.00076 -0.00047 0.00014
Ga19 0.00083 -0.00021 0.00010
Ga20 -0.00251 0.00019 -0.00043
Ga21 0.00511 -0.00065 0.00196
Ga22 -0.00086 0.00134 0.00062
Ga23 -0.00024 -0.00060 -0.00001
Ga24 0.00034 -0.00027 0.00029
Ga25 -0.00091 0.00018 0.00030
Ga26 0.01913 -0.00024 -0.01411
Ba1 -0.00089 -0.00008 -0.00029
Ba2 0.00047 0.00016 0.00031
Ba3 0.00066 0.00014 -0.00060
Ba4 0.00005 -0.00007 -0.00064
Ba5 -0.00109 0.00053 -0.00075
Ba6 0.00060 -0.00073 0.00033
Ta1 0.00202 -0.00003 -0.00234
Ta2 -0.00569 0.00203 0.20324
Ta3 0.00142 -0.00065 -0.00219
Ta4 0.00991 -0.00015 -0.05792
Ta5 0.00575 -0.00023 -0.01666
Ta6 -0.00964 0.00054 0.00683
Ta7 0.00747 -0.00086 -0.01043
Ta8 -0.01454 0.00022 -0.03182

Ta3 moved by 0.01494 -0.00136 0.00002; energy -213835.819263
Ga1 0.00034 0.00001 0.00284
Ga2 0.00063 0.00023 -0.00029
Ga3 -0.00047 0.00037 0.00076
Ga4 0.00018 0.00036 0.00118
Ga5 0.00112 0.00017 -0.00279
Ga6 -0.00005 -0.00038 0.00065
Ga7 -0.00078 0.00031 0.00382
Ga8 0.00412 -0.00043 -0.00031
Ga9 -0.00059 -0.00025 -0.00037
Ga10 0.00302 -0.00038 -0.00440
Ga11 -0.00003 -0.00034 -0.00012
Ga12 -0.00040 -0.00042 -0.00084
Ga13 0.01862 -0.00559 0.01234
Ga14 0.07076 -0.00022 -0.00515
Ga15 -0.00061 0.00033 0.00006
Ga16 -0.00412 0.00092 -0.01254
Ga17 0.00048 0.00004 0.00135
Ga18 -0.00044 -0.00048 0.00002
Ga19 0.00110 -0.00023 0.00056
Ga20 0.01006 -0.00296 -0.01439
Ga21 -0.00018 -0.00040 -0.00389
Ga22 0.00005 0.00133 0.00028
Ga23 0.00043 -0.00064 0.00007
Ga24 -0.00057 -0.00029 0.00051
Ga25 -0.00137 0.00020 -0.00014
Ga26 -0.00122 -0.00016 0.00291
Ba1 0.00009 -0.00012 0.00107
Ba2 0.00060 0.00015 0.00026
Ba3 0.00065 0.00013 -0.00078
Ba4 -0.00006 -0.00005 -0.00091
Ba5 0.01586 0.00028 0.00273
Ba6 -0.00048 -0.00071 0.00048
Ta1 0.00450 -0.00017 -0.00027
Ta2 0.00002 0.00082 -0.00168
Ta3 -0.21421 0.01625 -0.01041
Ta4 -0.00455 -0.00022 -0.00386
Ta5 0.01185 -0.00078 0.00625
Ta6 0.01101 0.00045 0.00334
Ta7 0.01264 -0.00132 -0.00425
Ta8 0.06200 -0.00584 0.02591

Ta3 moved by -0.01494 0.00136 -0.00002; energy -213835.819518
Ga1 0.00052 -0.00011 0.00254
Ga2 -0.00005 0.00023 -0.00054
Ga3 0.00007 0.00039 0.00149
Ga4 0.00320 0.00052 0.00089
Ga5 -0.00062 0.00007 -0.00014
Ga6 -0.00097 -0.00045 -0.00111
Ga7 -0.00119 0.00049 0.00002
Ga8 -0.00376 0.00009 -0.00025
Ga9 -0.00068 -0.00023 -0.00024
Ga10 -0.00497 -0.00030 0.00442
Ga11 -0.00033 -0.00034 0.00019
Ga12 -0.00053 -0.00031 -0.00011
Ga13 -0.01588 0.00423 -0.01143
Ga14 -0.07312 0.00033 0.00858
Ga15 -0.00087 0.00033 0.00069
Ga16 0.00074 -0.00035 0.01050
Ga17 0.00056 0.00021 -0.00209
Ga18 0.00040 -0.00047 -0.00017
Ga19 0.00050 -0.00021 -0.00064
Ga20 -0.01294 0.00309 0.01207
Ga21 0.00058 -0.00091 0.00206
Ga22 -0.00020 0.00133 0.00033
Ga23 -0.00016 -0.00058 -0.00063
Ga24 0.00029 -0.00028 0.00053
Ga25 -0.00014 0.00017 0.00052
Ga26 -0.00139 -0.00036 -0.00261
Ba1 -0.00055 -0.00004 -0.00142
Ba2 0.00066 0.00016 0.00010
Ba3 0.00047 0.00014 -0.00139
Ba4 -0.00050 -0.00010 0.00004
Ba5 -0.01615 0.00080 -0.00323
Ba6 -0.00056 -0.00074 0.00052
Ta1 -0.00086 0.00012 0.00357
Ta2 -0.00443 0.00320 0.00126
Ta3 0.21885 -0.01743 0.00721
Ta4 0.00217 -0.00006 0.00009
Ta5 -0.00953 0.00038 -0.01122
Ta6 -0.01129 0.00064 -0.00156
Ta7 -0.01115 -0.00041 0.00318
Ta8 -0.05620 0.00679 -0.02203

Ta3 moved by -0.00224 0.00000 0.01483; energy -213835.819541
Ga1 0.00226 -0.00006 0.00832
Ga2 0.00039 0.00024 -0.00038
Ga3 -0.00092 0.00039 0.00187
Ga4 -0.00179 0.00045 0.00487
Ga5 0.00019 0.00010 -0.00112
Ga6 -0.00036 -0.00041 -0.00005
Ga7 -0.00078 0.00042 0.00078
Ga8 -0.00365 -0.00017 0.00112
Ga9 -0.00049 -0.00024 -0.00033
Ga10 -0.00310 -0.00034 0.00396
Ga11 0.00006 -0.00035 -0.00008
Ga12 -0.00033 -0.00035 -0.00044
Ga13 0.01590 -0.00052 0.01536
Ga14 -0.01896 0.00009 0.00300
Ga15 -0.00091 0.00033 0.00083
Ga16 -0.00529 0.00030 0.07840
Ga17 -0.00088 0.00012 -0.00023
Ga18 0.00008 -0.00047 -0.00012
Ga19 0.00114 -0.00021 -0.00024
Ga20 -0.01261 0.00020 0.01237
Ga21 0.00157 -0.00067 -0.00098
Ga22 -0.00038 0.00135 0.00007
Ga23 0.00096 -0.00061 -0.00011
Ga24 -0.00010 -0.00029 0.00055
Ga25 -0.00012 0.00019 -0.00014
Ga26 -0.00077 -0.00027 0.00564
Ba1 0.00044 -0.00007 -0.00048
Ba2 0.00079 0.00015 0.00025
Ba3 -0.00067 0.00014 -0.00152
Ba4 -0.00021 -0.00009 -0.00021
Ba5 -0.00339 0.00052 -0.00048
Ba6 -0.00085 -0.00072 0.00051
Ta1 -0.00013 -0.00004 0.00553
Ta2 0.00185 0.00202 0.00091
Ta3 0.02387 -0.00067 -0.22042
Ta4 0.00475 -0.00014 -0.00385
Ta5 -0.00657 -0.00021 -0.00357
Ta6 0.00084 0.00055 -0.00053
Ta7 -0.00835 -0.00086 0.05436
Ta8 0.01649 0.00023 0.03658

Ta3 moved by 0.00224 0.00000 -0.01483; energy -213835.819209
Ga1 -0.00117 -0.00004 -0.00304
Ga2 0.00018 0.00022 -0.00044
Ga3 0.00052 0.00036 0.00036
Ga4 0.00514 0.00045 -0.00271
Ga5 0.00034 0.00014 -0.00180
Ga6 -0.00066 -0.00041 -0.00042
Ga7 -0.00116 0.00037 0.00305
Ga8 0.00411 -0.00018 -0.00158
Ga9 -0.00073 -0.00024 -0.00031
Ga10 0.00126 -0.00034 -0.00404
Ga11 -0.00043 -0.00033 0.00014
Ga12 -0.00062 -0.00038 -0.00050
Ga13 -0.01285 -0.00056 -0.01427
Ga14 0.02065 0.00009 -0.00029
Ga15 -0.00056 0.00034 -0.00008
Ga16 0.00097 0.00028 -0.07544
Ga17 0.00192 0.00014 -0.00047
Ga18 -0.00009 -0.00048 -0.00001
Ga19 0.00053 -0.00023 0.00016
Ga20 0.00953 0.00017 -0.01448
Ga21 -0.00126 -0.00063 -0.00091
Ga22 0.00024 0.00132 0.00052
Ga23 -0.00069 -0.00061 -0.00040
Ga24 -0.00017 -0.00028 0.00047
Ga25 -0.00148 0.00018 0.00053
Ga26 -0.00188 -0.00023 -0.00536
Ba1 -0.00092 -0.00008 0.00016
Ba2 0.00044 0.00016 0.00012
Ba3 0.00181 0.00014 -0.00062
Ba4 -0.00033 -0.00005 -0.00067
Ba5 0.00276 0.00055 0.00007
Ba6 -0.00018 -0.00073 0.00050
Ta1 0.00365 -0.00002 -0.00208
Ta2 -0.00653 0.00203 -0.00143
Ta3 -0.02437 -0.00068 0.21551
Ta4 -0.00695 -0.00014 0.00006
Ta5 0.00934 -0.00021 -0.00129
Ta6 -0.00096 0.00052 0.00216
Ta7 0.01008 -0.00083 -0.05912
Ta8 -0.00945 0.00022 -0.03204

Ta4 moved by 0.01494 -0.00136 0.00002; energy -213835.819401
Ga1 0.00808 -0.00052 0.00640
Ga2 0.00019 0.00023 -0.00037
Ga3 -0.00032 0.00037 0.00117
Ga4 0.00364 0.00052 0.00074
Ga5 0.05322 0.00013 0.02788
Ga6 -0.00021 -0.00042 -0.00064
Ga7 0.00211 0.00032 -0.00294
Ga8 -0.00088 -0.00012 -0.00364
Ga9 -0.00041 -0.00024 -0.00053
Ga10 -0.00194 -0.00035 -0.00021
Ga11 -0.00017 -0.00031 -0.00034
Ga12 0.00181 -0.00031 0.00245
Ga13 0.00018 -0.00030 0.00249
Ga14 -0.00366 0.00006 -0.01588
Ga15 -0.00129 0.00034 -0.00012
Ga16 0.01678 -0.00027 -0.00388
Ga17 0.00083 0.00018 0.00049
Ga18 0.00018 -0.00048 -0.00024
Ga19 0.00082 -0.00021 0.00017
Ga20 -0.00266 0.00016 0.00008
Ga21 0.00396 -0.00100 -0.00463
Ga22 -0.00054 0.00137 0.00002
Ga23 0.00003 -0.00059 0.00020
Ga24 -0.00014 -0.00030 0.00091
Ga25 -0.00100 0.00018 -0.00018
Ga26 0.00222 -0.00511 0.01727
Ba1 0.00014 -0.00012 -0.00055
Ba2 0.00059 0.00017 0.00021
Ba3 0.00155 0.00007 -0.00132
Ba4 0.00001 -0.00007 -0.00052
Ba5 -0.00026 0.00050 0.00140
Ba6 0.00142 -0.00073 0.00169
Ta1 0.06225 -0.00552 -0.00894
Ta2 0.01145 0.00052 -0.00884
Ta3 -0.00376 -0.00075 0.00369
Ta4 -0.21817 0.01953 -0.00140
Ta5 0.04398 -0.00502 -0.02263
Ta6 0.01072 -0.00198 0.01102
Ta7 0.00584 -0.00088 0.00797
Ta8 0.00340 0.00094 -0.00847

Ta4 moved by -0.01494 0.00136 -0.00002; energy -213835.819329
Ga1 -0.00692 0.00039 -0.00088
Ga2 0.00038 0.00023 -0.00047
Ga3 -0.00008 0.00039 0.00104
Ga4 -0.00025 0.00038 0.00143
Ga5 -0.05491 0.00012 -0.03207
Ga6 -0.00075 -0.00039 0.00017
Ga7 -0.00431 0.00053 0.00682
Ga8 0.00133 -0.00023 0.00310
Ga9 -0.00082 -0.00025 -0.00010
Ga10 0.00008 -0.00033 0.00002
Ga11 -0.00020 -0.00037 0.00042
Ga12 -0.00291 -0.00041 -0.00355
Ga13 0.00252 -0.00080 -0.00208
Ga14 0.00549 0.00012 0.01849
Ga15 -0.00017 0.00032 0.00089
Ga16 -0.01875 0.00084 0.00175
Ga17 0.00024 0.00007 -0.00120
Ga18 -0.00020 -0.00046 0.00011
Ga19 0.00083 -0.00023 -0.00024
Ga20 -0.00068 0.00023 -0.00194
Ga21 -0.00352 -0.00029 0.00287
Ga22 0.00039 0.00130 0.00056
Ga23 0.00026 -0.00062 -0.00070
Ga24 -0.00012 -0.00027 0.00013
Ga25 -0.00059 0.00020 0.00057
Ga26 -0.00497 0.00441 -0.01689
Ba1 -0.00063 -0.00003 0.00024
Ba2 0.00065 0.00014 0.00016
Ba3 -0.00053 0.00021 -0.00084
Ba4 -0.00053 -0.00008 -0.00037
Ba5 -0.00039 0.00057 -0.00184
Ba6 -0.00251 -0.00072 -0.00071
Ta1 -0.06138 0.00603 0.01303
Ta2 -0.01651 0.00352 0.00813
Ta3 0.00297 -0.00058 -0.00707
Ta4 0.21835 -0.01985 -0.00011
Ta5 -0.04030 0.00428 0.01603
Ta6 -0.01098 0.00300 -0.00912
Ta7 -0.00375 -0.00083 -0.00903
Ta8 0.00418 -0.00052 0.01325

Ta4 moved by -0.00224 0.00000 0.01483; energy -213835.818921
Ga1 0.00256 -0.00005 0.00443
Ga2 0.00019 0.00021 -0.00047
Ga3 -0.00048 0.00039 0.00142
Ga4 0.00168 0.00045 0.00194
Ga5 0.02544 0.00012 0.00563
Ga6 -0.00093 -0.00042 -0.00069
Ga7 -0.00282 0.00038 0.00522
Ga8 -0.00092 -0.00019 -0.00069
Ga9 -0.00064 -0.00026 -0.00036
Ga10 -0.00069 -0.00032 0.00067
Ga11 -0.00001 -0.00034 0.00038
Ga12 -0.00396 -0.00037 0.00103
Ga13 0.00291 -0.00056 -0.00103
Ga14 -0.01439 0.00008 0.07242
Ga15 -0.00086 0.00032 0.00026
Ga16 -0.00610 0.00031 -0.00241
Ga17 0.00035 0.00013 -0.00073
Ga18 -0.00015 -0.00047 0.00017
Ga19 0.00106 -0.00022 -0.00019
Ga20 -0.00084 0.00019 0.00009
Ga21 -0.00021 -0.00064 0.00195
Ga22 0.00009 0.00133 0.00090
Ga23 0.00036 -0.00060 -0.00035
Ga24 0.00030 -0.00026 0.00020
Ga25 -0.00048 0.00019 0.00020
Ga26 0.01247 -0.00026 0.02581
Ba1 -0.00005 -0.00009 -0.00033
Ba2 0.00058 0.00015 0.00019
Ba3 0.00113 0.00014 0.00011
Ba4 -0.00021 -0.00008 -0.00049
Ba5 -0.00026 0.00052 -0.00013
Ba6 -0.00005 -0.00071 0.00028
Ta1 -0.01928 -0.00003 0.03358
Ta2 -0.02410 0.00205 0.05406
Ta3 -0.00202 -0.00066 -0.00475
Ta4 0.03104 -0.00014 -0.27387
Ta5 -0.01781 -0.00019 0.02391
Ta6 0.00636 0.00057 0.02199
Ta7 0.00395 -0.00085 0.00356
Ta8 0.00681 0.00021 0.02606

Ta4 moved by 0.00224 0.00000 -0.01483; energy -213835.818982
Ga1 -0.00159 -0.00005 0.00100
Ga2 0.00037 0.00025 -0.00039
Ga3 0.00010 0.00036 0.00079
Ga4 0.00170 0.00045 0.00022
Ga5 -0.02542 0.00012 -0.00839
Ga6 -0.00004 -0.00041 0.00020
Ga7 0.00074 0.00042 -0.00147
Ga8 0.00141 -0.00016 0.00017
Ga9 -0.00059 -0.00023 -0.00026
Ga10 -0.00121 -0.00036 -0.00082
Ga11 -0.00037 -0.00035 -0.00029
Ga12 0.00297 -0.00036 -0.00200
Ga13 -0.00025 -0.00052 0.00146
Ga14 0.01718 0.00011 -0.07391
Ga15 -0.00060 0.00034 0.00047
Ga16 0.00271 0.00028 0.00036
Ga17 0.00075 0.00012 -0.00002
Ga18 0.00011 -0.00048 -0.00031
Ga19 0.00061 -0.00022 0.00012
Ga20 -0.00250 0.00019 -0.00194
Ga21 0.00060 -0.00066 -0.00373
Ga22 -0.00023 0.00134 -0.00028
Ga23 -0.00008 -0.00061 -0.00015
Ga24 -0.00054 -0.00031 0.00083
Ga25 -0.00112 0.00018 0.00022
Ga26 -0.01474 -0.00024 -0.02520
Ba1 -0.00046 -0.00006 0.00000
Ba2 0.00064 0.00017 0.00019
Ba3 -0.00012 0.00013 -0.00226
Ba4 -0.00033 -0.00007 -0.00040
Ba5 -0.00042 0.00055 -0.00031
Ba6 -0.00096 -0.00074 0.00070
Ta1 0.02247 -0.00003 -0.03018
Ta2 0.01839 0.00200 -0.05145
Ta3 0.00088 -0.00070 0.00136
Ta4 -0.03416 -0.00014 0.27277
Ta5 0.02168 -0.00022 -0.03034
Ta6 -0.00683 0.00050 -0.02079
Ta7 -0.00191 -0.00083 -0.00482
Ta8 0.00116 0.00024 -0.02112

Ta5 moved by 0.01494 -0.00136 0.00002; energy -213835.819366
Ga1 0.01436 0.00054 0.01127
Ga2 0.00002 0.00025 -0.00060
Ga3 0.00061 0.00036 0.00042
Ga4 0.00121 0.00028 -0.00074
Ga5 0.00442 0.00015 -0.00206
Ga6 -0.00015 -0.00052 0.00052
Ga7 -0.00136 0.00030 0.00270
Ga8 0.00089 -0.00017 0.00030
Ga9 -0.00024 -0.00026 -0.00044
Ga10 -0.00068 -0.00047 -0.00282
Ga11 -0.00038 -0.00035 0.00029
Ga12 0.00334 -0.00027 -0.00423
Ga13 0.04503 0.00039 -0.00764
Ga14 0.00818 -0.00330 0.01400
Ga15 -0.00130 0.00034 0.00071
Ga16 0.01783 -0.00716 0.01158
Ga17 0.00156 0.00015 0.00048
Ga18 0.00058 -0.00047 -0.00041
Ga19 0.00124 -0.00023 0.00029
Ga20 -0.00034 0.00012 -0.00179
Ga21 -0.00148 -0.00056 0.00391
Ga22 -0.00040 0.00135 -0.00001
Ga23 -0.00072 -0.00065 0.00104
Ga24 -0.00030 -0.00029 0.00067
Ga25 -0.00163 0.00020 0.00063
Ga26 0.00149 -0.00028 -0.02142
Ba1 0.00119 -0.00012 0.00047
Ba2 0.00009 0.00017 0.00018
Ba3 0.00113 0.00011 -0.00031
Ba4 -0.00020 -0.00009 -0.00051
Ba5 0.00068 0.00048 -0.00071
Ba6 -0.00216 -0.00072 0.00051
Ta1 0.01190 -0.00138 0.00160
Ta2 0.00241 0.00215 -0.00384
Ta3 0.01054 -0.00126 -0.00827
Ta4 0.04037 -0.00461 -0.01488
Ta5 -0.20998 0.01772 0.00843
Ta6 0.04206 0.00056 0.01342
Ta7 0.00134 -0.00118 -0.00386
Ta8 0.00888 -0.00129 0.00110

Ta5 moved by -0.01494 0.00136 -0.00002; energy -213835.819470
Ga1 -0.01313 -0.00062 -0.00526
Ga2 0.00054 0.00021 -0.00023
Ga3 -0.00097 0.00039 0.00181
Ga4 0.00231 0.00061 0.00279
Ga5 -0.00408 0.00009 -0.00092
Ga6 -0.00084 -0.00030 -0.00107
Ga7 -0.00056 0.00049 0.00099
Ga8 -0.00039 -0.00019 -0.00062
Ga9 -0.00098 -0.00023 -0.00020
Ga10 -0.00119 -0.00022 0.00255
Ga11 0.00001 -0.00033 -0.00023
Ga12 -0.00446 -0.00047 0.00341
Ga13 -0.04031 -0.00141 0.00767
Ga14 -0.00619 0.00364 -0.01091
Ga15 -0.00014 0.00032 0.00005
Ga16 -0.02113 0.00721 -0.01300
Ga17 -0.00045 0.00011 -0.00114
Ga18 -0.00060 -0.00047 0.00027
Ga19 0.00042 -0.00021 -0.00035
Ga20 -0.00297 0.00026 -0.00018
Ga21 0.00198 -0.00075 -0.00588
Ga22 0.00026 0.00131 0.00063
Ga23 0.00099 -0.00057 -0.00151
Ga24 0.00006 -0.00028 0.00037
Ga25 -0.00001 0.00018 -0.00025
Ga26 -0.00384 -0.00024 0.02235
Ba1 -0.00162 -0.00003 -0.00078
Ba2 0.00114 0.00014 0.00020
Ba3 -0.00001 0.00017 -0.00184
Ba4 -0.00034 -0.00006 -0.00039
Ba5 -0.00126 0.00058 0.00020
Ba6 0.00112 -0.00072 0.00047
Ta1 -0.00883 0.00133 0.00219
Ta2 -0.00706 0.00190 0.00342
Ta3 -0.01089 -0.00011 0.00452
Ta4 -0.04390 0.00470 0.01207
Ta5 0.21321 -0.01818 -0.01388
Ta6 -0.04494 0.00053 -0.01320
Ta7 0.00047 -0.00050 0.00226
Ta8 -0.00145 0.00169 0.00363

Ta5 moved by -0.00224 0.00000 0.01483; energy -213835.819581
Ga1 0.00536 -0.00005 0.00407
Ga2 0.00039 0.00022 -0.00045
Ga3 -0.00016 0.00039 0.00093
Ga4 0.00105 0.00045 0.00129
Ga5 0.00142 0.00013 -0.00369
Ga6 0.00037 -0.00042 0.00000
Ga7 0.00207 0.00040 0.00194
Ga8 0.00175 -0.00017 0.00126
Ga9 -0.00063 -0.00025 -0.00013
Ga10 -0.00075 -0.00034 0.00008
Ga11 -0.00025 -0.00035 -0.00003
Ga12 -0.00075 -0.00038 -0.00126
Ga13 -0.01297 -0.00052 0.00228
Ga14 0.01436 0.00009 0.01815
Ga15 -0.00074 0.00034 0.00030
Ga16 0.00446 0.00028 -0.00656
Ga17 0.00021 0.00014 -0.00040
Ga18 -0.00025 -0.00047 -0.00020
Ga19 0.00084 -0.00021 -0.00011
Ga20 -0.00702 0.00019 -0.00263
Ga21 -0.00368 -0.00066 -0.00027
Ga22 -0.00024 0.00135 0.00017
Ga23 -0.00004 -0.00061 -0.00057
Ga24 -0.00019 -0.00028 0.00068
Ga25 -0.00094 0.00018 0.00035
Ga26 -0.01912 -0.00025 0.06528
Ba1 -0.00027 -0.00008 0.00071
Ba2 0.00076 0.00014 0.00028
Ba3 0.00112 0.00014 -0.00115
Ba4 0.00011 -0.00007 -0.00032
Ba5 -0.00071 0.00054 -0.00185
Ba6 -0.00140 -0.00073 0.00083
Ta1 -0.00464 -0.00004 -0.00025
Ta2 -0.00152 0.00201 0.01463
Ta3 0.00680 -0.00069 -0.00068
Ta4 -0.02723 -0.00011 0.02486
Ta5 0.04605 -0.00025 -0.18350
Ta6 0.01041 0.00052 0.01606
Ta7 -0.00973 -0.00084 -0.00011
Ta8 -0.00432 0.00025 0.05001

Ta5 moved by 0.00224 0.00000 -0.01483; energy -213835.819669
Ga1 -0.00417 -0.00006 0.00184
Ga2 0.00018 0.00024 -0.00040
Ga3 -0.00019 0.00036 0.00127
Ga4 0.00239 0.00045 0.00089
Ga5 -0.00087 0.00012 0.00083
Ga6 -0.00137 -0.00041 -0.00049
Ga7 -0.00398 0.00039 0.00183
Ga8 -0.00126 -0.00017 -0.00168
Ga9 -0.00060 -0.00024 -0.00050
Ga10 -0.00111 -0.00034 -0.00032
Ga11 -0.00012 -0.00033 0.00010
Ga12 -0.00015 -0.00035 0.00026
Ga13 0.01564 -0.00057 -0.00160
Ga14 -0.01306 0.00009 -0.01571
Ga15 -0.00072 0.00032 0.00046
Ga16 -0.00835 0.00031 0.00461
Ga17 0.00088 0.00011 -0.00029
Ga18 0.00023 -0.00048 0.00007
Ga19 0.00083 -0.00023 0.00005
Ga20 0.00374 0.00019 0.00055
Ga21 0.00402 -0.00065 -0.00156
Ga22 0.00009 0.00132 0.00043
Ga23 0.00029 -0.00061 0.00007
Ga24 -0.00008 -0.00029 0.00035
Ga25 -0.00069 0.00019 0.00006
Ga26 0.01549 -0.00025 -0.06142
Ba1 -0.00023 -0.00007 -0.00105
Ba2 0.00048 0.00017 0.00010
Ba3 -0.00001 0.00013 -0.00099
Ba4 -0.00066 -0.00007 -0.00056
Ba5 0.00001 0.00053 0.00133
Ba6 0.00033 -0.00072 0.00015
Ta1 0.00822 -0.00002 0.00370
Ta2 -0.00316 0.00204 -0.01520
Ta3 -0.00734 -0.00067 -0.00294
Ta4 0.02389 -0.00017 -0.02765
Ta5 -0.04028 -0.00017 0.17753
Ta6 -0.01133 0.00055 -0.01489
Ta7 0.01127 -0.00085 -0.00124
Ta8 0.01173 0.00020 -0.04800

Ta6 moved by 0.01494 -0.00136 0.00002; energy -213835.819658
Ga1 -0.00066 -0.00015 0.00313
Ga2 0.00127 0.00017 -0.00017
Ga3 -0.00014 0.00036 0.00141
Ga4 0.00164 0.00043 0.00122
Ga5 0.01111 -0.00555 -0.01279
Ga6 0.00072 -0.00060 -0.00078
Ga7 -0.00101 0.00065 0.00088
Ga8 0.00132 -0.00024 -0.00007
Ga9 -0.00053 -0.00023 -0.00027
Ga10 -0.00155 -0.00037 0.00048
Ga11 0.00082 -0.00033 -0.00105
Ga12 0.02329 -0.00020 0.00169
Ga13 -0.00095 -0.00060 -0.00241
Ga14 0.03843 -0.00618 -0.00605
Ga15 0.00247 0.00028 -0.00149
Ga16 0.00206 0.00043 -0.00168
Ga17 0.00054 0.00010 -0.00068
Ga18 -0.00126 -0.00046 0.00026
Ga19 0.00086 -0.00021 0.00006
Ga20 -0.00381 0.00026 0.00057
Ga21 0.00342 -0.00080 -0.01073
Ga22 -0.00054 0.00127 -0.00031
Ga23 0.00023 -0.00059 -0.00049
Ga24 0.00089 -0.00027 0.00128
Ga25 -0.00034 0.00018 -0.00007
Ga26 -0.00307 -0.00017 0.00391
Ba1 -0.00064 -0.00008 -0.00032
Ba2 0.00112 0.00015 -0.00010
Ba3 0.00534 -0.00008 -0.00049
Ba4 -0.00097 -0.00005 -0.00076
Ba5 -0.00039 0.00052 0.00004
Ba6 0.00194 -0.00086 -0.00033
Ta1 0.01161 -0.00026 -0.00771
Ta2 -0.00638 0.00144 0.00885
Ta3 0.01108 -0.00076 0.00083
Ta4 0.00969 -0.00268 0.00629
Ta5 0.04611 -0.00014 0.01590
Ta6 -0.16741 0.01625 0.01002
Ta7 0.00123 -0.00089 -0.00645
Ta8 0.01244 0.00027 -0.00164

Ta6 moved by -0.01494 0.00136 -0.00002; energy -213835.819854
Ga1 0.00150 0.00004 0.00235
Ga2 -0.00070 0.00029 -0.00068
Ga3 -0.00024 0.00039 0.00079
Ga4 0.00173 0.00046 0.00095
Ga5 -0.01077 0.00614 0.01063
Ga6 -0.00183 -0.00022 0.00041
Ga7 -0.00096 0.00014 0.00301
Ga8 -0.00081 -0.00011 -0.00040
Ga9 -0.00071 -0.00025 -0.00036
Ga10 -0.00031 -0.00031 -0.00065
Ga11 -0.00119 -0.00035 0.00112
Ga12 -0.02625 -0.00054 -0.00216
Ga13 0.00356 -0.00049 0.00272
Ga14 -0.03576 0.00590 0.00877
Ga15 -0.00402 0.00038 0.00221
Ga16 -0.00567 0.00016 -0.00028
Ga17 0.00057 0.00016 -0.00003
Ga18 0.00121 -0.00049 -0.00040
Ga19 0.00080 -0.00022 -0.00012
Ga20 0.00041 0.00013 -0.00246
Ga21 -0.00296 -0.00050 0.00898
Ga22 0.00042 0.00139 0.00093
Ga23 0.00005 -0.00062 0.00000
Ga24 -0.00120 -0.00030 -0.00024
Ga25 -0.00128 0.00019 0.00048
Ga26 0.00054 -0.00033 -0.00353
Ba1 0.00012 -0.00007 0.00000
Ba2 0.00012 0.00016 0.00049
Ba3 -0.00456 0.00038 -0.00176
Ba4 0.00043 -0.00009 -0.00013
Ba5 -0.00027 0.00055 -0.00051
Ba6 -0.00301 -0.00059 0.00131
Ta1 -0.00847 0.00019 0.01086
Ta2 0.00163 0.00260 -0.00929
Ta3 -0.01122 -0.00061 -0.00434
Ta4 -0.01200 0.00236 -0.01033
Ta5 -0.04089 -0.00024 -0.01924
Ta6 0.16643 -0.01505 -0.01041
Ta7 0.00051 -0.00081 0.00508
Ta8 -0.00496 0.00016 0.00626

Ta6 moved by -0.00224 0.00000 0.01483; energy -213835.819559
Ga1 0.00080 -0.00005 0.00311
Ga2 0.00037 0.00023 -0.00039
Ga3 0.00016 0.00037 0.00115
Ga4 0.00193 0.00045 0.00072
Ga5 -0.01935 0.00013 0.01706
Ga6 -0.00558 -0.00042 0.00470
Ga7 -0.00633 0.00039 0.00732
Ga8 -0.00013 -0.00018 -0.00078
Ga9 -0.00066 -0.00025 -0.00020
Ga10 -0.00138 -0.00033 -0.00017
Ga11 -0.00013 -0.00032 0.00015
Ga12 -0.00547 -0.00038 0.00450
Ga13 0.00194 -0.00055 0.00167
Ga14 -0.00872 0.00009 0.00003
Ga15 -0.00177 0.00033 -0.00022
Ga16 -0.00313 0.00030 -0.00054
Ga17 0.00084 0.00014 -0.00046
Ga18 -0.00008 -0.00048 0.00030
Ga19 0.00083 -0.00023 -0.00008
Ga20 -0.00104 0.00016 -0.00182
Ga21 0.00455 -0.00064 0.07411
Ga22 0.00115 0.00133 0.00027
Ga23 0.00005 -0.00061 0.00009
Ga24 -0.00010 -0.00027 0.00024
Ga25 -0.00086 0.00018 0.00011
Ga26 0.00125 -0.00023 0.00039
Ba1 -0.00027 -0.00008 -0.00066
Ba2 0.00057 0.00016 0.00043
Ba3 0.00208 0.00013 0.00237
Ba4 -0.00042 -0.00008 -0.00054
Ba5 -0.00050 0.00055 0.00015
Ba6 0.00103 -0.00073 0.00136
Ta1 -0.01110 -0.00002 0.05061
Ta2 0.00776 0.00202 -0.00613
Ta3 0.00064 -0.00065 -0.00314
Ta4 0.00729 -0.00016 0.01987
Ta5 0.00831 -0.00020 0.01271
Ta6 0.03599 0.00055 -0.19794
Ta7 0.00271 -0.00084 0.00174
Ta8 -0.01323 0.00020 0.00793

Ta6 moved by 0.00224 0.00000 -0.01483; energy -213835.819445
Ga1 0.00011 -0.00005 0.00238
Ga2 0.00022 0.00023 -0.00042
Ga3 -0.00055 0.00038 0.00106
Ga4 0.00147 0.00044 0.00143
Ga5 0.01931 0.00011 -0.02004
Ga6 0.00469 -0.00040 -0.00517
Ga7 0.00411 0.00040 -0.00334
Ga8 0.00062 -0.00017 0.00031
Ga9 -0.00058 -0.00023 -0.00042
Ga10 -0.00045 -0.00035 -0.00002
Ga11 -0.00022 -0.00036 -0.00010
Ga12 0.00467 -0.00035 -0.00554
Ga13 0.00064 -0.00054 -0.00138
Ga14 0.01062 0.00009 0.00295
Ga15 0.00028 0.00033 0.00094
Ga16 -0.00056 0.00029 -0.00146
Ga17 0.00023 0.00012 -0.00025
Ga18 0.00002 -0.00047 -0.00042
Ga19 0.00082 -0.00021 0.00001
Ga20 -0.00236 0.00022 -0.00006
Ga21 -0.00410 -0.00066 -0.08077
Ga22 -0.00131 0.00134 0.00031
Ga23 0.00022 -0.00061 -0.00058
Ga24 -0.00015 -0.00030 0.00079
Ga25 -0.00073 0.00020 0.00029
Ga26 -0.00388 -0.00027 0.00000
Ba1 -0.00024 -0.00007 0.00035
Ba2 0.00068 0.00015 -0.00005
Ba3 -0.00109 0.00014 -0.00468
Ba4 -0.00014 -0.00007 -0.00035
Ba5 -0.00017 0.00052 -0.00063
Ba6 -0.00208 -0.00072 -0.00033
Ta1 0.01341 -0.00004 -0.04271
Ta2 -0.01275 0.00203 0.00561
Ta3 -0.00088 -0.00070 -0.00041
Ta4 -0.00938 -0.00012 -0.02343
Ta5 -0.00499 -0.00021 -0.01696
Ta6 -0.03509 0.00052 0.19912
Ta7 -0.00092 -0.00085 -0.00300
Ta8 0.02049 0.00024 -0.00303

Ta7 moved by 0.01494 -0.00136 0.00002; energy -213835.820161
Ga1 0.01435 -0.00527 -0.01012
Ga2 0.00043 0.00023 -0.00047
Ga3 -0.00064 0.00041 0.00046
Ga4 0.00522 0.00086 0.00225
Ga5 -0.00149 0.00007 -0.00213
Ga6 -0.00016 -0.00042 -0.00008
Ga7 -0.00180 0.00046 0.00394
Ga8 0.01836 0.00005 -0.00303
Ga9 -0.00015 -0.00026 -0.00039
Ga10 0.00318 -0.00034 0.00143
Ga11 -0.00045 -0.00033 -0.00007
Ga12 -0.00130 -0.00033 -0.00130
Ga13 -0.00222 -0.00036 0.00190
Ga14 0.00062 0.00024 -0.00204
Ga15 0.00002 0.00031 0.00011
Ga16 0.00015 0.00098 -0.00743
Ga17 0.00145 0.00016 0.00059
Ga18 0.00024 -0.00049 0.00087
Ga19 0.00155 -0.00027 0.00023
Ga20 0.00586 -0.00321 0.01107
Ga21 0.00173 -0.00081 -0.00144
Ga22 -0.00085 0.00136 0.00000
Ga23 -0.00147 -0.00059 0.00098
Ga24 -0.00005 -0.00029 -0.00019
Ga25 -0.00251 0.00023 0.00048
Ga26 0.02294 -0.00429 0.01558
Ba1 0.00655 -0.00025 -0.00238
Ba2 -0.00023 0.00015 0.00023
Ba3 0.00048 0.00012 -0.00093
Ba4 0.00012 -0.00008 -0.00110
Ba5 -0.00107 0.00058 -0.00015
Ba6 -0.00084 -0.00076 0.00033
Ta1 0.01188 -0.00010 0.00488
Ta2 0.02748 0.00250 -0.00158
Ta3 0.01189 -0.00117 -0.00905
Ta4 0.00365 -0.00014 0.00182
Ta5 0.00177 -0.00057 -0.01301
Ta6 0.00025 0.00053 0.00270
Ta7 -0.14122 0.01242 0.01425
Ta8 0.01628 -0.00134 -0.00719

Ta7 moved by -0.01494 0.00136 -0.00002; energy -213835.819731
Ga1 -0.01329 0.00490 0.01502
Ga2 0.00017 0.00023 -0.00037
Ga3 0.00026 0.00034 0.00178
Ga4 -0.00168 0.00005 -0.00012
Ga5 0.00209 0.00017 -0.00075
Ga6 -0.00082 -0.00040 -0.00038
Ga7 -0.00017 0.00032 -0.00029
Ga8 -0.01656 -0.00040 0.00210
Ga9 -0.00107 -0.00023 -0.00023
Ga10 -0.00506 -0.00032 -0.00178
Ga11 0.00009 -0.00036 0.00013
Ga12 0.00041 -0.00040 0.00035
Ga13 0.00478 -0.00073 -0.00170
Ga14 0.00123 -0.00006 0.00500
Ga15 -0.00150 0.00035 0.00062
Ga16 -0.00363 -0.00039 0.00538
Ga17 -0.00031 0.00010 -0.00116
Ga18 -0.00027 -0.00046 -0.00105
Ga19 0.00002 -0.00017 -0.00026
Ga20 -0.00936 0.00344 -0.01256
Ga21 -0.00136 -0.00049 -0.00029
Ga22 0.00072 0.00130 0.00064
Ga23 0.00171 -0.00063 -0.00153
Ga24 -0.00028 -0.00028 0.00125
Ga25 0.00087 0.00014 -0.00018
Ga26 -0.02595 0.00412 -0.01549
Ba1 -0.00679 0.00010 0.00205
Ba2 0.00148 0.00016 0.00016
Ba3 0.00058 0.00015 -0.00117
Ba4 -0.00063 -0.00007 0.00021
Ba5 0.00051 0.00047 -0.00015
Ba6 -0.00018 -0.00069 0.00070
Ta1 -0.00871 0.00005 -0.00168
Ta2 -0.03452 0.00146 0.00182
Ta3 -0.01191 -0.00018 0.00571
Ta4 -0.00597 -0.00015 -0.00556
Ta5 0.00088 0.00017 0.00801
Ta6 -0.00046 0.00056 -0.00106
Ta7 0.14379 -0.01404 -0.01529
Ta8 -0.00908 0.00184 0.01209

Ta7 moved by -0.00224 0.00000 0.01483; energy -213835.819613
Ga1 -0.01484 -0.00003 0.01075
Ga2 0.00033 0.00023 -0.00038
Ga3 0.00081 0.00037 0.00052
Ga4 -0.00016 0.00044 0.00200
Ga5 -0.00138 0.00012 -0.00330
Ga6 -0.00064 -0.00042 0.00014
Ga7 -0.00176 0.00037 0.00241
Ga8 -0.00595 -0.00017 0.00275
Ga9 -0.00094 -0.00024 0.00024
Ga10 -0.00029 -0.00034 -0.00185
Ga11 -0.00001 -0.00034 -0.00014
Ga12 -0.00074 -0.00038 -0.00061
Ga13 0.00359 -0.00057 0.00345
Ga14 -0.00047 0.00010 0.00062
Ga15 -0.00084 0.00033 0.00042
Ga16 -0.01630 0.00030 0.05069
Ga17 0.00079 0.00013 0.00062
Ga18 -0.00055 -0.00047 -0.00013
Ga19 0.00005 -0.00021 0.00008
Ga20 0.00971 0.00019 0.01625
Ga21 -0.00312 -0.00063 0.00078
Ga22 0.00000 0.00131 0.00067
Ga23 0.00122 -0.00060 0.00000
Ga24 -0.00047 -0.00028 0.00051
Ga25 -0.00113 0.00018 0.00033
Ga26 0.00815 -0.00022 -0.00051
Ba1 -0.00130 -0.00008 0.00050
Ba2 0.00115 0.00018 0.00033
Ba3 0.00145 0.00014 -0.00030
Ba4 0.00007 -0.00006 -0.00033
Ba5 -0.00137 0.00052 0.00097
Ba6 -0.00040 -0.00072 0.00043
Ta1 0.00580 -0.00004 -0.00010
Ta2 0.00048 0.00204 0.01076
Ta3 -0.00577 -0.00067 0.05717
Ta4 0.00644 -0.00016 0.00303
Ta5 -0.00167 -0.00020 -0.00067
Ta6 -0.00602 0.00053 0.00203
Ta7 0.03679 -0.00085 -0.17958
Ta8 -0.01070 0.00021 0.01946

Ta7 moved by 0.00224 0.00000 -0.01483; energy -213835.819673
Ga1 0.01622 -0.00007 -0.00568
Ga2 0.00023 0.00023 -0.00044
Ga3 -0.00120 0.00038 0.00167
Ga4 0.00361 0.00045 0.00015
Ga5 0.00195 0.00012 0.00037
Ga6 -0.00039 -0.00040 -0.00063
Ga7 -0.00014 0.00042 0.00144
Ga8 0.00657 -0.00018 -0.00331
Ga9 -0.00027 -0.00025 -0.00090
Ga10 -0.00161 -0.00033 0.00165
Ga11 -0.00038 -0.00034 0.00020
Ga12 -0.00020 -0.00035 -0.00032
Ga13 -0.00103 -0.00051 -0.00303
Ga14 0.00225 0.00009 0.00233
Ga15 -0.00063 0.00033 0.00032
Ga16 0.01336 0.00028 -0.05573
Ga17 0.00028 0.00012 -0.00134
Ga18 0.00055 -0.00048 0.00003
Ga19 0.00166 -0.00022 -0.00015
Ga20 -0.01274 0.00019 -0.01769
Ga21 0.00345 -0.00067 -0.00258
Ga22 -0.00014 0.00135 -0.00006
Ga23 -0.00096 -0.00062 -0.00053
Ga24 0.00023 -0.00029 0.00050
Ga25 -0.00049 0.00019 0.00011
Ga26 -0.01056 -0.00028 0.00089
Ba1 0.00087 -0.00008 -0.00080
Ba2 0.00003 0.00014 0.00004
Ba3 -0.00029 0.00013 -0.00183
Ba4 -0.00062 -0.00008 -0.00055
Ba5 0.00068 0.00055 -0.00152
Ba6 -0.00059 -0.00073 0.00058
Ta1 -0.00227 -0.00003 0.00356
Ta2 -0.00566 0.00200 -0.01111
Ta3 0.00537 -0.00068 -0.05740
Ta4 -0.00899 -0.00012 -0.00680
Ta5 0.00453 -0.00021 -0.00405
Ta6 0.00554 0.00054 -0.00041
Ta7 -0.03592 -0.00083 0.17738
Ta8 0.01769 0.00024 -0.01437

Ta8 moved by 0.01494 -0.00136 0.00002; energy -213835.819954
Ga1 -0.00079 -0.00005 -0.00115
Ga2 0.00039 0.00025 -0.00057
Ga3 0.00087 0.00038 0.00155
Ga4 0.00364 0.00045 -0.00038
Ga5 -0.00005 -0.00002 -0.00057
Ga6 -0.00008 -0.00045 -0.00257
Ga7 -0.00208 0.00055 0.00130
Ga8 -0.00213 -0.00007 0.00008
Ga9 -0.00114 -0.00025 0.00060
Ga10 -0.00472 -0.00036 0.00200
Ga11 -0.00043 -0.00036 0.00018
Ga12 0.00069 -0.00035 0.00115
Ga13 -0.00064 -0.00102 0.00179
Ga14 0.01666 -0.00427 -0.02217
Ga15 -0.00017 0.00036 -0.00039
Ga16 -0.00105 0.00009 0.00143
Ga17 0.00071 0.00012 -0.00023
Ga18 -0.00054 -0.00046 0.00006
Ga19 0.00034 -0.00024 -0.00068
Ga20 0.05508 0.00017 -0.00548
Ga21 0.01944 -0.00117 0.00628
Ga22 0.00045 0.00135 0.00022
Ga23 -0.00094 -0.00060 -0.00081
Ga24 -0.00039 -0.00029 0.00049
Ga25 -0.00173 0.00020 -0.00046
Ga26 -0.00792 -0.00031 -0.00239
Ba1 -0.00033 -0.00008 -0.00108
Ba2 0.00099 0.00014 0.00065
Ba3 0.00186 0.00001 -0.00189
Ba4 0.00016 -0.00008 -0.00058
Ba5 0.00092 0.00051 0.00000
Ba6 -0.00061 -0.00073 0.00033
Ta1 -0.00277 -0.00034 0.00093
Ta2 0.02547 -0.00299 0.02216
Ta3 0.05988 -0.00734 0.02092
Ta4 -0.00151 0.00057 0.00092
Ta5 0.00660 -0.00163 -0.00980
Ta6 0.00855 0.00058 -0.01472
Ta7 0.01352 -0.00247 -0.01310
Ta8 -0.18620 0.02017 0.01599

Ta8 moved by -0.01494 0.00136 -0.00002; energy -213835.819249
Ga1 0.00164 -0.00005 0.00653
Ga2 0.00020 0.00021 -0.00025
Ga3 -0.00133 0.00037 0.00069
Ga4 -0.00026 0.00046 0.00242
Ga5 0.00055 0.00025 -0.00237
Ga6 -0.00095 -0.00038 0.00225
Ga7 0.00005 0.00024 0.00252
Ga8 0.00260 -0.00029 -0.00051
Ga9 -0.00006 -0.00023 -0.00124
Ga10 0.00271 -0.00030 -0.00200
Ga11 0.00008 -0.00033 -0.00011
Ga12 -0.00166 -0.00037 -0.00201
Ga13 0.00326 -0.00005 -0.00135
Ga14 -0.01507 0.00473 0.02564
Ga15 -0.00134 0.00030 0.00114
Ga16 -0.00248 0.00049 -0.00338
Ga17 0.00037 0.00012 -0.00054
Ga18 0.00051 -0.00049 -0.00021
Ga19 0.00129 -0.00020 0.00060
Ga20 -0.05536 0.00025 0.00307
Ga21 -0.02018 -0.00012 -0.00883
Ga22 -0.00063 0.00131 0.00038
Ga23 0.00121 -0.00062 0.00030
Ga24 0.00012 -0.00028 0.00056
Ga25 0.00021 0.00017 0.00086
Ga26 0.00536 -0.00022 0.00303
Ba1 -0.00011 -0.00009 0.00076
Ba2 0.00026 0.00017 -0.00030
Ba3 -0.00093 0.00026 -0.00023
Ba4 -0.00070 -0.00007 -0.00029
Ba5 -0.00155 0.00054 -0.00057
Ba6 -0.00045 -0.00072 0.00069
Ta1 0.00629 0.00030 0.00270
Ta2 -0.02960 0.00729 -0.02344
Ta3 -0.05828 0.00538 -0.02319
Ta4 -0.00069 -0.00089 -0.00472
Ta5 -0.00375 0.00126 0.00462
Ta6 -0.00888 0.00050 0.01660
Ta7 -0.01185 0.00074 0.01158
Ta8 0.18942 -0.01966 -0.01137

Ta8 moved by -0.00224 0.00000 0.01483; energy -213835.819033
Ga1 0.00032 -0.00004 0.00514
Ga2 0.00016 0.00023 -0.00066
Ga3 0.00019 0.00036 0.00054
Ga4 0.00070 0.00045 0.00184
Ga5 -0.00004 0.00013 -0.00150
Ga6 0.00085 -0.00041 -0.00060
Ga7 -0.00163 0.00039 0.00264
Ga8 0.00320 -0.00018 0.00074
Ga9 -0.00075 -0.00024 -0.00048
Ga10 0.00071 -0.00034 0.00018
Ga11 -0.00009 -0.00034 0.00040
Ga12 -0.00159 -0.00038 -0.00149
Ga13 -0.00103 -0.00055 -0.00021
Ga14 -0.02078 0.00010 0.02015
Ga15 -0.00067 0.00034 0.00037
Ga16 0.00141 0.00029 0.00511
Ga17 0.00074 0.00012 -0.00071
Ga18 -0.00014 -0.00049 -0.00045
Ga19 0.00080 -0.00022 0.00005
Ga20 -0.01747 0.00018 -0.00410
Ga21 0.00180 -0.00066 -0.00315
Ga22 -0.00039 0.00134 0.00029
Ga23 0.00080 -0.00061 -0.00077
Ga24 -0.00038 -0.00028 0.00061
Ga25 -0.00094 0.00018 0.00082
Ga26 -0.00673 -0.00025 0.07703
Ba1 -0.00111 -0.00007 -0.00021
Ba2 0.00051 0.00018 0.00011
Ba3 0.00045 0.00013 0.00005
Ba4 -0.00061 -0.00006 -0.00020
Ba5 -0.00067 0.00055 -0.00123
Ba6 -0.00122 -0.00074 0.00016
Ta1 0.00525 -0.00002 0.00200
Ta2 0.00636 0.00206 0.03227
Ta3 0.01458 -0.00067 0.03270
Ta4 -0.01220 -0.00014 0.01969
Ta5 -0.00080 -0.00024 0.04876
Ta6 -0.00549 0.00054 0.00791
Ta7 -0.01044 -0.00084 0.01647
Ta8 0.04633 0.00021 -0.26023

Ta8 moved by 0.00224 0.00000 -0.01483; energy -213835.818979
Ga1 0.00070 -0.00006 0.00027
Ga2 0.00041 0.00023 -0.00018
Ga3 -0.00059 0.00039 0.00164
Ga4 0.00271 0.00045 0.00036
Ga5 0.00052 0.00012 -0.00134
Ga6 -0.00184 -0.00041 0.00009
Ga7 -0.00028 0.00040 0.00121
Ga8 -0.00275 -0.00017 -0.00114
Ga9 -0.00048 -0.00025 -0.00015
Ga10 -0.00261 -0.00033 -0.00033
Ga11 -0.00029 -0.00034 -0.00032
Ga12 0.00069 -0.00035 0.00056
Ga13 0.00371 -0.00054 0.00052
Ga14 0.02219 0.00009 -0.01719
Ga15 -0.00081 0.00032 0.00035
Ga16 -0.00497 0.00030 -0.00693
Ga17 0.00035 0.00013 -0.00002
Ga18 0.00012 -0.00046 0.00031
Ga19 0.00086 -0.00022 -0.00011
Ga20 0.01430 0.00020 0.00242
Ga21 -0.00168 -0.00064 0.00129
Ga22 0.00024 0.00133 0.00032
Ga23 -0.00051 -0.00060 0.00025
Ga24 0.00012 -0.00029 0.00042
Ga25 -0.00065 0.00020 -0.00038
Ga26 0.00443 -0.00026 -0.08162
Ba1 0.00064 -0.00008 -0.00011
Ba2 0.00071 0.00014 0.00026
Ba3 0.00065 0.00014 -0.00218
Ba4 0.00005 -0.00008 -0.00067
Ba5 -0.00004 0.00052 0.00067
Ba6 0.00016 -0.00071 0.00084
Ta1 -0.00150 -0.00004 0.00178
Ta2 -0.01164 0.00199 -0.03450
Ta3 -0.01514 -0.00068 -0.03649
Ta4 0.00933 -0.00014 -0.02339
Ta5 0.00343 -0.00018 -0.05103
Ta6 0.00498 0.00053 -0.00657
Ta7 0.01257 -0.00085 -0.01817
Ta8 -0.03811 0.00023 0.26925
```

The force constants are Φ(iα, jβ) = −ΔF(jβ)/Δu(iα), with the forces at rest taken off. In the first cell the force on Ga1 changes by -0.06618 eV/Å along its shift, so its spring that way is 0.06618/0.015 = 4.412 eV/Å² from this one sense. The two senses are averaged, and symmetry supplies the other atoms.

An exact Φ is symmetric, and each row sums to zero over the atoms, since moving the whole crystal costs nothing. The raw one is asymmetric by 0.0032 eV/Å² in root mean square and 0.042 at most, and its sums miss zero by up to 0.00088. Both faults were taken out. That repair, weighted by the masses and applied to a mode's eigenvector, measures the mode's noise, which is taken as no less than the root-mean-square asymmetry divided by the mode's mean mass, weighted by the squared displacements. For the lowest mode its size is 3.06e-05 eV/Å²/amu, which is worth 521.47 × √3.06e-05 = 2.9 cm⁻¹. A mode whose frequency is under its own noise can't be told from zero.

Each site's own block of Φ gives the springs that hold it when all other atoms stand still, and the frequencies at which it would rattle alone:

| Site | Atoms | Principal springs (eV/Å²) | Lone frequencies (cm⁻¹) |
| --- | --- | --- | --- |
| Ga1 | 1 | 4.36 4.70 6.82 | 130 135 163 |
| Ga2 | 1 | 2.01 5.27 6.36 | 89 143 157 |
| Ga3 | 1 | 3.37 4.36 6.12 | 115 130 154 |
| Ga4 | 1 | 1.32 4.52 4.84 | 72 133 137 |
| Ga5 | 1 | 5.18 8.39 10.07 | 142 181 198 |
| Ga6 | 1 | 3.57 4.25 8.69 | 118 129 184 |
| Ga7 | 1 | 4.73 7.52 10.13 | 136 171 199 |
| Ga8 | 1 | 1.75 4.96 5.50 | 83 139 146 |
| Ga9 | 1 | 1.77 5.09 6.58 | 83 141 160 |
| Ga10 | 1 | 2.64 3.96 4.25 | 102 124 129 |
| Ga11 | 1 | 2.00 5.20 6.17 | 88 142 155 |
| Ga12 | 1 | 3.89 5.05 6.67 | 123 140 161 |
| Ga13 | 1 | 4.22 5.74 6.11 | 128 150 154 |
| Ga14 | 1 | 7.72 10.37 13.84 | 173 201 232 |
| Ga15 | 1 | 3.04 3.59 7.06 | 109 118 166 |
| Ga16 | 1 | 3.55 8.75 10.24 | 118 185 200 |
| Ga17 | 1 | 2.45 3.56 6.45 | 98 118 159 |
| Ga18 | 1 | 3.34 4.10 6.31 | 114 126 157 |
| Ga19 | 1 | 1.78 5.21 6.50 | 83 143 159 |
| Ga20 | 1 | 4.86 5.26 7.73 | 138 143 174 |
| Ga21 | 1 | 3.99 4.77 9.48 | 125 136 192 |
| Ga22 | 1 | 3.08 4.78 6.73 | 110 137 162 |
| Ga23 | 1 | 2.65 3.48 6.48 | 102 117 159 |
| Ga24 | 1 | 3.32 4.12 6.62 | 114 127 161 |
| Ga25 | 1 | 3.09 4.33 6.16 | 110 130 155 |
| Ga26 | 1 | 8.70 9.78 13.90 | 184 195 233 |
| Ba1 | 1 | 4.21 5.18 6.50 | 91 101 113 |
| Ba2 | 1 | 2.83 3.36 3.87 | 75 82 88 |
| Ba3 | 1 | 4.27 4.32 7.40 | 92 92 121 |
| Ba4 | 1 | 2.64 3.35 3.80 | 72 81 87 |
| Ba5 | 1 | 3.02 3.64 4.25 | 77 85 92 |
| Ba6 | 1 | 4.68 5.04 5.62 | 96 100 105 |
| Ta1 | 1 | 11.46 15.19 15.31 | 131 151 152 |
| Ta2 | 1 | 10.64 12.08 14.72 | 126 135 149 |
| Ta3 | 1 | 12.43 14.05 15.22 | 137 145 151 |
| Ta4 | 1 | 14.53 14.61 18.43 | 148 148 166 |
| Ta5 | 1 | 11.81 13.25 14.41 | 133 141 147 |
| Ta6 | 1 | 10.96 11.55 13.49 | 128 132 142 |
| Ta7 | 1 | 9.17 9.76 12.26 | 117 121 136 |
| Ta8 | 1 | 12.41 14.69 17.88 | 137 149 164 |

### The modes

Dividing Φ by the square roots of the two masses gives the dynamical matrix, whose eigenvalues are the squared frequencies. Three are the crystal's rigid translations, which leaves 117 optical modes. The matrix was first split by the point group's representations, so that each mode has a label however close two frequencies lie. By symmetry the optical modes are 78A′ + 39A″, allowed in both Raman and infrared spectra.

For the highest mode the eigenvalue is 0.2353 eV/Å²/amu, and 521.47 × √0.2353 = 253.0 cm⁻¹. The number of atoms that take part is the inverse of the sum of the squares of their shares of the kinetic energy.

| Mode | cm⁻¹ | THz | Symmetry | Allowed in | Atoms taking part | Kinetic energy and motion |
| --- | --- | --- | --- | --- | --- | --- |
| 1 | 25.2 | 0.76 | A′ | Raman and infrared | 23.3 | Ga 42%, Ta 36%, Ba 22% |
| 2 | 30.0 | 0.90 | A″ | Raman and infrared | 22.3 | Ga 48%, Ta 27%, Ba 25% |
| 3 | 31.3 | 0.94 | A′ | Raman and infrared | 23.3 | Ga 62%, Ba 30% |
| 4 | 38.1 | 1.14 | A″ | Raman and infrared | 20.5 | Ga 61%, Ba 31% |
| 5 | 41.9 | 1.26 | A′ | Raman and infrared | 25.6 | Ga 57%, Ba 21%, Ta 21% |
| 6 | 44.4 | 1.33 | A′ | Raman and infrared | 21.5 | Ga 43%, Ta 43% |
| 7 | 51.3 | 1.54 | A′ | Raman and infrared | 22.9 | Ga 52%, Ta 29%, Ba 20% |
| 8 | 52.6 | 1.58 | A′ | Raman and infrared | 21.3 | Ga 60%, Ta 22%, Ba 19% |
| 9 | 55.0 | 1.65 | A″ | Raman and infrared | 2.3 | Ga 86% |
| 10 | 57.7 | 1.73 | A′ | Raman and infrared | 7.0 | Ga 90% |
| 11 | 58.8 | 1.76 | A′ | Raman and infrared | 13.1 | Ga 63%, Ba 25% |
| 12 | 63.3 | 1.90 | A″ | Raman and infrared | 8.2 | Ga 56%, Ba 38% |
| 13 | 66.0 | 1.98 | A′ | Raman and infrared | 7.9 | Ga 80%, Ba 18% |
| 14 | 67.0 | 2.01 | A″ | Raman and infrared | 19.8 | Ga 47%, Ta 30%, Ba 22% |
| 15 | 68.0 | 2.04 | A′ | Raman and infrared | 13.5 | Ba 49%, Ga 42% |
| 16 | 69.9 | 2.09 | A′ | Raman and infrared | 7.2 | Ga 53%, Ba 44% |
| 17 | 71.3 | 2.14 | A″ | Raman and infrared | 4.3 | Ba 71%, Ga 21% |
| 18 | 72.2 | 2.16 | A′ | Raman and infrared | 7.3 | Ba 58%, Ga 36% |
| 19 | 72.4 | 2.17 | A′ | Raman and infrared | 11.0 | Ba 61%, Ga 35% |
| 20 | 74.9 | 2.24 | A″ | Raman and infrared | 12.5 | Ga 74%, Ta 20% |
| 21 | 75.2 | 2.25 | A″ | Raman and infrared | 10.6 | Ga 72%, Ba 17% |
| 22 | 76.4 | 2.29 | A′ | Raman and infrared | 15.8 | Ba 46%, Ga 38%, Ta 16% |
| 23 | 78.9 | 2.36 | A′ | Raman and infrared | 14.8 | Ba 37%, Ga 37%, Ta 25% |
| 24 | 80.1 | 2.40 | A″ | Raman and infrared | 6.0 | Ga 98% |
| 25 | 80.8 | 2.42 | A′ | Raman and infrared | 11.7 | Ba 52%, Ga 32%, Ta 16% |
| 26 | 81.0 | 2.43 | A″ | Raman and infrared | 11.4 | Ba 49%, Ga 35%, Ta 17% |
| 27 | 83.8 | 2.51 | A′ | Raman and infrared | 13.1 | Ga 55%, Ba 35% |
| 28 | 84.3 | 2.53 | A″ | Raman and infrared | 10.7 | Ga 42%, Ba 38%, Ta 21% |
| 29 | 85.0 | 2.55 | A′ | Raman and infrared | 11.0 | Ga 49%, Ba 43% |
| 30 | 87.3 | 2.62 | A″ | Raman and infrared | 9.6 | Ba 46%, Ga 33%, Ta 20% |
| 31 | 89.1 | 2.67 | A′ | Raman and infrared | 9.9 | Ga 76%, Ba 18% |
| 32 | 89.9 | 2.69 | A′ | Raman and infrared | 19.4 | Ga 49%, Ta 29%, Ba 23% |
| 33 | 91.4 | 2.74 | A″ | Raman and infrared | 11.6 | Ga 51%, Ba 41% |
| 34 | 92.4 | 2.77 | A′ | Raman and infrared | 18.8 | Ga 64%, Ba 29% |
| 35 | 94.3 | 2.83 | A′ | Raman and infrared | 11.4 | Ga 77%, Ba 16% |
| 36 | 95.9 | 2.88 | A″ | Raman and infrared | 8.4 | Ga 46%, Ta 41% |
| 37 | 98.2 | 2.94 | A′ | Raman and infrared | 8.9 | Ga 53%, Ba 44% |
| 38 | 99.5 | 2.98 | A″ | Raman and infrared | 8.6 | Ba 43%, Ga 41%, Ta 15% |
| 39 | 100.2 | 3.00 | A″ | Raman and infrared | 12.4 | Ga 47%, Ta 39% |
| 40 | 100.4 | 3.01 | A′ | Raman and infrared | 8.1 | Ga 75%, Ba 23% |
| 41 | 102.1 | 3.06 | A′ | Raman and infrared | 14.0 | Ga 62%, Ta 30% |
| 42 | 103.6 | 3.11 | A″ | Raman and infrared | 10.2 | Ga 78% |
| 43 | 104.8 | 3.14 | A″ | Raman and infrared | 13.1 | Ga 51%, Ta 29%, Ba 20% |
| 44 | 105.7 | 3.17 | A′ | Raman and infrared | 16.8 | Ga 72%, Ba 21% |
| 45 | 105.8 | 3.17 | A′ | Raman and infrared | 13.5 | Ga 68%, Ba 27% |
| 46 | 107.1 | 3.21 | A′ | Raman and infrared | 17.7 | Ga 73%, Ba 16% |
| 47 | 108.2 | 3.24 | A″ | Raman and infrared | 5.2 | Ga 93% |
| 48 | 108.6 | 3.26 | A″ | Raman and infrared | 7.6 | Ga 72%, Ba 27% |
| 49 | 110.3 | 3.31 | A′ | Raman and infrared | 22.0 | Ga 75% |
| 50 | 111.2 | 3.33 | A′ | Raman and infrared | 19.4 | Ga 72%, Ta 16% |
| 51 | 112.6 | 3.37 | A′ | Raman and infrared | 16.0 | Ga 68%, Ba 21% |
| 52 | 113.5 | 3.40 | A′ | Raman and infrared | 14.7 | Ga 57%, Ba 23%, Ta 20% |
| 53 | 114.5 | 3.43 | A′ | Raman and infrared | 6.2 | Ga 47%, Ba 43% |
| 54 | 115.2 | 3.45 | A″ | Raman and infrared | 5.2 | Ga 71%, Ba 27% |
| 55 | 116.9 | 3.50 | A′ | Raman and infrared | 14.9 | Ga 66%, Ba 19%, Ta 15% |
| 56 | 118.5 | 3.55 | A′ | Raman and infrared | 10.9 | Ga 59%, Ba 29% |
| 57 | 120.1 | 3.60 | A′ | Raman and infrared | 10.6 | Ga 68%, Ta 25% |
| 58 | 122.0 | 3.66 | A′ | Raman and infrared | 11.5 | Ga 87% |
| 59 | 122.5 | 3.67 | A′ | Raman and infrared | 13.3 | Ga 58%, Ta 34% |
| 60 | 124.7 | 3.74 | A′ | Raman and infrared | 17.4 | Ta 51%, Ga 45% |
| 61 | 125.3 | 3.76 | A″ | Raman and infrared | 5.0 | Ga 73%, Ta 24% |
| 62 | 128.9 | 3.86 | A′ | Raman and infrared | 16.1 | Ga 66%, Ta 27% |
| 63 | 129.5 | 3.88 | A′ | Raman and infrared | 10.8 | Ga 72%, Ta 18% |
| 64 | 132.2 | 3.96 | A′ | Raman and infrared | 19.0 | Ga 53%, Ta 29%, Ba 17% |
| 65 | 134.0 | 4.02 | A″ | Raman and infrared | 11.4 | Ga 72%, Ta 16% |
| 66 | 135.7 | 4.07 | A″ | Raman and infrared | 7.8 | Ga 54%, Ta 42% |
| 67 | 137.3 | 4.12 | A′ | Raman and infrared | 15.6 | Ga 49%, Ta 44% |
| 68 | 139.5 | 4.18 | A′ | Raman and infrared | 9.1 | Ga 55%, Ta 41% |
| 69 | 142.6 | 4.28 | A′ | Raman and infrared | 20.0 | Ga 66%, Ta 29% |
| 70 | 143.4 | 4.30 | A′ | Raman and infrared | 14.9 | Ga 71%, Ta 24% |
| 71 | 144.8 | 4.34 | A″ | Raman and infrared | 6.2 | Ga 54%, Ta 43% |
| 72 | 144.9 | 4.34 | A′ | Raman and infrared | 12.3 | Ga 63%, Ta 33% |
| 73 | 145.7 | 4.37 | A″ | Raman and infrared | 9.8 | Ga 74%, Ta 23% |
| 74 | 146.7 | 4.40 | A′ | Raman and infrared | 15.1 | Ga 68%, Ta 30% |
| 75 | 149.8 | 4.49 | A′ | Raman and infrared | 14.0 | Ga 69%, Ta 25% |
| 76 | 152.0 | 4.56 | A′ | Raman and infrared | 13.7 | Ga 68%, Ta 20% |
| 77 | 153.5 | 4.60 | A′ | Raman and infrared | 9.5 | Ta 49%, Ga 46% |
| 78 | 153.5 | 4.60 | A″ | Raman and infrared | 8.3 | Ga 64%, Ta 35% |
| 79 | 157.0 | 4.71 | A′ | Raman and infrared | 14.6 | Ga 58%, Ta 29% |
| 80 | 158.0 | 4.74 | A′ | Raman and infrared | 15.4 | Ga 73%, Ta 20% |
| 81 | 161.6 | 4.84 | A′ | Raman and infrared | 12.2 | Ga 76%, Ta 16% |
| 82 | 163.4 | 4.90 | A′ | Raman and infrared | 14.1 | Ga 73%, Ta 25% |
| 83 | 164.8 | 4.94 | A′ | Raman and infrared | 13.2 | Ga 74%, Ta 25% |
| 84 | 165.8 | 4.97 | A″ | Raman and infrared | 5.8 | Ta 61%, Ga 39% |
| 85 | 169.1 | 5.07 | A′ | Raman and infrared | 11.7 | Ga 66%, Ta 30% |
| 86 | 170.7 | 5.12 | A′ | Raman and infrared | 5.5 | Ta 68%, Ga 31% |
| 87 | 171.5 | 5.14 | A′ | Raman and infrared | 7.5 | Ga 54%, Ta 44% |
| 88 | 172.3 | 5.17 | A′ | Raman and infrared | 5.8 | Ga 64%, Ta 32% |
| 89 | 174.6 | 5.23 | A″ | Raman and infrared | 5.0 | Ga 98% |
| 90 | 175.1 | 5.25 | A″ | Raman and infrared | 10.1 | Ga 72%, Ta 28% |
| 91 | 175.6 | 5.26 | A″ | Raman and infrared | 7.6 | Ga 88% |
| 92 | 178.2 | 5.34 | A″ | Raman and infrared | 9.4 | Ta 64%, Ga 36% |
| 93 | 179.6 | 5.38 | A′ | Raman and infrared | 5.5 | Ga 56%, Ta 43% |
| 94 | 181.3 | 5.43 | A″ | Raman and infrared | 4.4 | Ga 100% |
| 95 | 181.9 | 5.45 | A′ | Raman and infrared | 8.3 | Ga 74%, Ta 25% |
| 96 | 182.1 | 5.46 | A″ | Raman and infrared | 4.6 | Ga 100% |
| 97 | 183.9 | 5.51 | A′ | Raman and infrared | 9.0 | Ga 98% |
| 98 | 186.5 | 5.59 | A′ | Raman and infrared | 10.1 | Ga 97% |
| 99 | 189.9 | 5.69 | A′ | Raman and infrared | 6.1 | Ga 79%, Ta 19% |
| 100 | 190.6 | 5.71 | A′ | Raman and infrared | 5.9 | Ga 98% |
| 101 | 192.6 | 5.77 | A′ | Raman and infrared | 8.4 | Ga 91% |
| 102 | 198.5 | 5.95 | A′ | Raman and infrared | 11.7 | Ga 79%, Ta 21% |
| 103 | 200.0 | 6.00 | A′ | Raman and infrared | 4.5 | Ga 85%, Ta 15% |
| 104 | 204.0 | 6.11 | A′ | Raman and infrared | 8.5 | Ga 76%, Ta 24% |
| 105 | 206.3 | 6.19 | A′ | Raman and infrared | 3.2 | Ga 79%, Ta 21% |
| 106 | 210.4 | 6.31 | A″ | Raman and infrared | 2.9 | Ga 82%, Ta 18% |
| 107 | 211.0 | 6.33 | A″ | Raman and infrared | 3.8 | Ga 93% |
| 108 | 212.8 | 6.38 | A′ | Raman and infrared | 11.3 | Ga 84%, Ta 15% |
| 109 | 214.2 | 6.42 | A′ | Raman and infrared | 15.3 | Ga 87% |
| 110 | 214.7 | 6.44 | A′ | Raman and infrared | 9.4 | Ga 93% |
| 111 | 215.5 | 6.46 | A′ | Raman and infrared | 7.1 | Ga 82%, Ta 18% |
| 112 | 222.3 | 6.66 | A″ | Raman and infrared | 7.0 | Ga 85%, Ta 15% |
| 113 | 222.3 | 6.66 | A′ | Raman and infrared | 2.5 | Ga 78%, Ta 22% |
| 114 | 227.4 | 6.82 | A″ | Raman and infrared | 7.2 | Ga 76%, Ta 24% |
| 115 | 235.5 | 7.06 | A″ | Raman and infrared | 3.6 | Ga 72%, Ta 28% |
| 116 | 246.6 | 7.39 | A′ | Raman and infrared | 2.8 | Ga 85%, Ta 15% |
| 117 | 253.0 | 7.58 | A′ | Raman and infrared | 3.0 | Ga 81%, Ta 19% |

The eigenvectors of the lowest and highest modes follow, weighted by mass and of unit length, with one partner of any degenerate set:

| Atom | 25 cm⁻¹ (A′) | 30 cm⁻¹ (A″) | 31 cm⁻¹ (A′) | 247 cm⁻¹ (A′) | 253 cm⁻¹ (A′) |
| --- | --- | --- | --- | --- | --- |
| Ga1 | 0.033 0.000 -0.093 | 0.000 0.104 0.000 | -0.022 0.000 0.086 | 0.004 0.000 0.008 | 0.018 0.000 0.013 |
| Ga2 | 0.015 0.000 0.153 | 0.000 -0.079 0.000 | 0.010 0.000 -0.181 | 0.001 0.000 -0.001 | 0.000 0.000 -0.002 |
| Ga3 | -0.032 0.000 0.175 | 0.000 -0.233 0.000 | -0.032 0.000 0.129 | 0.001 0.000 -0.003 | -0.001 0.000 -0.001 |
| Ga4 | 0.030 0.000 0.018 | 0.000 -0.217 0.000 | -0.021 0.000 0.190 | -0.002 0.000 0.004 | 0.000 0.000 0.008 |
| Ga5 | -0.029 0.000 -0.040 | 0.000 0.098 0.000 | 0.042 0.000 -0.128 | -0.034 0.000 0.018 | 0.057 0.000 0.024 |
| Ga6 | 0.020 0.000 0.058 | 0.000 0.042 0.000 | 0.010 0.000 -0.196 | 0.036 0.000 -0.011 | 0.033 0.000 -0.010 |
| Ga7 | 0.003 0.000 -0.045 | 0.000 0.095 0.000 | 0.019 0.000 -0.126 | -0.026 0.000 -0.026 | 0.010 0.000 -0.013 |
| Ga8 | 0.013 0.000 -0.036 | 0.000 -0.084 0.000 | -0.036 0.000 0.208 | 0.021 0.000 0.005 | 0.006 0.000 -0.001 |
| Ga9 | -0.010 0.000 0.182 | 0.000 -0.220 0.000 | -0.019 0.000 0.160 | 0.000 0.000 0.000 | -0.001 0.000 0.001 |
| Ga10 | -0.008 0.000 0.021 | 0.000 -0.110 0.000 | 0.026 0.000 0.189 | -0.006 0.000 -0.005 | 0.006 0.000 0.003 |
| Ga11 | -0.006 0.000 0.147 | 0.000 -0.080 0.000 | 0.010 0.000 -0.179 | 0.002 0.000 -0.001 | 0.001 0.000 0.003 |
| Ga12 | -0.027 0.000 0.006 | 0.000 0.068 0.000 | 0.028 0.000 -0.161 | 0.030 0.000 0.015 | -0.009 0.000 0.009 |
| Ga13 | 0.009 0.000 -0.077 | 0.000 0.046 0.000 | -0.004 0.000 0.103 | -0.033 0.000 0.023 | -0.011 0.000 -0.001 |
| Ga14 | -0.044 0.000 -0.165 | 0.000 0.111 0.000 | 0.018 0.000 -0.006 | 0.336 0.000 -0.597 | -0.303 0.000 0.509 |
| Ga15 | 0.018 0.000 0.141 | 0.000 -0.006 0.000 | -0.006 0.000 -0.209 | -0.001 0.000 -0.007 | -0.004 0.000 -0.002 |
| Ga16 | -0.016 0.000 -0.099 | 0.000 0.104 0.000 | -0.028 0.000 0.073 | 0.017 0.000 -0.054 | 0.007 0.000 -0.022 |
| Ga17 | -0.001 0.000 0.165 | 0.000 -0.198 0.000 | -0.009 0.000 0.185 | 0.003 0.000 0.002 | -0.002 0.000 -0.004 |
| Ga18 | -0.005 0.000 0.148 | 0.000 -0.093 0.000 | 0.026 0.000 -0.147 | 0.000 0.000 0.002 | 0.001 0.000 0.000 |
| Ga19 | -0.009 0.000 0.187 | 0.000 -0.227 0.000 | -0.030 0.000 0.157 | -0.002 0.000 0.000 | 0.001 0.000 -0.002 |
| Ga20 | -0.003 0.000 -0.064 | 0.000 0.096 0.000 | 0.020 0.000 0.097 | 0.023 0.000 -0.030 | -0.025 0.000 -0.008 |
| Ga21 | -0.010 0.000 -0.087 | 0.000 0.120 0.000 | 0.022 0.000 -0.094 | 0.015 0.000 0.031 | -0.008 0.000 -0.022 |
| Ga22 | -0.015 0.000 0.125 | 0.000 -0.013 0.000 | 0.042 0.000 -0.200 | -0.010 0.000 0.003 | -0.010 0.000 0.003 |
| Ga23 | -0.036 0.000 0.159 | 0.000 -0.186 0.000 | -0.044 0.000 0.184 | 0.000 0.000 -0.004 | 0.002 0.000 0.000 |
| Ga24 | 0.002 0.000 0.154 | 0.000 -0.090 0.000 | -0.005 0.000 -0.160 | 0.001 0.000 0.001 | 0.003 0.000 0.000 |
| Ga25 | -0.004 0.000 0.187 | 0.000 -0.239 0.000 | -0.014 0.000 0.131 | -0.001 0.000 0.003 | 0.000 0.000 0.002 |
| Ga26 | 0.057 0.000 -0.154 | 0.000 0.133 0.000 | -0.029 0.000 0.009 | 0.124 0.000 0.591 | 0.135 0.000 0.659 |
| Ba1 | -0.009 0.000 0.232 | 0.000 -0.292 0.000 | -0.032 0.000 0.260 | -0.003 0.000 -0.001 | -0.001 0.000 0.000 |
| Ba2 | -0.007 0.000 0.259 | 0.000 -0.242 0.000 | -0.023 0.000 0.049 | -0.001 0.000 0.000 | 0.000 0.000 0.000 |
| Ba3 | -0.011 0.000 0.003 | 0.000 0.057 0.000 | 0.036 0.000 -0.219 | -0.001 0.000 -0.002 | -0.003 0.000 0.006 |
| Ba4 | -0.010 0.000 0.245 | 0.000 -0.283 0.000 | -0.005 0.000 -0.094 | 0.000 0.000 0.000 | 0.001 0.000 0.001 |
| Ba5 | -0.007 0.000 0.078 | 0.000 -0.149 0.000 | -0.010 0.000 0.296 | 0.006 0.000 -0.001 | -0.004 0.000 -0.003 |
| Ba6 | 0.007 0.000 0.182 | 0.000 -0.003 0.000 | 0.011 0.000 -0.291 | -0.003 0.000 0.000 | -0.001 0.000 -0.002 |
| Ta1 | 0.032 0.000 -0.137 | 0.000 0.176 0.000 | 0.014 0.000 -0.146 | -0.102 0.000 -0.056 | -0.114 0.000 -0.026 |
| Ta2 | 0.069 0.000 -0.262 | 0.000 0.198 0.000 | -0.041 0.000 0.007 | 0.069 0.000 0.168 | 0.016 0.000 -0.110 |
| Ta3 | -0.037 0.000 -0.160 | 0.000 0.135 0.000 | 0.016 0.000 0.117 | -0.102 0.000 0.040 | 0.094 0.000 -0.004 |
| Ta4 | 0.039 0.000 -0.229 | 0.000 0.200 0.000 | -0.003 0.000 -0.032 | -0.082 0.000 0.156 | -0.036 0.000 -0.249 |
| Ta5 | 0.000 0.000 -0.278 | 0.000 0.181 0.000 | -0.008 0.000 0.003 | 0.113 0.000 -0.107 | 0.029 0.000 -0.117 |
| Ta6 | -0.062 0.000 -0.137 | 0.000 0.175 0.000 | 0.047 0.000 -0.156 | -0.076 0.000 -0.016 | 0.047 0.000 0.027 |
| Ta7 | 0.051 0.000 -0.145 | 0.000 0.210 0.000 | -0.026 0.000 0.111 | -0.054 0.000 -0.004 | -0.048 0.000 0.020 |
| Ta8 | -0.024 0.000 -0.244 | 0.000 0.177 0.000 | 0.037 0.000 0.026 | -0.073 0.000 -0.158 | 0.078 0.000 -0.253 |

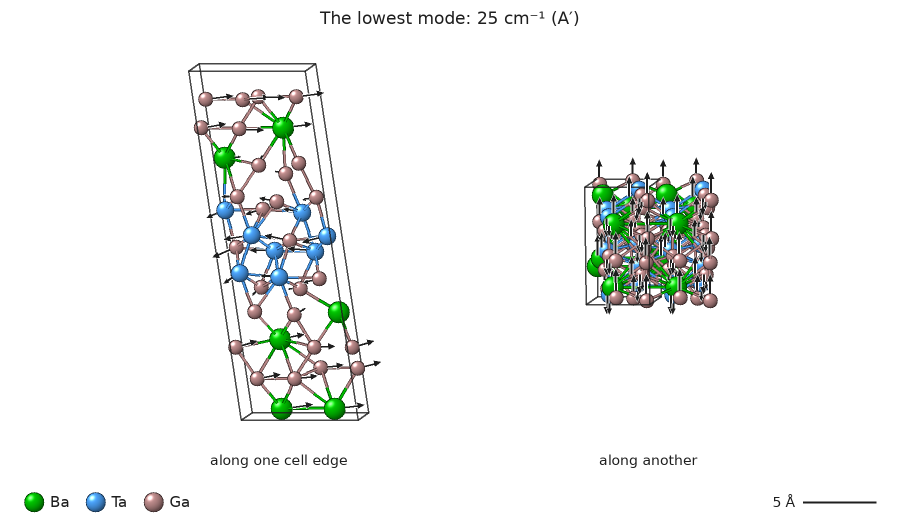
The lowest mode of polymorph F1-6 of Ba3Ta4Ga13, at 25 cm⁻¹ (A′). Its kinetic energy and motion: Ga 42%, Ta 36%, Ba 22%. The arrows give the atoms' displacements, much enlarged and seen along two edges of the cell. Those under 15% of the largest are left out.

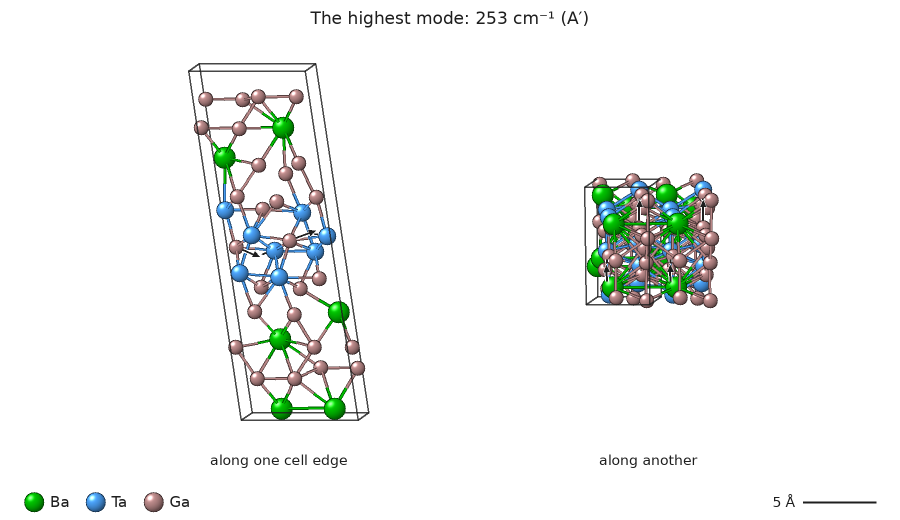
The highest mode of polymorph F1-6 of Ba3Ta4Ga13, at 253 cm⁻¹ (A′). Its kinetic energy and motion: Ga 81%, Ta 19%. The arrows give the atoms' displacements, much enlarged and seen along two edges of the cell. Those under 15% of the largest are left out.

### Convergence and error bars

To test the settings, a mode was frozen in, by 0.03 Å for the atom that moves most, in both senses. The table has its normal coordinate Q in Å √amu, and the returned forces projected on it, in eV/(Å √amu). The frequency is 521.47 times the root of (F₋ − F₊)/2Q.

| Mode | k-mesh | Cutoff (eV) | Q | F₊ | F₋ | cm⁻¹ |
| --- | --- | --- | --- | --- | --- | --- |
| 25 cm⁻¹ (A′) | 8×5×2 | 500 | 1.33798 | -0.003138 | 0.003107 | 25.19 |
| 25 cm⁻¹ (A′) | 12×7×3 | 500 | 1.33798 | -0.003087 | 0.003214 | 25.30 |
| 25 cm⁻¹ (A′) | 8×5×2 | 650 | 1.33798 | -0.003132 | 0.003112 | 25.19 |
| 253 cm⁻¹ (A′) | 8×5×2 | 500 | 0.37238 | -0.087917 | 0.087498 | 253.08 |
| 253 cm⁻¹ (A′) | 12×7×3 | 500 | 0.37238 | -0.088366 | 0.087065 | 253.09 |
| 253 cm⁻¹ (A′) | 8×5×2 | 650 | 0.37238 | -0.087917 | 0.087513 | 253.09 |

So the mode at 25 cm⁻¹ (A′) moves by 0.11 for the finer mesh, 0.00 for the higher cutoff, 0.01 for freezing the mode in place of single atoms and 0.16 for the noise in the force constants, which add in quadrature to ±0.2 cm⁻¹.

So the mode at 253 cm⁻¹ (A′) moves by 0.01 for the finer mesh, 0.01 for the higher cutoff, 0.10 for freezing the mode in place of single atoms and 0.02 for the noise in the force constants, which add in quadrature to ±0.2 cm⁻¹.

The error bars are numerical, and rounded up. They leave out the functional's own error, which is usually the larger, and all effects of temperature.

### Against the learned potential

The search for structures calculated the same modes in its learned interatomic potential, which is neither PET-MAD nor PET-OMat, and returned the frequencies in the last column.

| Place | DFT (cm⁻¹) | Potential (cm⁻¹) |
| --- | --- | --- |
| 1 | 25 | 26 |
| 2 | 30 | 30 |
| 3 | 31 | 31 |
| 4 | 38 | 37 |
| 5 | 42 | 42 |
| 6 | 44 | 43 |
| 7 | 51 | 48 |
| 8 | 53 | 50 |
| 9 | 55 | 52 |
| 10 | 58 | 55 |
| 11 | 59 | 58 |
| 12 | 63 | 58 |
| 13 | 66 | 64 |
| 14 | 67 | 65 |
| 15 | 68 | 66 |
| 16 | 70 | 68 |
| 17 | 71 | 69 |
| 18 | 72 | 71 |
| 19 | 72 | 72 |
| 20 | 75 | 73 |
| 21 | 75 | 73 |
| 22 | 76 | 74 |
| 23 | 79 | 76 |
| 24 | 80 | 78 |
| 25 | 81 | 78 |
| 26 | 81 | 81 |
| 27 | 84 | 81 |
| 28 | 84 | 83 |
| 29 | 85 | 84 |
| 30 | 87 | 86 |
| 31 | 89 | 87 |
| 32 | 90 | 88 |
| 33 | 91 | 90 |
| 34 | 92 | 91 |
| 35 | 94 | 91 |
| 36 | 96 | 94 |
| 37 | 98 | 94 |
| 38 | 99 | 96 |
| 39 | 100 | 96 |
| 40 | 100 | 98 |
| 41 | 102 | 98 |
| 42 | 104 | 100 |
| 43 | 105 | 102 |
| 44 | 106 | 102 |
| 45 | 106 | 103 |
| 46 | 107 | 104 |
| 47 | 108 | 104 |
| 48 | 109 | 105 |
| 49 | 110 | 106 |
| 50 | 111 | 107 |
| 51 | 113 | 109 |
| 52 | 113 | 111 |
| 53 | 115 | 111 |
| 54 | 115 | 112 |
| 55 | 117 | 114 |
| 56 | 119 | 116 |
| 57 | 120 | 118 |
| 58 | 122 | 119 |
| 59 | 123 | 121 |
| 60 | 125 | 121 |
| 61 | 125 | 123 |
| 62 | 129 | 126 |
| 63 | 130 | 127 |
| 64 | 132 | 128 |
| 65 | 134 | 132 |
| 66 | 136 | 134 |
| 67 | 137 | 134 |
| 68 | 139 | 138 |
| 69 | 143 | 139 |
| 70 | 143 | 140 |
| 71 | 145 | 141 |
| 72 | 145 | 142 |
| 73 | 146 | 143 |
| 74 | 147 | 144 |
| 75 | 150 | 147 |
| 76 | 152 | 151 |
| 77 | 153 | 152 |
| 78 | 154 | 152 |
| 79 | 157 | 153 |
| 80 | 158 | 155 |
| 81 | 162 | 158 |
| 82 | 163 | 161 |
| 83 | 165 | 161 |
| 84 | 166 | 163 |
| 85 | 169 | 165 |
| 86 | 171 | 167 |
| 87 | 172 | 168 |
| 88 | 172 | 169 |
| 89 | 175 | 170 |
| 90 | 175 | 170 |
| 91 | 176 | 170 |
| 92 | 178 | 174 |
| 93 | 180 | 174 |
| 94 | 181 | 175 |
| 95 | 182 | 176 |
| 96 | 182 | 176 |
| 97 | 184 | 178 |
| 98 | 186 | 180 |
| 99 | 190 | 182 |
| 100 | 191 | 183 |
| 101 | 193 | 186 |
| 102 | 198 | 192 |
| 103 | 200 | 194 |
| 104 | 204 | 199 |
| 105 | 206 | 201 |
| 106 | 210 | 206 |
| 107 | 211 | 207 |
| 108 | 213 | 208 |
| 109 | 214 | 208 |
| 110 | 215 | 210 |
| 111 | 216 | 214 |
| 112 | 222 | 218 |
| 113 | 222 | 220 |
| 114 | 227 | 224 |
| 115 | 236 | 231 |
| 116 | 247 | 242 |
| 117 | 253 | 249 |

Paired in order of frequency, the learned potential's 117 optical modes differ from DFT's by 4 cm⁻¹ in root mean square, and by 8 at most. Above 100 cm⁻¹ the potential is 2.4% lower at the median. Its lowest is 26 cm⁻¹ and its highest 249. Each method is on its own relaxed cell.

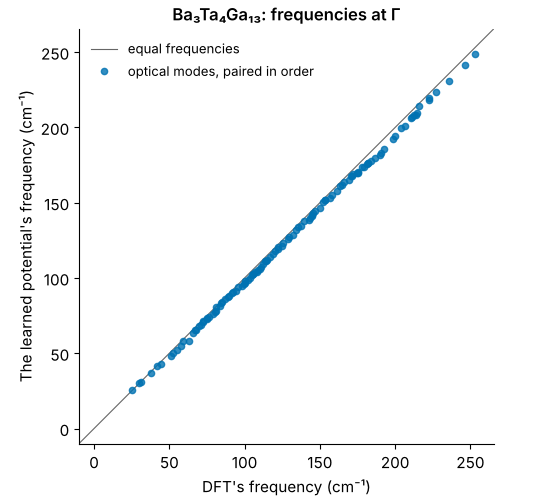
The optical frequencies at Γ of polymorph F1-6 of Ba3Ta4Ga13, in the learned potential against DFT, paired in order of frequency and not by symmetry. An imaginary frequency is drawn as negative.


```
Our DFT code, r²SCAN+rVV10, a relaxation of the cell and the atoms: 40 atoms (Cm at rest), 8×5×2 k-points, 500 eV, 19 s on one NVIDIA H100 GPU
Our DFT code, r²SCAN+rVV10, the forces and stress at rest: 40 atoms (Cm at rest), 8×5×2 k-points, 500 eV, 7 s on one NVIDIA H100 GPU
Our DFT code, r²SCAN+rVV10, the forces of a displaced cell: 40 atoms (Cm at rest), 8×5×2 k-points, 500 eV, 7 s (median of 160 runs) on one NVIDIA H100 GPU
Our DFT code, r²SCAN+rVV10, the forces of a frozen mode: 40 atoms (Cm at rest), 8×5×2 k-points, 500 eV, 7 s (median of 4 runs) on one NVIDIA H100 GPU
Our DFT code, r²SCAN+rVV10, the forces of a frozen mode: 40 atoms (Cm at rest), 12×7×3 k-points, 500 eV, 15 s (median of 4 runs) on one NVIDIA H100 GPU
Our DFT code, r²SCAN+rVV10, the forces of a frozen mode: 40 atoms (Cm at rest), 8×5×2 k-points, 650 eV, 9 s (median of 4 runs) on one NVIDIA H100 GPU
```

### Limits

Only Γ was calculated, so these modes say nothing of distortions that enlarge the cell. They are harmonic, at 0 K.

## The vibrations under pressure: polymorph F1-6 of Ba3Ta4Ga13

The modes are from r²SCAN+rVV10, in our DFT code. The log of the vibrations tells of the occupations.

Pressure shortens bonds and usually raises their frequencies, and a mode that falls instead may point to a coming distortion. The elastic constants and the atoms' shifts under strain, from strained cells, gave the cell and the atoms for a small pressure of each sign. Each of those cells then had its force constants calculated as the relaxed one had, by displacements of 0.015 Å in r²SCAN+rVV10, in our DFT code.

The relaxed cell was strained in each of the six ways, in both senses, with the atoms held at their fractional places. The stress in GPa, positive in tension, and the forces in eV/Å are from r²SCAN+rVV10 on a mesh of 9×5×2 k-points. Shears are engineering strains, and tensors are listed as xx, yy, zz, yz, xz and xy. Our DFT code returned:

```
strain xx +1%
stress 1.3848 0.6773 0.3554 -0.0003 0.0041 0.0007
Ga1 -0.01929 -0.00018 0.02603
Ga2 0.02465 -0.00008 0.00660
Ga3 -0.04149 -0.00034 -0.00854
Ga4 -0.04536 0.00058 0.01689
Ga5 0.06755 0.00020 0.00874
Ga6 0.07768 -0.00051 -0.02096
Ga7 0.01132 0.00014 0.04018
Ga8 -0.00125 -0.00042 0.02118
Ga9 -0.01722 0.00030 0.00638
Ga10 -0.02021 -0.00025 -0.00197
Ga11 0.01498 -0.00028 -0.00224
Ga12 0.07211 -0.00010 0.03886
Ga13 -0.02443 -0.00040 0.00275
Ga14 0.09479 -0.00008 -0.01273
Ga15 -0.04868 -0.00067 -0.00814
Ga16 -0.06000 0.00037 -0.00430
Ga17 0.03997 0.00006 -0.02341
Ga18 0.03807 0.00004 0.02470
Ga19 -0.01184 -0.00006 -0.01763
Ga20 -0.06661 0.00011 -0.01449
Ga21 0.03845 -0.00009 -0.01509
Ga22 -0.03385 0.00066 -0.01204
Ga23 0.06019 -0.00021 0.01660
Ga24 0.03422 0.00016 -0.02460
Ga25 -0.01854 -0.00001 0.01684
Ga26 -0.06619 -0.00010 -0.05625
Ba1 -0.04423 -0.00021 -0.00639
Ba2 0.00648 0.00025 -0.00287
Ba3 0.00448 0.00014 -0.00938
Ba4 -0.00785 0.00004 0.00285
Ba5 -0.03230 0.00014 -0.00523
Ba6 -0.00145 0.00003 -0.00008
Ta1 0.11681 -0.00002 0.06924
Ta2 0.03808 0.00188 -0.03213
Ta3 -0.14664 -0.00035 -0.02769
Ta4 -0.09877 0.00004 -0.05703
Ta5 -0.01779 0.00035 -0.00194
Ta6 0.07031 -0.00002 0.06360
Ta7 -0.04076 -0.00069 -0.00928
Ta8 0.05460 -0.00044 0.01300

strain xx -1%
stress -1.4745 -0.6685 -0.3842 -0.0003 0.0449 0.0006
Ga1 0.02216 -0.00015 -0.02802
Ga2 -0.00641 -0.00002 -0.00323
Ga3 0.05475 -0.00065 0.02628
Ga4 0.05251 0.00069 -0.02289
Ga5 -0.08706 0.00024 -0.02196
Ga6 -0.07030 -0.00044 0.03389
Ga7 -0.04152 0.00013 -0.03351
Ga8 -0.02009 -0.00042 -0.02357
Ga9 0.00339 0.00044 -0.00349
Ga10 0.01184 -0.00052 -0.00793
Ga11 -0.02033 -0.00034 0.01152
Ga12 -0.06755 -0.00003 -0.03983
Ga13 0.02872 -0.00025 -0.00672
Ga14 -0.09141 -0.00011 0.01905
Ga15 0.03847 -0.00061 0.00269
Ga16 0.06325 0.00041 -0.01180
Ga17 -0.02994 0.00000 0.02525
Ga18 -0.04272 0.00009 -0.02157
Ga19 -0.00409 -0.00008 -0.00351
Ga20 0.03840 0.00020 0.01075
Ga21 -0.04036 -0.00009 -0.00387
Ga22 0.02801 0.00050 0.02891
Ga23 -0.06272 -0.00014 -0.00492
Ga24 -0.07274 0.00006 0.01124
Ga25 0.04100 -0.00015 -0.02612
Ga26 0.06568 -0.00002 0.05065
Ba1 0.06575 -0.00026 0.00490
Ba2 -0.00489 0.00050 -0.00757
Ba3 -0.00168 0.00011 0.00078
Ba4 0.01525 0.00015 0.00283
Ba5 0.04148 0.00011 0.00988
Ba6 0.01561 0.00003 -0.00158
Ta1 -0.14140 -0.00012 -0.06877
Ta2 0.00495 0.00200 0.07419
Ta3 0.18305 -0.00060 0.02439
Ta4 0.09347 0.00013 0.01593
Ta5 -0.00157 0.00016 0.01557
Ta6 -0.04087 0.00003 -0.03688
Ta7 0.04336 -0.00071 0.03267
Ta8 -0.06347 -0.00027 -0.02363

strain yy +1%
stress 0.6564 1.3560 0.5309 -0.0004 0.0446 0.0007
Ga1 -0.02198 -0.00010 0.00095
Ga2 -0.00026 0.00004 0.00512
Ga3 0.00418 -0.00059 0.00662
Ga4 -0.00122 0.00069 0.01151
Ga5 0.03801 0.00027 0.00754
Ga6 0.01359 -0.00043 0.00895
Ga7 0.07346 0.00010 -0.07132
Ga8 -0.04387 -0.00045 -0.01772
Ga9 -0.00141 0.00039 0.00910
Ga10 -0.01479 -0.00049 -0.03017
Ga11 -0.00620 -0.00028 0.00043
Ga12 0.03209 -0.00006 0.00154
Ga13 -0.05244 -0.00036 -0.03628
Ga14 -0.00784 0.00000 0.02217
Ga15 0.00432 -0.00068 0.00778
Ga16 -0.03136 0.00040 -0.01172
Ga17 -0.00239 0.00000 0.00312
Ga18 0.00503 0.00003 0.00461
Ga19 -0.00255 -0.00002 -0.01337
Ga20 -0.07539 0.00015 0.00431
Ga21 0.04249 -0.00009 -0.02910
Ga22 0.01354 0.00051 0.00434
Ga23 -0.02155 -0.00016 0.00822
Ga24 -0.00992 0.00003 -0.00910
Ga25 -0.01110 -0.00020 -0.01077
Ga26 0.00126 -0.00001 0.01477
Ba1 0.01336 -0.00027 -0.00697
Ba2 0.00764 0.00039 -0.00169
Ba3 -0.01364 0.00015 -0.01055
Ba4 0.00042 0.00022 -0.00012
Ba5 0.00616 0.00014 0.00015
Ba6 0.03138 0.00010 0.00876
Ta1 -0.02335 -0.00007 -0.06108
Ta2 0.13516 0.00210 0.00579
Ta3 -0.00292 -0.00047 -0.06813
Ta4 0.01611 0.00012 0.03960
Ta5 -0.04470 0.00021 0.00246
Ta6 0.06055 -0.00018 0.12133
Ta7 -0.07884 -0.00073 0.03079
Ta8 -0.03106 -0.00041 0.04816

strain yy -1%
stress -0.6899 -1.3970 -0.5670 -0.0003 -0.0039 0.0006
Ga1 0.02621 -0.00021 -0.00321
Ga2 0.02160 -0.00012 -0.00266
Ga3 0.00744 -0.00037 0.01050
Ga4 0.00919 0.00053 -0.01902
Ga5 -0.05753 0.00016 -0.01819
Ga6 -0.00192 -0.00052 0.00272
Ga7 -0.10363 0.00020 0.08656
Ga8 0.02168 -0.00038 0.01985
Ga9 -0.01405 0.00033 -0.00790
Ga10 0.00348 -0.00023 0.02462
Ga11 0.00260 -0.00034 0.00968
Ga12 -0.02193 -0.00008 -0.00224
Ga13 0.05607 -0.00032 0.03684
Ga14 0.02277 -0.00018 -0.01883
Ga15 -0.01746 -0.00059 -0.01184
Ga16 0.03267 0.00038 -0.00284
Ga17 0.01569 0.00005 -0.00336
Ga18 -0.00852 0.00008 -0.00007
Ga19 -0.01563 -0.00012 -0.00742
Ga20 0.05218 0.00016 -0.00898
Ga21 -0.04553 -0.00012 0.01104
Ga22 -0.01665 0.00066 0.00895
Ga23 0.01753 -0.00018 0.00469
Ga24 -0.02454 0.00017 -0.00494
Ga25 0.03057 0.00005 0.00231
Ga26 -0.00575 -0.00012 -0.02727
Ba1 -0.00037 -0.00018 0.00447
Ba2 -0.00356 0.00037 -0.00804
Ba3 0.01839 0.00008 0.00254
Ba4 0.00468 -0.00006 0.00495
Ba5 0.00072 0.00011 0.00439
Ba6 -0.01832 -0.00001 -0.01086
Ta1 0.00416 -0.00002 0.07368
Ta2 -0.09504 0.00179 0.03253
Ta3 0.02384 -0.00046 0.07277
Ta4 -0.02546 -0.00001 -0.08750
Ta5 0.03082 0.00028 0.00926
Ta6 -0.03340 0.00021 -0.10138
Ta7 0.07737 -0.00065 -0.01133
Ta8 0.02964 -0.00033 -0.06445

strain zz +1%
stress 0.3699 0.5591 1.6718 -0.0003 -0.0530 0.0006
Ga1 -0.01238 -0.00021 -0.00969
Ga2 0.03110 -0.00007 -0.00953
Ga3 0.01188 -0.00052 -0.00634
Ga4 -0.01610 0.00054 -0.00323
Ga5 0.00982 0.00017 0.01697
Ga6 0.01208 -0.00043 -0.00819
Ga7 0.00588 0.00018 -0.00661
Ga8 -0.02913 -0.00039 -0.00282
Ga9 -0.02326 0.00041 -0.02544
Ga10 -0.02788 -0.00030 -0.00964
Ga11 0.01416 -0.00034 0.03002
Ga12 0.00848 -0.00005 0.00488
Ga13 -0.01531 -0.00026 -0.03148
Ga14 0.01365 -0.00017 0.00674
Ga15 -0.01537 -0.00058 -0.01380
Ga16 -0.03041 0.00043 -0.04985
Ga17 0.01156 0.00001 0.02153
Ga18 -0.00996 0.00011 0.01139
Ga19 -0.03514 -0.00012 0.00708
Ga20 -0.02978 0.00018 0.01107
Ga21 0.04701 -0.00013 0.05389
Ga22 -0.01414 0.00057 0.01390
Ga23 0.01553 -0.00019 0.00281
Ga24 -0.03067 0.00011 -0.01475
Ga25 0.01818 -0.00004 0.00743
Ga26 -0.01760 -0.00008 0.01626
Ba1 0.03677 -0.00019 0.00693
Ba2 -0.01287 0.00040 -0.01263
Ba3 0.03867 0.00000 0.02259
Ba4 0.02019 0.00008 0.00788
Ba5 0.01991 0.00010 0.01006
Ba6 -0.00484 0.00000 -0.00864
Ta1 0.00413 -0.00002 -0.06559
Ta2 0.08526 0.00184 0.03310
Ta3 0.03098 -0.00053 0.00482
Ta4 0.01378 0.00003 -0.04243
Ta5 -0.11590 0.00021 -0.05251
Ta6 0.03384 0.00023 0.07766
Ta7 -0.01571 -0.00076 0.07712
Ta8 -0.02640 -0.00021 -0.07096

strain zz -1%
stress -0.3699 -0.5365 -1.8211 -0.0004 0.1084 0.0006
Ga1 0.01478 -0.00013 0.00900
Ga2 -0.01237 -0.00001 0.01922
Ga3 0.00197 -0.00045 0.01904
Ga4 0.02323 0.00072 -0.00637
Ga5 -0.02205 0.00028 -0.03041
Ga6 -0.00056 -0.00052 0.02214
Ga7 -0.03054 0.00008 0.01875
Ga8 0.00575 -0.00044 0.00281
Ga9 0.00566 0.00032 0.03557
Ga10 0.01621 -0.00045 0.00639
Ga11 -0.01655 -0.00026 -0.02767
Ga12 0.00391 -0.00009 -0.00928
Ga13 0.01815 -0.00038 0.03337
Ga14 0.00202 0.00000 0.00060
Ga15 0.00246 -0.00071 0.01361
Ga16 0.02525 0.00036 0.03789
Ga17 -0.00039 0.00002 -0.02610
Ga18 0.00445 -0.00001 -0.00137
Ga19 0.02112 -0.00002 -0.03498
Ga20 0.00237 0.00010 -0.01666
Ga21 -0.04820 -0.00007 -0.08038
Ga22 0.01343 0.00059 -0.00471
Ga23 -0.02139 -0.00016 0.01493
Ga24 -0.00237 0.00010 -0.00529
Ga25 0.00082 -0.00011 -0.01161
Ga26 0.01224 -0.00001 -0.03445
Ba1 -0.02717 -0.00026 -0.01335
Ba2 0.01903 0.00038 0.00455
Ba3 -0.03889 0.00027 -0.03427
Ba4 -0.01679 0.00007 -0.00412
Ba5 -0.01200 0.00016 -0.00538
Ba6 0.02322 0.00008 0.00939
Ta1 -0.02575 -0.00005 0.07860
Ta2 -0.03486 0.00209 0.00959
Ta3 -0.01546 -0.00038 -0.01256
Ta4 -0.02082 0.00006 0.00185
Ta5 0.09998 0.00032 0.06521
Ta6 0.00041 -0.00025 -0.04498
Ta7 0.01017 -0.00067 -0.06366
Ta8 0.01951 -0.00053 0.06512

strain yz +2%
stress -0.0078 -0.0273 -0.0317 1.0409 0.0174 -0.0040
Ga1 0.00230 0.02007 0.00098
Ga2 0.01096 0.02206 -0.00156
Ga3 0.00425 -0.00243 0.01133
Ga4 0.00367 -0.04402 -0.00233
Ga5 -0.00968 -0.00373 -0.00688
Ga6 0.00763 -0.01385 0.00300
Ga7 -0.01466 -0.17004 0.00375
Ga8 -0.01387 0.01084 0.00069
Ga9 -0.00657 0.02721 -0.00299
Ga10 -0.00388 0.01624 -0.00435
Ga11 -0.00179 -0.01789 0.00873
Ga12 0.00670 -0.00048 0.00238
Ga13 0.00353 -0.08428 0.00067
Ga14 0.00375 0.02086 0.00042
Ga15 -0.00671 -0.01360 -0.00492
Ga16 -0.00430 -0.01385 -0.00761
Ga17 0.00594 0.00799 0.00161
Ga18 0.00021 -0.00270 -0.00013
Ga19 -0.00910 -0.02545 -0.00714
Ga20 -0.01130 0.00155 -0.00235
Ga21 0.00122 0.01067 -0.00866
Ga22 -0.00406 0.01265 0.00793
Ga23 0.00010 -0.00167 0.00590
Ga24 -0.01836 -0.00120 -0.00486
Ga25 0.01101 -0.00416 -0.00647
Ga26 0.00268 0.00353 -0.00532
Ba1 0.00629 -0.00425 -0.00124
Ba2 0.00054 0.00392 -0.00585
Ba3 0.00207 0.00293 -0.00521
Ba4 0.00406 -0.00169 0.00334
Ba5 0.00335 -0.00636 0.00321
Ba6 0.00651 0.02822 -0.00077
Ta1 -0.00775 -0.01504 0.01120
Ta2 0.01752 -0.01857 0.01945
Ta3 0.00674 -0.06359 -0.00010
Ta4 -0.00764 0.08298 -0.02499
Ta5 -0.00422 -0.01343 0.00616
Ta6 0.01678 0.12623 0.01106
Ta7 -0.00323 0.03725 0.00644
Ta8 -0.00073 0.08709 -0.00450

strain yz -2%
stress -0.0078 -0.0270 -0.0318 -1.0416 0.0174 0.0053
Ga1 0.00234 -0.02036 0.00080
Ga2 0.01100 -0.02213 -0.00158
Ga3 0.00449 0.00153 0.01104
Ga4 0.00363 0.04520 -0.00245
Ga5 -0.00972 0.00418 -0.00690
Ga6 0.00765 0.01288 0.00318
Ga7 -0.01479 0.17035 0.00384
Ga8 -0.01367 -0.01166 0.00054
Ga9 -0.00668 -0.02648 -0.00291
Ga10 -0.00392 -0.01689 -0.00428
Ga11 -0.00158 0.01723 0.00861
Ga12 0.00662 0.00031 0.00215
Ga13 0.00364 0.08360 0.00081
Ga14 0.00371 -0.02103 0.00051
Ga15 -0.00669 0.01231 -0.00478
Ga16 -0.00401 0.01462 -0.00764
Ga17 0.00601 -0.00790 0.00191
Ga18 0.00010 0.00282 -0.00017
Ga19 -0.00930 0.02524 -0.00687
Ga20 -0.01129 -0.00131 -0.00234
Ga21 0.00106 -0.01089 -0.00871
Ga22 -0.00422 -0.01137 0.00798
Ga23 0.00020 0.00122 0.00543
Ga24 -0.01831 0.00140 -0.00493
Ga25 0.01097 0.00406 -0.00631
Ga26 0.00259 -0.00363 -0.00536
Ba1 0.00632 0.00382 -0.00127
Ba2 0.00033 -0.00323 -0.00565
Ba3 0.00223 -0.00271 -0.00516
Ba4 0.00386 0.00190 0.00305
Ba5 0.00356 0.00665 0.00343
Ba6 0.00678 -0.02820 -0.00080
Ta1 -0.00795 0.01490 0.01170
Ta2 0.01762 0.02249 0.01954
Ta3 0.00665 0.06269 -0.00009
Ta4 -0.00772 -0.08286 -0.02523
Ta5 -0.00424 0.01378 0.00632
Ta6 0.01704 -0.12611 0.01095
Ta7 -0.00349 -0.03864 0.00645
Ta8 -0.00081 -0.08779 -0.00481

strain xz +2%
stress -0.0632 0.0488 -0.1885 -0.0003 0.9431 0.0007
Ga1 0.00762 -0.00022 -0.01825
Ga2 -0.00093 -0.00008 0.02441
Ga3 -0.02784 -0.00045 -0.02240
Ga4 0.05762 0.00051 -0.01624
Ga5 0.05367 0.00022 -0.00226
Ga6 -0.03325 -0.00050 -0.03848
Ga7 0.04757 0.00010 0.02358
Ga8 -0.01583 -0.00038 0.00380
Ga9 0.00530 0.00041 -0.00593
Ga10 0.00439 -0.00034 -0.02659
Ga11 -0.00536 -0.00030 0.01518
Ga12 0.04497 -0.00021 0.02523
Ga13 0.01070 -0.00032 -0.03051
Ga14 -0.01170 -0.00003 -0.00348
Ga15 -0.02197 -0.00057 -0.02242
Ga16 -0.02263 0.00042 -0.00676
Ga17 -0.00720 0.00004 0.00275
Ga18 0.01855 0.00007 0.03628
Ga19 0.00533 -0.00011 -0.03261
Ga20 0.00250 0.00015 -0.03352
Ga21 0.02779 0.00000 0.02524
Ga22 -0.03129 0.00046 -0.00077
Ga23 0.00051 -0.00015 0.03040
Ga24 -0.00982 0.00012 0.00657
Ga25 0.01450 -0.00003 -0.01766
Ga26 -0.08884 -0.00005 -0.01613
Ba1 -0.02323 -0.00023 0.05824
Ba2 0.00969 0.00042 -0.03727
Ba3 -0.01447 0.00012 0.08177
Ba4 -0.00426 -0.00001 0.03761
Ba5 0.00350 0.00010 0.02797
Ba6 -0.00255 0.00012 -0.05196
Ta1 0.07268 0.00009 0.10364
Ta2 -0.12608 0.00174 0.15863
Ta3 -0.01465 -0.00034 -0.00324
Ta4 -0.05600 0.00004 -0.03707
Ta5 -0.00252 0.00026 -0.14940
Ta6 0.10857 0.00001 -0.05023
Ta7 -0.01195 -0.00075 -0.00525
Ta8 0.03689 -0.00035 -0.03288

strain xz -2%
stress 0.0160 -0.0481 0.1336 -0.0003 -0.9070 0.0005
Ga1 0.00020 -0.00014 0.02366
Ga2 0.02384 -0.00001 -0.02377
Ga3 0.04144 -0.00051 0.04437
Ga4 -0.04829 0.00075 0.01381
Ga5 -0.07577 0.00020 -0.00900
Ga6 0.04539 -0.00045 0.04955
Ga7 -0.07732 0.00017 -0.01935
Ga8 -0.00559 -0.00042 0.00044
Ga9 -0.01802 0.00030 0.00610
Ga10 -0.01985 -0.00038 0.01594
Ga11 -0.00108 -0.00030 -0.00335
Ga12 -0.03240 0.00007 -0.02655
Ga13 -0.00858 -0.00032 0.02240
Ga14 0.02032 -0.00011 0.00524
Ga15 0.01092 -0.00066 0.01594
Ga16 0.02059 0.00034 -0.01002
Ga17 0.01916 0.00002 0.00009
Ga18 -0.02288 0.00006 -0.03644
Ga19 -0.02507 -0.00001 0.01404
Ga20 -0.03200 0.00016 0.02904
Ga21 -0.02509 -0.00028 -0.04406
Ga22 0.02749 0.00063 0.01940
Ga23 -0.00763 -0.00018 -0.02460
Ga24 -0.03055 0.00011 -0.01819
Ga25 0.00706 -0.00013 0.00549
Ga26 0.09079 -0.00006 0.00969
Ba1 0.03520 -0.00023 -0.05983
Ba2 -0.00479 0.00034 0.02388
Ba3 0.01283 0.00012 -0.08776
Ba4 0.01176 0.00015 -0.02850
Ba5 0.00554 0.00013 -0.02483
Ba6 0.01890 -0.00002 0.04644
Ta1 -0.09937 -0.00015 -0.09078
Ta2 0.17939 0.00219 -0.10386
Ta3 0.03279 -0.00061 0.00729
Ta4 0.06601 0.00009 -0.00552
Ta5 -0.01035 0.00024 0.15946
Ta6 -0.08233 -0.00005 0.06408
Ta7 0.00613 -0.00068 0.01894
Ta8 -0.04881 -0.00038 0.02114

strain xy +2%
stress -0.0276 -0.0443 -0.0163 -0.0052 0.0209 1.1693
Ga1 -0.00152 -0.07591 -0.00074
Ga2 0.00856 -0.00066 0.00178
Ga3 0.00582 -0.02699 0.00338
Ga4 0.00297 0.02406 -0.00618
Ga5 -0.00649 0.04749 -0.00434
Ga6 0.00362 -0.03099 0.00603
Ga7 -0.01297 0.10868 0.00807
Ga8 -0.01161 0.02814 0.00251
Ga9 -0.00606 0.00191 0.00160
Ga10 -0.00832 -0.00070 -0.00082
Ga11 -0.00366 0.00705 0.00355
Ga12 0.00423 0.01711 -0.00279
Ga13 -0.00206 -0.01794 -0.00090
Ga14 0.00883 -0.01710 0.00404
Ga15 -0.00649 0.03248 0.00010
Ga16 0.00101 -0.10650 -0.00683
Ga17 0.00636 -0.01413 -0.00186
Ga18 -0.00169 0.01979 0.00625
Ga19 -0.00741 0.00805 -0.01013
Ga20 -0.01275 -0.09235 -0.00322
Ga21 0.00022 0.09949 -0.00936
Ga22 0.00020 0.02552 0.00531
Ga23 -0.00190 -0.02964 0.00691
Ga24 -0.01559 0.02185 -0.01051
Ga25 0.00729 -0.01713 -0.00009
Ga26 -0.00222 -0.04231 -0.00670
Ba1 0.00862 0.02801 -0.00069
Ba2 0.00118 0.02921 -0.00430
Ba3 0.00386 -0.03020 -0.00405
Ba4 0.00303 -0.02812 0.00212
Ba5 0.00296 0.00079 0.00150
Ba6 0.00556 0.03013 -0.00120
Ta1 -0.01564 0.01860 0.00042
Ta2 0.02611 0.04725 0.02171
Ta3 0.01347 -0.02651 0.00072
Ta4 -0.00184 -0.02717 -0.01862
Ta5 -0.00877 -0.03565 -0.00086
Ta6 0.01210 0.05520 0.01448
Ta7 0.00449 -0.02843 0.01292
Ta8 -0.00349 -0.00239 -0.00921

strain xy -2%
stress -0.0278 -0.0445 -0.0165 0.0045 0.0207 -1.1681
Ga1 -0.00153 0.07555 -0.00056
Ga2 0.00820 0.00060 0.00168
Ga3 0.00543 0.02604 0.00363
Ga4 0.00286 -0.02285 -0.00599
Ga5 -0.00649 -0.04704 -0.00416
Ga6 0.00385 0.03004 0.00567
Ga7 -0.01301 -0.10845 0.00790
Ga8 -0.01147 -0.02895 0.00258
Ga9 -0.00585 -0.00119 0.00148
Ga10 -0.00830 -0.00005 -0.00065
Ga11 -0.00375 -0.00764 0.00365
Ga12 0.00436 -0.01724 -0.00234
Ga13 -0.00216 0.01732 -0.00128
Ga14 0.00868 0.01692 0.00433
Ga15 -0.00640 -0.03373 -0.00004
Ga16 0.00095 0.10728 -0.00696
Ga17 0.00620 0.01414 -0.00200
Ga18 -0.00140 -0.01968 0.00627
Ga19 -0.00720 -0.00821 -0.01007
Ga20 -0.01264 0.09264 -0.00323
Ga21 0.00069 -0.09963 -0.00947
Ga22 0.00018 -0.02442 0.00545
Ga23 -0.00174 0.02928 0.00690
Ga24 -0.01541 -0.02163 -0.01029
Ga25 0.00749 0.01697 -0.00025
Ga26 -0.00240 0.04222 -0.00665
Ba1 0.00844 -0.02844 -0.00062
Ba2 0.00105 -0.02842 -0.00450
Ba3 0.00327 0.03038 -0.00416
Ba4 0.00322 0.02828 0.00223
Ba5 0.00307 -0.00051 0.00167
Ba6 0.00547 -0.03004 -0.00138
Ta1 -0.01482 -0.01871 0.00059
Ta2 0.02533 -0.04347 0.02213
Ta3 0.01360 0.02557 0.00080
Ta4 -0.00172 0.02727 -0.01897
Ta5 -0.00906 0.03615 -0.00065
Ta6 0.01204 -0.05519 0.01437
Ta7 0.00449 0.02714 0.01228
Ta8 -0.00353 0.00170 -0.00938
```

### The squeezed cell

Its vectors, as rows in Å, are:

```
 0.0000   4.3769   0.0000
-1.2176   0.0000   8.0362
24.0907  -2.1885   0.0254
```

It returned this stress in GPa, positive in tension:

```
-0.8091   0.0006  -0.0012
 0.0006  -0.7980  -0.0008
-0.0012  -0.0008  -0.8053
```

So its pressure is +0.8034 GPa from the relaxed cell's 0.0007, at a volume -1.20% from it. The largest force left on an atom is 5.8 meV/Å. Its displaced cells returned these forces in eV/Å, with the shifts in Å:

```
at rest
Ga1 0.00050 -0.00003 0.00307
Ga2 0.00064 0.00025 -0.00072
Ga3 -0.00016 0.00039 0.00125
Ga4 0.00018 0.00048 0.00248
Ga5 0.00115 0.00011 -0.00189
Ga6 -0.00085 -0.00035 -0.00114
Ga7 -0.00009 0.00039 0.00185
Ga8 -0.00024 -0.00019 -0.00020
Ga9 -0.00092 -0.00026 -0.00074
Ga10 -0.00150 -0.00033 -0.00084
Ga11 -0.00014 -0.00038 0.00028
Ga12 0.00109 -0.00039 0.00038
Ga13 0.00034 -0.00053 -0.00062
Ga14 0.00050 0.00014 0.00186
Ga15 -0.00166 0.00031 -0.00102
Ga16 -0.00203 0.00027 -0.00162
Ga17 0.00109 0.00014 0.00066
Ga18 -0.00007 -0.00048 0.00060
Ga19 0.00072 -0.00019 0.00030
Ga20 -0.00221 0.00021 -0.00116
Ga21 0.00028 -0.00068 -0.00038
Ga22 0.00011 0.00139 0.00103
Ga23 0.00214 -0.00061 -0.00110
Ga24 0.00030 -0.00028 -0.00004
Ga25 -0.00043 0.00019 0.00036
Ga26 -0.00125 -0.00027 0.00059
Ba1 -0.00013 -0.00008 -0.00061
Ba2 -0.00008 0.00012 -0.00012
Ba3 0.00164 0.00016 -0.00067
Ba4 -0.00068 -0.00011 -0.00030
Ba5 -0.00027 0.00052 -0.00012
Ba6 -0.00128 -0.00076 0.00015
Ta1 0.00167 -0.00012 0.00181
Ta2 -0.00392 0.00202 -0.00102
Ta3 -0.00062 -0.00073 -0.00239
Ta4 -0.00114 -0.00015 -0.00242
Ta5 0.00207 -0.00024 -0.00191
Ta6 -0.00095 0.00059 0.00181
Ta7 0.00103 -0.00078 -0.00007
Ta8 0.00517 0.00025 0.00264

Ga1 moved by 0.01494 -0.00136 0.00002
Ga1 -0.06707 0.00948 0.00361
Ga2 0.00049 0.00024 -0.00089
Ga3 -0.00124 0.00040 0.00266
Ga4 0.01530 0.00103 0.00058
Ga5 0.00119 0.00013 -0.00218
Ga6 -0.00128 -0.00035 -0.00133
Ga7 -0.00035 0.00041 0.00174
Ga8 0.01227 -0.00263 0.00546
Ga9 -0.00213 -0.00027 -0.00134
Ga10 0.00296 -0.00006 0.00570
Ga11 0.00003 -0.00037 0.00041
Ga12 0.00113 -0.00039 0.00071
Ga13 -0.00414 0.00007 -0.00870
Ga14 0.00097 0.00014 0.00151
Ga15 -0.00188 0.00030 -0.00085
Ga16 -0.01039 -0.00355 0.00474
Ga17 0.00071 0.00024 0.00102
Ga18 -0.00035 -0.00048 0.00044
Ga19 0.00013 -0.00020 -0.00015
Ga20 -0.00538 0.00004 -0.00218
Ga21 -0.00035 -0.00077 -0.00012
Ga22 0.00015 0.00141 0.00107
Ga23 0.00442 -0.00072 -0.00210
Ga24 0.00033 -0.00027 -0.00001
Ga25 0.00174 0.00023 0.00010
Ga26 0.01473 -0.00025 -0.00461
Ba1 0.00097 -0.00007 0.00021
Ba2 0.00054 0.00012 -0.00058
Ba3 0.00169 0.00018 -0.00070
Ba4 -0.00137 -0.00013 0.00033
Ba5 0.00073 0.00046 -0.00258
Ba6 -0.00101 -0.00078 0.00020
Ta1 0.00019 0.00003 0.00197
Ta2 -0.00275 0.00245 0.00097
Ta3 -0.00060 -0.00066 -0.00081
Ta4 0.00636 -0.00058 0.00086
Ta5 0.01585 0.00031 0.00502
Ta6 -0.00195 0.00051 0.00192
Ta7 0.01546 -0.00590 -0.01427
Ta8 0.00390 0.00023 0.00221

Ga1 moved by -0.01494 0.00136 -0.00002
Ga1 0.06718 -0.00979 0.00291
Ga2 0.00080 0.00026 -0.00055
Ga3 0.00092 0.00038 -0.00014
Ga4 -0.01358 -0.00004 0.00388
Ga5 0.00110 0.00008 -0.00161
Ga6 -0.00044 -0.00036 -0.00096
Ga7 0.00016 0.00036 0.00197
Ga8 -0.01255 0.00202 -0.00556
Ga9 0.00031 -0.00024 -0.00014
Ga10 -0.00580 -0.00057 -0.00717
Ga11 -0.00030 -0.00038 0.00015
Ga12 0.00104 -0.00040 0.00004
Ga13 0.00470 -0.00113 0.00728
Ga14 0.00002 0.00014 0.00219
Ga15 -0.00145 0.00032 -0.00120
Ga16 0.00663 0.00422 -0.00783
Ga17 0.00149 0.00005 0.00031
Ga18 0.00021 -0.00047 0.00076
Ga19 0.00130 -0.00019 0.00073
Ga20 0.00098 0.00038 -0.00030
Ga21 0.00090 -0.00060 -0.00064
Ga22 0.00007 0.00137 0.00099
Ga23 -0.00022 -0.00051 -0.00011
Ga24 0.00027 -0.00029 -0.00008
Ga25 -0.00262 0.00015 0.00061
Ga26 -0.01806 -0.00030 0.00602
Ba1 -0.00114 -0.00010 -0.00142
Ba2 -0.00068 0.00012 0.00035
Ba3 0.00158 0.00014 -0.00063
Ba4 0.00003 -0.00009 -0.00093
Ba5 -0.00125 0.00058 0.00235
Ba6 -0.00155 -0.00073 0.00010
Ta1 0.00323 -0.00028 0.00171
Ta2 -0.00495 0.00158 -0.00303
Ta3 -0.00053 -0.00081 -0.00412
Ta4 -0.00868 0.00030 -0.00571
Ta5 -0.01213 -0.00080 -0.00936
Ta6 0.00005 0.00067 0.00167
Ta7 -0.01342 0.00467 0.01444
Ta8 0.00641 0.00027 0.00302

Ga1 moved by -0.00225 0.00000 0.01483
Ga1 0.01121 -0.00003 -0.06972
Ga2 0.00064 0.00025 -0.00070
Ga3 0.00102 0.00039 0.00074
Ga4 -0.00593 0.00048 -0.00091
Ga5 0.00099 0.00011 -0.00150
Ga6 -0.00096 -0.00036 -0.00134
Ga7 0.00019 0.00039 0.00158
Ga8 0.00313 -0.00019 -0.00380
Ga9 -0.00040 -0.00026 -0.00085
Ga10 0.00355 -0.00032 0.00080
Ga11 -0.00027 -0.00038 0.00025
Ga12 0.00093 -0.00038 0.00034
Ga13 -0.00533 -0.00054 0.01948
Ga14 0.00088 0.00014 0.00236
Ga15 -0.00172 0.00032 -0.00098
Ga16 0.00844 0.00027 0.00919
Ga17 0.00269 0.00014 0.00099
Ga18 0.00021 -0.00048 0.00088
Ga19 0.00130 -0.00019 0.00066
Ga20 -0.00432 0.00020 0.02080
Ga21 0.00075 -0.00069 -0.00065
Ga22 -0.00005 0.00139 0.00099
Ga23 0.00170 -0.00061 0.00053
Ga24 0.00052 -0.00028 -0.00018
Ga25 -0.00163 0.00018 0.00059
Ga26 -0.00717 -0.00027 -0.00060
Ba1 0.00153 -0.00008 -0.00047
Ba2 -0.00055 0.00011 0.00019
Ba3 0.00150 0.00016 -0.00035
Ba4 -0.00048 -0.00010 -0.00074
Ba5 -0.00097 0.00053 0.00308
Ba6 -0.00127 -0.00076 0.00009
Ta1 0.00165 -0.00011 0.00227
Ta2 -0.00715 0.00201 -0.00081
Ta3 -0.00051 -0.00072 0.00309
Ta4 0.00130 -0.00014 -0.00061
Ta5 0.00830 -0.00024 -0.00044
Ta6 -0.00036 0.00060 0.00216
Ta7 -0.01475 -0.00078 0.00904
Ta8 0.00140 0.00025 0.00454

Ga1 moved by 0.00225 0.00000 -0.01483
Ga1 -0.00982 -0.00003 0.07632
Ga2 0.00064 0.00025 -0.00075
Ga3 -0.00136 0.00039 0.00175
Ga4 0.00660 0.00048 0.00593
Ga5 0.00130 0.00010 -0.00229
Ga6 -0.00077 -0.00035 -0.00095
Ga7 -0.00036 0.00038 0.00211
Ga8 -0.00372 -0.00019 0.00327
Ga9 -0.00142 -0.00026 -0.00063
Ga10 -0.00649 -0.00034 -0.00250
Ga11 -0.00001 -0.00038 0.00031
Ga12 0.00124 -0.00040 0.00042
Ga13 0.00633 -0.00051 -0.02215
Ga14 0.00013 0.00014 0.00137
Ga15 -0.00161 0.00030 -0.00107
Ga16 -0.01288 0.00028 -0.01245
Ga17 -0.00049 0.00014 0.00033
Ga18 -0.00034 -0.00047 0.00032
Ga19 0.00015 -0.00019 -0.00005
Ga20 -0.00022 0.00022 -0.02166
Ga21 -0.00021 -0.00068 -0.00011
Ga22 0.00027 0.00140 0.00107
Ga23 0.00255 -0.00061 -0.00277
Ga24 0.00008 -0.00028 0.00009
Ga25 0.00075 0.00020 0.00014
Ga26 0.00473 -0.00027 0.00178
Ba1 -0.00179 -0.00008 -0.00077
Ba2 0.00039 0.00013 -0.00043
Ba3 0.00176 0.00016 -0.00098
Ba4 -0.00085 -0.00012 0.00014
Ba5 0.00047 0.00051 -0.00333
Ba6 -0.00128 -0.00076 0.00021
Ta1 0.00172 -0.00012 0.00135
Ta2 -0.00054 0.00203 -0.00124
Ta3 -0.00086 -0.00074 -0.00801
Ta4 -0.00352 -0.00015 -0.00421
Ta5 -0.00448 -0.00023 -0.00367
Ta6 -0.00149 0.00059 0.00143
Ta7 0.01646 -0.00077 -0.00906
Ta8 0.00892 0.00025 0.00072

Ga2 moved by 0.01494 -0.00136 0.00002
Ga1 0.00035 -0.00004 0.00304
Ga2 -0.03111 0.00771 -0.00445
Ga3 0.00016 0.00039 0.00125
Ga4 0.00009 0.00047 0.00224
Ga5 0.00147 0.00012 -0.00192
Ga6 -0.00078 -0.00045 -0.00146
Ga7 -0.00011 0.00039 0.00159
Ga8 -0.00034 -0.00020 -0.00036
Ga9 -0.00129 -0.00025 -0.00070
Ga10 -0.00160 -0.00032 -0.00064
Ga11 -0.00008 -0.00067 -0.00665
Ga12 0.00058 -0.00032 -0.00126
Ga13 0.00039 -0.00052 -0.00055
Ga14 0.00031 0.00014 0.00191
Ga15 0.01814 -0.00232 0.00229
Ga16 -0.00188 0.00026 -0.00166
Ga17 0.00105 0.00014 0.00041
Ga18 0.00278 -0.00035 0.00196
Ga19 0.00055 -0.00018 0.00019
Ga20 -0.00233 0.00021 -0.00114
Ga21 0.00016 -0.00068 -0.00022
Ga22 0.00171 0.00131 -0.00061
Ga23 0.00226 -0.00062 -0.00100
Ga24 -0.00601 -0.00404 -0.00128
Ga25 -0.00101 0.00018 0.00042
Ga26 -0.00115 -0.00026 0.00053
Ba1 0.00012 -0.00007 -0.00068
Ba2 0.00314 -0.00002 -0.00082
Ba3 0.00110 0.00013 0.00008
Ba4 0.00727 -0.00087 0.00585
Ba5 -0.00045 0.00052 -0.00004
Ba6 0.00166 -0.00066 0.00501
Ta1 0.00106 -0.00007 0.00151
Ta2 -0.00295 0.00199 -0.00081
Ta3 -0.00030 -0.00070 -0.00225
Ta4 -0.00125 -0.00014 -0.00251
Ta5 0.00185 -0.00023 -0.00186
Ta6 0.00001 0.00054 0.00202
Ta7 0.00116 -0.00078 0.00002
Ta8 0.00527 0.00027 0.00255

Ga2 moved by -0.01494 0.00136 -0.00002
Ga1 0.00066 -0.00002 0.00309
Ga2 0.03202 -0.00719 0.00275
Ga3 -0.00049 0.00039 0.00126
Ga4 0.00028 0.00049 0.00272
Ga5 0.00082 0.00009 -0.00186
Ga6 -0.00092 -0.00026 -0.00082
Ga7 -0.00006 0.00038 0.00211
Ga8 -0.00015 -0.00018 -0.00005
Ga9 -0.00055 -0.00026 -0.00078
Ga10 -0.00141 -0.00034 -0.00104
Ga11 -0.00029 -0.00007 0.00735
Ga12 0.00161 -0.00047 0.00202
Ga13 0.00028 -0.00054 -0.00069
Ga14 0.00070 0.00014 0.00181
Ga15 -0.02109 0.00273 -0.00421
Ga16 -0.00218 0.00029 -0.00158
Ga17 0.00112 0.00015 0.00092
Ga18 -0.00292 -0.00060 -0.00075
Ga19 0.00086 -0.00020 0.00041
Ga20 -0.00210 0.00020 -0.00118
Ga21 0.00040 -0.00069 -0.00054
Ga22 -0.00149 0.00146 0.00263
Ga23 0.00202 -0.00061 -0.00119
Ga24 0.00669 0.00363 0.00117
Ga25 0.00019 0.00020 0.00028
Ga26 -0.00136 -0.00027 0.00065
Ba1 -0.00038 -0.00009 -0.00054
Ba2 -0.00336 0.00025 0.00066
Ba3 0.00233 0.00018 -0.00144
Ba4 -0.00875 0.00070 -0.00663
Ba5 -0.00007 0.00052 -0.00021
Ba6 -0.00420 -0.00086 -0.00460
Ta1 0.00229 -0.00017 0.00212
Ta2 -0.00490 0.00204 -0.00122
Ta3 -0.00094 -0.00076 -0.00252
Ta4 -0.00102 -0.00015 -0.00231
Ta5 0.00231 -0.00024 -0.00196
Ta6 -0.00191 0.00065 0.00161
Ta7 0.00090 -0.00078 -0.00016
Ta8 0.00506 0.00023 0.00274

Ga2 moved by -0.00225 0.00000 0.01483
Ga1 0.00035 -0.00003 0.00307
Ga2 0.00186 0.00026 -0.09570
Ga3 -0.00061 0.00038 0.00065
Ga4 0.00019 0.00047 0.00238
Ga5 0.00126 0.00010 -0.00174
Ga6 -0.00130 -0.00035 -0.00007
Ga7 0.00031 0.00038 0.00145
Ga8 -0.00033 -0.00020 -0.00019
Ga9 -0.00093 -0.00025 -0.00073
Ga10 -0.00145 -0.00032 -0.00062
Ga11 -0.00950 -0.00038 0.04630
Ga12 0.00109 -0.00038 0.00060
Ga13 0.00031 -0.00053 -0.00066
Ga14 0.00045 0.00014 0.00189
Ga15 0.00597 0.00029 -0.00178
Ga16 -0.00205 0.00028 -0.00175
Ga17 0.00116 0.00014 0.00039
Ga18 0.00168 -0.00048 0.00100
Ga19 0.00092 -0.00019 0.00047
Ga20 -0.00206 0.00021 -0.00124
Ga21 0.00028 -0.00069 -0.00051
Ga22 -0.00344 0.00139 0.00041
Ga23 0.00233 -0.00062 -0.00084
Ga24 -0.01023 -0.00028 0.02790
Ga25 -0.00068 0.00018 0.00081
Ga26 -0.00110 -0.00027 0.00060
Ba1 0.00004 -0.00008 -0.00052
Ba2 -0.00055 0.00012 0.00149
Ba3 0.00178 0.00015 -0.00045
Ba4 0.00599 -0.00010 0.00184
Ba5 -0.00043 0.00053 -0.00014
Ba6 0.00675 -0.00075 0.01716
Ta1 0.00020 -0.00011 0.00154
Ta2 -0.00365 0.00202 -0.00045
Ta3 -0.00055 -0.00073 -0.00237
Ta4 -0.00108 -0.00016 -0.00243
Ta5 0.00197 -0.00023 -0.00195
Ta6 -0.00090 0.00059 0.00183
Ta7 0.00096 -0.00078 -0.00006
Ta8 0.00498 0.00025 0.00242

Ga2 moved by 0.00225 0.00000 -0.01483
Ga1 0.00065 -0.00003 0.00306
Ga2 -0.00071 0.00024 0.09641
Ga3 0.00028 0.00040 0.00185
Ga4 0.00018 0.00049 0.00258
Ga5 0.00104 0.00011 -0.00204
Ga6 -0.00040 -0.00036 -0.00222
Ga7 -0.00049 0.00039 0.00225
Ga8 -0.00015 -0.00019 -0.00022
Ga9 -0.00091 -0.00026 -0.00076
Ga10 -0.00156 -0.00033 -0.00106
Ga11 0.00963 -0.00037 -0.04863
Ga12 0.00108 -0.00041 0.00016
Ga13 0.00037 -0.00053 -0.00059
Ga14 0.00056 0.00014 0.00183
Ga15 -0.00946 0.00032 -0.00033
Ga16 -0.00202 0.00027 -0.00149
Ga17 0.00101 0.00015 0.00094
Ga18 -0.00182 -0.00047 0.00019
Ga19 0.00052 -0.00019 0.00014
Ga20 -0.00236 0.00020 -0.00109
Ga21 0.00028 -0.00068 -0.00025
Ga22 0.00360 0.00139 0.00166
Ga23 0.00195 -0.00061 -0.00135
Ga24 0.01059 -0.00028 -0.02765
Ga25 -0.00018 0.00019 -0.00008
Ga26 -0.00141 -0.00027 0.00058
Ba1 -0.00030 -0.00009 -0.00070
Ba2 0.00033 0.00012 -0.00168
Ba3 0.00150 0.00017 -0.00088
Ba4 -0.00747 -0.00012 -0.00246
Ba5 -0.00010 0.00051 -0.00011
Ba6 -0.00897 -0.00077 -0.01645
Ta1 0.00318 -0.00013 0.00209
Ta2 -0.00421 0.00201 -0.00159
Ta3 -0.00069 -0.00073 -0.00240
Ta4 -0.00119 -0.00013 -0.00240
Ta5 0.00220 -0.00024 -0.00186
Ta6 -0.00102 0.00060 0.00180
Ta7 0.00111 -0.00077 -0.00010
Ta8 0.00535 0.00026 0.00288

Ga3 moved by 0.01494 -0.00136 0.00002
Ga1 -0.00057 -0.00002 0.00411
Ga2 0.00097 0.00026 -0.00113
Ga3 -0.05439 0.00653 -0.00824
Ga4 0.00104 0.00043 0.00336
Ga5 0.00127 0.00011 -0.00177
Ga6 -0.00078 -0.00035 -0.00103
Ga7 0.00008 0.00039 0.00161
Ga8 0.00038 -0.00022 0.00003
Ga9 -0.00864 -0.00416 0.00136
Ga10 -0.00160 -0.00031 -0.00161
Ga11 -0.00062 -0.00040 0.00028
Ga12 0.00104 -0.00040 0.00043
Ga13 0.00152 -0.00052 -0.00102
Ga14 0.00049 0.00015 0.00207
Ga15 -0.00189 0.00032 -0.00075
Ga16 -0.00193 0.00029 -0.00171
Ga17 0.00337 0.00001 0.00034
Ga18 0.00168 -0.00047 0.00149
Ga19 0.00334 -0.00009 0.00238
Ga20 -0.00268 0.00019 -0.00111
Ga21 0.00012 -0.00070 -0.00037
Ga22 0.00038 0.00140 0.00054
Ga23 0.02987 0.00019 0.01164
Ga24 0.00166 -0.00027 0.00007
Ga25 -0.00435 -0.00051 -0.00440
Ga26 -0.00106 -0.00025 0.00050
Ba1 0.01257 -0.00138 -0.00507
Ba2 0.00493 0.00015 -0.00500
Ba3 0.00206 0.00017 -0.00072
Ba4 0.00676 -0.00104 0.00497
Ba5 0.00039 0.00046 -0.00018
Ba6 -0.00134 -0.00077 0.00022
Ta1 0.00183 -0.00013 0.00124
Ta2 -0.00248 0.00202 -0.00111
Ta3 -0.00091 -0.00077 -0.00323
Ta4 -0.00126 -0.00016 -0.00274
Ta5 0.00288 -0.00025 -0.00179
Ta6 -0.00084 0.00059 0.00223
Ta7 0.00054 -0.00074 0.00089
Ta8 0.00619 0.00028 0.00320

Ga3 moved by -0.01494 0.00136 -0.00002
Ga1 0.00158 -0.00004 0.00204
Ga2 0.00031 0.00025 -0.00032
Ga3 0.05488 -0.00577 0.01170
Ga4 -0.00070 0.00053 0.00157
Ga5 0.00103 0.00010 -0.00202
Ga6 -0.00093 -0.00036 -0.00125
Ga7 -0.00026 0.00038 0.00209
Ga8 -0.00087 -0.00017 -0.00045
Ga9 0.00686 0.00369 -0.00273
Ga10 -0.00144 -0.00035 -0.00006
Ga11 0.00034 -0.00035 0.00028
Ga12 0.00114 -0.00039 0.00032
Ga13 -0.00086 -0.00054 -0.00025
Ga14 0.00051 0.00013 0.00165
Ga15 -0.00142 0.00030 -0.00130
Ga16 -0.00212 0.00026 -0.00152
Ga17 -0.00123 0.00028 0.00106
Ga18 -0.00183 -0.00048 -0.00029
Ga19 -0.00200 -0.00030 -0.00180
Ga20 -0.00173 0.00022 -0.00121
Ga21 0.00043 -0.00068 -0.00039
Ga22 -0.00016 0.00139 0.00151
Ga23 -0.02647 -0.00144 -0.01495
Ga24 -0.00108 -0.00028 -0.00016
Ga25 0.00368 0.00088 0.00500
Ga26 -0.00144 -0.00029 0.00067
Ba1 -0.01316 0.00130 0.00395
Ba2 -0.00491 0.00010 0.00451
Ba3 0.00122 0.00015 -0.00061
Ba4 -0.00798 0.00075 -0.00533
Ba5 -0.00087 0.00059 -0.00006
Ba6 -0.00123 -0.00075 0.00009
Ta1 0.00152 -0.00010 0.00237
Ta2 -0.00533 0.00202 -0.00092
Ta3 -0.00031 -0.00070 -0.00154
Ta4 -0.00103 -0.00013 -0.00209
Ta5 0.00126 -0.00022 -0.00204
Ta6 -0.00103 0.00060 0.00141
Ta7 0.00151 -0.00081 -0.00103
Ta8 0.00413 0.00023 0.00209

Ga3 moved by -0.00225 0.00000 0.01483
Ga1 0.00205 -0.00003 0.00261
Ga2 0.00059 0.00024 -0.00126
Ga3 -0.00136 0.00039 -0.08934
Ga4 -0.00054 0.00048 0.00264
Ga5 0.00106 0.00011 -0.00180
Ga6 -0.00085 -0.00036 -0.00139
Ga7 -0.00015 0.00039 0.00168
Ga8 -0.00125 -0.00019 -0.00116
Ga9 -0.00985 -0.00026 0.02629
Ga10 -0.00243 -0.00033 -0.00100
Ga11 -0.00033 -0.00038 0.00066
Ga12 0.00100 -0.00039 0.00037
Ga13 0.00059 -0.00052 0.00004
Ga14 0.00064 0.00013 0.00162
Ga15 -0.00181 0.00032 -0.00099
Ga16 -0.00192 0.00027 -0.00110
Ga17 -0.00038 0.00015 0.00329
Ga18 0.00064 -0.00048 0.00059
Ga19 0.00132 -0.00019 -0.00072
Ga20 -0.00211 0.00020 -0.00128
Ga21 0.00048 -0.00070 -0.00044
Ga22 0.00000 0.00140 0.00093
Ga23 0.02431 -0.00060 0.01569
Ga24 0.00071 -0.00027 0.00049
Ga25 -0.00426 0.00018 0.02861
Ga26 -0.00097 -0.00027 0.00078
Ba1 -0.00735 -0.00009 -0.00071
Ba2 -0.01042 0.00013 0.01056
Ba3 0.00161 0.00016 -0.00069
Ba4 0.00836 -0.00012 0.00482
Ba5 0.00221 0.00052 0.00119
Ba6 -0.00124 -0.00077 0.00035
Ta1 0.00166 -0.00012 0.00209
Ta2 -0.00447 0.00202 -0.00067
Ta3 -0.00092 -0.00073 -0.00159
Ta4 -0.00108 -0.00014 -0.00203
Ta5 0.00128 -0.00026 -0.00220
Ta6 -0.00066 0.00060 0.00186
Ta7 0.00041 -0.00078 -0.00087
Ta8 0.00544 0.00025 0.00209

Ga3 moved by 0.00225 0.00000 -0.01483
Ga1 -0.00106 -0.00003 0.00351
Ga2 0.00070 0.00026 -0.00019
Ga3 0.00179 0.00039 0.09072
Ga4 0.00094 0.00048 0.00231
Ga5 0.00124 0.00010 -0.00198
Ga6 -0.00086 -0.00035 -0.00089
Ga7 -0.00002 0.00038 0.00202
Ga8 0.00078 -0.00020 0.00076
Ga9 0.00779 -0.00025 -0.02820
Ga10 -0.00056 -0.00033 -0.00072
Ga11 0.00006 -0.00038 -0.00009
Ga12 0.00117 -0.00040 0.00039
Ga13 0.00008 -0.00054 -0.00130
Ga14 0.00037 0.00015 0.00210
Ga15 -0.00151 0.00030 -0.00106
Ga16 -0.00213 0.00028 -0.00213
Ga17 0.00257 0.00014 -0.00185
Ga18 -0.00079 -0.00047 0.00061
Ga19 0.00009 -0.00019 0.00130
Ga20 -0.00234 0.00021 -0.00104
Ga21 0.00008 -0.00067 -0.00032
Ga22 0.00022 0.00139 0.00113
Ga23 -0.02067 -0.00063 -0.01823
Ga24 -0.00012 -0.00028 -0.00057
Ga25 0.00305 0.00019 -0.02576
Ga26 -0.00154 -0.00027 0.00040
Ba1 0.00704 -0.00007 -0.00055
Ba2 0.01064 0.00011 -0.01110
Ba3 0.00166 0.00016 -0.00064
Ba4 -0.00962 -0.00011 -0.00540
Ba5 -0.00271 0.00053 -0.00142
Ba6 -0.00132 -0.00075 -0.00005
Ta1 0.00169 -0.00012 0.00154
Ta2 -0.00336 0.00201 -0.00138
Ta3 -0.00029 -0.00074 -0.00318
Ta4 -0.00121 -0.00015 -0.00280
Ta5 0.00287 -0.00021 -0.00161
Ta6 -0.00123 0.00059 0.00178
Ta7 0.00164 -0.00077 0.00074
Ta8 0.00488 0.00025 0.00318

Ga4 moved by 0.01494 -0.00136 0.00002
Ga1 0.01438 0.00048 -0.00086
Ga2 0.00055 0.00024 -0.00073
Ga3 0.00073 0.00034 0.00065
Ga4 -0.07563 0.00235 0.00413
Ga5 0.00125 0.00012 -0.00194
Ga6 -0.00079 -0.00038 -0.00115
Ga7 -0.00020 0.00038 0.00178
Ga8 0.00902 -0.00202 -0.00615
Ga9 -0.00182 -0.00015 0.00044
Ga10 0.00360 0.00079 -0.00759
Ga11 -0.00036 -0.00037 0.00025
Ga12 0.00093 -0.00039 0.00038
Ga13 0.01978 -0.00059 0.01474
Ga14 0.00090 0.00012 0.00151
Ga15 -0.00172 0.00031 -0.00101
Ga16 0.00107 0.00021 -0.00256
Ga17 -0.00001 0.00016 0.00223
Ga18 0.00010 -0.00047 0.00062
Ga19 0.00119 -0.00025 -0.00031
Ga20 -0.00223 0.00006 -0.00055
Ga21 0.00030 -0.00063 -0.00034
Ga22 -0.00002 0.00137 0.00100
Ga23 0.01472 -0.00095 -0.00282
Ga24 0.00043 -0.00027 -0.00001
Ga25 -0.00112 0.00020 0.00087
Ga26 -0.00098 -0.00027 0.00089
Ba1 0.01023 -0.00076 0.01037
Ba2 0.00048 0.00015 0.00014
Ba3 0.00183 0.00017 -0.00067
Ba4 -0.00055 -0.00014 -0.00080
Ba5 -0.00236 0.00003 -0.00466
Ba6 -0.00122 -0.00075 0.00016
Ta1 0.00169 -0.00015 0.00161
Ta2 -0.00486 0.00184 -0.00124
Ta3 -0.00211 -0.00080 -0.00609
Ta4 0.00080 -0.00007 -0.00220
Ta5 0.00136 -0.00040 -0.00277
Ta6 -0.00093 0.00059 0.00211
Ta7 0.00448 -0.00037 -0.00147
Ta8 0.00710 0.00026 0.00199

Ga4 moved by -0.01494 0.00136 -0.00002
Ga1 -0.01451 -0.00057 0.00741
Ga2 0.00074 0.00026 -0.00072
Ga3 -0.00101 0.00045 0.00188
Ga4 0.07665 -0.00139 0.00130
Ga5 0.00105 0.00009 -0.00184
Ga6 -0.00091 -0.00033 -0.00113
Ga7 0.00003 0.00039 0.00192
Ga8 -0.00946 0.00176 0.00598
Ga9 0.00001 -0.00036 -0.00193
Ga10 -0.00653 -0.00147 0.00582
Ga11 0.00008 -0.00038 0.00031
Ga12 0.00124 -0.00040 0.00038
Ga13 -0.01968 -0.00050 -0.01688
Ga14 0.00011 0.00016 0.00221
Ga15 -0.00161 0.00031 -0.00103
Ga16 -0.00522 0.00034 -0.00068
Ga17 0.00222 0.00013 -0.00093
Ga18 -0.00023 -0.00048 0.00058
Ga19 0.00022 -0.00014 0.00093
Ga20 -0.00219 0.00035 -0.00181
Ga21 0.00026 -0.00074 -0.00042
Ga22 0.00025 0.00141 0.00106
Ga23 -0.00957 -0.00027 0.00028
Ga24 0.00018 -0.00029 -0.00007
Ga25 0.00029 0.00018 -0.00019
Ga26 -0.00151 -0.00027 0.00027
Ba1 -0.01031 0.00054 -0.01138
Ba2 -0.00065 0.00009 -0.00039
Ba3 0.00144 0.00015 -0.00066
Ba4 -0.00082 -0.00009 0.00020
Ba5 0.00180 0.00100 0.00443
Ba6 -0.00134 -0.00077 0.00013
Ta1 0.00165 -0.00008 0.00201
Ta2 -0.00292 0.00220 -0.00081
Ta3 0.00090 -0.00065 0.00134
Ta4 -0.00311 -0.00022 -0.00263
Ta5 0.00268 -0.00007 -0.00111
Ta6 -0.00094 0.00060 0.00151
Ta7 -0.00254 -0.00118 0.00134
Ta8 0.00322 0.00025 0.00334

Ga4 moved by -0.00225 0.00000 0.01483
Ga1 -0.00332 -0.00004 -0.00002
Ga2 0.00042 0.00025 -0.00086
Ga3 0.00057 0.00040 0.00166
Ga4 0.01352 0.00047 -0.06818
Ga5 0.00102 0.00010 -0.00180
Ga6 -0.00088 -0.00035 -0.00107
Ga7 0.00006 0.00038 0.00187
Ga8 -0.01499 -0.00019 0.00882
Ga9 -0.00061 -0.00026 -0.00007
Ga10 0.00197 -0.00032 0.02417
Ga11 -0.00016 -0.00037 0.00042
Ga12 0.00136 -0.00039 0.00034
Ga13 0.00567 -0.00053 0.01070
Ga14 0.00069 0.00013 0.00162
Ga15 -0.00186 0.00031 -0.00077
Ga16 -0.00228 0.00029 -0.00124
Ga17 -0.00193 0.00015 -0.00007
Ga18 0.00027 -0.00048 0.00064
Ga19 0.00065 -0.00020 0.00045
Ga20 -0.00043 0.00018 -0.00242
Ga21 0.00027 -0.00067 -0.00032
Ga22 0.00013 0.00139 0.00080
Ga23 -0.00036 -0.00062 0.00375
Ga24 0.00061 -0.00027 0.00003
Ga25 0.00124 0.00020 -0.00038
Ga26 -0.00244 -0.00028 -0.00011
Ba1 0.00385 -0.00008 0.00205
Ba2 -0.00067 0.00011 -0.00019
Ba3 0.00157 0.00015 -0.00051
Ba4 -0.00085 -0.00010 0.00045
Ba5 -0.00254 0.00053 0.01458
Ba6 -0.00128 -0.00076 0.00007
Ta1 0.00198 -0.00011 0.00198
Ta2 -0.00406 0.00201 -0.00109
Ta3 -0.00013 -0.00071 0.00212
Ta4 -0.00175 -0.00015 -0.00165
Ta5 0.00035 -0.00024 -0.00185
Ta6 -0.00079 0.00061 0.00145
Ta7 0.00167 -0.00078 0.00130
Ta8 0.00348 0.00025 0.00330

Ga4 moved by 0.00225 0.00000 -0.01483
Ga1 0.00429 -0.00002 0.00608
Ga2 0.00086 0.00025 -0.00059
Ga3 -0.00094 0.00038 0.00088
Ga4 -0.01233 0.00049 0.07238
Ga5 0.00129 0.00011 -0.00199
Ga6 -0.00083 -0.00036 -0.00121
Ga7 -0.00023 0.00039 0.00184
Ga8 0.01402 -0.00019 -0.00914
Ga9 -0.00121 -0.00025 -0.00143
Ga10 -0.00509 -0.00034 -0.02427
Ga11 -0.00011 -0.00038 0.00015
Ga12 0.00083 -0.00039 0.00041
Ga13 -0.00565 -0.00052 -0.01240
Ga14 0.00031 0.00015 0.00209
Ga15 -0.00146 0.00031 -0.00128
Ga16 -0.00177 0.00026 -0.00197
Ga17 0.00408 0.00013 0.00136
Ga18 -0.00041 -0.00047 0.00056
Ga19 0.00077 -0.00018 0.00015
Ga20 -0.00399 0.00023 0.00007
Ga21 0.00029 -0.00070 -0.00044
Ga22 0.00009 0.00139 0.00126
Ga23 0.00476 -0.00061 -0.00599
Ga24 0.00000 -0.00028 -0.00011
Ga25 -0.00208 0.00018 0.00107
Ga26 -0.00012 -0.00026 0.00128
Ba1 -0.00395 -0.00008 -0.00328
Ba2 0.00052 0.00013 -0.00006
Ba3 0.00171 0.00017 -0.00082
Ba4 -0.00049 -0.00012 -0.00105
Ba5 0.00215 0.00052 -0.01524
Ba6 -0.00128 -0.00076 0.00023
Ta1 0.00139 -0.00013 0.00164
Ta2 -0.00378 0.00202 -0.00096
Ta3 -0.00105 -0.00075 -0.00687
Ta4 -0.00053 -0.00014 -0.00319
Ta5 0.00387 -0.00023 -0.00196
Ta6 -0.00113 0.00058 0.00217
Ta7 0.00038 -0.00077 -0.00140
Ta8 0.00685 0.00025 0.00203

Ga5 moved by 0.01494 -0.00136 0.00002
Ga1 0.00054 0.00000 0.00292
Ga2 0.00096 0.00027 -0.00057
Ga3 -0.00005 0.00039 0.00118
Ga4 0.00028 0.00048 0.00235
Ga5 -0.10800 0.01423 -0.02613
Ga6 0.00213 -0.00044 -0.00375
Ga7 -0.00056 0.00025 -0.00280
Ga8 -0.00016 -0.00019 -0.00043
Ga9 -0.00083 -0.00025 -0.00080
Ga10 -0.00147 -0.00031 -0.00081
Ga11 -0.00036 -0.00039 0.00011
Ga12 0.02670 -0.00493 0.00654
Ga13 0.00032 -0.00055 -0.00070
Ga14 0.00634 0.00027 0.00180
Ga15 -0.00165 0.00032 -0.00188
Ga16 -0.00254 0.00029 -0.00244
Ga17 0.00117 0.00016 0.00081
Ga18 0.00061 -0.00050 0.00071
Ga19 0.00076 -0.00020 0.00045
Ga20 -0.00229 0.00021 -0.00096
Ga21 0.00064 -0.00064 -0.00083
Ga22 0.00110 0.00138 0.00108
Ga23 0.00228 -0.00062 -0.00104
Ga24 0.00019 -0.00027 0.00011
Ga25 -0.00047 0.00020 0.00041
Ga26 0.00050 -0.00029 0.00141
Ba1 -0.00008 -0.00008 -0.00050
Ba2 -0.00032 0.00012 -0.00005
Ba3 0.00575 0.00003 0.00676
Ba4 -0.00090 -0.00012 -0.00055
Ba5 -0.00043 0.00052 -0.00002
Ba6 0.00071 -0.00062 -0.00024
Ta1 -0.00248 -0.00359 0.00221
Ta2 -0.00460 0.00212 0.00201
Ta3 0.00033 -0.00069 -0.00224
Ta4 0.05476 -0.00009 0.03250
Ta5 0.00622 -0.00022 -0.00030
Ta6 0.01091 -0.00554 -0.01649
Ta7 -0.00077 -0.00085 -0.00215
Ta8 0.00478 0.00013 0.00233

Ga5 moved by -0.01494 0.00136 -0.00002
Ga1 0.00044 -0.00006 0.00321
Ga2 0.00031 0.00024 -0.00089
Ga3 -0.00029 0.00038 0.00132
Ga4 0.00009 0.00048 0.00260
Ga5 0.10806 -0.01389 0.02151
Ga6 -0.00380 -0.00026 0.00147
Ga7 0.00041 0.00050 0.00646
Ga8 -0.00031 -0.00020 0.00002
Ga9 -0.00100 -0.00026 -0.00069
Ga10 -0.00154 -0.00035 -0.00087
Ga11 0.00009 -0.00037 0.00044
Ga12 -0.02458 0.00450 -0.00599
Ga13 0.00037 -0.00050 -0.00055
Ga14 -0.00531 0.00002 0.00186
Ga15 -0.00172 0.00031 -0.00017
Ga16 -0.00148 0.00027 -0.00078
Ga17 0.00100 0.00013 0.00051
Ga18 -0.00075 -0.00046 0.00049
Ga19 0.00066 -0.00019 0.00015
Ga20 -0.00212 0.00021 -0.00137
Ga21 -0.00014 -0.00073 0.00009
Ga22 -0.00093 0.00140 0.00097
Ga23 0.00200 -0.00061 -0.00116
Ga24 0.00042 -0.00028 -0.00020
Ga25 -0.00038 0.00018 0.00032
Ga26 -0.00300 -0.00025 -0.00026
Ba1 -0.00018 -0.00008 -0.00072
Ba2 0.00018 0.00012 -0.00019
Ba3 -0.00240 0.00028 -0.00807
Ba4 -0.00043 -0.00011 -0.00004
Ba5 -0.00011 0.00052 -0.00023
Ba6 -0.00358 -0.00089 0.00062
Ta1 0.00577 0.00323 0.00124
Ta2 -0.00330 0.00191 -0.00398
Ta3 -0.00157 -0.00077 -0.00254
Ta4 -0.05467 -0.00017 -0.03567
Ta5 -0.00202 -0.00025 -0.00349
Ta6 -0.01258 0.00632 0.01965
Ta7 0.00282 -0.00071 0.00200
Ta8 0.00558 0.00038 0.00293

Ga5 moved by -0.00225 0.00000 0.01483
Ga1 0.00020 -0.00003 0.00343
Ga2 0.00056 0.00025 -0.00060
Ga3 -0.00006 0.00038 0.00137
Ga4 0.00012 0.00048 0.00258
Ga5 -0.00642 0.00011 -0.09752
Ga6 -0.00586 -0.00035 0.00116
Ga7 -0.00879 0.00039 0.02918
Ga8 0.00020 -0.00019 -0.00045
Ga9 -0.00098 -0.00025 -0.00074
Ga10 -0.00154 -0.00034 -0.00095
Ga11 0.00009 -0.00038 0.00027
Ga12 0.00384 -0.00039 -0.00345
Ga13 0.00059 -0.00054 -0.00098
Ga14 -0.00591 0.00014 0.00263
Ga15 -0.00269 0.00031 -0.00090
Ga16 -0.00287 0.00027 -0.00212
Ga17 0.00105 0.00014 0.00062
Ga18 -0.00001 -0.00047 0.00048
Ga19 0.00079 -0.00020 0.00030
Ga20 -0.00215 0.00020 -0.00116
Ga21 0.00033 -0.00069 0.00059
Ga22 -0.00018 0.00140 0.00202
Ga23 0.00208 -0.00062 -0.00122
Ga24 -0.00010 -0.00028 -0.00012
Ga25 -0.00046 0.00020 0.00031
Ga26 -0.00022 -0.00028 0.00020
Ba1 -0.00023 -0.00008 -0.00055
Ba2 -0.00012 0.00012 -0.00035
Ba3 0.01265 0.00016 0.02394
Ba4 -0.00055 -0.00011 -0.00014
Ba5 -0.00023 0.00053 0.00017
Ba6 -0.00101 -0.00077 0.00053
Ta1 0.01170 -0.00011 0.01800
Ta2 -0.00540 0.00203 0.00353
Ta3 -0.00198 -0.00073 -0.00221
Ta4 0.02077 -0.00015 0.00402
Ta5 0.00073 -0.00022 -0.00466
Ta6 -0.01453 0.00058 0.02180
Ta7 0.00059 -0.00078 -0.00175
Ta8 0.00598 0.00024 0.00274

Ga5 moved by 0.00225 0.00000 -0.01483
Ga1 0.00078 -0.00003 0.00269
Ga2 0.00072 0.00025 -0.00084
Ga3 -0.00027 0.00040 0.00113
Ga4 0.00024 0.00048 0.00237
Ga5 0.00815 0.00010 0.09201
Ga6 0.00411 -0.00036 -0.00336
Ga7 0.00828 0.00038 -0.02377
Ga8 -0.00067 -0.00020 0.00005
Ga9 -0.00086 -0.00026 -0.00075
Ga10 -0.00147 -0.00031 -0.00073
Ga11 -0.00038 -0.00037 0.00029
Ga12 -0.00134 -0.00040 0.00426
Ga13 0.00010 -0.00052 -0.00026
Ga14 0.00691 0.00014 0.00116
Ga15 -0.00064 0.00031 -0.00114
Ga16 -0.00123 0.00027 -0.00112
Ga17 0.00113 0.00015 0.00071
Ga18 -0.00012 -0.00048 0.00072
Ga19 0.00065 -0.00019 0.00031
Ga20 -0.00227 0.00021 -0.00116
Ga21 0.00017 -0.00068 -0.00134
Ga22 0.00039 0.00138 0.00005
Ga23 0.00220 -0.00061 -0.00097
Ga24 0.00070 -0.00027 0.00003
Ga25 -0.00040 0.00018 0.00040
Ga26 -0.00229 -0.00026 0.00097
Ba1 -0.00004 -0.00009 -0.00067
Ba2 -0.00003 0.00012 0.00010
Ba3 -0.00984 0.00016 -0.02600
Ba4 -0.00079 -0.00012 -0.00046
Ba5 -0.00030 0.00051 -0.00041
Ba6 -0.00154 -0.00075 -0.00023
Ta1 -0.00803 -0.00013 -0.01408
Ta2 -0.00238 0.00201 -0.00558
Ta3 0.00077 -0.00073 -0.00257
Ta4 -0.02257 -0.00015 -0.00891
Ta5 0.00344 -0.00025 0.00086
Ta6 0.01297 0.00060 -0.01791
Ta7 0.00148 -0.00078 0.00163
Ta8 0.00429 0.00026 0.00253

Ga6 moved by 0.01494 -0.00136 0.00002
Ga1 0.00008 0.00000 0.00290
Ga2 0.00073 0.00017 -0.00116
Ga3 -0.00009 0.00039 0.00127
Ga4 0.00024 0.00046 0.00246
Ga5 0.00412 0.00002 -0.00645
Ga6 -0.13404 0.00579 0.01021
Ga7 0.02504 -0.00339 0.00744
Ga8 -0.00052 -0.00021 -0.00022
Ga9 -0.00089 -0.00025 -0.00077
Ga10 -0.00152 -0.00033 -0.00082
Ga11 -0.00057 -0.00027 0.00053
Ga12 0.00613 -0.00041 -0.00460
Ga13 0.00002 -0.00055 -0.00054
Ga14 0.00015 0.00015 0.00155
Ga15 -0.00193 0.00027 -0.00071
Ga16 -0.00211 0.00030 -0.00170
Ga17 0.00106 0.00013 0.00064
Ga18 0.00165 -0.00060 0.00122
Ga19 0.00066 -0.00018 0.00029
Ga20 -0.00243 0.00021 -0.00114
Ga21 0.00423 -0.00042 0.00587
Ga22 0.02838 0.00100 -0.00982
Ga23 0.00217 -0.00062 -0.00117
Ga24 -0.00002 -0.00018 -0.00031
Ga25 -0.00034 0.00017 0.00034
Ga26 -0.00012 -0.00022 0.00056
Ba1 -0.00010 -0.00007 -0.00056
Ba2 -0.00015 0.00011 -0.00041
Ba3 0.00059 -0.00048 -0.00462
Ba4 -0.00040 -0.00007 -0.00029
Ba5 -0.00015 0.00053 -0.00007
Ba6 0.01110 -0.00305 0.01649
Ta1 0.05167 0.00089 -0.00946
Ta2 -0.00129 0.00212 -0.00158
Ta3 -0.00014 -0.00072 -0.00220
Ta4 -0.00089 -0.00017 -0.00282
Ta5 0.00244 -0.00034 -0.00100
Ta6 0.00028 0.00038 -0.00326
Ta7 0.00137 -0.00077 -0.00017
Ta8 0.00554 0.00022 0.00410

Ga6 moved by -0.01494 0.00136 -0.00002
Ga1 0.00092 -0.00006 0.00322
Ga2 0.00058 0.00033 -0.00028
Ga3 -0.00024 0.00039 0.00124
Ga4 0.00012 0.00050 0.00249
Ga5 -0.00181 0.00019 0.00268
Ga6 0.13075 -0.00633 -0.01254
Ga7 -0.02477 0.00385 -0.00361
Ga8 0.00004 -0.00017 -0.00019
Ga9 -0.00095 -0.00026 -0.00072
Ga10 -0.00150 -0.00033 -0.00085
Ga11 0.00025 -0.00048 0.00005
Ga12 -0.00394 -0.00037 0.00527
Ga13 0.00066 -0.00051 -0.00069
Ga14 0.00086 0.00013 0.00218
Ga15 -0.00147 0.00034 -0.00126
Ga16 -0.00194 0.00026 -0.00154
Ga17 0.00111 0.00016 0.00069
Ga18 -0.00181 -0.00035 -0.00006
Ga19 0.00078 -0.00021 0.00032
Ga20 -0.00200 0.00020 -0.00119
Ga21 -0.00355 -0.00094 -0.00649
Ga22 -0.02984 0.00175 0.01277
Ga23 0.00211 -0.00061 -0.00102
Ga24 0.00061 -0.00037 0.00025
Ga25 -0.00052 0.00021 0.00038
Ga26 -0.00236 -0.00032 0.00062
Ba1 -0.00016 -0.00009 -0.00066
Ba2 0.00000 0.00012 0.00016
Ba3 0.00270 0.00081 0.00320
Ba4 -0.00095 -0.00015 -0.00030
Ba5 -0.00039 0.00052 -0.00018
Ba6 -0.01374 0.00165 -0.01649
Ta1 -0.04558 -0.00107 0.01238
Ta2 -0.00644 0.00191 -0.00040
Ta3 -0.00111 -0.00075 -0.00257
Ta4 -0.00133 -0.00012 -0.00201
Ta5 0.00173 -0.00014 -0.00282
Ta6 -0.00218 0.00080 0.00682
Ta7 0.00063 -0.00079 0.00000
Ta8 0.00474 0.00029 0.00116

Ga6 moved by -0.00225 0.00000 0.01483
Ga1 0.00038 -0.00004 0.00287
Ga2 0.00031 0.00025 0.00036
Ga3 -0.00007 0.00037 0.00102
Ga4 0.00016 0.00049 0.00255
Ga5 -0.00191 0.00012 0.00066
Ga6 0.03064 -0.00036 -0.05797
Ga7 -0.00073 0.00038 0.00153
Ga8 -0.00020 -0.00019 -0.00004
Ga9 -0.00097 -0.00025 -0.00081
Ga10 -0.00136 -0.00033 -0.00090
Ga11 -0.00025 -0.00039 0.00118
Ga12 0.00081 -0.00041 0.01849
Ga13 0.00034 -0.00051 -0.00039
Ga14 0.00100 0.00014 0.00218
Ga15 -0.00308 0.00030 -0.00047
Ga16 -0.00194 0.00027 -0.00180
Ga17 0.00114 0.00015 0.00059
Ga18 0.00171 -0.00046 -0.00088
Ga19 0.00065 -0.00018 0.00029
Ga20 -0.00244 0.00021 -0.00117
Ga21 -0.00539 -0.00068 -0.00158
Ga22 -0.01332 0.00138 0.01157
Ga23 0.00217 -0.00058 -0.00098
Ga24 0.00055 -0.00027 0.00017
Ga25 -0.00034 0.00018 0.00069
Ga26 -0.00120 -0.00025 0.00036
Ba1 -0.00007 -0.00009 -0.00064
Ba2 -0.00042 0.00013 0.00021
Ba3 -0.00091 0.00018 0.01501
Ba4 -0.00112 -0.00011 0.00015
Ba5 -0.00041 0.00051 -0.00034
Ba6 0.01192 -0.00075 0.00666
Ta1 -0.01979 -0.00012 -0.00044
Ta2 0.00069 0.00199 -0.00100
Ta3 0.00026 -0.00074 -0.00211
Ta4 -0.00163 -0.00014 -0.00293
Ta5 0.00279 -0.00024 -0.00171
Ta6 -0.00183 0.00059 0.00747
Ta7 0.00116 -0.00078 0.00039
Ta8 0.00270 0.00026 0.00176

Ga6 moved by 0.00225 0.00000 -0.01483
Ga1 0.00062 -0.00002 0.00327
Ga2 0.00097 0.00026 -0.00182
Ga3 -0.00026 0.00041 0.00148
Ga4 0.00020 0.00047 0.00241
Ga5 0.00417 0.00010 -0.00445
Ga6 -0.03186 -0.00035 0.05706
Ga7 0.00037 0.00039 0.00205
Ga8 -0.00027 -0.00020 -0.00036
Ga9 -0.00086 -0.00026 -0.00068
Ga10 -0.00164 -0.00032 -0.00079
Ga11 -0.00007 -0.00036 -0.00060
Ga12 0.00185 -0.00037 -0.01927
Ga13 0.00034 -0.00054 -0.00086
Ga14 0.00000 0.00013 0.00155
Ga15 -0.00028 0.00032 -0.00158
Ga16 -0.00212 0.00028 -0.00143
Ga17 0.00104 0.00014 0.00074
Ga18 -0.00186 -0.00050 0.00205
Ga19 0.00079 -0.00020 0.00032
Ga20 -0.00199 0.00020 -0.00115
Ga21 0.00587 -0.00069 0.00074
Ga22 0.01299 0.00140 -0.00949
Ga23 0.00211 -0.00064 -0.00122
Ga24 0.00007 -0.00028 -0.00023
Ga25 -0.00052 0.00020 0.00004
Ga26 -0.00132 -0.00028 0.00081
Ba1 -0.00019 -0.00007 -0.00059
Ba2 0.00026 0.00011 -0.00045
Ba3 0.00409 0.00014 -0.01600
Ba4 -0.00022 -0.00011 -0.00075
Ba5 -0.00013 0.00053 0.00009
Ba6 -0.01471 -0.00076 -0.00637
Ta1 0.02343 -0.00012 0.00413
Ta2 -0.00856 0.00204 -0.00110
Ta3 -0.00146 -0.00072 -0.00267
Ta4 -0.00064 -0.00015 -0.00196
Ta5 0.00133 -0.00023 -0.00209
Ta6 0.00005 0.00059 -0.00383
Ta7 0.00087 -0.00077 -0.00051
Ta8 0.00756 0.00025 0.00351

Ga7 moved by 0.01494 -0.00136 0.00002
Ga1 0.00024 -0.00003 0.00330
Ga2 0.00062 0.00026 -0.00033
Ga3 0.00001 0.00040 0.00121
Ga4 0.00007 0.00047 0.00261
Ga5 0.00062 -0.00002 -0.01042
Ga6 0.02388 -0.00384 0.00204
Ga7 -0.10105 0.01469 0.02172
Ga8 0.00041 -0.00021 -0.00058
Ga9 -0.00086 -0.00026 -0.00072
Ga10 -0.00183 -0.00032 -0.00101
Ga11 -0.00010 -0.00035 -0.00007
Ga12 0.00177 -0.00068 0.00121
Ga13 -0.00014 -0.00056 -0.00059
Ga14 0.00069 0.00016 0.00238
Ga15 -0.00133 0.00021 -0.00131
Ga16 -0.00318 0.00028 -0.00239
Ga17 0.00112 0.00013 0.00070
Ga18 -0.00008 -0.00048 0.00012
Ga19 0.00069 -0.00019 0.00024
Ga20 -0.00229 0.00021 -0.00119
Ga21 -0.00396 -0.00157 0.00114
Ga22 0.00052 0.00137 0.00217
Ga23 0.00196 -0.00062 -0.00113
Ga24 0.00058 -0.00028 -0.00002
Ga25 -0.00038 0.00019 0.00039
Ga26 0.00043 -0.00025 0.00125
Ba1 -0.00034 -0.00009 -0.00063
Ba2 -0.00029 0.00010 -0.00012
Ba3 0.01493 0.00041 -0.01772
Ba4 -0.00062 -0.00010 -0.00024
Ba5 -0.00025 0.00053 -0.00007
Ba6 0.00057 -0.00053 -0.00022
Ta1 0.02297 -0.01058 -0.01555
Ta2 0.03800 0.00239 0.02116
Ta3 -0.00035 -0.00078 -0.00212
Ta4 0.00207 -0.00026 -0.00367
Ta5 0.00162 -0.00034 0.00092
Ta6 -0.00089 0.00087 -0.00322
Ta7 0.00014 -0.00075 -0.00110
Ta8 0.00404 0.00042 0.00184

Ga7 moved by -0.01494 0.00136 -0.00002
Ga1 0.00076 -0.00003 0.00283
Ga2 0.00068 0.00024 -0.00113
Ga3 -0.00034 0.00038 0.00129
Ga4 0.00030 0.00049 0.00234
Ga5 0.00158 0.00023 0.00685
Ga6 -0.02594 0.00343 -0.00440
Ga7 0.09983 -0.01365 -0.01876
Ga8 -0.00089 -0.00018 0.00017
Ga9 -0.00098 -0.00025 -0.00077
Ga10 -0.00118 -0.00034 -0.00066
Ga11 -0.00020 -0.00040 0.00063
Ga12 0.00040 -0.00011 -0.00046
Ga13 0.00081 -0.00050 -0.00065
Ga14 0.00032 0.00012 0.00133
Ga15 -0.00201 0.00041 -0.00073
Ga16 -0.00087 0.00027 -0.00084
Ga17 0.00106 0.00016 0.00063
Ga18 -0.00007 -0.00047 0.00106
Ga19 0.00075 -0.00019 0.00037
Ga20 -0.00212 0.00020 -0.00113
Ga21 0.00434 0.00017 -0.00200
Ga22 -0.00032 0.00142 -0.00015
Ga23 0.00232 -0.00061 -0.00106
Ga24 0.00004 -0.00027 -0.00003
Ga25 -0.00048 0.00019 0.00033
Ga26 -0.00287 -0.00029 -0.00007
Ba1 0.00008 -0.00008 -0.00059
Ba2 0.00013 0.00014 -0.00013
Ba3 -0.01183 -0.00010 0.01686
Ba4 -0.00074 -0.00013 -0.00037
Ba5 -0.00029 0.00052 -0.00018
Ba6 -0.00340 -0.00099 0.00035
Ta1 -0.01978 0.00979 0.01889
Ta2 -0.04432 0.00167 -0.02211
Ta3 -0.00090 -0.00069 -0.00267
Ta4 -0.00351 -0.00003 -0.00151
Ta5 0.00246 -0.00013 -0.00467
Ta6 -0.00104 0.00032 0.00677
Ta7 0.00193 -0.00080 0.00094
Ta8 0.00630 0.00009 0.00342

Ga7 moved by -0.00225 0.00000 0.01483
Ga1 0.00043 -0.00004 0.00275
Ga2 0.00039 0.00026 -0.00122
Ga3 -0.00043 0.00039 0.00105
Ga4 0.00013 0.00049 0.00246
Ga5 -0.00328 0.00010 0.02438
Ga6 0.00103 -0.00035 -0.00095
Ga7 0.03490 0.00039 -0.08730
Ga8 -0.00021 -0.00019 0.00025
Ga9 -0.00089 -0.00026 -0.00084
Ga10 -0.00127 -0.00033 -0.00090
Ga11 -0.00079 -0.00038 0.00050
Ga12 0.00246 -0.00039 0.00534
Ga13 0.00022 -0.00052 -0.00036
Ga14 0.00039 0.00014 0.00226
Ga15 -0.00161 0.00031 -0.00081
Ga16 -0.00085 0.00028 -0.00046
Ga17 0.00103 0.00014 0.00063
Ga18 -0.00083 -0.00047 0.00090
Ga19 0.00076 -0.00018 0.00036
Ga20 -0.00240 0.00021 -0.00142
Ga21 0.00092 -0.00068 0.00831
Ga22 0.00071 0.00139 0.00059
Ga23 0.00211 -0.00061 -0.00094
Ga24 0.00081 -0.00028 0.00002
Ga25 -0.00057 0.00019 0.00045
Ga26 -0.00142 -0.00027 0.00117
Ba1 0.00007 -0.00008 -0.00068
Ba2 -0.00005 0.00012 -0.00004
Ba3 -0.02011 0.00016 0.02516
Ba4 -0.00056 -0.00012 -0.00043
Ba5 -0.00042 0.00052 -0.00037
Ba6 -0.00051 -0.00076 0.00140
Ta1 -0.02192 -0.00012 0.00688
Ta2 0.00759 0.00200 0.00501
Ta3 0.00125 -0.00074 -0.00332
Ta4 -0.00599 -0.00015 0.00032
Ta5 0.00299 -0.00023 -0.00201
Ta6 -0.00201 0.00060 0.00758
Ta7 0.00317 -0.00077 0.00093
Ta8 0.00479 0.00026 0.00335

Ga7 moved by 0.00225 0.00000 -0.01483
Ga1 0.00058 -0.00002 0.00338
Ga2 0.00090 0.00025 -0.00022
Ga3 0.00009 0.00039 0.00146
Ga4 0.00024 0.00047 0.00249
Ga5 0.00583 0.00011 -0.02978
Ga6 -0.00244 -0.00035 -0.00112
Ga7 -0.03573 0.00038 0.09173
Ga8 -0.00027 -0.00019 -0.00065
Ga9 -0.00095 -0.00025 -0.00064
Ga10 -0.00174 -0.00033 -0.00079
Ga11 0.00052 -0.00037 0.00006
Ga12 -0.00025 -0.00039 -0.00466
Ga13 0.00046 -0.00053 -0.00088
Ga14 0.00067 0.00014 0.00148
Ga15 -0.00173 0.00031 -0.00124
Ga16 -0.00321 0.00027 -0.00278
Ga17 0.00114 0.00015 0.00070
Ga18 0.00068 -0.00048 0.00029
Ga19 0.00067 -0.00020 0.00025
Ga20 -0.00201 0.00020 -0.00090
Ga21 -0.00028 -0.00069 -0.00901
Ga22 -0.00048 0.00139 0.00146
Ga23 0.00217 -0.00062 -0.00125
Ga24 -0.00020 -0.00027 -0.00009
Ga25 -0.00029 0.00019 0.00027
Ga26 -0.00106 -0.00026 -0.00005
Ba1 -0.00032 -0.00008 -0.00055
Ba2 -0.00009 0.00012 -0.00020
Ba3 0.02261 0.00016 -0.02576
Ba4 -0.00079 -0.00011 -0.00018
Ba5 -0.00012 0.00053 0.00012
Ba6 -0.00208 -0.00076 -0.00115
Ta1 0.02556 -0.00012 -0.00317
Ta2 -0.01539 0.00203 -0.00702
Ta3 -0.00247 -0.00072 -0.00148
Ta4 0.00407 -0.00014 -0.00518
Ta5 0.00116 -0.00024 -0.00179
Ta6 0.00017 0.00059 -0.00400
Ta7 -0.00112 -0.00078 -0.00110
Ta8 0.00549 0.00024 0.00194

Ga8 moved by 0.01494 -0.00136 0.00002
Ga1 0.01278 -0.00222 0.00834
Ga2 0.00055 0.00026 -0.00083
Ga3 0.00045 0.00037 0.00035
Ga4 0.00940 -0.00148 -0.01080
Ga5 0.00122 0.00011 -0.00145
Ga6 -0.00113 -0.00037 -0.00115
Ga7 0.00055 0.00037 0.00197
Ga8 -0.08315 0.00684 -0.01141
Ga9 -0.00039 -0.00022 -0.00063
Ga10 -0.00008 -0.00321 0.01126
Ga11 -0.00015 -0.00038 0.00038
Ga12 0.00096 -0.00039 0.00040
Ga13 0.00047 -0.00063 0.00008
Ga14 -0.00003 0.00012 0.00234
Ga15 -0.00161 0.00032 -0.00110
Ga16 0.00510 0.00045 0.00855
Ga17 0.00142 0.00005 0.00145
Ga18 -0.00013 -0.00048 0.00055
Ga19 0.00103 -0.00013 0.00029
Ga20 -0.00140 0.00002 -0.00456
Ga21 -0.00095 -0.00068 -0.00074
Ga22 0.00019 0.00137 0.00106
Ga23 0.00131 -0.00059 -0.00132
Ga24 0.00042 -0.00027 0.00006
Ga25 -0.00101 0.00011 0.00100
Ga26 -0.00224 -0.00016 -0.00050
Ba1 0.03052 -0.00016 0.00299
Ba2 -0.00069 0.00012 -0.00006
Ba3 0.00181 0.00016 -0.00072
Ba4 -0.00088 -0.00010 -0.00054
Ba5 0.00180 0.00050 0.00072
Ba6 -0.00125 -0.00076 0.00004
Ta1 0.00184 -0.00012 0.00321
Ta2 -0.00195 0.00214 -0.00254
Ta3 0.00349 -0.00099 -0.00565
Ta4 -0.00215 -0.00008 -0.00372
Ta5 0.00258 -0.00023 -0.00045
Ta6 0.00013 0.00050 0.00165
Ta7 0.01847 -0.00053 -0.00379
Ta8 0.00270 0.00035 0.00524

Ga8 moved by -0.01494 0.00136 -0.00002
Ga1 -0.01204 0.00239 -0.00232
Ga2 0.00074 0.00025 -0.00061
Ga3 -0.00080 0.00041 0.00220
Ga4 -0.00909 0.00230 0.01560
Ga5 0.00107 0.00011 -0.00234
Ga6 -0.00057 -0.00034 -0.00114
Ga7 -0.00075 0.00040 0.00172
Ga8 0.08354 -0.00716 0.01111
Ga9 -0.00146 -0.00029 -0.00084
Ga10 -0.00302 0.00242 -0.01284
Ga11 -0.00013 -0.00038 0.00018
Ga12 0.00122 -0.00040 0.00034
Ga13 0.00019 -0.00044 -0.00134
Ga14 0.00104 0.00016 0.00135
Ga15 -0.00172 0.00030 -0.00095
Ga16 -0.00934 0.00008 -0.01205
Ga17 0.00077 0.00023 -0.00014
Ga18 -0.00001 -0.00047 0.00065
Ga19 0.00039 -0.00026 0.00029
Ga20 -0.00296 0.00039 0.00224
Ga21 0.00154 -0.00069 -0.00001
Ga22 0.00003 0.00141 0.00099
Ga23 0.00299 -0.00065 -0.00089
Ga24 0.00019 -0.00028 -0.00014
Ga25 0.00019 0.00026 -0.00032
Ga26 -0.00022 -0.00039 0.00170
Ba1 -0.02945 0.00003 -0.00402
Ba2 0.00054 0.00012 -0.00019
Ba3 0.00146 0.00016 -0.00061
Ba4 -0.00049 -0.00012 -0.00006
Ba5 -0.00233 0.00054 -0.00099
Ba6 -0.00131 -0.00076 0.00026
Ta1 0.00149 -0.00012 0.00039
Ta2 -0.00595 0.00189 0.00059
Ta3 -0.00471 -0.00048 0.00103
Ta4 -0.00005 -0.00021 -0.00106
Ta5 0.00143 -0.00024 -0.00352
Ta6 -0.00204 0.00068 0.00200
Ta7 -0.01805 -0.00103 0.00378
Ta8 0.00766 0.00016 -0.00004

Ga8 moved by -0.00225 0.00000 0.01483
Ga1 0.00412 -0.00003 -0.00040
Ga2 0.00050 0.00025 -0.00072
Ga3 -0.00003 0.00039 0.00048
Ga4 -0.00706 0.00047 0.01247
Ga5 0.00091 0.00011 -0.00225
Ga6 -0.00083 -0.00035 -0.00099
Ga7 -0.00056 0.00039 0.00223
Ga8 0.00089 -0.00019 -0.02743
Ga9 -0.00074 -0.00026 -0.00040
Ga10 0.01190 -0.00032 0.00867
Ga11 -0.00023 -0.00037 0.00018
Ga12 0.00098 -0.00039 0.00032
Ga13 0.00254 -0.00053 0.00198
Ga14 0.00081 0.00013 0.00210
Ga15 -0.00160 0.00031 -0.00104
Ga16 -0.00212 0.00027 0.00109
Ga17 0.00047 0.00015 0.00004
Ga18 0.00005 -0.00048 0.00086
Ga19 0.00149 -0.00019 0.00107
Ga20 -0.00463 0.00020 0.00028
Ga21 0.00075 -0.00068 -0.00048
Ga22 0.00009 0.00139 0.00086
Ga23 0.00209 -0.00061 -0.00082
Ga24 0.00055 -0.00027 -0.00025
Ga25 -0.00158 0.00018 0.00016
Ga26 -0.00176 -0.00027 0.00076
Ba1 -0.00146 -0.00009 0.00022
Ba2 -0.00054 0.00012 -0.00007
Ba3 0.00177 0.00015 -0.00070
Ba4 -0.00041 -0.00011 -0.00049
Ba5 0.00080 0.00053 -0.00114
Ba6 -0.00126 -0.00076 0.00019
Ta1 0.00289 -0.00012 0.00230
Ta2 -0.00597 0.00200 -0.00242
Ta3 -0.00131 -0.00072 -0.00052
Ta4 -0.00434 -0.00015 -0.00314
Ta5 0.00244 -0.00024 -0.00059
Ta6 -0.00099 0.00060 0.00134
Ta7 -0.00445 -0.00077 0.00304
Ta8 0.00582 0.00027 0.00323

Ga8 moved by 0.00225 0.00000 -0.01483
Ga1 -0.00309 -0.00003 0.00661
Ga2 0.00078 0.00026 -0.00073
Ga3 -0.00032 0.00039 0.00205
Ga4 0.00778 0.00049 -0.00764
Ga5 0.00138 0.00010 -0.00154
Ga6 -0.00088 -0.00036 -0.00130
Ga7 0.00039 0.00038 0.00149
Ga8 -0.00187 -0.00020 0.02736
Ga9 -0.00107 -0.00025 -0.00111
Ga10 -0.01458 -0.00034 -0.01043
Ga11 -0.00004 -0.00038 0.00039
Ga12 0.00118 -0.00039 0.00042
Ga13 -0.00187 -0.00053 -0.00330
Ga14 0.00020 0.00014 0.00162
Ga15 -0.00172 0.00031 -0.00100
Ga16 -0.00204 0.00028 -0.00435
Ga17 0.00173 0.00014 0.00126
Ga18 -0.00019 -0.00047 0.00034
Ga19 -0.00007 -0.00020 -0.00043
Ga20 0.00015 0.00021 -0.00265
Ga21 -0.00018 -0.00069 -0.00027
Ga22 0.00014 0.00139 0.00120
Ga23 0.00217 -0.00062 -0.00139
Ga24 0.00006 -0.00028 0.00016
Ga25 0.00073 0.00020 0.00052
Ga26 -0.00076 -0.00027 0.00044
Ba1 0.00119 -0.00008 -0.00139
Ba2 0.00038 0.00012 -0.00018
Ba3 0.00150 0.00017 -0.00062
Ba4 -0.00095 -0.00011 -0.00011
Ba5 -0.00127 0.00051 0.00098
Ba6 -0.00130 -0.00076 0.00010
Ta1 0.00049 -0.00011 0.00133
Ta2 -0.00186 0.00203 0.00034
Ta3 0.00005 -0.00074 -0.00428
Ta4 0.00204 -0.00014 -0.00168
Ta5 0.00174 -0.00023 -0.00331
Ta6 -0.00092 0.00058 0.00229
Ta7 0.00642 -0.00079 -0.00323
Ta8 0.00448 0.00024 0.00205

Ga9 moved by 0.01494 -0.00136 0.00002
Ga1 -0.00072 -0.00004 0.00339
Ga2 0.00027 0.00025 -0.00079
Ga3 -0.00787 -0.00356 -0.00888
Ga4 -0.00073 0.00059 0.00264
Ga5 0.00124 0.00011 -0.00194
Ga6 -0.00082 -0.00036 -0.00119
Ga7 -0.00003 0.00039 0.00189
Ga8 0.00029 -0.00016 0.00004
Ga9 -0.03846 0.00688 0.02474
Ga10 -0.00112 -0.00036 -0.00053
Ga11 -0.00019 -0.00035 0.00020
Ga12 0.00098 -0.00040 0.00042
Ga13 0.00020 -0.00056 -0.00115
Ga14 0.00025 0.00013 0.00182
Ga15 -0.00154 0.00030 -0.00098
Ga16 -0.00181 0.00027 -0.00199
Ga17 0.00106 0.00010 0.00196
Ga18 -0.00038 -0.00050 0.00056
Ga19 0.00048 -0.00044 -0.00967
Ga20 -0.00204 0.00021 -0.00087
Ga21 0.00028 -0.00069 -0.00037
Ga22 -0.00011 0.00138 0.00117
Ga23 0.02309 -0.00296 0.00220
Ga24 0.00060 -0.00027 -0.00007
Ga25 0.00392 0.00033 0.00093
Ga26 -0.00123 -0.00026 0.00060
Ba1 0.00804 0.00002 -0.00717
Ba2 0.01176 -0.00070 -0.00405
Ba3 0.00140 0.00016 -0.00068
Ba4 0.00208 -0.00022 0.00104
Ba5 -0.00167 0.00059 -0.00126
Ba6 -0.00128 -0.00075 0.00016
Ta1 0.00191 -0.00010 0.00196
Ta2 -0.00409 0.00205 -0.00148
Ta3 -0.00057 -0.00071 -0.00219
Ta4 -0.00092 -0.00014 -0.00242
Ta5 0.00243 -0.00025 -0.00185
Ta6 -0.00087 0.00059 0.00179
Ta7 0.00154 -0.00080 -0.00038
Ta8 0.00464 0.00022 0.00241

Ga9 moved by -0.01494 0.00136 -0.00002
Ga1 0.00172 -0.00002 0.00274
Ga2 0.00101 0.00026 -0.00066
Ga3 0.00761 0.00429 0.01118
Ga4 0.00109 0.00037 0.00230
Ga5 0.00106 0.00010 -0.00184
Ga6 -0.00088 -0.00035 -0.00109
Ga7 -0.00014 0.00038 0.00181
Ga8 -0.00079 -0.00022 -0.00045
Ga9 0.03713 -0.00749 -0.02625
Ga10 -0.00190 -0.00030 -0.00115
Ga11 -0.00008 -0.00040 0.00036
Ga12 0.00119 -0.00039 0.00033
Ga13 0.00046 -0.00050 -0.00009
Ga14 0.00075 0.00015 0.00190
Ga15 -0.00178 0.00031 -0.00106
Ga16 -0.00225 0.00028 -0.00124
Ga17 0.00113 0.00019 -0.00060
Ga18 0.00022 -0.00046 0.00062
Ga19 0.00079 0.00006 0.01043
Ga20 -0.00239 0.00020 -0.00146
Ga21 0.00028 -0.00068 -0.00038
Ga22 0.00034 0.00140 0.00089
Ga23 -0.01924 0.00192 -0.00446
Ga24 0.00001 -0.00029 -0.00001
Ga25 -0.00476 0.00006 -0.00021
Ga26 -0.00128 -0.00027 0.00058
Ba1 -0.00850 -0.00019 0.00621
Ba2 -0.01162 0.00087 0.00366
Ba3 0.00188 0.00016 -0.00066
Ba4 -0.00345 0.00000 -0.00163
Ba5 0.00109 0.00046 0.00100
Ba6 -0.00129 -0.00076 0.00013
Ta1 0.00144 -0.00014 0.00166
Ta2 -0.00374 0.00199 -0.00056
Ta3 -0.00065 -0.00075 -0.00257
Ta4 -0.00136 -0.00015 -0.00241
Ta5 0.00170 -0.00022 -0.00197
Ta6 -0.00103 0.00060 0.00184
Ta7 0.00052 -0.00076 0.00024
Ta8 0.00569 0.00028 0.00287

Ga9 moved by -0.00225 0.00000 0.01483
Ga1 0.00008 -0.00003 0.00282
Ga2 0.00074 0.00026 -0.00069
Ga3 0.00305 0.00038 0.03050
Ga4 0.00150 0.00048 0.00330
Ga5 0.00108 0.00009 -0.00189
Ga6 -0.00088 -0.00035 -0.00120
Ga7 -0.00007 0.00039 0.00175
Ga8 -0.00021 -0.00019 0.00015
Ga9 0.02986 -0.00025 -0.09420
Ga10 -0.00049 -0.00034 -0.00077
Ga11 -0.00029 -0.00039 0.00033
Ga12 0.00112 -0.00038 0.00035
Ga13 0.00061 -0.00053 -0.00057
Ga14 0.00069 0.00015 0.00187
Ga15 -0.00179 0.00031 -0.00089
Ga16 -0.00208 0.00028 -0.00150
Ga17 0.00434 0.00014 0.00063
Ga18 -0.00022 -0.00048 0.00076
Ga19 -0.00728 -0.00019 0.05075
Ga20 -0.00242 0.00021 -0.00118
Ga21 0.00027 -0.00070 -0.00032
Ga22 0.00012 0.00139 0.00101
Ga23 -0.00630 -0.00061 -0.00534
Ga24 0.00065 -0.00029 -0.00029
Ga25 -0.00285 0.00019 -0.00070
Ga26 -0.00133 -0.00027 0.00060
Ba1 -0.01466 -0.00008 0.01474
Ba2 -0.00675 0.00012 0.00007
Ba3 0.00181 0.00017 -0.00063
Ba4 -0.00043 -0.00011 0.00103
Ba5 -0.00030 0.00051 0.00022
Ba6 -0.00120 -0.00076 0.00011
Ta1 0.00138 -0.00012 0.00169
Ta2 -0.00375 0.00202 -0.00092
Ta3 -0.00067 -0.00073 -0.00245
Ta4 -0.00138 -0.00014 -0.00248
Ta5 0.00190 -0.00022 -0.00180
Ta6 -0.00089 0.00059 0.00194
Ta7 0.00092 -0.00079 0.00056
Ta8 0.00613 0.00025 0.00265

Ga9 moved by 0.00225 0.00000 -0.01483
Ga1 0.00090 -0.00003 0.00331
Ga2 0.00054 0.00024 -0.00075
Ga3 -0.00328 0.00040 -0.02763
Ga4 -0.00113 0.00048 0.00163
Ga5 0.00122 0.00012 -0.00189
Ga6 -0.00083 -0.00036 -0.00108
Ga7 -0.00011 0.00038 0.00195
Ga8 -0.00026 -0.00020 -0.00052
Ga9 -0.03234 -0.00026 0.09493
Ga10 -0.00254 -0.00032 -0.00092
Ga11 0.00001 -0.00036 0.00023
Ga12 0.00106 -0.00040 0.00041
Ga13 0.00006 -0.00053 -0.00069
Ga14 0.00031 0.00013 0.00184
Ga15 -0.00154 0.00031 -0.00115
Ga16 -0.00199 0.00027 -0.00175
Ga17 -0.00208 0.00015 0.00076
Ga18 0.00008 -0.00048 0.00045
Ga19 0.00937 -0.00019 -0.05318
Ga20 -0.00203 0.00020 -0.00114
Ga21 0.00029 -0.00067 -0.00044
Ga22 0.00011 0.00139 0.00105
Ga23 0.01077 -0.00062 0.00314
Ga24 -0.00004 -0.00026 0.00020
Ga25 0.00200 0.00019 0.00138
Ga26 -0.00117 -0.00027 0.00058
Ba1 0.01393 -0.00009 -0.01560
Ba2 0.00668 0.00012 -0.00031
Ba3 0.00146 0.00016 -0.00070
Ba4 -0.00090 -0.00012 -0.00156
Ba5 -0.00026 0.00053 -0.00045
Ba6 -0.00136 -0.00076 0.00019
Ta1 0.00196 -0.00011 0.00193
Ta2 -0.00408 0.00202 -0.00112
Ta3 -0.00053 -0.00073 -0.00232
Ta4 -0.00089 -0.00015 -0.00235
Ta5 0.00225 -0.00025 -0.00203
Ta6 -0.00100 0.00059 0.00169
Ta7 0.00116 -0.00077 -0.00070
Ta8 0.00418 0.00025 0.00263

Ga10 moved by 0.01494 -0.00136 0.00002
Ga1 0.00485 0.00022 0.00869
Ga2 0.00055 0.00025 -0.00068
Ga3 -0.00023 0.00041 0.00032
Ga4 0.00521 0.00159 0.00687
Ga5 0.00118 0.00011 -0.00192
Ga6 -0.00086 -0.00035 -0.00100
Ga7 -0.00041 0.00039 0.00205
Ga8 0.00128 -0.00292 0.01331
Ga9 -0.00054 -0.00029 0.00035
Ga10 -0.06480 0.00342 -0.00007
Ga11 -0.00028 -0.00037 0.00034
Ga12 0.00132 -0.00039 0.00024
Ga13 -0.00063 -0.00051 -0.00243
Ga14 0.00072 0.00015 0.00159
Ga15 -0.00165 0.00031 -0.00111
Ga16 -0.00515 0.00014 -0.00373
Ga17 0.01126 -0.00026 0.00518
Ga18 -0.00001 -0.00048 0.00045
Ga19 0.00020 -0.00018 0.00027
Ga20 0.02682 0.00053 -0.01575
Ga21 0.00027 -0.00067 -0.00026
Ga22 0.00002 0.00137 0.00097
Ga23 0.00075 -0.00063 -0.00413
Ga24 0.00034 -0.00028 0.00006
Ga25 -0.00007 0.00021 0.00036
Ga26 -0.00136 -0.00022 0.00051
Ba1 0.01533 -0.00108 -0.00864
Ba2 -0.00001 0.00014 -0.00018
Ba3 0.00155 0.00017 -0.00055
Ba4 -0.00051 -0.00012 -0.00014
Ba5 -0.00123 -0.00040 0.00036
Ba6 -0.00133 -0.00076 0.00016
Ta1 0.00290 -0.00012 0.00125
Ta2 -0.00441 0.00190 -0.00105
Ta3 0.00356 -0.00079 -0.00403
Ta4 -0.00217 -0.00014 -0.00231
Ta5 0.00235 -0.00035 -0.00169
Ta6 -0.00156 0.00059 0.00129
Ta7 0.00539 -0.00080 0.00129
Ta8 0.00139 0.00021 0.00379

Ga10 moved by -0.01494 0.00136 -0.00002
Ga1 -0.00392 -0.00029 -0.00276
Ga2 0.00074 0.00025 -0.00076
Ga3 -0.00007 0.00037 0.00223
Ga4 -0.00490 -0.00064 -0.00183
Ga5 0.00111 0.00010 -0.00186
Ga6 -0.00084 -0.00036 -0.00129
Ga7 0.00024 0.00038 0.00167
Ga8 -0.00166 0.00268 -0.01383
Ga9 -0.00132 -0.00022 -0.00184
Ga10 0.06291 -0.00407 -0.00267
Ga11 0.00001 -0.00038 0.00022
Ga12 0.00086 -0.00039 0.00051
Ga13 0.00127 -0.00055 0.00115
Ga14 0.00029 0.00013 0.00211
Ga15 -0.00168 0.00030 -0.00093
Ga16 0.00114 0.00042 0.00053
Ga17 -0.00854 0.00055 -0.00333
Ga18 -0.00014 -0.00048 0.00074
Ga19 0.00122 -0.00021 0.00035
Ga20 -0.03352 -0.00016 0.01427
Ga21 0.00030 -0.00070 -0.00049
Ga22 0.00021 0.00141 0.00109
Ga23 0.00353 -0.00060 0.00192
Ga24 0.00025 -0.00028 -0.00014
Ga25 -0.00079 0.00017 0.00030
Ga26 -0.00111 -0.00032 0.00070
Ba1 -0.01521 0.00083 0.00722
Ba2 -0.00015 0.00010 -0.00006
Ba3 0.00172 0.00015 -0.00078
Ba4 -0.00083 -0.00011 -0.00048
Ba5 0.00074 0.00146 -0.00058
Ba6 -0.00123 -0.00076 0.00013
Ta1 0.00044 -0.00011 0.00234
Ta2 -0.00338 0.00213 -0.00097
Ta3 -0.00472 -0.00066 -0.00073
Ta4 -0.00008 -0.00015 -0.00251
Ta5 0.00182 -0.00012 -0.00215
Ta6 -0.00034 0.00060 0.00236
Ta7 -0.00329 -0.00077 -0.00135
Ta8 0.00890 0.00029 0.00149

Ga10 moved by -0.00225 0.00000 0.01483
Ga1 0.00623 -0.00003 0.00480
Ga2 0.00085 0.00025 -0.00048
Ga3 -0.00094 0.00039 0.00118
Ga4 -0.00722 0.00047 0.02424
Ga5 0.00117 0.00012 -0.00199
Ga6 -0.00083 -0.00036 -0.00122
Ga7 -0.00022 0.00039 0.00175
Ga8 0.01124 -0.00020 0.00910
Ga9 -0.00067 -0.00026 -0.00079
Ga10 0.00966 -0.00032 -0.06454
Ga11 -0.00007 -0.00037 0.00006
Ga12 0.00083 -0.00040 0.00044
Ga13 -0.00190 -0.00052 0.00027
Ga14 0.00038 0.00014 0.00133
Ga15 -0.00159 0.00031 -0.00104
Ga16 -0.00346 0.00028 -0.00216
Ga17 0.00196 0.00014 0.00549
Ga18 0.00035 -0.00048 0.00109
Ga19 0.00136 -0.00019 -0.00053
Ga20 -0.00480 0.00021 0.00303
Ga21 0.00094 -0.00070 -0.00040
Ga22 0.00027 0.00139 0.00114
Ga23 0.00330 -0.00063 0.00010
Ga24 0.00080 -0.00028 -0.00036
Ga25 0.00074 0.00019 0.00085
Ga26 -0.00040 -0.00026 0.00037
Ba1 -0.00704 -0.00008 0.00044
Ba2 -0.00026 0.00013 0.00014
Ba3 0.00168 0.00016 -0.00082
Ba4 -0.00190 -0.00012 0.00025
Ba5 -0.00606 0.00053 0.01524
Ba6 -0.00119 -0.00076 0.00007
Ta1 0.00090 -0.00009 0.00237
Ta2 -0.00611 0.00203 -0.00007
Ta3 -0.00580 -0.00073 0.00126
Ta4 -0.00108 -0.00016 -0.00162
Ta5 -0.00058 -0.00024 -0.00213
Ta6 -0.00033 0.00057 0.00184
Ta7 0.00196 -0.00078 -0.00175
Ta8 0.00781 0.00026 0.00305

Ga10 moved by 0.00225 0.00000 -0.01483
Ga1 -0.00522 -0.00003 0.00129
Ga2 0.00044 0.00025 -0.00097
Ga3 0.00057 0.00039 0.00141
Ga4 0.00766 0.00049 -0.02088
Ga5 0.00111 0.00009 -0.00179
Ga6 -0.00087 -0.00035 -0.00107
Ga7 0.00004 0.00038 0.00197
Ga8 -0.01223 -0.00019 -0.00955
Ga9 -0.00117 -0.00026 -0.00072
Ga10 -0.01226 -0.00034 0.06371
Ga11 -0.00021 -0.00038 0.00050
Ga12 0.00136 -0.00039 0.00031
Ga13 0.00258 -0.00053 -0.00144
Ga14 0.00062 0.00013 0.00240
Ga15 -0.00175 0.00031 -0.00100
Ga16 -0.00049 0.00027 -0.00105
Ga17 0.00039 0.00015 -0.00408
Ga18 -0.00048 -0.00048 0.00011
Ga19 0.00007 -0.00019 0.00113
Ga20 -0.00017 0.00020 -0.00535
Ga21 -0.00037 -0.00067 -0.00036
Ga22 -0.00004 0.00139 0.00090
Ga23 0.00096 -0.00060 -0.00233
Ga24 -0.00020 -0.00028 0.00028
Ga25 -0.00159 0.00019 -0.00018
Ga26 -0.00212 -0.00027 0.00081
Ba1 0.00698 -0.00008 -0.00160
Ba2 0.00010 0.00011 -0.00038
Ba3 0.00161 0.00016 -0.00050
Ba4 0.00054 -0.00011 -0.00084
Ba5 0.00543 0.00051 -0.01507
Ba6 -0.00136 -0.00076 0.00023
Ta1 0.00245 -0.00015 0.00123
Ta2 -0.00173 0.00200 -0.00196
Ta3 0.00465 -0.00073 -0.00607
Ta4 -0.00119 -0.00014 -0.00320
Ta5 0.00473 -0.00023 -0.00167
Ta6 -0.00156 0.00061 0.00180
Ta7 0.00024 -0.00077 0.00166
Ta8 0.00246 0.00025 0.00232

Ga11 moved by 0.01494 -0.00136 0.00002
Ga1 0.00067 -0.00003 0.00296
Ga2 0.00082 -0.00006 -0.01036
Ga3 -0.00063 0.00037 0.00099
Ga4 -0.00004 0.00047 0.00242
Ga5 0.00092 0.00009 -0.00168
Ga6 -0.00125 -0.00025 -0.00129
Ga7 -0.00003 0.00041 0.00119
Ga8 -0.00025 -0.00020 -0.00030
Ga9 -0.00099 -0.00025 -0.00090
Ga10 -0.00165 -0.00032 -0.00080
Ga11 -0.04094 0.00709 0.02216
Ga12 0.00182 -0.00040 0.00020
Ga13 0.00035 -0.00051 -0.00057
Ga14 0.00035 0.00014 0.00177
Ga15 -0.00239 0.00022 0.00099
Ga16 -0.00188 0.00029 -0.00168
Ga17 0.00124 0.00013 0.00055
Ga18 -0.00819 -0.00419 -0.00789
Ga19 0.00041 -0.00018 0.00027
Ga20 -0.00226 0.00020 -0.00120
Ga21 -0.00012 -0.00072 -0.00043
Ga22 0.02271 -0.00131 0.00460
Ga23 0.00216 -0.00063 -0.00097
Ga24 0.00470 -0.00018 -0.00002
Ga25 -0.00067 0.00018 0.00066
Ga26 -0.00132 -0.00027 0.00041
Ba1 0.00014 -0.00007 -0.00047
Ba2 0.00312 0.00000 0.00147
Ba3 0.00086 0.00017 -0.00167
Ba4 0.01071 -0.00079 -0.00395
Ba5 -0.00026 0.00052 -0.00010
Ba6 0.00670 -0.00072 -0.00563
Ta1 0.00207 -0.00022 0.00170
Ta2 -0.00287 0.00201 -0.00085
Ta3 -0.00049 -0.00074 -0.00213
Ta4 -0.00110 -0.00013 -0.00222
Ta5 0.00191 -0.00023 -0.00201
Ta6 0.00004 0.00061 0.00199
Ta7 0.00074 -0.00077 0.00009
Ta8 0.00491 0.00026 0.00272

Ga11 moved by -0.01494 0.00136 -0.00002
Ga1 0.00034 -0.00003 0.00317
Ga2 0.00060 0.00055 0.00876
Ga3 0.00033 0.00041 0.00152
Ga4 0.00040 0.00049 0.00254
Ga5 0.00137 0.00012 -0.00208
Ga6 -0.00044 -0.00047 -0.00098
Ga7 -0.00013 0.00036 0.00249
Ga8 -0.00023 -0.00019 -0.00010
Ga9 -0.00087 -0.00027 -0.00058
Ga10 -0.00136 -0.00034 -0.00089
Ga11 0.04002 -0.00771 -0.02164
Ga12 0.00038 -0.00039 0.00055
Ga13 0.00033 -0.00054 -0.00067
Ga14 0.00066 0.00014 0.00195
Ga15 -0.00097 0.00039 -0.00304
Ga16 -0.00218 0.00026 -0.00156
Ga17 0.00093 0.00016 0.00079
Ga18 0.00808 0.00330 0.00934
Ga19 0.00102 -0.00020 0.00034
Ga20 -0.00216 0.00021 -0.00113
Ga21 0.00067 -0.00065 -0.00034
Ga22 -0.02207 0.00387 -0.00250
Ga23 0.00212 -0.00060 -0.00125
Ga24 -0.00409 -0.00038 -0.00008
Ga25 -0.00019 0.00020 0.00006
Ga26 -0.00120 -0.00026 0.00077
Ba1 -0.00040 -0.00009 -0.00075
Ba2 -0.00327 0.00024 -0.00174
Ba3 0.00251 0.00015 0.00041
Ba4 -0.01236 0.00063 0.00350
Ba5 -0.00027 0.00052 -0.00015
Ba6 -0.00906 -0.00080 0.00569
Ta1 0.00132 -0.00002 0.00191
Ta2 -0.00497 0.00202 -0.00119
Ta3 -0.00074 -0.00072 -0.00265
Ta4 -0.00116 -0.00016 -0.00262
Ta5 0.00225 -0.00024 -0.00180
Ta6 -0.00195 0.00058 0.00164
Ta7 0.00131 -0.00079 -0.00023
Ta8 0.00542 0.00024 0.00257

Ga11 moved by -0.00225 0.00000 0.01483
Ga1 0.00060 -0.00002 0.00307
Ga2 -0.00666 0.00024 0.04855
Ga3 -0.00010 0.00039 0.00166
Ga4 0.00019 0.00049 0.00262
Ga5 0.00101 0.00011 -0.00196
Ga6 -0.00057 -0.00036 -0.00019
Ga7 -0.00044 0.00039 0.00211
Ga8 -0.00014 -0.00020 -0.00028
Ga9 -0.00099 -0.00025 -0.00068
Ga10 -0.00142 -0.00033 -0.00105
Ga11 0.02813 -0.00037 -0.08926
Ga12 0.00136 -0.00039 0.00150
Ga13 0.00038 -0.00053 -0.00068
Ga14 0.00068 0.00014 0.00174
Ga15 0.00219 0.00032 -0.00083
Ga16 -0.00211 0.00027 -0.00141
Ga17 0.00088 0.00014 0.00096
Ga18 0.00208 -0.00049 0.02753
Ga19 0.00053 -0.00019 0.00033
Ga20 -0.00221 0.00021 -0.00112
Ga21 0.00073 -0.00070 -0.00026
Ga22 -0.00686 0.00139 -0.00216
Ga23 0.00202 -0.00061 -0.00131
Ga24 -0.00187 -0.00027 -0.00027
Ga25 0.00026 0.00018 -0.00014
Ga26 -0.00140 -0.00027 0.00051
Ba1 -0.00022 -0.00009 -0.00073
Ba2 0.00000 0.00012 0.00109
Ba3 0.00195 0.00017 -0.00069
Ba4 -0.00753 -0.00012 -0.00018
Ba5 -0.00016 0.00052 -0.00007
Ba6 -0.01303 -0.00076 0.01245
Ta1 0.00289 -0.00012 0.00226
Ta2 -0.00439 0.00205 -0.00096
Ta3 -0.00080 -0.00072 -0.00255
Ta4 -0.00151 -0.00013 -0.00215
Ta5 0.00233 -0.00025 -0.00194
Ta6 -0.00213 0.00058 0.00175
Ta7 0.00097 -0.00078 -0.00027
Ta8 0.00538 0.00023 0.00301

Ga11 moved by 0.00225 0.00000 -0.01483
Ga1 0.00039 -0.00004 0.00306
Ga2 0.00738 0.00026 -0.04715
Ga3 -0.00023 0.00039 0.00083
Ga4 0.00018 0.00047 0.00234
Ga5 0.00127 0.00010 -0.00183
Ga6 -0.00117 -0.00035 -0.00209
Ga7 0.00027 0.00038 0.00158
Ga8 -0.00034 -0.00019 -0.00013
Ga9 -0.00085 -0.00026 -0.00081
Ga10 -0.00159 -0.00033 -0.00062
Ga11 -0.02773 -0.00038 0.08770
Ga12 0.00085 -0.00040 -0.00071
Ga13 0.00029 -0.00052 -0.00057
Ga14 0.00033 0.00014 0.00198
Ga15 -0.00557 0.00030 -0.00127
Ga16 -0.00196 0.00028 -0.00183
Ga17 0.00129 0.00015 0.00037
Ga18 -0.00236 -0.00047 -0.02669
Ga19 0.00091 -0.00020 0.00027
Ga20 -0.00221 0.00020 -0.00121
Ga21 -0.00016 -0.00067 -0.00049
Ga22 0.00690 0.00139 0.00425
Ga23 0.00226 -0.00062 -0.00089
Ga24 0.00245 -0.00028 0.00020
Ga25 -0.00112 0.00019 0.00086
Ga26 -0.00112 -0.00027 0.00066
Ba1 -0.00004 -0.00007 -0.00049
Ba2 -0.00018 0.00012 -0.00141
Ba3 0.00133 0.00015 -0.00064
Ba4 0.00607 -0.00011 -0.00043
Ba5 -0.00038 0.00053 -0.00018
Ba6 0.01091 -0.00076 -0.01248
Ta1 0.00052 -0.00012 0.00137
Ta2 -0.00348 0.00199 -0.00108
Ta3 -0.00044 -0.00074 -0.00222
Ta4 -0.00077 -0.00016 -0.00268
Ta5 0.00184 -0.00022 -0.00188
Ta6 0.00019 0.00060 0.00189
Ta7 0.00111 -0.00077 0.00011
Ta8 0.00495 0.00028 0.00229

Ga12 moved by 0.01494 -0.00136 0.00002
Ga1 0.00055 -0.00001 0.00291
Ga2 0.00011 0.00031 -0.00080
Ga3 -0.00022 0.00039 0.00116
Ga4 0.00003 0.00049 0.00272
Ga5 0.02689 -0.00479 0.00469
Ga6 0.00419 -0.00038 -0.00086
Ga7 0.00059 0.00010 0.00327
Ga8 -0.00037 -0.00021 -0.00032
Ga9 -0.00102 -0.00026 -0.00073
Ga10 -0.00127 -0.00034 -0.00107
Ga11 0.00058 -0.00038 0.00065
Ga12 -0.10014 0.00686 -0.01175
Ga13 0.00048 -0.00048 -0.00022
Ga14 0.00074 0.00015 0.00252
Ga15 0.00772 -0.00011 0.00496
Ga16 -0.00220 0.00022 -0.00183
Ga17 0.00105 0.00015 0.00074
Ga18 -0.00046 -0.00047 -0.00069
Ga19 0.00052 -0.00018 0.00035
Ga20 -0.00247 0.00020 -0.00153
Ga21 -0.00033 -0.00061 -0.00249
Ga22 -0.00078 0.00133 -0.00160
Ga23 0.00220 -0.00061 -0.00117
Ga24 0.00071 -0.00033 0.00065
Ga25 -0.00019 0.00017 0.00044
Ga26 -0.00082 -0.00027 -0.00089
Ba1 -0.00015 -0.00009 -0.00062
Ba2 -0.00022 0.00010 0.00021
Ba3 -0.00090 -0.00056 0.00316
Ba4 -0.00063 -0.00007 -0.00018
Ba5 -0.00018 0.00053 -0.00010
Ba6 0.01685 -0.00215 -0.00966
Ta1 0.01296 0.00001 0.01514
Ta2 -0.00232 0.00206 0.00098
Ta3 -0.00053 -0.00078 -0.00226
Ta4 0.00135 -0.00013 -0.00547
Ta5 0.00590 -0.00014 -0.00161
Ta6 0.02530 0.00075 -0.00001
Ta7 0.00013 -0.00073 -0.00048
Ta8 0.00636 0.00024 0.00177

Ga12 moved by -0.01494 0.00136 -0.00002
Ga1 0.00046 -0.00004 0.00322
Ga2 0.00115 0.00019 -0.00066
Ga3 -0.00012 0.00039 0.00135
Ga4 0.00034 0.00047 0.00223
Ga5 -0.02439 0.00463 -0.00829
Ga6 -0.00586 -0.00033 -0.00139
Ga7 -0.00079 0.00067 0.00033
Ga8 -0.00011 -0.00018 -0.00008
Ga9 -0.00082 -0.00025 -0.00076
Ga10 -0.00174 -0.00032 -0.00061
Ga11 -0.00086 -0.00037 -0.00008
Ga12 0.10034 -0.00738 0.01231
Ga13 0.00021 -0.00057 -0.00102
Ga14 0.00027 0.00014 0.00122
Ga15 -0.01154 0.00072 -0.00747
Ga16 -0.00186 0.00033 -0.00140
Ga17 0.00112 0.00014 0.00059
Ga18 0.00036 -0.00049 0.00187
Ga19 0.00091 -0.00021 0.00025
Ga20 -0.00194 0.00021 -0.00080
Ga21 0.00091 -0.00076 0.00174
Ga22 0.00097 0.00145 0.00363
Ga23 0.00208 -0.00062 -0.00102
Ga24 -0.00016 -0.00022 -0.00073
Ga25 -0.00067 0.00021 0.00028
Ga26 -0.00171 -0.00027 0.00205
Ba1 -0.00010 -0.00007 -0.00060
Ba2 0.00007 0.00014 -0.00046
Ba3 0.00412 0.00088 -0.00430
Ba4 -0.00070 -0.00015 -0.00041
Ba5 -0.00036 0.00052 -0.00016
Ba6 -0.01984 0.00074 0.01022
Ta1 -0.00906 -0.00024 -0.01102
Ta2 -0.00558 0.00198 -0.00301
Ta3 -0.00073 -0.00068 -0.00250
Ta4 -0.00343 -0.00017 0.00067
Ta5 -0.00170 -0.00033 -0.00217
Ta6 -0.02513 0.00044 0.00322
Ta7 0.00190 -0.00083 0.00031
Ta8 0.00399 0.00026 0.00348

Ga12 moved by -0.00225 0.00000 0.01483
Ga1 0.00082 -0.00002 0.00310
Ga2 -0.00090 0.00025 -0.00075
Ga3 -0.00010 0.00040 0.00126
Ga4 0.00021 0.00047 0.00240
Ga5 0.00338 0.00010 -0.00580
Ga6 -0.00674 -0.00037 0.01776
Ga7 0.00061 0.00040 0.00678
Ga8 -0.00019 -0.00018 -0.00023
Ga9 -0.00086 -0.00025 -0.00077
Ga10 -0.00168 -0.00035 -0.00076
Ga11 -0.00042 -0.00038 0.00131
Ga12 0.00460 -0.00037 -0.06073
Ga13 0.00012 -0.00054 -0.00069
Ga14 0.00068 0.00013 0.00141
Ga15 0.00054 0.00031 0.00413
Ga16 -0.00147 0.00028 -0.00170
Ga17 0.00106 0.00015 0.00069
Ga18 -0.00017 -0.00049 0.00033
Ga19 0.00080 -0.00021 0.00035
Ga20 -0.00200 0.00021 -0.00083
Ga21 -0.00241 -0.00069 0.00164
Ga22 0.00055 0.00141 0.00065
Ga23 0.00218 -0.00064 -0.00129
Ga24 0.00020 -0.00028 -0.00082
Ga25 -0.00040 0.00021 0.00035
Ga26 -0.00220 -0.00028 0.00097
Ba1 -0.00009 -0.00008 -0.00060
Ba2 -0.00059 0.00012 0.00036
Ba3 0.00151 0.00015 0.01648
Ba4 -0.00051 -0.00010 0.00000
Ba5 -0.00033 0.00053 -0.00022
Ba6 -0.01171 -0.00076 0.00040
Ta1 0.01694 -0.00013 0.01284
Ta2 -0.00376 0.00203 -0.00150
Ta3 -0.00102 -0.00073 -0.00239
Ta4 0.00151 -0.00013 0.00000
Ta5 -0.00226 -0.00023 -0.00326
Ta6 -0.00284 0.00059 0.00749
Ta7 0.00034 -0.00078 -0.00027
Ta8 0.00660 0.00026 0.00191

Ga12 moved by 0.00225 0.00000 -0.01483
Ga1 0.00017 -0.00004 0.00304
Ga2 0.00220 0.00025 -0.00071
Ga3 -0.00023 0.00038 0.00124
Ga4 0.00016 0.00049 0.00255
Ga5 -0.00135 0.00011 0.00198
Ga6 0.00463 -0.00034 -0.01843
Ga7 -0.00084 0.00037 -0.00302
Ga8 -0.00029 -0.00020 -0.00017
Ga9 -0.00098 -0.00026 -0.00072
Ga10 -0.00133 -0.00031 -0.00092
Ga11 0.00015 -0.00038 -0.00074
Ga12 -0.00180 -0.00041 0.06015
Ga13 0.00057 -0.00051 -0.00055
Ga14 0.00035 0.00014 0.00232
Ga15 -0.00408 0.00031 -0.00625
Ga16 -0.00258 0.00027 -0.00154
Ga17 0.00112 0.00014 0.00063
Ga18 0.00004 -0.00046 0.00086
Ga19 0.00064 -0.00017 0.00026
Ga20 -0.00242 0.00020 -0.00150
Ga21 0.00298 -0.00068 -0.00243
Ga22 -0.00033 0.00138 0.00140
Ga23 0.00210 -0.00059 -0.00090
Ga24 0.00040 -0.00027 0.00075
Ga25 -0.00046 0.00017 0.00037
Ga26 -0.00032 -0.00025 0.00020
Ba1 -0.00017 -0.00008 -0.00062
Ba2 0.00046 0.00012 -0.00060
Ba3 0.00169 0.00017 -0.01830
Ba4 -0.00084 -0.00013 -0.00060
Ba5 -0.00021 0.00052 -0.00003
Ba6 0.00897 -0.00075 -0.00013
Ta1 -0.01307 -0.00010 -0.00897
Ta2 -0.00409 0.00200 -0.00051
Ta3 -0.00023 -0.00073 -0.00235
Ta4 -0.00375 -0.00016 -0.00485
Ta5 0.00642 -0.00024 -0.00053
Ta6 0.00091 0.00060 -0.00379
Ta7 0.00171 -0.00077 0.00011
Ta8 0.00371 0.00025 0.00334

Ga13 moved by 0.01494 -0.00136 0.00002
Ga1 -0.00385 0.00057 -0.00347
Ga2 0.00070 0.00026 -0.00075
Ga3 0.00102 0.00040 0.00169
Ga4 0.02025 0.00047 0.01162
Ga5 0.00113 0.00008 -0.00166
Ga6 -0.00117 -0.00038 -0.00118
Ga7 -0.00056 0.00034 0.00166
Ga8 -0.00011 -0.00028 0.00205
Ga9 -0.00104 -0.00028 -0.00050
Ga10 -0.00244 -0.00031 -0.00323
Ga11 -0.00013 -0.00038 0.00033
Ga12 0.00123 -0.00035 0.00017
Ga13 -0.09059 0.00520 0.00087
Ga14 0.00004 0.00026 0.00069
Ga15 -0.00176 0.00031 -0.00097
Ga16 0.00539 -0.00138 -0.01021
Ga17 0.00250 0.00008 0.00124
Ga18 -0.00010 -0.00048 0.00040
Ga19 0.00072 -0.00018 0.00026
Ga20 -0.00537 0.00031 -0.00300
Ga21 -0.00056 -0.00064 0.00046
Ga22 0.00016 0.00138 0.00112
Ga23 0.00097 -0.00064 -0.00033
Ga24 0.00021 -0.00029 0.00012
Ga25 -0.00124 0.00014 -0.00033
Ga26 -0.00002 -0.00017 -0.00018
Ba1 -0.00046 -0.00016 -0.00125
Ba2 0.00006 0.00012 0.00020
Ba3 0.00129 0.00013 -0.00065
Ba4 -0.00045 -0.00011 -0.00067
Ba5 0.01800 -0.00019 -0.00595
Ba6 -0.00129 -0.00076 0.00028
Ta1 0.00262 -0.00021 0.00203
Ta2 -0.00136 0.00221 0.00089
Ta3 0.01685 -0.00559 0.01514
Ta4 -0.00235 0.00009 -0.00097
Ta5 0.04442 0.00068 -0.00978
Ta6 -0.00328 0.00053 0.00213
Ta7 -0.00250 -0.00059 0.00188
Ta8 0.00308 -0.00022 -0.00014

Ga13 moved by -0.01494 0.00136 -0.00002
Ga1 0.00499 -0.00063 0.00956
Ga2 0.00059 0.00024 -0.00070
Ga3 -0.00136 0.00038 0.00082
Ga4 -0.01923 0.00050 -0.00580
Ga5 0.00118 0.00013 -0.00214
Ga6 -0.00053 -0.00033 -0.00109
Ga7 0.00039 0.00043 0.00205
Ga8 -0.00038 -0.00010 -0.00244
Ga9 -0.00079 -0.00023 -0.00101
Ga10 -0.00053 -0.00035 0.00158
Ga11 -0.00015 -0.00038 0.00023
Ga12 0.00095 -0.00044 0.00058
Ga13 0.09205 -0.00655 -0.00336
Ga14 0.00093 0.00002 0.00304
Ga15 -0.00157 0.00030 -0.00107
Ga16 -0.00944 0.00203 0.00714
Ga17 -0.00034 0.00021 0.00010
Ga18 -0.00004 -0.00047 0.00080
Ga19 0.00072 -0.00020 0.00037
Ga20 0.00089 0.00010 0.00094
Ga21 0.00111 -0.00073 -0.00122
Ga22 0.00007 0.00140 0.00094
Ga23 0.00335 -0.00059 -0.00185
Ga24 0.00040 -0.00027 -0.00021
Ga25 0.00040 0.00024 0.00105
Ga26 -0.00250 -0.00037 0.00138
Ba1 0.00023 0.00000 0.00004
Ba2 -0.00023 0.00012 -0.00045
Ba3 0.00199 0.00019 -0.00068
Ba4 -0.00092 -0.00012 0.00008
Ba5 -0.01803 0.00116 0.00547
Ba6 -0.00127 -0.00075 0.00002
Ta1 0.00074 -0.00002 0.00158
Ta2 -0.00648 0.00182 -0.00297
Ta3 -0.01796 0.00441 -0.02022
Ta4 0.00004 -0.00039 -0.00385
Ta5 -0.04235 -0.00119 0.00639
Ta6 0.00138 0.00065 0.00150
Ta7 0.00452 -0.00096 -0.00194
Ta8 0.00717 0.00073 0.00536

Ga13 moved by -0.00225 0.00000 0.01483
Ga1 -0.00698 -0.00002 0.02428
Ga2 0.00070 0.00026 -0.00074
Ga3 -0.00074 0.00039 0.00181
Ga4 0.01320 0.00049 0.01527
Ga5 0.00108 0.00010 -0.00230
Ga6 -0.00073 -0.00035 -0.00089
Ga7 0.00001 0.00038 0.00215
Ga8 0.00043 -0.00019 0.00224
Ga9 -0.00142 -0.00025 -0.00081
Ga10 -0.00312 -0.00035 0.00010
Ga11 -0.00009 -0.00038 0.00022
Ga12 0.00147 -0.00038 0.00040
Ga13 0.01625 -0.00052 -0.09118
Ga14 0.00079 0.00014 0.00273
Ga15 -0.00180 0.00030 -0.00093
Ga16 -0.00782 0.00027 0.00384
Ga17 0.00077 0.00014 -0.00033
Ga18 -0.00015 -0.00047 0.00058
Ga19 -0.00006 -0.00019 -0.00015
Ga20 -0.00806 0.00021 0.03268
Ga21 0.00004 -0.00067 -0.00068
Ga22 0.00002 0.00140 0.00091
Ga23 0.00193 -0.00061 -0.00290
Ga24 0.00032 -0.00028 -0.00005
Ga25 0.00046 0.00020 0.00014
Ga26 -0.00036 -0.00027 -0.00038
Ba1 -0.00233 -0.00008 -0.00111
Ba2 0.00014 0.00012 -0.00043
Ba3 0.00208 0.00017 -0.00057
Ba4 -0.00133 -0.00013 0.00017
Ba5 -0.00521 0.00051 -0.00158
Ba6 -0.00128 -0.00076 0.00016
Ta1 0.00168 -0.00014 0.00027
Ta2 -0.00512 0.00202 -0.00030
Ta3 0.00900 -0.00073 0.01205
Ta4 0.00127 -0.00013 -0.00350
Ta5 -0.01190 -0.00023 -0.00013
Ta6 -0.00313 0.00060 0.00293
Ta7 0.00311 -0.00078 0.00318
Ta8 0.00687 0.00024 0.00289

Ga13 moved by 0.00225 0.00000 -0.01483
Ga1 0.00761 -0.00003 -0.01690
Ga2 0.00058 0.00025 -0.00070
Ga3 0.00038 0.00039 0.00071
Ga4 -0.01223 0.00047 -0.00997
Ga5 0.00122 0.00011 -0.00149
Ga6 -0.00097 -0.00036 -0.00139
Ga7 -0.00020 0.00039 0.00156
Ga8 -0.00094 -0.00020 -0.00257
Ga9 -0.00041 -0.00026 -0.00069
Ga10 0.00016 -0.00031 -0.00179
Ga11 -0.00019 -0.00037 0.00033
Ga12 0.00072 -0.00040 0.00035
Ga13 -0.01561 -0.00054 0.09106
Ga14 0.00020 0.00014 0.00098
Ga15 -0.00153 0.00031 -0.00111
Ga16 0.00352 0.00028 -0.00706
Ga17 0.00141 0.00015 0.00166
Ga18 0.00001 -0.00048 0.00062
Ga19 0.00150 -0.00019 0.00075
Ga20 0.00403 0.00020 -0.03753
Ga21 0.00051 -0.00070 -0.00009
Ga22 0.00020 0.00139 0.00115
Ga23 0.00237 -0.00062 0.00068
Ga24 0.00029 -0.00027 -0.00004
Ga25 -0.00129 0.00018 0.00058
Ga26 -0.00214 -0.00026 0.00153
Ba1 0.00206 -0.00008 -0.00009
Ba2 -0.00030 0.00012 0.00018
Ba3 0.00120 0.00016 -0.00075
Ba4 -0.00002 -0.00009 -0.00076
Ba5 0.00469 0.00054 0.00137
Ba6 -0.00128 -0.00076 0.00014
Ta1 0.00170 -0.00009 0.00335
Ta2 -0.00270 0.00202 -0.00168
Ta3 -0.01038 -0.00073 -0.01706
Ta4 -0.00355 -0.00016 -0.00130
Ta5 0.01618 -0.00024 -0.00376
Ta6 0.00119 0.00059 0.00066
Ta7 -0.00133 -0.00078 -0.00334
Ta8 0.00334 0.00026 0.00239

Ga14 moved by 0.01494 -0.00136 0.00002
Ga1 0.00097 -0.00003 0.00351
Ga2 0.00045 0.00026 -0.00081
Ga3 -0.00018 0.00040 0.00139
Ga4 0.00058 0.00047 0.00273
Ga5 0.00695 0.00023 -0.00746
Ga6 -0.00121 -0.00035 -0.00069
Ga7 0.00011 0.00041 0.00174
Ga8 -0.00078 -0.00022 0.00003
Ga9 -0.00117 -0.00026 -0.00059
Ga10 -0.00129 -0.00032 -0.00092
Ga11 -0.00030 -0.00039 0.00043
Ga12 0.00133 -0.00039 0.00057
Ga13 -0.00011 -0.00043 -0.00037
Ga14 -0.14355 0.01457 0.04305
Ga15 -0.00196 0.00032 -0.00076
Ga16 0.00166 0.00017 0.00148
Ga17 0.00081 0.00015 0.00024
Ga18 0.00016 -0.00047 0.00068
Ga19 0.00072 -0.00020 0.00008
Ga20 -0.00080 0.00030 -0.00249
Ga21 0.00274 -0.00104 0.00170
Ga22 0.00015 0.00140 0.00122
Ga23 0.00205 -0.00061 -0.00116
Ga24 0.00052 -0.00028 -0.00013
Ga25 -0.00039 0.00020 0.00032
Ga26 -0.00278 -0.00019 0.00156
Ba1 0.00008 -0.00009 -0.00056
Ba2 -0.00021 0.00011 -0.00009
Ba3 0.00194 0.00015 0.00075
Ba4 -0.00059 -0.00012 -0.00028
Ba5 -0.00052 0.00050 -0.00054
Ba6 -0.00066 -0.00078 -0.00001
Ta1 0.00247 -0.00007 -0.00152
Ta2 -0.00458 0.00218 -0.00407
Ta3 0.07422 -0.00097 -0.01176
Ta4 -0.00566 -0.00017 -0.01949
Ta5 0.00920 -0.00389 0.01358
Ta6 0.03726 -0.00535 -0.00231
Ta7 0.00075 -0.00063 -0.00156
Ta8 0.02165 -0.00457 -0.01747

Ga14 moved by -0.01494 0.00136 -0.00002
Ga1 0.00002 -0.00003 0.00261
Ga2 0.00083 0.00025 -0.00064
Ga3 -0.00015 0.00038 0.00112
Ga4 -0.00021 0.00049 0.00223
Ga5 -0.00470 -0.00002 0.00368
Ga6 -0.00050 -0.00036 -0.00160
Ga7 -0.00026 0.00035 0.00197
Ga8 0.00028 -0.00017 -0.00042
Ga9 -0.00067 -0.00025 -0.00089
Ga10 -0.00172 -0.00034 -0.00075
Ga11 0.00002 -0.00037 0.00013
Ga12 0.00086 -0.00040 0.00017
Ga13 0.00079 -0.00064 -0.00083
Ga14 0.14088 -0.01441 -0.03901
Ga15 -0.00137 0.00030 -0.00129
Ga16 -0.00568 0.00039 -0.00469
Ga17 0.00137 0.00014 0.00109
Ga18 -0.00030 -0.00048 0.00052
Ga19 0.00071 -0.00019 0.00053
Ga20 -0.00362 0.00011 0.00012
Ga21 -0.00220 -0.00032 -0.00246
Ga22 0.00008 0.00138 0.00083
Ga23 0.00223 -0.00062 -0.00103
Ga24 0.00008 -0.00027 0.00004
Ga25 -0.00046 0.00018 0.00040
Ga26 0.00028 -0.00035 -0.00038
Ba1 -0.00033 -0.00007 -0.00066
Ba2 0.00006 0.00012 -0.00016
Ba3 0.00137 0.00018 -0.00208
Ba4 -0.00077 -0.00011 -0.00032
Ba5 -0.00003 0.00055 0.00029
Ba6 -0.00190 -0.00074 0.00030
Ta1 0.00087 -0.00016 0.00514
Ta2 -0.00320 0.00185 0.00225
Ta3 -0.07111 -0.00043 0.00640
Ta4 0.00361 -0.00015 0.01460
Ta5 -0.00534 0.00326 -0.01719
Ta6 -0.03976 0.00706 0.00635
Ta7 0.00125 -0.00093 0.00133
Ta8 -0.01131 0.00479 0.02229

Ga14 moved by -0.00225 0.00000 0.01483
Ga1 0.00009 -0.00003 0.00344
Ga2 0.00073 0.00026 -0.00067
Ga3 0.00004 0.00038 0.00103
Ga4 -0.00023 0.00047 0.00215
Ga5 0.00025 0.00011 -0.00035
Ga6 -0.00111 -0.00035 -0.00094
Ga7 0.00039 0.00039 0.00232
Ga8 0.00033 -0.00018 0.00008
Ga9 -0.00092 -0.00025 -0.00076
Ga10 -0.00179 -0.00034 -0.00140
Ga11 -0.00021 -0.00038 0.00013
Ga12 0.00171 -0.00039 -0.00001
Ga13 -0.00076 -0.00053 0.00004
Ga14 0.06280 0.00014 -0.19085
Ga15 -0.00157 0.00030 -0.00099
Ga16 0.00125 0.00027 0.00052
Ga17 0.00147 0.00014 0.00085
Ga18 0.00002 -0.00048 0.00061
Ga19 0.00034 -0.00020 0.00033
Ga20 -0.00284 0.00020 -0.00134
Ga21 0.00412 -0.00069 0.00307
Ga22 0.00028 0.00139 0.00084
Ga23 0.00224 -0.00062 -0.00141
Ga24 0.00020 -0.00028 0.00001
Ga25 -0.00023 0.00019 0.00055
Ga26 -0.00268 -0.00026 0.00251
Ba1 -0.00018 -0.00008 -0.00058
Ba2 -0.00025 0.00012 -0.00017
Ba3 0.00131 0.00016 -0.00213
Ba4 -0.00102 -0.00011 -0.00034
Ba5 0.00019 0.00053 -0.00007
Ba6 -0.00129 -0.00076 0.00035
Ta1 0.00010 -0.00012 0.00382
Ta2 -0.00203 0.00201 0.07021
Ta3 -0.01834 -0.00074 -0.00030
Ta4 -0.01852 -0.00014 0.07458
Ta5 0.01408 -0.00023 0.01553
Ta6 -0.01426 0.00058 -0.00044
Ta7 -0.00229 -0.00077 -0.00131
Ta8 -0.02143 0.00025 0.02109

Ga14 moved by 0.00225 0.00000 -0.01483
Ga1 0.00091 -0.00003 0.00269
Ga2 0.00056 0.00025 -0.00077
Ga3 -0.00038 0.00040 0.00148
Ga4 0.00058 0.00049 0.00280
Ga5 0.00206 0.00010 -0.00348
Ga6 -0.00060 -0.00036 -0.00134
Ga7 -0.00060 0.00038 0.00136
Ga8 -0.00082 -0.00020 -0.00048
Ga9 -0.00091 -0.00026 -0.00073
Ga10 -0.00121 -0.00032 -0.00027
Ga11 -0.00007 -0.00038 0.00043
Ga12 0.00049 -0.00039 0.00076
Ga13 0.00144 -0.00053 -0.00128
Ga14 -0.06185 0.00013 0.19492
Ga15 -0.00176 0.00031 -0.00105
Ga16 -0.00522 0.00028 -0.00371
Ga17 0.00070 0.00014 0.00048
Ga18 -0.00016 -0.00048 0.00058
Ga19 0.00110 -0.00018 0.00027
Ga20 -0.00159 0.00021 -0.00098
Ga21 -0.00359 -0.00068 -0.00386
Ga22 -0.00005 0.00139 0.00122
Ga23 0.00205 -0.00061 -0.00078
Ga24 0.00040 -0.00027 -0.00009
Ga25 -0.00062 0.00018 0.00017
Ga26 0.00020 -0.00027 -0.00128
Ba1 -0.00009 -0.00009 -0.00064
Ba2 0.00010 0.00012 -0.00008
Ba3 0.00197 0.00016 0.00080
Ba4 -0.00034 -0.00011 -0.00026
Ba5 -0.00074 0.00052 -0.00018
Ba6 -0.00127 -0.00076 -0.00005
Ta1 0.00318 -0.00012 -0.00024
Ta2 -0.00575 0.00203 -0.07683
Ta3 0.01712 -0.00073 -0.00427
Ta4 0.01519 -0.00015 -0.07515
Ta5 -0.00962 -0.00024 -0.01915
Ta6 0.01247 0.00060 0.00395
Ta7 0.00443 -0.00078 0.00112
Ta8 0.03228 0.00025 -0.01605

Ga15 moved by 0.01494 -0.00136 0.00002
Ga1 0.00028 -0.00004 0.00297
Ga2 0.02007 -0.00215 0.00990
Ga3 -0.00039 0.00038 0.00107
Ga4 0.00013 0.00048 0.00227
Ga5 0.00119 0.00011 -0.00291
Ga6 -0.00107 -0.00038 -0.00260
Ga7 0.00025 0.00031 0.00196
Ga8 -0.00018 -0.00019 -0.00013
Ga9 -0.00080 -0.00026 -0.00085
Ga10 -0.00149 -0.00032 -0.00076
Ga11 -0.00082 -0.00046 0.00406
Ga12 0.01099 -0.00080 0.00440
Ga13 0.00025 -0.00052 -0.00077
Ga14 0.00021 0.00015 0.00191
Ga15 -0.09617 0.00456 0.02117
Ga16 -0.00220 0.00028 -0.00156
Ga17 0.00110 0.00013 0.00042
Ga18 0.00115 -0.00058 -0.00051
Ga19 0.00083 -0.00021 0.00038
Ga20 -0.00234 0.00019 -0.00108
Ga21 0.00039 -0.00070 0.00012
Ga22 0.00386 0.00152 -0.00139
Ga23 0.00219 -0.00061 -0.00091
Ga24 0.03880 0.00045 -0.02146
Ga25 -0.00084 0.00019 0.00050
Ga26 -0.00098 -0.00026 0.00092
Ba1 -0.00005 -0.00009 -0.00048
Ba2 0.00244 0.00019 0.00015
Ba3 0.02234 -0.00121 -0.01209
Ba4 0.00070 -0.00008 0.00003
Ba5 -0.00037 0.00054 -0.00001
Ba6 -0.00350 -0.00135 0.00015
Ta1 -0.00088 -0.00020 -0.00028
Ta2 -0.00437 0.00201 -0.00141
Ta3 -0.00047 -0.00072 -0.00254
Ta4 -0.00171 -0.00014 -0.00264
Ta5 0.00147 -0.00022 -0.00199
Ta6 0.00246 0.00053 0.00127
Ta7 0.00179 -0.00080 -0.00005
Ta8 0.00577 0.00028 0.00279

Ga15 moved by -0.01494 0.00136 -0.00002
Ga1 0.00072 -0.00001 0.00315
Ga2 -0.01915 0.00288 -0.01159
Ga3 0.00008 0.00040 0.00144
Ga4 0.00024 0.00048 0.00268
Ga5 0.00112 0.00010 -0.00086
Ga6 -0.00062 -0.00033 0.00029
Ga7 -0.00044 0.00046 0.00173
Ga8 -0.00030 -0.00019 -0.00027
Ga9 -0.00104 -0.00025 -0.00063
Ga10 -0.00152 -0.00034 -0.00092
Ga11 0.00060 -0.00029 -0.00353
Ga12 -0.00827 0.00003 -0.00319
Ga13 0.00043 -0.00054 -0.00047
Ga14 0.00079 0.00013 0.00180
Ga15 0.09423 -0.00404 -0.02443
Ga16 -0.00186 0.00027 -0.00167
Ga17 0.00107 0.00015 0.00091
Ga18 -0.00142 -0.00038 0.00167
Ga19 0.00060 -0.00018 0.00023
Ga20 -0.00208 0.00022 -0.00125
Ga21 0.00015 -0.00067 -0.00088
Ga22 -0.00369 0.00126 0.00358
Ga23 0.00208 -0.00062 -0.00129
Ga24 -0.04012 -0.00106 0.02259
Ga25 0.00001 0.00019 0.00021
Ga26 -0.00154 -0.00027 0.00025
Ba1 -0.00021 -0.00008 -0.00074
Ba2 -0.00265 0.00005 -0.00035
Ba3 -0.01861 0.00144 0.01052
Ba4 -0.00214 -0.00014 -0.00066
Ba5 -0.00016 0.00050 -0.00024
Ba6 0.00099 -0.00015 0.00012
Ta1 0.00429 -0.00003 0.00388
Ta2 -0.00348 0.00203 -0.00063
Ta3 -0.00076 -0.00074 -0.00225
Ta4 -0.00054 -0.00015 -0.00218
Ta5 0.00268 -0.00025 -0.00181
Ta6 -0.00431 0.00065 0.00236
Ta7 0.00027 -0.00075 -0.00010
Ta8 0.00456 0.00022 0.00251

Ga15 moved by -0.00225 0.00000 0.01483
Ga1 0.00071 -0.00002 0.00315
Ga2 0.00100 0.00025 -0.00259
Ga3 0.00015 0.00039 0.00136
Ga4 0.00020 0.00048 0.00277
Ga5 0.00028 0.00009 -0.00174
Ga6 -0.00057 -0.00036 -0.00034
Ga7 -0.00043 0.00038 0.00200
Ga8 -0.00032 -0.00019 -0.00025
Ga9 -0.00090 -0.00026 -0.00060
Ga10 -0.00159 -0.00032 -0.00088
Ga11 0.00197 -0.00037 0.00025
Ga12 0.00590 -0.00039 0.00596
Ga13 0.00040 -0.00054 -0.00050
Ga14 0.00081 0.00015 0.00192
Ga15 0.03523 0.00030 -0.07349
Ga16 -0.00200 0.00027 -0.00157
Ga17 0.00108 0.00016 0.00082
Ga18 -0.00035 -0.00048 0.00355
Ga19 0.00047 -0.00017 0.00011
Ga20 -0.00190 0.00021 -0.00134
Ga21 0.00092 -0.00067 -0.00071
Ga22 -0.00779 0.00138 0.03566
Ga23 0.00211 -0.00061 -0.00109
Ga24 -0.01450 -0.00027 0.01276
Ga25 0.00040 0.00018 0.00039
Ga26 -0.00072 -0.00027 0.00075
Ba1 -0.00035 -0.00008 -0.00082
Ba2 -0.00195 0.00013 0.00028
Ba3 -0.01032 0.00017 0.00021
Ba4 -0.00201 -0.00012 0.00016
Ba5 -0.00009 0.00051 -0.00028
Ba6 -0.00377 -0.00076 0.01666
Ta1 -0.00024 -0.00013 0.00139
Ta2 -0.00351 0.00201 -0.00101
Ta3 -0.00098 -0.00074 -0.00196
Ta4 -0.00157 -0.00015 -0.00256
Ta5 0.00252 -0.00023 -0.00192
Ta6 -0.00326 0.00060 0.00104
Ta7 0.00066 -0.00076 -0.00006
Ta8 0.00430 0.00024 0.00252

Ga15 moved by 0.00225 0.00000 -0.01483
Ga1 0.00029 -0.00004 0.00298
Ga2 0.00046 0.00025 0.00111
Ga3 -0.00047 0.00039 0.00115
Ga4 0.00017 0.00048 0.00219
Ga5 0.00200 0.00012 -0.00203
Ga6 -0.00118 -0.00035 -0.00197
Ga7 0.00025 0.00039 0.00169
Ga8 -0.00016 -0.00020 -0.00016
Ga9 -0.00094 -0.00025 -0.00090
Ga10 -0.00141 -0.00034 -0.00079
Ga11 -0.00225 -0.00038 0.00035
Ga12 -0.00353 -0.00039 -0.00514
Ga13 0.00028 -0.00052 -0.00074
Ga14 0.00020 0.00013 0.00180
Ga15 -0.03882 0.00031 0.07326
Ga16 -0.00206 0.00028 -0.00167
Ga17 0.00109 0.00013 0.00052
Ga18 0.00019 -0.00047 -0.00240
Ga19 0.00096 -0.00021 0.00050
Ga20 -0.00252 0.00021 -0.00099
Ga21 -0.00036 -0.00069 -0.00006
Ga22 0.00848 0.00140 -0.03605
Ga23 0.00217 -0.00062 -0.00111
Ga24 0.01446 -0.00028 -0.01274
Ga25 -0.00123 0.00020 0.00034
Ga26 -0.00179 -0.00027 0.00042
Ba1 0.00009 -0.00008 -0.00040
Ba2 0.00178 0.00011 -0.00053
Ba3 0.01375 0.00015 -0.00144
Ba4 0.00065 -0.00011 -0.00075
Ba5 -0.00044 0.00053 0.00003
Ba6 0.00124 -0.00076 -0.01597
Ta1 0.00360 -0.00010 0.00225
Ta2 -0.00434 0.00202 -0.00104
Ta3 -0.00026 -0.00072 -0.00280
Ta4 -0.00071 -0.00014 -0.00228
Ta5 0.00164 -0.00024 -0.00189
Ta6 0.00132 0.00059 0.00258
Ta7 0.00140 -0.00080 -0.00009
Ta8 0.00601 0.00026 0.00276

Ga16 moved by 0.01494 -0.00136 0.00002
Ga1 -0.00812 -0.00398 0.01247
Ga2 0.00080 0.00024 -0.00071
Ga3 -0.00006 0.00040 0.00138
Ga4 0.00336 0.00043 0.00267
Ga5 0.00060 0.00011 -0.00280
Ga6 -0.00094 -0.00033 -0.00107
Ga7 -0.00125 0.00040 0.00287
Ga8 0.00701 0.00000 0.00092
Ga9 -0.00070 -0.00025 -0.00075
Ga10 -0.00470 -0.00049 -0.00282
Ga11 0.00002 -0.00037 0.00023
Ga12 0.00092 -0.00044 0.00090
Ga13 0.00770 -0.00227 -0.00531
Ga14 0.00417 0.00002 0.00566
Ga15 -0.00183 0.00031 -0.00102
Ga16 -0.05444 0.01230 0.00268
Ga17 0.00181 0.00010 0.00046
Ga18 -0.00004 -0.00048 0.00060
Ga19 0.00024 -0.00017 -0.00009
Ga20 -0.00236 0.00040 -0.00328
Ga21 0.00047 -0.00062 -0.00068
Ga22 0.00003 0.00140 0.00089
Ga23 0.00173 -0.00060 -0.00065
Ga24 0.00040 -0.00028 0.00005
Ga25 0.00025 0.00018 0.00004
Ga26 0.00330 -0.00070 -0.00183
Ba1 0.00025 -0.00009 -0.00071
Ba2 0.00022 0.00012 -0.00021
Ba3 0.00105 0.00018 -0.00066
Ba4 -0.00101 -0.00011 -0.00017
Ba5 -0.00227 0.00052 0.00008
Ba6 -0.00142 -0.00077 0.00022
Ta1 0.00084 0.00015 0.00161
Ta2 -0.00169 0.00204 -0.00063
Ta3 -0.00349 -0.00009 -0.00606
Ta4 0.01468 -0.00071 -0.00372
Ta5 0.02279 -0.00727 0.00764
Ta6 0.00267 0.00071 0.00080
Ta7 0.00306 -0.00009 -0.01496
Ta8 0.00595 0.00006 0.00597

Ga16 moved by -0.01494 0.00136 -0.00002
Ga1 0.00892 0.00380 -0.00644
Ga2 0.00049 0.00026 -0.00073
Ga3 -0.00026 0.00038 0.00114
Ga4 -0.00293 0.00053 0.00223
Ga5 0.00166 0.00010 -0.00099
Ga6 -0.00077 -0.00038 -0.00122
Ga7 0.00107 0.00037 0.00084
Ga8 -0.00744 -0.00038 -0.00121
Ga9 -0.00114 -0.00026 -0.00073
Ga10 0.00160 -0.00017 0.00113
Ga11 -0.00029 -0.00038 0.00033
Ga12 0.00125 -0.00034 -0.00015
Ga13 -0.00712 0.00111 0.00387
Ga14 -0.00317 0.00025 -0.00198
Ga15 -0.00149 0.00031 -0.00103
Ga16 0.05241 -0.01206 -0.00595
Ga17 0.00040 0.00019 0.00086
Ga18 -0.00011 -0.00048 0.00059
Ga19 0.00118 -0.00021 0.00068
Ga20 -0.00197 0.00001 0.00099
Ga21 0.00009 -0.00075 -0.00008
Ga22 0.00019 0.00138 0.00118
Ga23 0.00255 -0.00063 -0.00157
Ga24 0.00020 -0.00028 -0.00012
Ga25 -0.00110 0.00020 0.00066
Ga26 -0.00584 0.00017 0.00302
Ba1 -0.00043 -0.00008 -0.00050
Ba2 -0.00036 0.00012 -0.00003
Ba3 0.00220 0.00014 -0.00066
Ba4 -0.00034 -0.00011 -0.00044
Ba5 0.00169 0.00053 -0.00036
Ba6 -0.00114 -0.00075 0.00008
Ta1 0.00256 -0.00041 0.00204
Ta2 -0.00611 0.00200 -0.00134
Ta3 0.00219 -0.00138 0.00148
Ta4 -0.01851 0.00043 -0.00090
Ta5 -0.01870 0.00730 -0.01182
Ta6 -0.00468 0.00048 0.00273
Ta7 -0.00111 -0.00146 0.01510
Ta8 0.00437 0.00045 -0.00072

Ga16 moved by -0.00225 0.00000 0.01483
Ga1 0.00813 -0.00004 0.01347
Ga2 0.00058 0.00025 -0.00086
Ga3 -0.00027 0.00039 0.00174
Ga4 -0.00123 0.00048 0.00266
Ga5 0.00039 0.00011 -0.00239
Ga6 -0.00092 -0.00035 -0.00134
Ga7 -0.00069 0.00037 0.00275
Ga8 0.00901 -0.00019 0.00400
Ga9 -0.00132 -0.00026 -0.00067
Ga10 -0.00315 -0.00033 -0.00142
Ga11 -0.00022 -0.00037 0.00049
Ga12 0.00090 -0.00040 0.00019
Ga13 -0.00932 -0.00052 0.00423
Ga14 0.00299 0.00014 0.00388
Ga15 -0.00158 0.00030 -0.00097
Ga16 0.01018 0.00027 -0.15911
Ga17 0.00070 0.00015 0.00056
Ga18 -0.00011 -0.00048 0.00044
Ga19 0.00058 -0.00019 0.00007
Ga20 -0.00058 0.00020 0.00012
Ga21 0.00064 -0.00067 -0.00028
Ga22 0.00016 0.00139 0.00105
Ga23 0.00248 -0.00062 -0.00111
Ga24 0.00025 -0.00027 0.00002
Ga25 0.00024 0.00019 0.00005
Ga26 -0.00556 -0.00027 0.00405
Ba1 -0.00035 -0.00008 -0.00046
Ba2 0.00009 0.00012 -0.00015
Ba3 0.00184 0.00016 -0.00043
Ba4 -0.00084 -0.00011 -0.00018
Ba5 -0.00049 0.00052 -0.00088
Ba6 -0.00136 -0.00076 0.00014
Ta1 0.00354 -0.00012 0.00147
Ta2 -0.00693 0.00201 -0.00245
Ta3 -0.01149 -0.00073 0.07349
Ta4 -0.00656 -0.00015 -0.00399
Ta5 0.01195 -0.00024 -0.00718
Ta6 -0.00228 0.00060 0.00222
Ta7 -0.00666 -0.00077 0.05832
Ta8 0.00727 0.00025 0.00849

Ga16 moved by 0.00225 0.00000 -0.01483
Ga1 -0.00690 -0.00002 -0.00722
Ga2 0.00070 0.00025 -0.00059
Ga3 -0.00005 0.00039 0.00077
Ga4 0.00158 0.00048 0.00228
Ga5 0.00189 0.00010 -0.00142
Ga6 -0.00079 -0.00036 -0.00093
Ga7 0.00051 0.00040 0.00097
Ga8 -0.00926 -0.00020 -0.00422
Ga9 -0.00051 -0.00025 -0.00081
Ga10 0.00013 -0.00033 -0.00026
Ga11 -0.00006 -0.00038 0.00007
Ga12 0.00127 -0.00038 0.00056
Ga13 0.01015 -0.00053 -0.00543
Ga14 -0.00203 0.00014 -0.00013
Ga15 -0.00174 0.00031 -0.00108
Ga16 -0.01481 0.00028 0.15677
Ga17 0.00148 0.00014 0.00077
Ga18 -0.00002 -0.00048 0.00077
Ga19 0.00086 -0.00019 0.00054
Ga20 -0.00384 0.00021 -0.00250
Ga21 -0.00009 -0.00070 -0.00050
Ga22 0.00006 0.00139 0.00100
Ga23 0.00180 -0.00061 -0.00108
Ga24 0.00036 -0.00028 -0.00011
Ga25 -0.00110 0.00019 0.00067
Ga26 0.00304 -0.00027 -0.00282
Ba1 0.00008 -0.00008 -0.00076
Ba2 -0.00025 0.00012 -0.00010
Ba3 0.00143 0.00016 -0.00090
Ba4 -0.00051 -0.00011 -0.00042
Ba5 -0.00005 0.00052 0.00064
Ba6 -0.00120 -0.00076 0.00016
Ta1 -0.00017 -0.00012 0.00219
Ta2 -0.00098 0.00202 0.00049
Ta3 0.01085 -0.00073 -0.08311
Ta4 0.00422 -0.00014 -0.00085
Ta5 -0.00742 -0.00023 0.00349
Ta6 0.00041 0.00058 0.00141
Ta7 0.00803 -0.00078 -0.05504
Ta8 0.00292 0.00025 -0.00326

Ga17 moved by 0.01494 -0.00136 0.00002
Ga1 0.00012 0.00008 0.00460
Ga2 0.00061 0.00025 -0.00066
Ga3 0.00222 0.00026 0.00014
Ga4 -0.00094 0.00049 -0.00071
Ga5 0.00123 0.00011 -0.00192
Ga6 -0.00087 -0.00036 -0.00110
Ga7 -0.00006 0.00036 0.00180
Ga8 0.00008 -0.00027 -0.00080
Ga9 -0.00099 -0.00030 0.00250
Ga10 0.00812 -0.00076 0.00122
Ga11 0.00002 -0.00038 0.00010
Ga12 0.00105 -0.00039 0.00034
Ga13 0.00176 -0.00061 -0.00073
Ga14 0.00022 0.00014 0.00220
Ga15 -0.00165 0.00031 -0.00103
Ga16 -0.00132 0.00023 -0.00190
Ga17 -0.08841 0.00370 0.02035
Ga18 -0.00026 -0.00048 0.00066
Ga19 0.01900 -0.00272 0.01153
Ga20 -0.00457 0.00026 0.00046
Ga21 0.00022 -0.00067 -0.00032
Ga22 0.00018 0.00139 0.00105
Ga23 0.00555 -0.00044 -0.00511
Ga24 0.00027 -0.00029 -0.00011
Ga25 0.03686 0.00100 -0.02145
Ga26 -0.00125 -0.00026 0.00066
Ba1 -0.00305 -0.00058 -0.00128
Ba2 0.00126 0.00015 0.00014
Ba3 0.00160 0.00015 -0.00070
Ba4 0.00175 -0.00005 -0.00030
Ba5 0.01607 -0.00043 -0.00707
Ba6 -0.00136 -0.00076 0.00014
Ta1 0.00154 -0.00013 0.00155
Ta2 -0.00280 0.00203 -0.00108
Ta3 -0.00071 -0.00083 -0.00379
Ta4 -0.00082 -0.00008 -0.00256
Ta5 0.00306 -0.00020 -0.00211
Ta6 -0.00097 0.00056 0.00214
Ta7 0.00191 -0.00075 0.00027
Ta8 0.00532 0.00026 0.00284

Ga17 moved by -0.01494 0.00136 -0.00002
Ga1 0.00090 -0.00013 0.00152
Ga2 0.00068 0.00025 -0.00079
Ga3 -0.00239 0.00052 0.00241
Ga4 0.00129 0.00047 0.00568
Ga5 0.00107 0.00010 -0.00187
Ga6 -0.00083 -0.00035 -0.00119
Ga7 -0.00012 0.00041 0.00190
Ga8 -0.00058 -0.00011 0.00037
Ga9 -0.00092 -0.00021 -0.00395
Ga10 -0.01168 0.00009 -0.00337
Ga11 -0.00029 -0.00037 0.00047
Ga12 0.00112 -0.00040 0.00041
Ga13 -0.00108 -0.00045 -0.00052
Ga14 0.00078 0.00014 0.00151
Ga15 -0.00167 0.00030 -0.00102
Ga16 -0.00273 0.00032 -0.00134
Ga17 0.08923 -0.00330 -0.01772
Ga18 0.00011 -0.00047 0.00053
Ga19 -0.01715 0.00212 -0.01074
Ga20 0.00004 0.00015 -0.00277
Ga21 0.00033 -0.00070 -0.00043
Ga22 0.00004 0.00139 0.00100
Ga23 -0.00125 -0.00078 0.00272
Ga24 0.00031 -0.00027 0.00003
Ga25 -0.03592 -0.00056 0.02100
Ga26 -0.00125 -0.00028 0.00052
Ba1 0.00274 0.00040 0.00005
Ba2 -0.00132 0.00009 -0.00036
Ba3 0.00167 0.00017 -0.00064
Ba4 -0.00307 -0.00017 -0.00033
Ba5 -0.01706 0.00156 0.00707
Ba6 -0.00121 -0.00076 0.00015
Ta1 0.00181 -0.00011 0.00206
Ta2 -0.00501 0.00200 -0.00097
Ta3 -0.00047 -0.00063 -0.00097
Ta4 -0.00145 -0.00022 -0.00227
Ta5 0.00109 -0.00027 -0.00173
Ta6 -0.00092 0.00063 0.00150
Ta7 0.00016 -0.00081 -0.00039
Ta8 0.00500 0.00025 0.00245

Ga17 moved by -0.00225 0.00000 0.01483
Ga1 0.00091 -0.00002 0.00322
Ga2 0.00040 0.00025 -0.00105
Ga3 -0.00083 0.00039 0.00399
Ga4 0.00192 0.00048 0.00247
Ga5 0.00129 0.00011 -0.00191
Ga6 -0.00087 -0.00035 -0.00123
Ga7 -0.00006 0.00039 0.00183
Ga8 0.00049 -0.00020 -0.00061
Ga9 0.00035 -0.00025 -0.00112
Ga10 0.00111 -0.00032 0.00422
Ga11 -0.00028 -0.00038 0.00059
Ga12 0.00117 -0.00040 0.00042
Ga13 0.00069 -0.00052 -0.00152
Ga14 0.00012 0.00014 0.00193
Ga15 -0.00191 0.00031 -0.00091
Ga16 -0.00233 0.00027 -0.00171
Ga17 0.03357 0.00013 -0.06956
Ga18 0.00015 -0.00048 0.00042
Ga19 0.00043 -0.00019 -0.00111
Ga20 -0.00650 0.00022 -0.00040
Ga21 0.00011 -0.00069 -0.00041
Ga22 -0.00008 0.00139 0.00094
Ga23 -0.00648 -0.00060 0.03714
Ga24 0.00033 -0.00027 0.00008
Ga25 -0.01521 0.00019 0.01191
Ga26 -0.00131 -0.00027 0.00089
Ba1 -0.00246 -0.00008 0.01209
Ba2 -0.00167 0.00012 0.00043
Ba3 0.00191 0.00017 -0.00065
Ba4 -0.00213 -0.00011 -0.00017
Ba5 -0.00929 0.00052 -0.00002
Ba6 -0.00126 -0.00076 0.00014
Ta1 0.00170 -0.00011 0.00210
Ta2 -0.00335 0.00199 -0.00118
Ta3 0.00127 -0.00074 -0.00178
Ta4 -0.00034 -0.00015 -0.00264
Ta5 0.00272 -0.00023 -0.00179
Ta6 -0.00124 0.00057 0.00164
Ta7 0.00175 -0.00077 0.00099
Ta8 0.00519 0.00025 0.00232

Ga17 moved by 0.00225 0.00000 -0.01483
Ga1 0.00009 -0.00003 0.00291
Ga2 0.00090 0.00025 -0.00040
Ga3 0.00058 0.00039 -0.00139
Ga4 -0.00156 0.00048 0.00247
Ga5 0.00101 0.00010 -0.00187
Ga6 -0.00083 -0.00036 -0.00105
Ga7 -0.00012 0.00038 0.00188
Ga8 -0.00099 -0.00019 0.00021
Ga9 -0.00220 -0.00026 -0.00040
Ga10 -0.00434 -0.00033 -0.00594
Ga11 0.00001 -0.00038 -0.00002
Ga12 0.00101 -0.00038 0.00033
Ga13 -0.00002 -0.00054 0.00028
Ga14 0.00088 0.00013 0.00179
Ga15 -0.00142 0.00031 -0.00114
Ga16 -0.00172 0.00028 -0.00153
Ga17 -0.03108 0.00016 0.06904
Ga18 -0.00029 -0.00048 0.00077
Ga19 0.00084 -0.00020 0.00170
Ga20 0.00208 0.00019 -0.00192
Ga21 0.00045 -0.00068 -0.00035
Ga22 0.00030 0.00139 0.00111
Ga23 0.01025 -0.00063 -0.03690
Ga24 0.00026 -0.00028 -0.00017
Ga25 0.01498 0.00019 -0.01133
Ga26 -0.00120 -0.00027 0.00028
Ba1 0.00220 -0.00008 -0.01368
Ba2 0.00152 0.00012 -0.00067
Ba3 0.00136 0.00015 -0.00068
Ba4 0.00076 -0.00011 -0.00045
Ba5 0.00862 0.00053 -0.00031
Ba6 -0.00130 -0.00076 0.00016
Ta1 0.00165 -0.00012 0.00152
Ta2 -0.00449 0.00204 -0.00086
Ta3 -0.00248 -0.00072 -0.00300
Ta4 -0.00195 -0.00015 -0.00219
Ta5 0.00143 -0.00024 -0.00202
Ta6 -0.00065 0.00061 0.00200
Ta7 0.00034 -0.00078 -0.00115
Ta8 0.00513 0.00025 0.00299

Ga18 moved by 0.01494 -0.00136 0.00002
Ga1 0.00022 -0.00001 0.00330
Ga2 0.00352 0.00039 0.00148
Ga3 0.00160 0.00039 0.00225
Ga4 0.00035 0.00049 0.00285
Ga5 0.00182 0.00009 -0.00173
Ga6 0.00090 -0.00046 0.00094
Ga7 -0.00008 0.00039 0.00109
Ga8 -0.00030 -0.00019 -0.00009
Ga9 -0.00122 -0.00027 -0.00094
Ga10 -0.00144 -0.00033 -0.00041
Ga11 -0.00834 -0.00415 0.00126
Ga12 0.00069 -0.00036 0.00022
Ga13 0.00031 -0.00055 -0.00071
Ga14 0.00074 0.00014 0.00199
Ga15 -0.00035 0.00021 -0.00112
Ga16 -0.00200 0.00028 -0.00167
Ga17 0.00091 0.00014 0.00085
Ga18 -0.05375 0.00530 -0.00960
Ga19 0.00110 -0.00018 -0.00003
Ga20 -0.00167 0.00022 -0.00129
Ga21 0.00106 -0.00069 -0.00076
Ga22 0.02849 0.00209 0.01363
Ga23 0.00246 -0.00061 -0.00173
Ga24 -0.00205 -0.00097 -0.00494
Ga25 0.00156 0.00019 0.00044
Ga26 -0.00092 -0.00027 0.00073
Ba1 -0.00049 -0.00009 -0.00035
Ba2 0.00775 -0.00085 0.00582
Ba3 0.00266 0.00010 -0.00095
Ba4 0.00354 -0.00012 -0.00490
Ba5 -0.00008 0.00051 -0.00034
Ba6 0.01044 -0.00166 -0.00239
Ta1 0.00257 -0.00011 0.00096
Ta2 -0.00444 0.00205 -0.00031
Ta3 -0.00105 -0.00075 -0.00238
Ta4 -0.00094 -0.00015 -0.00251
Ta5 0.00265 -0.00023 -0.00207
Ta6 -0.00218 0.00058 0.00161
Ta7 0.00131 -0.00078 -0.00063
Ta8 0.00465 0.00022 0.00242

Ga18 moved by -0.01494 0.00136 -0.00002
Ga1 0.00078 -0.00004 0.00283
Ga2 -0.00217 0.00012 -0.00291
Ga3 -0.00191 0.00039 0.00027
Ga4 0.00002 0.00047 0.00212
Ga5 0.00047 0.00013 -0.00204
Ga6 -0.00256 -0.00024 -0.00316
Ga7 -0.00008 0.00038 0.00261
Ga8 -0.00018 -0.00020 -0.00031
Ga9 -0.00061 -0.00024 -0.00055
Ga10 -0.00157 -0.00032 -0.00127
Ga11 0.00795 0.00335 -0.00081
Ga12 0.00150 -0.00042 0.00055
Ga13 0.00037 -0.00051 -0.00054
Ga14 0.00028 0.00014 0.00173
Ga15 -0.00291 0.00041 -0.00097
Ga16 -0.00206 0.00028 -0.00158
Ga17 0.00127 0.00015 0.00046
Ga18 0.05314 -0.00625 0.00989
Ga19 0.00034 -0.00021 0.00063
Ga20 -0.00274 0.00019 -0.00103
Ga21 -0.00050 -0.00068 -0.00001
Ga22 -0.02748 0.00071 -0.01062
Ga23 0.00182 -0.00062 -0.00045
Ga24 0.00242 0.00043 0.00501
Ga25 -0.00239 0.00019 0.00028
Ga26 -0.00159 -0.00027 0.00044
Ba1 0.00022 -0.00008 -0.00089
Ba2 -0.00811 0.00116 -0.00635
Ba3 0.00055 0.00022 -0.00041
Ba4 -0.00512 -0.00012 0.00456
Ba5 -0.00046 0.00053 0.00008
Ba6 -0.01276 0.00009 0.00262
Ta1 0.00086 -0.00013 0.00266
Ta2 -0.00341 0.00198 -0.00173
Ta3 -0.00021 -0.00071 -0.00238
Ta4 -0.00133 -0.00014 -0.00234
Ta5 0.00152 -0.00024 -0.00174
Ta6 0.00023 0.00060 0.00200
Ta7 0.00073 -0.00078 0.00046
Ta8 0.00568 0.00028 0.00288

Ga18 moved by -0.00225 0.00000 0.01483
Ga1 0.00038 -0.00002 0.00328
Ga2 0.00157 0.00026 -0.00044
Ga3 0.00047 0.00039 0.00123
Ga4 0.00018 0.00047 0.00247
Ga5 0.00115 0.00010 -0.00201
Ga6 -0.00049 -0.00034 -0.00280
Ga7 -0.00055 0.00038 0.00220
Ga8 -0.00028 -0.00019 0.00004
Ga9 -0.00091 -0.00025 -0.00057
Ga10 -0.00165 -0.00032 -0.00044
Ga11 -0.00740 -0.00037 0.02615
Ga12 -0.00011 -0.00040 -0.00005
Ga13 0.00015 -0.00054 -0.00066
Ga14 0.00055 0.00015 0.00187
Ga15 -0.00293 0.00031 0.00174
Ga16 -0.00203 0.00028 -0.00178
Ga17 0.00118 0.00015 0.00047
Ga18 -0.00199 -0.00047 -0.09315
Ga19 0.00095 -0.00019 -0.00011
Ga20 -0.00211 0.00022 -0.00122
Ga21 0.00083 -0.00068 -0.00017
Ga22 0.02226 0.00138 0.01722
Ga23 0.00224 -0.00062 -0.00110
Ga24 -0.00609 -0.00029 0.03077
Ga25 -0.00066 0.00019 0.00087
Ga26 -0.00115 -0.00027 0.00066
Ba1 -0.00007 -0.00008 -0.00055
Ba2 0.00908 0.00012 0.00530
Ba3 0.00407 0.00016 0.00071
Ba4 -0.01200 -0.00011 0.01145
Ba5 -0.00038 0.00051 -0.00033
Ba6 -0.00695 -0.00075 0.00005
Ta1 0.00121 -0.00013 0.00246
Ta2 -0.00524 0.00200 -0.00152
Ta3 -0.00051 -0.00074 -0.00246
Ta4 -0.00134 -0.00013 -0.00219
Ta5 0.00168 -0.00024 -0.00206
Ta6 -0.00045 0.00059 0.00227
Ta7 0.00197 -0.00077 0.00006
Ta8 0.00536 0.00026 0.00234

Ga18 moved by 0.00225 0.00000 -0.01483
Ga1 0.00061 -0.00004 0.00284
Ga2 -0.00026 0.00024 -0.00101
Ga3 -0.00077 0.00039 0.00128
Ga4 0.00019 0.00049 0.00249
Ga5 0.00114 0.00011 -0.00176
Ga6 -0.00124 -0.00037 0.00055
Ga7 0.00037 0.00039 0.00150
Ga8 -0.00020 -0.00019 -0.00044
Ga9 -0.00094 -0.00026 -0.00093
Ga10 -0.00134 -0.00034 -0.00124
Ga11 0.00731 -0.00038 -0.02516
Ga12 0.00230 -0.00039 0.00082
Ga13 0.00053 -0.00052 -0.00058
Ga14 0.00046 0.00013 0.00185
Ga15 -0.00038 0.00030 -0.00390
Ga16 -0.00203 0.00027 -0.00146
Ga17 0.00099 0.00014 0.00086
Ga18 0.00106 -0.00048 0.09568
Ga19 0.00047 -0.00019 0.00072
Ga20 -0.00231 0.00019 -0.00110
Ga21 -0.00027 -0.00069 -0.00060
Ga22 -0.02137 0.00140 -0.01481
Ga23 0.00204 -0.00061 -0.00110
Ga24 0.00713 -0.00026 -0.03322
Ga25 -0.00016 0.00019 -0.00014
Ga26 -0.00136 -0.00027 0.00051
Ba1 -0.00021 -0.00008 -0.00067
Ba2 -0.00932 0.00012 -0.00558
Ba3 -0.00083 0.00016 -0.00203
Ba4 0.01022 -0.00011 -0.01173
Ba5 -0.00016 0.00054 0.00008
Ba6 0.00442 -0.00077 0.00026
Ta1 0.00214 -0.00011 0.00114
Ta2 -0.00257 0.00203 -0.00053
Ta3 -0.00075 -0.00072 -0.00232
Ta4 -0.00094 -0.00016 -0.00263
Ta5 0.00249 -0.00023 -0.00175
Ta6 -0.00150 0.00060 0.00136
Ta7 0.00007 -0.00078 -0.00022
Ta8 0.00496 0.00024 0.00297

Ga19 moved by 0.01494 -0.00136 0.00002
Ga1 -0.00009 -0.00004 0.00356
Ga2 0.00050 0.00025 -0.00054
Ga3 0.00252 0.00050 0.00226
Ga4 0.00066 0.00041 0.00248
Ga5 0.00120 0.00010 -0.00181
Ga6 -0.00091 -0.00035 -0.00122
Ga7 -0.00012 0.00039 0.00189
Ga8 0.00007 -0.00013 0.00063
Ga9 -0.00102 -0.00052 -0.00916
Ga10 -0.00203 -0.00032 -0.00026
Ga11 -0.00045 -0.00036 0.00004
Ga12 0.00089 -0.00039 0.00043
Ga13 0.00034 -0.00052 -0.00141
Ga14 0.00050 0.00013 0.00148
Ga15 -0.00154 0.00031 -0.00126
Ga16 -0.00250 0.00030 -0.00183
Ga17 0.01899 -0.00218 0.00315
Ga18 0.00031 -0.00047 0.00090
Ga19 -0.02727 0.00719 -0.00282
Ga20 -0.00131 0.00017 -0.00125
Ga21 0.00046 -0.00068 -0.00041
Ga22 0.00032 0.00137 0.00109
Ga23 0.00363 -0.00065 -0.00228
Ga24 -0.00024 -0.00029 -0.00024
Ga25 -0.00650 -0.00385 0.00006
Ga26 -0.00131 -0.00029 0.00073
Ba1 0.00275 0.00001 0.00320
Ba2 0.00826 -0.00084 0.00653
Ba3 0.00152 0.00016 -0.00052
Ba4 0.00272 -0.00019 -0.00109
Ba5 -0.00271 0.00068 -0.00041
Ba6 -0.00116 -0.00076 0.00009
Ta1 0.00203 -0.00011 0.00171
Ta2 -0.00509 0.00202 -0.00121
Ta3 -0.00033 -0.00076 -0.00200
Ta4 -0.00112 -0.00014 -0.00220
Ta5 0.00247 -0.00025 -0.00184
Ta6 -0.00093 0.00061 0.00182
Ta7 0.00179 -0.00081 -0.00081
Ta8 0.00470 0.00024 0.00254

Ga19 moved by -0.01494 0.00136 -0.00002
Ga1 0.00108 -0.00002 0.00257
Ga2 0.00081 0.00025 -0.00090
Ga3 -0.00282 0.00028 0.00022
Ga4 -0.00030 0.00054 0.00246
Ga5 0.00110 0.00011 -0.00197
Ga6 -0.00079 -0.00036 -0.00106
Ga7 -0.00006 0.00038 0.00181
Ga8 -0.00056 -0.00025 -0.00104
Ga9 -0.00071 -0.00001 0.00754
Ga10 -0.00101 -0.00034 -0.00140
Ga11 0.00017 -0.00039 0.00052
Ga12 0.00128 -0.00040 0.00033
Ga13 0.00034 -0.00054 0.00017
Ga14 0.00049 0.00015 0.00224
Ga15 -0.00178 0.00031 -0.00080
Ga16 -0.00155 0.00025 -0.00140
Ga17 -0.01717 0.00266 -0.00192
Ga18 -0.00044 -0.00048 0.00031
Ga19 0.02900 -0.00759 0.00362
Ga20 -0.00313 0.00024 -0.00106
Ga21 0.00009 -0.00069 -0.00034
Ga22 -0.00009 0.00141 0.00097
Ga23 0.00063 -0.00058 0.00008
Ga24 0.00082 -0.00027 0.00016
Ga25 0.00553 0.00409 0.00067
Ga26 -0.00119 -0.00025 0.00045
Ba1 -0.00301 -0.00017 -0.00450
Ba2 -0.00829 0.00102 -0.00659
Ba3 0.00175 0.00016 -0.00081
Ba4 -0.00401 -0.00003 0.00040
Ba5 0.00207 0.00037 0.00018
Ba6 -0.00141 -0.00076 0.00021
Ta1 0.00132 -0.00012 0.00192
Ta2 -0.00278 0.00201 -0.00082
Ta3 -0.00088 -0.00070 -0.00275
Ta4 -0.00115 -0.00015 -0.00263
Ta5 0.00166 -0.00022 -0.00199
Ta6 -0.00098 0.00058 0.00181
Ta7 0.00032 -0.00074 0.00063
Ta8 0.00564 0.00026 0.00273

Ga19 moved by -0.00225 0.00000 0.01483
Ga1 0.00015 -0.00003 0.00328
Ga2 0.00056 0.00024 -0.00060
Ga3 0.00150 0.00039 0.00041
Ga4 -0.00051 0.00049 0.00253
Ga5 0.00129 0.00011 -0.00188
Ga6 -0.00086 -0.00036 -0.00115
Ga7 -0.00014 0.00038 0.00189
Ga8 -0.00029 -0.00019 0.00043
Ga9 -0.01117 -0.00026 0.05250
Ga10 -0.00146 -0.00033 -0.00175
Ga11 -0.00013 -0.00037 0.00034
Ga12 0.00117 -0.00040 0.00042
Ga13 0.00028 -0.00053 -0.00096
Ga14 0.00027 0.00014 0.00191
Ga15 -0.00160 0.00032 -0.00117
Ga16 -0.00234 0.00027 -0.00188
Ga17 0.00950 0.00014 0.00059
Ga18 -0.00046 -0.00048 0.00009
Ga19 0.00196 -0.00019 -0.09987
Ga20 -0.00365 0.00020 -0.00106
Ga21 0.00031 -0.00068 -0.00036
Ga22 0.00015 0.00139 0.00125
Ga23 -0.00063 -0.00061 -0.00216
Ga24 0.00007 -0.00027 0.00018
Ga25 -0.01136 0.00019 0.02826
Ga26 -0.00118 -0.00027 0.00068
Ba1 0.00839 -0.00008 0.01647
Ba2 0.00645 0.00012 0.00215
Ba3 0.00142 0.00016 -0.00066
Ba4 -0.00110 -0.00011 0.00127
Ba5 0.00033 0.00052 0.00069
Ba6 -0.00134 -0.00076 0.00011
Ta1 0.00177 -0.00012 0.00167
Ta2 -0.00361 0.00203 -0.00113
Ta3 -0.00002 -0.00075 -0.00253
Ta4 -0.00093 -0.00015 -0.00258
Ta5 0.00233 -0.00023 -0.00193
Ta6 -0.00087 0.00059 0.00180
Ta7 0.00120 -0.00077 0.00015
Ta8 0.00458 0.00026 0.00263

Ga19 moved by 0.00225 0.00000 -0.01483
Ga1 0.00085 -0.00003 0.00285
Ga2 0.00073 0.00026 -0.00084
Ga3 -0.00185 0.00039 0.00210
Ga4 0.00086 0.00047 0.00243
Ga5 0.00101 0.00010 -0.00190
Ga6 -0.00085 -0.00035 -0.00114
Ga7 -0.00003 0.00039 0.00181
Ga8 -0.00019 -0.00019 -0.00083
Ga9 0.00886 -0.00025 -0.05091
Ga10 -0.00154 -0.00033 0.00010
Ga11 -0.00016 -0.00038 0.00022
Ga12 0.00101 -0.00038 0.00033
Ga13 0.00038 -0.00052 -0.00029
Ga14 0.00073 0.00014 0.00181
Ga15 -0.00172 0.00030 -0.00087
Ga16 -0.00171 0.00028 -0.00136
Ga17 -0.00717 0.00015 0.00082
Ga18 0.00032 -0.00048 0.00111
Ga19 -0.00033 -0.00019 0.09805
Ga20 -0.00079 0.00021 -0.00126
Ga21 0.00025 -0.00069 -0.00040
Ga22 0.00007 0.00140 0.00081
Ga23 0.00498 -0.00062 -0.00003
Ga24 0.00054 -0.00029 -0.00026
Ga25 0.01078 0.00019 -0.02784
Ga26 -0.00133 -0.00027 0.00050
Ba1 -0.00898 -0.00009 -0.01813
Ba2 -0.00650 0.00012 -0.00238
Ba3 0.00185 0.00016 -0.00067
Ba4 -0.00020 -0.00011 -0.00193
Ba5 -0.00088 0.00052 -0.00095
Ba6 -0.00122 -0.00075 0.00019
Ta1 0.00157 -0.00011 0.00196
Ta2 -0.00423 0.00200 -0.00092
Ta3 -0.00119 -0.00071 -0.00221
Ta4 -0.00134 -0.00014 -0.00225
Ta5 0.00181 -0.00024 -0.00190
Ta6 -0.00102 0.00060 0.00183
Ta7 0.00089 -0.00079 -0.00030
Ta8 0.00574 0.00025 0.00265

Ga20 moved by 0.01494 -0.00136 0.00002
Ga1 -0.00266 -0.00020 0.00061
Ga2 0.00052 0.00025 -0.00059
Ga3 -0.00065 0.00039 0.00129
Ga4 0.00016 0.00034 0.00427
Ga5 0.00105 0.00012 -0.00184
Ga6 -0.00107 -0.00037 -0.00140
Ga7 -0.00018 0.00040 0.00165
Ga8 0.00048 -0.00039 -0.00246
Ga9 -0.00074 -0.00026 -0.00092
Ga10 0.02980 0.00006 0.00097
Ga11 -0.00019 -0.00038 0.00027
Ga12 0.00082 -0.00041 0.00055
Ga13 -0.00273 -0.00041 -0.00724
Ga14 0.00190 0.00024 0.00147
Ga15 -0.00180 0.00029 -0.00073
Ga16 -0.00220 0.00047 -0.00001
Ga17 -0.00121 0.00019 -0.00400
Ga18 0.00046 -0.00048 0.00078
Ga19 0.00162 -0.00021 -0.00099
Ga20 -0.10964 0.00681 0.01540
Ga21 0.00019 -0.00077 0.00035
Ga22 0.00026 0.00141 0.00096
Ga23 0.00271 -0.00065 -0.00126
Ga24 0.00127 -0.00027 -0.00016
Ga25 0.00208 0.00020 0.00214
Ga26 0.00071 -0.00022 -0.00052
Ba1 -0.00013 -0.00007 -0.00066
Ba2 -0.00055 0.00012 -0.00045
Ba3 0.00186 0.00018 -0.00074
Ba4 -0.00166 -0.00014 0.00046
Ba5 0.00528 -0.00003 0.00082
Ba6 -0.00111 -0.00076 0.00009
Ta1 0.00189 -0.00007 0.00298
Ta2 -0.00407 0.00207 -0.00012
Ta3 0.01119 -0.00370 -0.01208
Ta4 -0.00209 -0.00020 -0.00168
Ta5 0.00343 -0.00032 -0.00707
Ta6 -0.00302 0.00067 0.00205
Ta7 0.00880 -0.00412 0.01271
Ta8 0.05923 0.00021 -0.00489

Ga20 moved by -0.01494 0.00136 -0.00002
Ga1 0.00370 0.00015 0.00566
Ga2 0.00076 0.00025 -0.00086
Ga3 0.00030 0.00039 0.00121
Ga4 0.00020 0.00062 0.00069
Ga5 0.00123 0.00009 -0.00194
Ga6 -0.00063 -0.00034 -0.00088
Ga7 0.00000 0.00037 0.00207
Ga8 -0.00106 0.00001 0.00211
Ga9 -0.00109 -0.00025 -0.00058
Ga10 -0.03052 -0.00068 -0.00348
Ga11 -0.00009 -0.00038 0.00029
Ga12 0.00136 -0.00037 0.00020
Ga13 0.00352 -0.00064 0.00580
Ga14 -0.00092 0.00004 0.00230
Ga15 -0.00154 0.00033 -0.00131
Ga16 -0.00180 0.00009 -0.00324
Ga17 0.00339 0.00011 0.00534
Ga18 -0.00060 -0.00048 0.00041
Ga19 -0.00020 -0.00017 0.00162
Ga20 0.10561 -0.00682 -0.01767
Ga21 0.00041 -0.00060 -0.00115
Ga22 -0.00004 0.00137 0.00108
Ga23 0.00157 -0.00058 -0.00100
Ga24 -0.00067 -0.00029 0.00009
Ga25 -0.00296 0.00018 -0.00142
Ga26 -0.00322 -0.00033 0.00172
Ba1 -0.00003 -0.00010 -0.00056
Ba2 0.00039 0.00012 0.00019
Ba3 0.00141 0.00014 -0.00059
Ba4 0.00034 -0.00009 -0.00105
Ba5 -0.00571 0.00103 -0.00086
Ba6 -0.00144 -0.00076 0.00021
Ta1 0.00145 -0.00016 0.00063
Ta2 -0.00385 0.00197 -0.00196
Ta3 -0.01252 0.00252 0.00768
Ta4 -0.00014 -0.00010 -0.00312
Ta5 0.00071 -0.00014 0.00332
Ta6 0.00124 0.00052 0.00156
Ta7 -0.00661 0.00273 -0.01303
Ta8 -0.05193 0.00028 0.01053

Ga20 moved by -0.00225 0.00000 0.01483
Ga1 0.00001 -0.00002 0.02378
Ga2 0.00068 0.00025 -0.00082
Ga3 -0.00005 0.00039 0.00113
Ga4 0.00085 0.00048 0.00109
Ga5 0.00137 0.00010 -0.00187
Ga6 -0.00080 -0.00035 -0.00111
Ga7 -0.00010 0.00038 0.00162
Ga8 -0.00372 -0.00020 0.00109
Ga9 -0.00065 -0.00026 -0.00070
Ga10 -0.02074 -0.00033 0.00075
Ga11 -0.00017 -0.00038 0.00032
Ga12 0.00077 -0.00040 0.00063
Ga13 -0.00131 -0.00053 0.03644
Ga14 -0.00099 0.00014 0.00154
Ga15 -0.00156 0.00031 -0.00123
Ga16 -0.00413 0.00028 -0.00085
Ga17 0.00303 0.00014 0.00237
Ga18 -0.00028 -0.00047 0.00049
Ga19 0.00048 -0.00019 0.00058
Ga20 0.03068 0.00022 -0.09473
Ga21 0.00016 -0.00068 -0.00015
Ga22 0.00015 0.00139 0.00119
Ga23 0.00196 -0.00061 -0.00071
Ga24 0.00006 -0.00028 0.00002
Ga25 -0.00095 0.00019 -0.00013
Ga26 0.00323 -0.00027 0.00267
Ba1 -0.00014 -0.00008 -0.00074
Ba2 0.00021 0.00013 -0.00003
Ba3 0.00146 0.00016 -0.00089
Ba4 -0.00022 -0.00011 -0.00059
Ba5 0.00347 0.00051 0.00336
Ba6 -0.00121 -0.00076 0.00018
Ta1 0.00052 -0.00012 0.00182
Ta2 -0.00242 0.00202 -0.00147
Ta3 -0.01629 -0.00075 0.01103
Ta4 0.00008 -0.00014 -0.00134
Ta5 0.00100 -0.00023 -0.00277
Ta6 0.00087 0.00059 0.00110
Ta7 0.01208 -0.00077 0.01721
Ta8 -0.00738 0.00025 -0.00027

Ga20 moved by 0.00225 0.00000 -0.01483
Ga1 0.00096 -0.00003 -0.01916
Ga2 0.00060 0.00025 -0.00063
Ga3 -0.00029 0.00039 0.00137
Ga4 -0.00042 0.00048 0.00392
Ga5 0.00093 0.00011 -0.00192
Ga6 -0.00091 -0.00035 -0.00118
Ga7 -0.00007 0.00039 0.00209
Ga8 0.00327 -0.00019 -0.00150
Ga9 -0.00118 -0.00026 -0.00080
Ga10 0.01813 -0.00033 -0.00244
Ga11 -0.00011 -0.00037 0.00024
Ga12 0.00142 -0.00039 0.00012
Ga13 0.00174 -0.00053 -0.03514
Ga14 0.00202 0.00014 0.00217
Ga15 -0.00176 0.00031 -0.00081
Ga16 0.00005 0.00027 -0.00235
Ga17 -0.00085 0.00015 -0.00103
Ga18 0.00014 -0.00048 0.00071
Ga19 0.00095 -0.00019 0.00003
Ga20 -0.03469 0.00020 0.09148
Ga21 0.00041 -0.00069 -0.00059
Ga22 0.00008 0.00139 0.00085
Ga23 0.00229 -0.00061 -0.00150
Ga24 0.00055 -0.00027 -0.00010
Ga25 0.00008 0.00019 0.00085
Ga26 -0.00574 -0.00027 -0.00147
Ba1 -0.00010 -0.00008 -0.00050
Ba2 -0.00037 0.00011 -0.00022
Ba3 0.00182 0.00016 -0.00043
Ba4 -0.00112 -0.00011 -0.00002
Ba5 -0.00393 0.00053 -0.00358
Ba6 -0.00134 -0.00076 0.00012
Ta1 0.00283 -0.00012 0.00179
Ta2 -0.00546 0.00201 -0.00057
Ta3 0.01473 -0.00071 -0.01565
Ta4 -0.00238 -0.00015 -0.00343
Ta5 0.00310 -0.00024 -0.00107
Ta6 -0.00283 0.00060 0.00253
Ta7 -0.01026 -0.00079 -0.01761
Ta8 0.01772 0.00026 0.00544

Ga21 moved by 0.01494 -0.00136 0.00002
Ga1 -0.00012 -0.00010 0.00346
Ga2 0.00053 0.00025 -0.00074
Ga3 -0.00033 0.00038 0.00143
Ga4 0.00019 0.00053 0.00246
Ga5 0.00152 0.00014 -0.00176
Ga6 0.00299 -0.00009 -0.00621
Ga7 -0.00423 -0.00047 0.00186
Ga8 -0.00148 -0.00019 0.00008
Ga9 -0.00092 -0.00026 -0.00075
Ga10 -0.00153 -0.00032 -0.00018
Ga11 -0.00054 -0.00039 0.00067
Ga12 0.00048 -0.00030 -0.00243
Ga13 -0.00049 -0.00051 -0.00099
Ga14 0.00298 -0.00023 0.00616
Ga15 -0.00154 0.00033 -0.00035
Ga16 -0.00183 0.00036 -0.00122
Ga17 0.00103 0.00015 0.00049
Ga18 0.00070 -0.00047 0.00127
Ga19 0.00090 -0.00020 0.00036
Ga20 -0.00233 0.00013 -0.00130
Ga21 -0.06273 0.00612 0.01202
Ga22 0.00098 0.00144 0.00054
Ga23 0.00239 -0.00062 -0.00114
Ga24 -0.00015 -0.00029 -0.00074
Ga25 -0.00058 0.00018 0.00029
Ga26 0.00412 -0.00042 -0.00196
Ba1 0.00020 -0.00008 -0.00054
Ba2 -0.00015 0.00014 -0.00034
Ba3 0.01647 -0.00090 -0.00462
Ba4 -0.00086 -0.00013 -0.00029
Ba5 -0.00015 0.00052 -0.00005
Ba6 -0.00096 -0.00081 0.00035
Ta1 -0.00187 0.00057 -0.00438
Ta2 0.01601 -0.00258 -0.00301
Ta3 -0.00117 -0.00049 -0.00099
Ta4 0.00265 -0.00049 -0.00221
Ta5 0.00024 -0.00012 -0.00601
Ta6 0.00233 0.00042 0.00685
Ta7 0.00260 -0.00094 -0.00325
Ta8 0.02463 -0.00027 0.00717

Ga21 moved by -0.01494 0.00136 -0.00002
Ga1 0.00112 0.00004 0.00268
Ga2 0.00077 0.00025 -0.00070
Ga3 -0.00001 0.00040 0.00107
Ga4 0.00016 0.00043 0.00248
Ga5 0.00075 0.00006 -0.00204
Ga6 -0.00483 -0.00063 0.00396
Ga7 0.00406 0.00127 0.00189
Ga8 0.00101 -0.00020 -0.00047
Ga9 -0.00092 -0.00025 -0.00074
Ga10 -0.00149 -0.00033 -0.00149
Ga11 0.00025 -0.00036 -0.00012
Ga12 0.00172 -0.00049 0.00317
Ga13 0.00117 -0.00055 -0.00027
Ga14 -0.00195 0.00050 -0.00237
Ga15 -0.00179 0.00029 -0.00168
Ga16 -0.00222 0.00019 -0.00202
Ga17 0.00115 0.00014 0.00085
Ga18 -0.00086 -0.00048 -0.00007
Ga19 0.00053 -0.00019 0.00025
Ga20 -0.00210 0.00028 -0.00102
Ga21 0.06255 -0.00717 -0.01309
Ga22 -0.00074 0.00134 0.00148
Ga23 0.00189 -0.00061 -0.00106
Ga24 0.00074 -0.00026 0.00067
Ga25 -0.00027 0.00020 0.00043
Ga26 -0.00655 -0.00012 0.00318
Ba1 -0.00047 -0.00008 -0.00068
Ba2 0.00001 0.00010 0.00010
Ba3 -0.01375 0.00130 0.00332
Ba4 -0.00050 -0.00010 -0.00032
Ba5 -0.00040 0.00052 -0.00020
Ba6 -0.00166 -0.00070 -0.00011
Ta1 0.00525 -0.00080 0.00777
Ta2 -0.02344 0.00621 0.00090
Ta3 0.00008 -0.00095 -0.00376
Ta4 -0.00488 0.00020 -0.00264
Ta5 0.00374 -0.00034 0.00208
Ta6 -0.00424 0.00077 -0.00301
Ta7 -0.00064 -0.00062 0.00308
Ta8 -0.01323 0.00075 -0.00150

Ga21 moved by -0.00225 0.00000 0.01483
Ga1 0.00085 -0.00002 0.00278
Ga2 0.00083 0.00025 -0.00082
Ga3 -0.00013 0.00039 0.00117
Ga4 0.00022 0.00048 0.00254
Ga5 0.00062 0.00010 -0.00099
Ga6 0.00463 -0.00035 -0.00064
Ga7 0.00203 0.00038 0.01066
Ga8 -0.00041 -0.00019 -0.00040
Ga9 -0.00091 -0.00026 -0.00068
Ga10 -0.00138 -0.00032 -0.00094
Ga11 -0.00012 -0.00038 0.00033
Ga12 -0.00093 -0.00039 0.00253
Ga13 0.00130 -0.00052 -0.00074
Ga14 0.00220 0.00014 0.00503
Ga15 -0.00118 0.00031 -0.00138
Ga16 -0.00236 0.00027 -0.00162
Ga17 0.00115 0.00014 0.00067
Ga18 -0.00056 -0.00048 0.00065
Ga19 0.00065 -0.00018 0.00031
Ga20 -0.00144 0.00021 -0.00080
Ga21 0.02229 -0.00068 -0.14785
Ga22 -0.00005 0.00139 0.00069
Ga23 0.00214 -0.00061 -0.00092
Ga24 0.00046 -0.00028 0.00002
Ga25 -0.00053 0.00018 0.00032
Ga26 -0.00485 -0.00027 0.00136
Ba1 -0.00017 -0.00008 -0.00064
Ba2 0.00013 0.00013 -0.00002
Ba3 -0.00140 0.00016 -0.00081
Ba4 -0.00044 -0.00012 -0.00048
Ba5 -0.00018 0.00051 0.00011
Ba6 -0.00098 -0.00075 0.00070
Ta1 -0.00804 -0.00012 0.05191
Ta2 -0.01048 0.00202 -0.00402
Ta3 -0.00352 -0.00074 -0.00309
Ta4 -0.00533 -0.00015 -0.00024
Ta5 0.00722 -0.00025 0.00015
Ta6 -0.01097 0.00060 0.08247
Ta7 0.00018 -0.00077 0.00194
Ta8 0.00949 0.00025 0.00074

Ga21 moved by 0.00225 0.00000 -0.01483
Ga1 0.00015 -0.00003 0.00336
Ga2 0.00047 0.00025 -0.00062
Ga3 -0.00020 0.00039 0.00134
Ga4 0.00014 0.00048 0.00241
Ga5 0.00165 0.00011 -0.00274
Ga6 -0.00648 -0.00036 -0.00172
Ga7 -0.00232 0.00039 -0.00714
Ga8 -0.00007 -0.00019 0.00000
Ga9 -0.00092 -0.00025 -0.00081
Ga10 -0.00163 -0.00034 -0.00074
Ga11 -0.00015 -0.00037 0.00023
Ga12 0.00310 -0.00039 -0.00174
Ga13 -0.00062 -0.00053 -0.00052
Ga14 -0.00118 0.00014 -0.00125
Ga15 -0.00214 0.00031 -0.00067
Ga16 -0.00170 0.00028 -0.00163
Ga17 0.00102 0.00015 0.00066
Ga18 0.00042 -0.00048 0.00054
Ga19 0.00078 -0.00020 0.00029
Ga20 -0.00297 0.00020 -0.00151
Ga21 -0.02179 -0.00069 0.14478
Ga22 0.00029 0.00139 0.00137
Ga23 0.00214 -0.00062 -0.00128
Ga24 0.00014 -0.00027 -0.00010
Ga25 -0.00032 0.00020 0.00040
Ga26 0.00237 -0.00027 -0.00012
Ba1 -0.00009 -0.00008 -0.00058
Ba2 -0.00028 0.00011 -0.00022
Ba3 0.00453 0.00016 -0.00054
Ba4 -0.00092 -0.00011 -0.00012
Ba5 -0.00036 0.00053 -0.00036
Ba6 -0.00160 -0.00077 -0.00043
Ta1 0.01191 -0.00012 -0.05115
Ta2 0.00238 0.00201 0.00217
Ta3 0.00236 -0.00072 -0.00167
Ta4 0.00320 -0.00014 -0.00464
Ta5 -0.00304 -0.00022 -0.00390
Ta6 0.00931 0.00059 -0.07372
Ta7 0.00179 -0.00078 -0.00215
Ta8 0.00062 0.00025 0.00451

Ga22 moved by 0.01494 -0.00136 0.00002
Ga1 0.00054 -0.00003 0.00291
Ga2 0.00226 0.00018 -0.00401
Ga3 0.00011 0.00039 0.00118
Ga4 0.00005 0.00048 0.00248
Ga5 0.00216 0.00011 -0.00200
Ga6 0.02911 -0.00073 -0.01039
Ga7 0.00036 0.00035 0.00248
Ga8 -0.00016 -0.00020 -0.00022
Ga9 -0.00114 -0.00026 -0.00077
Ga10 -0.00160 -0.00034 -0.00070
Ga11 0.02201 -0.00283 -0.00326
Ga12 0.00023 -0.00046 0.00070
Ga13 0.00039 -0.00054 -0.00070
Ga14 0.00054 0.00014 0.00203
Ga15 0.00216 0.00043 -0.00869
Ga16 -0.00211 0.00028 -0.00158
Ga17 0.00116 0.00015 0.00049
Ga18 0.02749 0.00018 0.02626
Ga19 0.00092 -0.00022 0.00038
Ga20 -0.00206 0.00021 -0.00111
Ga21 0.00115 -0.00062 -0.00043
Ga22 -0.09425 0.00569 -0.01252
Ga23 0.00221 -0.00061 -0.00094
Ga24 0.00067 -0.00036 0.00063
Ga25 -0.00024 0.00020 0.00056
Ga26 -0.00143 -0.00026 0.00084
Ba1 -0.00019 -0.00009 -0.00074
Ba2 0.00162 0.00018 -0.00024
Ba3 0.01357 -0.00118 0.01241
Ba4 -0.00017 -0.00006 -0.00021
Ba5 -0.00034 0.00053 -0.00014
Ba6 -0.00307 -0.00143 -0.00549
Ta1 -0.00221 -0.00020 0.00290
Ta2 -0.00381 0.00191 -0.00021
Ta3 -0.00051 -0.00072 -0.00267
Ta4 -0.00160 -0.00010 -0.00235
Ta5 0.00177 -0.00023 -0.00212
Ta6 -0.00150 0.00057 0.00296
Ta7 0.00024 -0.00078 -0.00013
Ta8 0.00568 0.00029 0.00242

Ga22 moved by -0.01494 0.00136 -0.00002
Ga1 0.00046 -0.00003 0.00322
Ga2 -0.00095 0.00032 0.00260
Ga3 -0.00043 0.00039 0.00133
Ga4 0.00031 0.00048 0.00248
Ga5 0.00012 0.00010 -0.00174
Ga6 -0.02910 0.00005 0.00728
Ga7 -0.00047 0.00042 0.00116
Ga8 -0.00032 -0.00018 -0.00019
Ga9 -0.00069 -0.00025 -0.00072
Ga10 -0.00141 -0.00032 -0.00098
Ga11 -0.02279 0.00232 0.00381
Ga12 0.00199 -0.00032 0.00008
Ga13 0.00030 -0.00052 -0.00054
Ga14 0.00047 0.00014 0.00169
Ga15 -0.00540 0.00018 0.00647
Ga16 -0.00195 0.00027 -0.00166
Ga17 0.00102 0.00014 0.00084
Ga18 -0.02845 -0.00118 -0.02620
Ga19 0.00052 -0.00017 0.00023
Ga20 -0.00236 0.00021 -0.00122
Ga21 -0.00058 -0.00075 -0.00035
Ga22 0.09379 -0.00305 0.01654
Ga23 0.00207 -0.00062 -0.00126
Ga24 -0.00018 -0.00019 -0.00069
Ga25 -0.00061 0.00018 0.00015
Ga26 -0.00108 -0.00027 0.00034
Ba1 -0.00007 -0.00008 -0.00048
Ba2 -0.00182 0.00006 -0.00005
Ba3 -0.01014 0.00142 -0.01355
Ba4 -0.00128 -0.00017 -0.00037
Ba5 -0.00019 0.00052 -0.00011
Ba6 0.00054 -0.00009 0.00580
Ta1 0.00571 -0.00004 0.00070
Ta2 -0.00407 0.00212 -0.00183
Ta3 -0.00073 -0.00074 -0.00210
Ta4 -0.00065 -0.00019 -0.00249
Ta5 0.00239 -0.00023 -0.00170
Ta6 -0.00043 0.00062 0.00066
Ta7 0.00183 -0.00077 -0.00003
Ta8 0.00465 0.00022 0.00288

Ga22 moved by -0.00225 0.00000 0.01483
Ga1 0.00053 -0.00004 0.00306
Ga2 -0.00120 0.00025 -0.00112
Ga3 -0.00068 0.00038 0.00109
Ga4 0.00018 0.00048 0.00224
Ga5 0.00103 0.00011 -0.00087
Ga6 -0.01621 -0.00035 0.00901
Ga7 0.00100 0.00038 0.00148
Ga8 -0.00021 -0.00019 -0.00037
Ga9 -0.00075 -0.00025 -0.00074
Ga10 -0.00155 -0.00033 -0.00075
Ga11 0.00009 -0.00037 -0.00181
Ga12 -0.00137 -0.00039 -0.00044
Ga13 0.00042 -0.00052 -0.00071
Ga14 0.00070 0.00014 0.00167
Ga15 -0.00491 0.00031 0.03684
Ga16 -0.00216 0.00028 -0.00162
Ga17 0.00110 0.00014 0.00061
Ga18 0.00752 -0.00047 0.01439
Ga19 0.00074 -0.00019 0.00052
Ga20 -0.00229 0.00020 -0.00101
Ga21 -0.00032 -0.00068 -0.00079
Ga22 -0.00016 0.00139 -0.08162
Ga23 0.00216 -0.00060 -0.00089
Ga24 0.00053 -0.00028 0.00275
Ga25 -0.00060 0.00019 0.00024
Ga26 -0.00102 -0.00027 0.00056
Ba1 -0.00001 -0.00008 -0.00059
Ba2 0.00162 0.00011 0.00040
Ba3 0.01167 0.00016 0.00503
Ba4 0.00092 -0.00012 -0.00007
Ba5 -0.00047 0.00052 0.00004
Ba6 -0.00266 -0.00076 0.01550
Ta1 0.00392 -0.00011 0.00118
Ta2 -0.00164 0.00201 -0.00107
Ta3 -0.00067 -0.00073 -0.00257
Ta4 -0.00134 -0.00016 -0.00188
Ta5 0.00182 -0.00022 -0.00204
Ta6 -0.00153 0.00059 0.00148
Ta7 0.00080 -0.00077 0.00024
Ta8 0.00503 0.00025 0.00263

Ga22 moved by 0.00225 0.00000 -0.01483
Ga1 0.00047 -0.00002 0.00307
Ga2 0.00249 0.00025 -0.00038
Ga3 0.00036 0.00040 0.00141
Ga4 0.00019 0.00048 0.00271
Ga5 0.00123 0.00011 -0.00290
Ga6 0.01497 -0.00036 -0.01131
Ga7 -0.00118 0.00039 0.00220
Ga8 -0.00026 -0.00019 -0.00004
Ga9 -0.00109 -0.00026 -0.00075
Ga10 -0.00146 -0.00033 -0.00093
Ga11 -0.00023 -0.00038 0.00245
Ga12 0.00355 -0.00039 0.00119
Ga13 0.00026 -0.00054 -0.00052
Ga14 0.00032 0.00014 0.00204
Ga15 0.00125 0.00031 -0.03640
Ga16 -0.00190 0.00027 -0.00162
Ga17 0.00107 0.00015 0.00072
Ga18 -0.00809 -0.00048 -0.01339
Ga19 0.00069 -0.00020 0.00009
Ga20 -0.00213 0.00021 -0.00132
Ga21 0.00087 -0.00069 0.00002
Ga22 0.00023 0.00139 0.08170
Ga23 0.00212 -0.00062 -0.00131
Ga24 0.00003 -0.00028 -0.00280
Ga25 -0.00025 0.00019 0.00048
Ga26 -0.00149 -0.00027 0.00062
Ba1 -0.00025 -0.00008 -0.00064
Ba2 -0.00176 0.00012 -0.00065
Ba3 -0.00821 0.00016 -0.00637
Ba4 -0.00225 -0.00010 -0.00052
Ba5 -0.00007 0.00052 -0.00029
Ba6 0.00023 -0.00076 -0.01555
Ta1 -0.00050 -0.00013 0.00247
Ta2 -0.00621 0.00202 -0.00097
Ta3 -0.00057 -0.00073 -0.00220
Ta4 -0.00094 -0.00014 -0.00295
Ta5 0.00234 -0.00025 -0.00177
Ta6 -0.00037 0.00060 0.00215
Ta7 0.00126 -0.00078 -0.00039
Ta8 0.00530 0.00026 0.00265

Ga23 moved by 0.01494 -0.00136 0.00002
Ga1 0.00288 -0.00013 0.00297
Ga2 0.00076 0.00025 -0.00052
Ga3 0.02843 0.00122 0.02877
Ga4 0.01190 0.00011 0.00190
Ga5 0.00129 0.00009 -0.00193
Ga6 -0.00082 -0.00036 -0.00111
Ga7 -0.00027 0.00037 0.00180
Ga8 -0.00110 -0.00015 -0.00034
Ga9 0.02050 -0.00279 -0.00613
Ga10 -0.00291 -0.00034 0.00012
Ga11 -0.00012 -0.00038 0.00016
Ga12 0.00115 -0.00039 0.00043
Ga13 -0.00088 -0.00055 -0.00102
Ga14 0.00041 0.00014 0.00194
Ga15 -0.00161 0.00032 -0.00105
Ga16 -0.00245 0.00031 -0.00134
Ga17 0.00444 0.00032 -0.00711
Ga18 0.00024 -0.00048 0.00074
Ga19 0.00221 -0.00023 -0.00231
Ga20 -0.00165 0.00016 -0.00124
Ga21 0.00053 -0.00067 -0.00034
Ga22 0.00018 0.00139 0.00106
Ga23 -0.07105 0.00320 -0.02362
Ga24 0.00049 -0.00028 -0.00010
Ga25 0.00126 0.00007 0.00153
Ga26 -0.00136 -0.00027 0.00031
Ba1 -0.00216 -0.00084 -0.00492
Ba2 -0.00003 0.00016 -0.00057
Ba3 0.00149 0.00015 -0.00067
Ba4 0.00091 -0.00004 -0.00009
Ba5 0.00868 -0.00038 0.01166
Ba6 -0.00138 -0.00076 0.00010
Ta1 0.00153 -0.00012 0.00176
Ta2 -0.00380 0.00197 -0.00065
Ta3 -0.00034 -0.00078 -0.00153
Ta4 -0.00126 -0.00014 -0.00220
Ta5 0.00124 -0.00026 -0.00219
Ta6 -0.00088 0.00059 0.00173
Ta7 -0.00059 -0.00074 0.00084
Ta8 0.00414 0.00024 0.00312

Ga23 moved by -0.01494 0.00136 -0.00002
Ga1 -0.00176 0.00007 0.00312
Ga2 0.00052 0.00026 -0.00093
Ga3 -0.02787 -0.00040 -0.02511
Ga4 -0.01238 0.00085 0.00337
Ga5 0.00101 0.00012 -0.00185
Ga6 -0.00089 -0.00035 -0.00118
Ga7 0.00009 0.00040 0.00190
Ga8 0.00057 -0.00024 -0.00001
Ga9 -0.02185 0.00207 0.00466
Ga10 -0.00013 -0.00031 -0.00182
Ga11 -0.00016 -0.00037 0.00040
Ga12 0.00103 -0.00040 0.00032
Ga13 0.00150 -0.00051 -0.00022
Ga14 0.00059 0.00014 0.00177
Ga15 -0.00172 0.00030 -0.00100
Ga16 -0.00163 0.00025 -0.00190
Ga17 -0.00237 -0.00002 0.00863
Ga18 -0.00039 -0.00048 0.00045
Ga19 -0.00079 -0.00016 0.00289
Ga20 -0.00279 0.00025 -0.00108
Ga21 0.00003 -0.00070 -0.00042
Ga22 0.00004 0.00139 0.00100
Ga23 0.07508 -0.00432 0.01998
Ga24 0.00011 -0.00027 0.00002
Ga25 -0.00199 0.00031 -0.00083
Ga26 -0.00116 -0.00027 0.00086
Ba1 0.00186 0.00068 0.00368
Ba2 -0.00007 0.00007 0.00031
Ba3 0.00179 0.00017 -0.00066
Ba4 -0.00225 -0.00018 -0.00047
Ba5 -0.00937 0.00148 -0.01217
Ba6 -0.00118 -0.00076 0.00019
Ta1 0.00182 -0.00011 0.00187
Ta2 -0.00403 0.00207 -0.00139
Ta3 -0.00086 -0.00069 -0.00322
Ta4 -0.00103 -0.00016 -0.00263
Ta5 0.00288 -0.00020 -0.00164
Ta6 -0.00100 0.00059 0.00189
Ta7 0.00259 -0.00082 -0.00100
Ta8 0.00615 0.00026 0.00218

Ga23 moved by -0.00225 0.00000 0.01483
Ga1 -0.00084 -0.00004 0.00458
Ga2 0.00073 0.00026 -0.00049
Ga3 0.00904 0.00039 0.01627
Ga4 -0.00326 0.00048 0.00723
Ga5 0.00119 0.00010 -0.00200
Ga6 -0.00093 -0.00036 -0.00103
Ga7 -0.00010 0.00039 0.00201
Ga8 -0.00033 -0.00019 0.00007
Ga9 -0.00088 -0.00025 -0.00370
Ga10 -0.00430 -0.00033 -0.00023
Ga11 0.00001 -0.00038 0.00012
Ga12 0.00100 -0.00039 0.00016
Ga13 0.00127 -0.00053 -0.00224
Ga14 0.00045 0.00013 0.00152
Ga15 -0.00148 0.00031 -0.00098
Ga16 -0.00151 0.00028 -0.00161
Ga17 -0.00314 0.00015 0.03704
Ga18 -0.00076 -0.00047 0.00048
Ga19 -0.00069 -0.00020 -0.00053
Ga20 -0.00243 0.00020 -0.00077
Ga21 0.00020 -0.00067 -0.00021
Ga22 0.00026 0.00140 0.00126
Ga23 -0.00860 -0.00063 -0.07856
Ga24 0.00013 -0.00028 -0.00024
Ga25 0.00018 0.00018 0.00340
Ga26 -0.00117 -0.00026 0.00110
Ba1 -0.00196 -0.00008 0.01552
Ba2 0.00205 0.00012 0.00074
Ba3 0.00155 0.00015 -0.00070
Ba4 0.00079 -0.00012 0.00017
Ba5 0.00886 0.00053 0.00380
Ba6 -0.00129 -0.00076 0.00010
Ta1 0.00165 -0.00014 0.00154
Ta2 -0.00425 0.00202 -0.00139
Ta3 -0.00027 -0.00072 -0.00230
Ta4 -0.00066 -0.00014 -0.00247
Ta5 0.00347 -0.00025 -0.00201
Ta6 -0.00122 0.00062 0.00212
Ta7 0.00253 -0.00078 0.00023
Ta8 0.00474 0.00025 0.00200

Ga23 moved by 0.00225 0.00000 -0.01483
Ga1 0.00184 -0.00002 0.00156
Ga2 0.00057 0.00024 -0.00096
Ga3 -0.00884 0.00039 -0.01354
Ga4 0.00347 0.00048 -0.00227
Ga5 0.00111 0.00011 -0.00178
Ga6 -0.00077 -0.00035 -0.00124
Ga7 -0.00008 0.00039 0.00169
Ga8 -0.00015 -0.00020 -0.00048
Ga9 -0.00113 -0.00026 0.00215
Ga10 0.00129 -0.00032 -0.00145
Ga11 -0.00027 -0.00038 0.00045
Ga12 0.00117 -0.00040 0.00059
Ga13 -0.00059 -0.00053 0.00100
Ga14 0.00055 0.00015 0.00219
Ga15 -0.00184 0.00031 -0.00107
Ga16 -0.00254 0.00027 -0.00163
Ga17 0.00574 0.00013 -0.03819
Ga18 0.00061 -0.00048 0.00072
Ga19 0.00210 -0.00019 0.00117
Ga20 -0.00200 0.00021 -0.00155
Ga21 0.00035 -0.00070 -0.00055
Ga22 -0.00004 0.00138 0.00080
Ga23 0.01253 -0.00060 0.07825
Ga24 0.00047 -0.00027 0.00015
Ga25 -0.00095 0.00019 -0.00272
Ga26 -0.00133 -0.00027 0.00008
Ba1 0.00156 -0.00008 -0.01636
Ba2 -0.00222 0.00012 -0.00101
Ba3 0.00173 0.00017 -0.00063
Ba4 -0.00217 -0.00011 -0.00074
Ba5 -0.00957 0.00051 -0.00404
Ba6 -0.00127 -0.00075 0.00020
Ta1 0.00170 -0.00010 0.00209
Ta2 -0.00356 0.00201 -0.00065
Ta3 -0.00094 -0.00074 -0.00247
Ta4 -0.00162 -0.00015 -0.00236
Ta5 0.00069 -0.00022 -0.00180
Ta6 -0.00068 0.00057 0.00151
Ta7 -0.00048 -0.00077 -0.00037
Ta8 0.00558 0.00026 0.00330

Ga24 moved by 0.01494 -0.00136 0.00002
Ga1 0.00053 -0.00001 0.00329
Ga2 -0.00577 -0.00366 -0.01216
Ga3 0.00121 0.00041 0.00188
Ga4 0.00031 0.00047 0.00280
Ga5 0.00103 0.00012 -0.00230
Ga6 -0.00117 -0.00025 -0.00095
Ga7 0.00018 0.00036 0.00240
Ga8 -0.00013 -0.00018 0.00005
Ga9 -0.00063 -0.00026 -0.00035
Ga10 -0.00147 -0.00033 -0.00033
Ga11 0.00427 -0.00028 -0.00124
Ga12 0.00153 -0.00047 0.00035
Ga13 0.00025 -0.00054 -0.00062
Ga14 0.00072 0.00014 0.00179
Ga15 0.03871 0.00109 -0.01020
Ga16 -0.00193 0.00028 -0.00166
Ga17 0.00106 0.00014 0.00070
Ga18 -0.00230 -0.00115 -0.00643
Ga19 0.00019 -0.00020 -0.00002
Ga20 -0.00124 0.00021 -0.00126
Ga21 -0.00017 -0.00068 -0.00029
Ga22 0.00057 0.00129 0.00138
Ga23 0.00232 -0.00060 -0.00124
Ga24 -0.06514 0.00556 0.02312
Ga25 0.00261 0.00020 0.00037
Ga26 -0.00165 -0.00027 0.00042
Ba1 -0.00064 -0.00008 -0.00077
Ba2 0.01080 -0.00072 -0.00395
Ba3 0.00385 0.00010 0.00012
Ba4 0.00031 -0.00011 0.00152
Ba5 -0.00011 0.00052 -0.00053
Ba6 0.00789 -0.00185 0.00531
Ta1 0.00314 -0.00018 0.00288
Ta2 -0.00487 0.00199 -0.00165
Ta3 -0.00110 -0.00076 -0.00240
Ta4 -0.00116 -0.00016 -0.00201
Ta5 0.00193 -0.00024 -0.00196
Ta6 0.00007 0.00062 0.00200
Ta7 0.00112 -0.00076 -0.00044
Ta8 0.00489 0.00027 0.00237

Ga24 moved by -0.01494 0.00136 -0.00002
Ga1 0.00047 -0.00004 0.00284
Ga2 0.00691 0.00404 0.01067
Ga3 -0.00153 0.00037 0.00062
Ga4 0.00006 0.00049 0.00215
Ga5 0.00126 0.00009 -0.00146
Ga6 -0.00054 -0.00046 -0.00134
Ga7 -0.00036 0.00041 0.00130
Ga8 -0.00036 -0.00021 -0.00047
Ga9 -0.00121 -0.00025 -0.00114
Ga10 -0.00155 -0.00033 -0.00135
Ga11 -0.00453 -0.00047 0.00179
Ga12 0.00067 -0.00031 0.00041
Ga13 0.00043 -0.00052 -0.00062
Ga14 0.00028 0.00014 0.00192
Ga15 -0.04019 -0.00043 0.00700
Ga16 -0.00212 0.00027 -0.00157
Ga17 0.00110 0.00015 0.00063
Ga18 0.00216 0.00020 0.00748
Ga19 0.00126 -0.00018 0.00062
Ga20 -0.00318 0.00020 -0.00107
Ga21 0.00072 -0.00069 -0.00047
Ga22 -0.00028 0.00150 0.00075
Ga23 0.00194 -0.00062 -0.00096
Ga24 0.06412 -0.00604 -0.02221
Ga25 -0.00344 0.00018 0.00035
Ga26 -0.00086 -0.00027 0.00075
Ba1 0.00038 -0.00008 -0.00045
Ba2 -0.01130 0.00103 0.00392
Ba3 -0.00063 0.00022 -0.00144
Ba4 -0.00167 -0.00012 -0.00216
Ba5 -0.00042 0.00053 0.00028
Ba6 -0.01033 0.00027 -0.00490
Ta1 0.00028 -0.00006 0.00075
Ta2 -0.00297 0.00204 -0.00040
Ta3 -0.00013 -0.00070 -0.00238
Ta4 -0.00109 -0.00014 -0.00283
Ta5 0.00224 -0.00023 -0.00185
Ta6 -0.00198 0.00057 0.00161
Ta7 0.00095 -0.00080 0.00029
Ta8 0.00544 0.00023 0.00292

Ga24 moved by -0.00225 0.00000 0.01483
Ga1 0.00053 -0.00003 0.00290
Ga2 0.00049 0.00025 0.02839
Ga3 -0.00025 0.00038 0.00171
Ga4 0.00020 0.00049 0.00250
Ga5 0.00132 0.00012 -0.00187
Ga6 -0.00108 -0.00038 -0.00102
Ga7 -0.00013 0.00040 0.00182
Ga8 -0.00016 -0.00019 -0.00043
Ga9 -0.00099 -0.00025 -0.00105
Ga10 -0.00141 -0.00035 -0.00123
Ga11 -0.00076 -0.00039 0.00028
Ga12 0.00171 -0.00039 -0.00030
Ga13 0.00052 -0.00052 -0.00060
Ga14 0.00039 0.00013 0.00191
Ga15 -0.02907 0.00032 0.00962
Ga16 -0.00196 0.00027 -0.00153
Ga17 0.00102 0.00013 0.00078
Ga18 -0.00487 -0.00048 0.03409
Ga19 0.00058 -0.00021 0.00054
Ga20 -0.00248 0.00019 -0.00111
Ga21 -0.00036 -0.00069 -0.00044
Ga22 0.00070 0.00141 0.00390
Ga23 0.00205 -0.00062 -0.00128
Ga24 0.03240 -0.00028 -0.09287
Ga25 -0.00072 0.00020 0.00012
Ga26 -0.00139 -0.00027 0.00051
Ba1 -0.00023 -0.00008 -0.00058
Ba2 -0.00989 0.00013 0.00202
Ba3 -0.00133 0.00016 0.00022
Ba4 0.00562 -0.00010 0.01291
Ba5 -0.00013 0.00055 0.00012
Ba6 0.00448 -0.00077 0.00199
Ta1 0.00177 -0.00011 0.00112
Ta2 -0.00262 0.00204 -0.00055
Ta3 -0.00053 -0.00072 -0.00233
Ta4 -0.00075 -0.00015 -0.00274
Ta5 0.00226 -0.00025 -0.00172
Ta6 -0.00038 0.00060 0.00159
Ta7 0.00029 -0.00079 -0.00013
Ta8 0.00516 0.00025 0.00277

Ga24 moved by 0.00225 0.00000 -0.01483
Ga1 0.00047 -0.00003 0.00323
Ga2 0.00108 0.00025 -0.03022
Ga3 -0.00006 0.00039 0.00080
Ga4 0.00018 0.00047 0.00246
Ga5 0.00097 0.00009 -0.00191
Ga6 -0.00062 -0.00033 -0.00128
Ga7 -0.00006 0.00037 0.00188
Ga8 -0.00032 -0.00020 0.00003
Ga9 -0.00085 -0.00026 -0.00044
Ga10 -0.00159 -0.00031 -0.00046
Ga11 0.00050 -0.00037 0.00029
Ga12 0.00047 -0.00039 0.00105
Ga13 0.00016 -0.00054 -0.00064
Ga14 0.00063 0.00015 0.00181
Ga15 0.02654 0.00030 -0.01184
Ga16 -0.00210 0.00028 -0.00170
Ga17 0.00115 0.00016 0.00056
Ga18 0.00442 -0.00047 -0.03050
Ga19 0.00083 -0.00017 0.00007
Ga20 -0.00194 0.00022 -0.00122
Ga21 0.00091 -0.00068 -0.00032
Ga22 -0.00048 0.00137 -0.00175
Ga23 0.00223 -0.00060 -0.00092
Ga24 -0.03223 -0.00027 0.09131
Ga25 -0.00010 0.00018 0.00061
Ga26 -0.00112 -0.00027 0.00066
Ba1 -0.00005 -0.00009 -0.00064
Ba2 0.00965 0.00011 -0.00228
Ba3 0.00456 0.00016 -0.00156
Ba4 -0.00727 -0.00013 -0.01387
Ba5 -0.00041 0.00050 -0.00037
Ba6 -0.00701 -0.00074 -0.00171
Ta1 0.00160 -0.00012 0.00249
Ta2 -0.00519 0.00199 -0.00150
Ta3 -0.00071 -0.00074 -0.00245
Ta4 -0.00154 -0.00015 -0.00210
Ta5 0.00191 -0.00022 -0.00209
Ta6 -0.00154 0.00058 0.00203
Ta7 0.00177 -0.00076 -0.00002
Ta8 0.00517 0.00025 0.00253

Ga25 moved by 0.01494 -0.00136 0.00002
Ga1 0.00270 0.00000 0.00220
Ga2 0.00002 0.00025 -0.00108
Ga3 -0.00414 -0.00032 -0.00293
Ga4 -0.00051 0.00049 0.00405
Ga5 0.00110 0.00011 -0.00193
Ga6 -0.00076 -0.00037 -0.00103
Ga7 -0.00004 0.00039 0.00172
Ga8 -0.00085 -0.00027 -0.00146
Ga9 0.00339 -0.00012 -0.00253
Ga10 -0.00115 -0.00031 0.00039
Ga11 -0.00037 -0.00039 0.00094
Ga12 0.00133 -0.00038 0.00044
Ga13 -0.00048 -0.00058 0.00013
Ga14 0.00053 0.00015 0.00206
Ga15 -0.00210 0.00029 -0.00026
Ga16 -0.00135 0.00027 -0.00084
Ga17 0.03662 0.00091 -0.00846
Ga18 0.00192 -0.00046 0.00065
Ga19 -0.00524 -0.00409 -0.01172
Ga20 0.00028 0.00022 -0.00129
Ga21 0.00012 -0.00070 -0.00051
Ga22 0.00029 0.00140 0.00087
Ga23 0.00372 -0.00073 -0.00035
Ga24 0.00333 -0.00027 0.00010
Ga25 -0.05809 0.00626 0.01972
Ga26 -0.00117 -0.00025 0.00042
Ba1 0.00861 -0.00138 0.00581
Ba2 0.00025 0.00020 0.00145
Ba3 0.00205 0.00017 -0.00049
Ba4 0.00958 -0.00110 -0.00342
Ba5 0.00188 0.00044 -0.00092
Ba6 -0.00121 -0.00076 -0.00018
Ta1 0.00156 -0.00012 0.00182
Ta2 -0.00348 0.00205 -0.00087
Ta3 -0.00126 -0.00067 -0.00182
Ta4 -0.00140 -0.00015 -0.00212
Ta5 0.00126 -0.00022 -0.00213
Ta6 -0.00050 0.00057 0.00178
Ta7 -0.00070 -0.00074 -0.00058
Ta8 0.00425 0.00023 0.00238

Ga25 moved by -0.01494 0.00136 -0.00002
Ga1 -0.00166 -0.00006 0.00393
Ga2 0.00122 0.00026 -0.00039
Ga3 0.00389 0.00109 0.00559
Ga4 0.00089 0.00046 0.00093
Ga5 0.00120 0.00011 -0.00185
Ga6 -0.00094 -0.00034 -0.00124
Ga7 -0.00014 0.00038 0.00198
Ga8 0.00035 -0.00012 0.00105
Ga9 -0.00529 -0.00040 0.00105
Ga10 -0.00188 -0.00035 -0.00208
Ga11 0.00011 -0.00036 -0.00037
Ga12 0.00085 -0.00040 0.00031
Ga13 0.00116 -0.00048 -0.00138
Ga14 0.00047 0.00013 0.00166
Ga15 -0.00124 0.00032 -0.00177
Ga16 -0.00270 0.00028 -0.00239
Ga17 -0.03615 -0.00066 0.01093
Ga18 -0.00203 -0.00049 0.00055
Ga19 0.00677 0.00383 0.01233
Ga20 -0.00477 0.00019 -0.00101
Ga21 0.00043 -0.00067 -0.00025
Ga22 -0.00008 0.00138 0.00117
Ga23 0.00047 -0.00050 -0.00199
Ga24 -0.00273 -0.00028 -0.00018
Ga25 0.05870 -0.00596 -0.01993
Ga26 -0.00133 -0.00029 0.00076
Ba1 -0.00899 0.00129 -0.00717
Ba2 -0.00040 0.00005 -0.00168
Ba3 0.00122 0.00015 -0.00084
Ba4 -0.01063 0.00080 0.00265
Ba5 -0.00236 0.00061 0.00065
Ba6 -0.00136 -0.00076 0.00048
Ta1 0.00179 -0.00012 0.00179
Ta2 -0.00432 0.00199 -0.00116
Ta3 0.00007 -0.00079 -0.00296
Ta4 -0.00089 -0.00014 -0.00271
Ta5 0.00290 -0.00026 -0.00169
Ta6 -0.00140 0.00062 0.00186
Ta7 0.00275 -0.00081 0.00046
Ta8 0.00605 0.00027 0.00292

Ga25 moved by -0.00225 0.00000 0.01483
Ga1 -0.00007 -0.00002 0.00338
Ga2 0.00081 0.00026 -0.00021
Ga3 -0.00412 0.00038 0.02730
Ga4 0.00083 0.00047 0.00161
Ga5 0.00120 0.00010 -0.00193
Ga6 -0.00088 -0.00034 -0.00083
Ga7 -0.00006 0.00037 0.00197
Ga8 0.00051 -0.00020 -0.00009
Ga9 -0.00102 -0.00026 -0.00142
Ga10 -0.00151 -0.00033 -0.00050
Ga11 0.00020 -0.00037 -0.00027
Ga12 0.00113 -0.00040 0.00037
Ga13 -0.00022 -0.00054 -0.00105
Ga14 0.00045 0.00015 0.00201
Ga15 -0.00145 0.00030 -0.00109
Ga16 -0.00244 0.00028 -0.00209
Ga17 -0.02584 0.00014 0.01065
Ga18 -0.00029 -0.00048 0.00111
Ga19 0.00113 -0.00019 0.03029
Ga20 -0.00084 0.00021 -0.00136
Ga21 0.00023 -0.00066 -0.00041
Ga22 0.00028 0.00138 0.00096
Ga23 0.00307 -0.00062 0.00195
Ga24 -0.00016 -0.00028 -0.00031
Ga25 0.02836 0.00019 -0.08610
Ga26 -0.00164 -0.00027 0.00037
Ba1 0.00672 -0.00007 0.00236
Ba2 0.00672 0.00011 0.01387
Ba3 0.00166 0.00016 -0.00066
Ba4 -0.01128 -0.00010 0.00203
Ba5 -0.00316 0.00053 -0.00048
Ba6 -0.00131 -0.00074 0.00010
Ta1 0.00176 -0.00011 0.00162
Ta2 -0.00399 0.00200 -0.00116
Ta3 -0.00093 -0.00073 -0.00284
Ta4 -0.00148 -0.00016 -0.00254
Ta5 0.00263 -0.00022 -0.00164
Ta6 -0.00129 0.00059 0.00166
Ta7 0.00161 -0.00076 0.00018
Ta8 0.00471 0.00025 0.00319

Ga25 moved by 0.00225 0.00000 -0.01483
Ga1 0.00109 -0.00003 0.00274
Ga2 0.00049 0.00025 -0.00123
Ga3 0.00406 0.00040 -0.02694
Ga4 -0.00044 0.00049 0.00337
Ga5 0.00110 0.00011 -0.00186
Ga6 -0.00082 -0.00037 -0.00145
Ga7 -0.00011 0.00040 0.00174
Ga8 -0.00099 -0.00019 -0.00031
Ga9 -0.00086 -0.00025 -0.00005
Ga10 -0.00146 -0.00033 -0.00118
Ga11 -0.00047 -0.00038 0.00084
Ga12 0.00105 -0.00038 0.00039
Ga13 0.00091 -0.00052 -0.00019
Ga14 0.00055 0.00013 0.00171
Ga15 -0.00187 0.00032 -0.00096
Ga16 -0.00162 0.00027 -0.00115
Ga17 0.02725 0.00015 -0.00912
Ga18 0.00014 -0.00048 0.00009
Ga19 -0.00001 -0.00019 -0.02934
Ga20 -0.00361 0.00020 -0.00096
Ga21 0.00032 -0.00071 -0.00035
Ga22 -0.00006 0.00140 0.00109
Ga23 0.00122 -0.00060 -0.00428
Ga24 0.00074 -0.00027 0.00022
Ga25 -0.02875 0.00019 0.08801
Ga26 -0.00087 -0.00027 0.00080
Ba1 -0.00702 -0.00009 -0.00355
Ba2 -0.00660 0.00012 -0.01372
Ba3 0.00161 0.00017 -0.00067
Ba4 0.01000 -0.00013 -0.00261
Ba5 0.00267 0.00051 0.00025
Ba6 -0.00125 -0.00078 0.00020
Ta1 0.00158 -0.00013 0.00200
Ta2 -0.00383 0.00204 -0.00089
Ta3 -0.00030 -0.00073 -0.00194
Ta4 -0.00080 -0.00013 -0.00230
Ta5 0.00151 -0.00025 -0.00217
Ta6 -0.00060 0.00060 0.00197
Ta7 0.00044 -0.00079 -0.00031
Ta8 0.00561 0.00026 0.00210

Ga26 moved by 0.01494 -0.00136 0.00002
Ga1 0.01733 0.00000 -0.00052
Ga2 0.00075 0.00025 -0.00055
Ga3 0.00003 0.00040 0.00157
Ga4 0.00044 0.00048 0.00134
Ga5 0.00289 0.00008 -0.00060
Ga6 0.00027 -0.00030 -0.00091
Ga7 0.00153 0.00041 0.00191
Ga8 -0.00128 -0.00009 -0.00087
Ga9 -0.00090 -0.00026 -0.00082
Ga10 -0.00165 -0.00026 0.00000
Ga11 -0.00020 -0.00038 0.00013
Ga12 0.00154 -0.00040 -0.00049
Ga13 0.00157 -0.00042 0.00048
Ga14 -0.00104 0.00022 0.00018
Ga15 -0.00139 0.00032 -0.00044
Ga16 0.00258 -0.00016 -0.00527
Ga17 0.00110 0.00015 0.00062
Ga18 0.00026 -0.00047 0.00075
Ga19 0.00065 -0.00020 0.00038
Ga20 -0.00025 0.00026 0.00367
Ga21 0.00560 -0.00084 -0.00320
Ga22 -0.00006 0.00138 0.00124
Ga23 0.00204 -0.00061 -0.00104
Ga24 -0.00009 -0.00028 -0.00023
Ga25 -0.00035 0.00020 -0.00002
Ga26 -0.13626 0.01328 -0.01522
Ba1 -0.00087 -0.00005 -0.00077
Ba2 0.00003 0.00012 -0.00028
Ba3 0.00182 0.00016 -0.00014
Ba4 -0.00081 -0.00012 -0.00029
Ba5 0.00001 0.00051 0.00034
Ba6 -0.00149 -0.00078 0.00026
Ta1 0.06169 -0.00003 0.03267
Ta2 0.01542 -0.00236 -0.01862
Ta3 -0.00050 -0.00063 -0.00187
Ta4 0.00268 -0.00497 0.01239
Ta5 0.00488 -0.00027 -0.01984
Ta6 -0.00275 0.00069 0.00428
Ta7 0.02654 -0.00526 0.01378
Ta8 -0.00176 0.00022 -0.00400

Ga26 moved by -0.01494 0.00136 -0.00002
Ga1 -0.01546 -0.00004 0.00651
Ga2 0.00054 0.00025 -0.00090
Ga3 -0.00034 0.00038 0.00093
Ga4 -0.00009 0.00048 0.00360
Ga5 -0.00061 0.00013 -0.00321
Ga6 -0.00197 -0.00041 -0.00136
Ga7 -0.00178 0.00036 0.00178
Ga8 0.00075 -0.00029 0.00045
Ga9 -0.00094 -0.00025 -0.00066
Ga10 -0.00139 -0.00039 -0.00170
Ga11 -0.00008 -0.00037 0.00043
Ga12 0.00065 -0.00038 0.00126
Ga13 -0.00090 -0.00064 -0.00168
Ga14 0.00201 0.00006 0.00354
Ga15 -0.00196 0.00030 -0.00161
Ga16 -0.00657 0.00069 0.00201
Ga17 0.00110 0.00014 0.00073
Ga18 -0.00041 -0.00048 0.00044
Ga19 0.00077 -0.00018 0.00024
Ga20 -0.00417 0.00015 -0.00596
Ga21 -0.00508 -0.00053 0.00245
Ga22 0.00029 0.00140 0.00081
Ga23 0.00224 -0.00062 -0.00117
Ga24 0.00069 -0.00027 0.00015
Ga25 -0.00051 0.00018 0.00074
Ga26 0.13546 -0.01390 0.01822
Ba1 0.00061 -0.00011 -0.00046
Ba2 -0.00019 0.00012 0.00004
Ba3 0.00146 0.00016 -0.00119
Ba4 -0.00055 -0.00011 -0.00032
Ba5 -0.00055 0.00053 -0.00059
Ba6 -0.00106 -0.00073 0.00004
Ta1 -0.06145 -0.00028 -0.03094
Ta2 -0.02303 0.00669 0.01709
Ta3 -0.00075 -0.00084 -0.00298
Ta4 -0.00472 0.00485 -0.01720
Ta5 -0.00087 -0.00018 0.01565
Ta6 0.00092 0.00050 -0.00061
Ta7 -0.02415 0.00336 -0.01348
Ta8 0.01208 0.00029 0.00891

Ga26 moved by -0.00225 0.00000 0.01483
Ga1 -0.00724 -0.00003 0.00164
Ga2 0.00057 0.00025 -0.00075
Ga3 -0.00028 0.00039 0.00138
Ga4 0.00045 0.00047 0.00199
Ga5 0.00172 0.00011 -0.00234
Ga6 -0.00105 -0.00036 -0.00142
Ga7 0.00033 0.00038 0.00255
Ga8 -0.00118 -0.00019 -0.00009
Ga9 -0.00091 -0.00026 -0.00072
Ga10 -0.00158 -0.00032 -0.00120
Ga11 -0.00031 -0.00037 0.00020
Ga12 -0.00044 -0.00039 0.00067
Ga13 -0.00062 -0.00052 -0.00186
Ga14 0.00166 0.00014 0.00416
Ga15 -0.00137 0.00032 -0.00089
Ga16 -0.00511 0.00027 0.00199
Ga17 0.00115 0.00014 0.00099
Ga18 0.00003 -0.00048 0.00068
Ga19 0.00087 -0.00019 0.00040
Ga20 -0.00362 0.00021 -0.00001
Ga21 -0.00308 -0.00068 0.00040
Ga22 0.00039 0.00138 0.00100
Ga23 0.00189 -0.00061 -0.00064
Ga24 0.00020 -0.00028 -0.00012
Ga25 -0.00061 0.00019 0.00018
Ga26 0.00277 -0.00027 -0.20504
Ba1 0.00045 -0.00008 -0.00054
Ba2 -0.00010 0.00012 -0.00019
Ba3 0.00189 0.00016 -0.00147
Ba4 -0.00052 -0.00011 -0.00042
Ba5 0.00000 0.00052 0.00010
Ba6 -0.00110 -0.00076 0.00005
Ta1 0.02099 -0.00010 0.00858
Ta2 -0.02326 0.00200 0.01394
Ta3 0.00206 -0.00073 0.00350
Ta4 0.01548 -0.00015 0.02424
Ta5 -0.02010 -0.00023 0.06060
Ta6 0.00292 0.00058 0.00208
Ta7 0.01331 -0.00078 -0.00045
Ta8 0.00337 0.00026 0.08683

Ga26 moved by 0.00225 0.00000 -0.01483
Ga1 0.00824 -0.00002 0.00456
Ga2 0.00072 0.00025 -0.00069
Ga3 -0.00005 0.00039 0.00113
Ga4 -0.00009 0.00049 0.00295
Ga5 0.00058 0.00010 -0.00143
Ga6 -0.00065 -0.00035 -0.00089
Ga7 -0.00049 0.00039 0.00114
Ga8 0.00069 -0.00019 -0.00029
Ga9 -0.00093 -0.00025 -0.00077
Ga10 -0.00143 -0.00033 -0.00047
Ga11 0.00003 -0.00038 0.00036
Ga12 0.00261 -0.00040 0.00008
Ga13 0.00131 -0.00053 0.00061
Ga14 -0.00071 0.00014 -0.00043
Ga15 -0.00195 0.00030 -0.00115
Ga16 0.00109 0.00028 -0.00524
Ga17 0.00102 0.00015 0.00034
Ga18 -0.00016 -0.00048 0.00053
Ga19 0.00057 -0.00019 0.00021
Ga20 -0.00080 0.00021 -0.00236
Ga21 0.00363 -0.00069 -0.00116
Ga22 -0.00017 0.00140 0.00105
Ga23 0.00240 -0.00062 -0.00156
Ga24 0.00041 -0.00028 0.00003
Ga25 -0.00024 0.00019 0.00054
Ga26 -0.00539 -0.00027 0.20572
Ba1 -0.00070 -0.00008 -0.00068
Ba2 -0.00006 0.00012 -0.00006
Ba3 0.00138 0.00016 0.00014
Ba4 -0.00084 -0.00011 -0.00018
Ba5 -0.00053 0.00052 -0.00035
Ba6 -0.00147 -0.00075 0.00025
Ta1 -0.01776 -0.00013 -0.00478
Ta2 0.01503 0.00203 -0.01591
Ta3 -0.00316 -0.00074 -0.00829
Ta4 -0.01828 -0.00014 -0.02941
Ta5 0.02561 -0.00024 -0.06846
Ta6 -0.00487 0.00061 0.00147
Ta7 -0.01139 -0.00078 0.00018
Ta8 0.00680 0.00025 -0.07673

Ba1 moved by 0.01494 -0.00136 0.00002
Ga1 0.00147 -0.00001 0.00486
Ga2 0.00089 0.00025 -0.00051
Ga3 0.01284 -0.00102 -0.00416
Ga4 0.01034 -0.00015 0.00781
Ga5 0.00120 0.00011 -0.00198
Ga6 -0.00082 -0.00035 -0.00107
Ga7 -0.00030 0.00038 0.00202
Ga8 0.02905 -0.00029 0.00291
Ga9 0.00743 -0.00014 -0.01403
Ga10 0.01354 -0.00123 -0.00547
Ga11 0.00013 -0.00039 0.00023
Ga12 0.00106 -0.00041 0.00041
Ga13 -0.00002 -0.00060 -0.00289
Ga14 0.00071 0.00014 0.00185
Ga15 -0.00158 0.00030 -0.00124
Ga16 -0.00169 0.00027 -0.00177
Ga17 -0.00180 -0.00034 -0.00214
Ga18 -0.00043 -0.00048 0.00060
Ga19 0.00356 -0.00009 0.00956
Ga20 -0.00235 0.00023 -0.00118
Ga21 0.00061 -0.00069 -0.00037
Ga22 0.00006 0.00140 0.00114
Ga23 0.00011 -0.00138 -0.00312
Ga24 -0.00023 -0.00028 -0.00020
Ga25 0.00842 -0.00118 0.00873
Ga26 -0.00200 -0.00025 0.00105
Ba1 -0.10088 0.00594 0.00094
Ba2 0.00252 -0.00001 0.00009
Ba3 0.00164 0.00017 -0.00082
Ba4 0.00576 -0.00019 0.00028
Ba5 0.00277 0.00036 -0.00108
Ba6 -0.00146 -0.00075 0.00015
Ta1 0.00164 -0.00010 0.00218
Ta2 -0.00626 0.00212 -0.00070
Ta3 -0.00032 -0.00076 -0.00160
Ta4 -0.00075 -0.00020 -0.00214
Ta5 0.00351 -0.00030 -0.00169
Ta6 -0.00136 0.00060 0.00175
Ta7 0.00791 -0.00094 -0.00014
Ta8 0.00509 0.00028 0.00174

Ba1 moved by -0.01494 0.00136 -0.00002
Ga1 -0.00064 -0.00005 0.00119
Ga2 0.00040 0.00025 -0.00093
Ga3 -0.01289 0.00171 0.00644
Ga4 -0.01021 0.00116 -0.00317
Ga5 0.00109 0.00010 -0.00180
Ga6 -0.00089 -0.00036 -0.00120
Ga7 0.00012 0.00039 0.00169
Ga8 -0.03093 -0.00010 -0.00351
Ga9 -0.00913 -0.00036 0.01223
Ga10 -0.01700 0.00065 0.00402
Ga11 -0.00040 -0.00037 0.00033
Ga12 0.00112 -0.00038 0.00034
Ga13 0.00066 -0.00046 0.00164
Ga14 0.00030 0.00014 0.00188
Ga15 -0.00174 0.00031 -0.00082
Ga16 -0.00237 0.00028 -0.00144
Ga17 0.00400 0.00064 0.00341
Ga18 0.00027 -0.00048 0.00057
Ga19 -0.00219 -0.00028 -0.00884
Ga20 -0.00224 0.00018 -0.00113
Ga21 -0.00006 -0.00068 -0.00039
Ga22 0.00018 0.00138 0.00092
Ga23 0.00414 0.00014 0.00101
Ga24 0.00079 -0.00028 0.00013
Ga25 -0.00917 0.00149 -0.00778
Ga26 -0.00052 -0.00029 0.00012
Ba1 0.10250 -0.00608 -0.00177
Ba2 -0.00266 0.00024 -0.00034
Ba3 0.00163 0.00016 -0.00051
Ba4 -0.00695 -0.00003 -0.00086
Ba5 -0.00330 0.00068 0.00087
Ba6 -0.00109 -0.00077 0.00015
Ta1 0.00169 -0.00013 0.00143
Ta2 -0.00156 0.00191 -0.00133
Ta3 -0.00084 -0.00069 -0.00316
Ta4 -0.00153 -0.00010 -0.00271
Ta5 0.00060 -0.00016 -0.00217
Ta6 -0.00054 0.00059 0.00189
Ta7 -0.00587 -0.00061 0.00004
Ta8 0.00523 0.00023 0.00357

Ba1 moved by -0.00225 0.00000 0.01483
Ga1 0.00114 -0.00004 0.00306
Ga2 0.00054 0.00025 -0.00067
Ga3 -0.00659 0.00039 0.00130
Ga4 0.00937 0.00048 0.00594
Ga5 0.00125 0.00011 -0.00180
Ga6 -0.00081 -0.00036 -0.00116
Ga7 -0.00007 0.00039 0.00176
Ga8 -0.00120 -0.00020 0.00064
Ga9 -0.00860 -0.00026 0.01518
Ga10 -0.01174 -0.00033 -0.00033
Ga11 -0.00004 -0.00037 0.00019
Ga12 0.00108 -0.00038 0.00038
Ga13 -0.00027 -0.00053 -0.00090
Ga14 0.00053 0.00014 0.00190
Ga15 -0.00154 0.00030 -0.00118
Ga16 -0.00218 0.00027 -0.00147
Ga17 0.00088 0.00015 0.01409
Ga18 0.00025 -0.00048 0.00070
Ga19 0.00421 -0.00019 0.01703
Ga20 -0.00229 0.00021 -0.00128
Ga21 0.00030 -0.00069 -0.00040
Ga22 -0.00001 0.00138 0.00101
Ga23 -0.00175 -0.00060 0.01426
Ga24 0.00022 -0.00027 -0.00001
Ga25 0.00469 0.00018 0.00303
Ga26 -0.00130 -0.00027 0.00057
Ba1 0.01626 -0.00009 -0.08107
Ba2 -0.00089 0.00012 0.00133
Ba3 0.00145 0.00016 -0.00060
Ba4 -0.00035 -0.00011 0.00000
Ba5 -0.00195 0.00052 0.00951
Ba6 -0.00127 -0.00075 0.00022
Ta1 0.00172 -0.00012 0.00192
Ta2 -0.00358 0.00201 -0.00095
Ta3 0.00065 -0.00073 -0.00267
Ta4 -0.00161 -0.00014 -0.00270
Ta5 0.00250 -0.00023 -0.00093
Ta6 -0.00107 0.00059 0.00129
Ta7 -0.00215 -0.00078 0.00026
Ta8 0.00423 0.00026 0.00256

Ba1 moved by 0.00225 0.00000 -0.01483
Ga1 -0.00016 -0.00002 0.00307
Ga2 0.00075 0.00025 -0.00078
Ga3 0.00624 0.00039 0.00123
Ga4 -0.00912 0.00048 -0.00101
Ga5 0.00105 0.00011 -0.00198
Ga6 -0.00089 -0.00035 -0.00111
Ga7 -0.00010 0.00038 0.00194
Ga8 0.00087 -0.00019 -0.00105
Ga9 0.00721 -0.00025 -0.01710
Ga10 0.00860 -0.00033 -0.00142
Ga11 -0.00023 -0.00038 0.00037
Ga12 0.00109 -0.00040 0.00037
Ga13 0.00091 -0.00053 -0.00037
Ga14 0.00048 0.00014 0.00182
Ga15 -0.00178 0.00031 -0.00086
Ga16 -0.00187 0.00028 -0.00178
Ga17 0.00135 0.00014 -0.01232
Ga18 -0.00039 -0.00048 0.00050
Ga19 -0.00254 -0.00020 -0.01597
Ga20 -0.00221 0.00020 -0.00103
Ga21 0.00026 -0.00068 -0.00036
Ga22 0.00024 0.00140 0.00104
Ga23 0.00621 -0.00062 -0.01695
Ga24 0.00038 -0.00029 -0.00007
Ga25 -0.00553 0.00020 -0.00235
Ga26 -0.00121 -0.00027 0.00061
Ba1 -0.01719 -0.00008 0.08000
Ba2 0.00075 0.00012 -0.00158
Ba3 0.00182 0.00016 -0.00073
Ba4 -0.00103 -0.00011 -0.00060
Ba5 0.00138 0.00052 -0.00976
Ba6 -0.00129 -0.00076 0.00007
Ta1 0.00162 -0.00011 0.00169
Ta2 -0.00427 0.00202 -0.00109
Ta3 -0.00186 -0.00073 -0.00209
Ta4 -0.00068 -0.00016 -0.00214
Ta5 0.00166 -0.00024 -0.00289
Ta6 -0.00082 0.00059 0.00234
Ta7 0.00427 -0.00078 -0.00039
Ta8 0.00606 0.00025 0.00273

Ba2 moved by 0.01494 -0.00136 0.00002
Ga1 0.00111 -0.00004 0.00269
Ga2 0.00395 0.00011 -0.00070
Ga3 0.00469 0.00042 -0.00845
Ga4 0.00076 0.00052 0.00197
Ga5 0.00089 0.00009 -0.00198
Ga6 -0.00092 -0.00036 -0.00149
Ga7 -0.00030 0.00036 0.00184
Ga8 -0.00086 -0.00020 -0.00076
Ga9 0.01060 -0.00101 -0.00569
Ga10 -0.00142 -0.00030 -0.00101
Ga11 0.00309 -0.00049 0.00088
Ga12 0.00095 -0.00041 -0.00017
Ga13 0.00048 -0.00053 -0.00037
Ga14 0.00037 0.00014 0.00166
Ga15 0.00092 0.00037 -0.00254
Ga16 -0.00174 0.00028 -0.00141
Ga17 0.00235 0.00018 -0.00073
Ga18 0.00793 -0.00153 0.01121
Ga19 0.00889 -0.00109 0.00800
Ga20 -0.00268 0.00020 -0.00094
Ga21 0.00019 -0.00066 -0.00019
Ga22 0.00186 0.00146 0.00302
Ga23 0.00214 -0.00057 0.00103
Ga24 0.01154 -0.00117 -0.00833
Ga25 -0.00011 0.00025 0.00709
Ga26 -0.00115 -0.00028 0.00058
Ba1 0.00243 -0.00021 -0.00105
Ba2 -0.06195 0.00426 -0.00205
Ba3 0.00024 0.00004 -0.00121
Ba4 -0.00106 -0.00035 -0.00192
Ba5 0.00040 0.00052 0.00021
Ba6 0.00372 -0.00086 0.00144
Ta1 0.00069 -0.00012 0.00185
Ta2 -0.00313 0.00201 -0.00076
Ta3 -0.00061 -0.00072 -0.00221
Ta4 -0.00116 -0.00015 -0.00243
Ta5 0.00155 -0.00023 -0.00187
Ta6 -0.00037 0.00061 0.00181
Ta7 0.00018 -0.00077 0.00041
Ta8 0.00554 0.00024 0.00258

Ba2 moved by -0.01494 0.00136 -0.00002
Ga1 -0.00011 -0.00001 0.00344
Ga2 -0.00254 0.00038 -0.00080
Ga3 -0.00517 0.00036 0.01125
Ga4 -0.00038 0.00044 0.00300
Ga5 0.00140 0.00012 -0.00181
Ga6 -0.00078 -0.00035 -0.00079
Ga7 0.00012 0.00041 0.00186
Ga8 0.00038 -0.00019 0.00036
Ga9 -0.01278 0.00057 0.00430
Ga10 -0.00156 -0.00035 -0.00067
Ga11 -0.00330 -0.00026 -0.00027
Ga12 0.00124 -0.00038 0.00093
Ga13 0.00020 -0.00053 -0.00086
Ga14 0.00064 0.00014 0.00205
Ga15 -0.00417 0.00025 0.00045
Ga16 -0.00232 0.00027 -0.00183
Ga17 -0.00023 0.00011 0.00208
Ga18 -0.00791 0.00051 -0.00974
Ga19 -0.00766 0.00077 -0.00757
Ga20 -0.00173 0.00021 -0.00139
Ga21 0.00036 -0.00070 -0.00057
Ga22 -0.00158 0.00132 -0.00091
Ga23 0.00210 -0.00066 -0.00328
Ga24 -0.01057 0.00055 0.00800
Ga25 -0.00076 0.00012 -0.00645
Ga26 -0.00136 -0.00026 0.00058
Ba1 -0.00274 0.00005 -0.00018
Ba2 0.06169 -0.00399 0.00164
Ba3 0.00302 0.00027 -0.00012
Ba4 -0.00029 0.00012 0.00132
Ba5 -0.00095 0.00053 -0.00047
Ba6 -0.00616 -0.00065 -0.00114
Ta1 0.00266 -0.00011 0.00176
Ta2 -0.00469 0.00203 -0.00128
Ta3 -0.00065 -0.00074 -0.00257
Ta4 -0.00113 -0.00015 -0.00240
Ta5 0.00261 -0.00024 -0.00194
Ta6 -0.00151 0.00057 0.00181
Ta7 0.00187 -0.00079 -0.00055
Ta8 0.00479 0.00026 0.00272

Ba2 moved by -0.00225 0.00000 0.01483
Ga1 -0.00004 -0.00003 0.00336
Ga2 -0.00055 0.00025 0.00072
Ga3 -0.00583 0.00040 0.01302
Ga4 0.00036 0.00047 0.00253
Ga5 0.00126 0.00011 -0.00209
Ga6 -0.00112 -0.00035 -0.00080
Ga7 -0.00005 0.00039 0.00193
Ga8 -0.00008 -0.00020 -0.00006
Ga9 -0.00653 -0.00026 -0.00041
Ga10 -0.00158 -0.00033 -0.00057
Ga11 0.00100 -0.00038 0.00172
Ga12 0.00145 -0.00040 0.00100
Ga13 0.00064 -0.00052 -0.00091
Ga14 0.00056 0.00014 0.00185
Ga15 -0.00178 0.00031 -0.00036
Ga16 -0.00216 0.00028 -0.00169
Ga17 0.00114 0.00014 0.00147
Ga18 0.00482 -0.00047 0.00538
Ga19 0.00594 -0.00021 0.00240
Ga20 -0.00246 0.00021 -0.00115
Ga21 0.00007 -0.00068 -0.00034
Ga22 -0.00022 0.00139 0.00125
Ga23 0.00169 -0.00062 -0.00062
Ga24 -0.00524 -0.00028 0.00275
Ga25 0.00094 0.00021 0.01315
Ga26 -0.00143 -0.00028 0.00050
Ba1 -0.00030 -0.00008 0.00094
Ba2 0.00765 0.00010 -0.05286
Ba3 0.00170 0.00016 -0.00058
Ba4 -0.00202 -0.00011 0.00917
Ba5 -0.00043 0.00053 -0.00019
Ba6 -0.00159 -0.00076 0.00022
Ta1 0.00217 -0.00012 0.00227
Ta2 -0.00384 0.00199 -0.00112
Ta3 -0.00052 -0.00072 -0.00230
Ta4 -0.00111 -0.00014 -0.00241
Ta5 0.00214 -0.00025 -0.00184
Ta6 -0.00137 0.00061 0.00205
Ta7 0.00118 -0.00079 -0.00002
Ta8 0.00556 0.00028 0.00264

Ba2 moved by 0.00225 0.00000 -0.01483
Ga1 0.00106 -0.00003 0.00276
Ga2 0.00191 0.00025 -0.00221
Ga3 0.00511 0.00038 -0.01017
Ga4 0.00001 0.00049 0.00243
Ga5 0.00104 0.00010 -0.00169
Ga6 -0.00058 -0.00036 -0.00148
Ga7 -0.00012 0.00038 0.00177
Ga8 -0.00041 -0.00019 -0.00035
Ga9 0.00464 -0.00025 -0.00114
Ga10 -0.00143 -0.00033 -0.00112
Ga11 -0.00122 -0.00037 -0.00109
Ga12 0.00074 -0.00038 -0.00024
Ga13 0.00004 -0.00053 -0.00032
Ga14 0.00045 0.00014 0.00187
Ga15 -0.00151 0.00031 -0.00169
Ga16 -0.00190 0.00027 -0.00155
Ga17 0.00103 0.00015 -0.00012
Ga18 -0.00486 -0.00048 -0.00417
Ga19 -0.00459 -0.00018 -0.00175
Ga20 -0.00197 0.00021 -0.00118
Ga21 0.00049 -0.00069 -0.00042
Ga22 0.00049 0.00139 0.00082
Ga23 0.00258 -0.00061 -0.00160
Ga24 0.00590 -0.00028 -0.00282
Ga25 -0.00206 0.00017 -0.01287
Ga26 -0.00108 -0.00026 0.00067
Ba1 0.00005 -0.00008 -0.00216
Ba2 -0.00739 0.00013 0.05265
Ba3 0.00155 0.00016 -0.00075
Ba4 0.00067 -0.00012 -0.00975
Ba5 -0.00007 0.00052 -0.00004
Ba6 -0.00099 -0.00075 0.00007
Ta1 0.00120 -0.00012 0.00134
Ta2 -0.00399 0.00204 -0.00091
Ta3 -0.00073 -0.00074 -0.00248
Ta4 -0.00117 -0.00015 -0.00242
Ta5 0.00201 -0.00022 -0.00199
Ta6 -0.00053 0.00058 0.00158
Ta7 0.00087 -0.00077 -0.00012
Ta8 0.00477 0.00022 0.00264

Ba3 moved by 0.01494 -0.00136 0.00002
Ga1 0.00056 -0.00001 0.00294
Ga2 -0.00002 0.00024 -0.00067
Ga3 0.00025 0.00040 0.00129
Ga4 0.00037 0.00050 0.00244
Ga5 0.00520 -0.00001 0.01014
Ga6 -0.00191 -0.00101 -0.00374
Ga7 0.01338 0.00065 -0.01780
Ga8 -0.00006 -0.00019 -0.00004
Ga9 -0.00116 -0.00026 -0.00061
Ga10 -0.00159 -0.00032 -0.00082
Ga11 -0.00101 -0.00036 0.00045
Ga12 -0.00140 -0.00112 -0.00015
Ga13 -0.00001 -0.00056 -0.00023
Ga14 0.00077 0.00012 0.00157
Ga15 0.01857 -0.00095 -0.00993
Ga16 -0.00261 0.00028 -0.00150
Ga17 0.00106 0.00015 0.00094
Ga18 0.00098 -0.00054 0.00321
Ga19 0.00061 -0.00017 0.00007
Ga20 -0.00198 0.00022 -0.00131
Ga21 0.01563 -0.00182 -0.00117
Ga22 0.01187 0.00011 0.01271
Ga23 0.00199 -0.00060 -0.00121
Ga24 0.00253 -0.00034 -0.00264
Ga25 -0.00002 0.00018 0.00045
Ga26 -0.00109 -0.00027 0.00089
Ba1 -0.00013 -0.00008 -0.00079
Ba2 -0.00147 0.00003 -0.00025
Ba3 -0.06667 0.00621 0.00499
Ba4 -0.00010 -0.00016 -0.00037
Ba5 0.00007 0.00050 -0.00027
Ba6 0.00057 -0.00091 -0.00164
Ta1 -0.00138 -0.00036 0.00308
Ta2 -0.00577 0.00199 -0.00150
Ta3 -0.00051 -0.00071 -0.00367
Ta4 -0.00011 -0.00023 -0.00167
Ta5 0.00268 -0.00029 -0.00121
Ta6 0.00437 0.00034 0.00444
Ta7 0.00098 -0.00078 0.00082
Ta8 0.00655 0.00012 0.00277

Ba3 moved by -0.01494 0.00136 -0.00002
Ga1 0.00045 -0.00005 0.00319
Ga2 0.00120 0.00027 -0.00078
Ga3 -0.00059 0.00038 0.00121
Ga4 -0.00001 0.00046 0.00252
Ga5 -0.00293 0.00023 -0.01380
Ga6 0.00021 0.00029 0.00159
Ga7 -0.01338 0.00013 0.02112
Ga8 -0.00041 -0.00020 -0.00037
Ga9 -0.00068 -0.00025 -0.00089
Ga10 -0.00142 -0.00034 -0.00086
Ga11 0.00065 -0.00039 0.00007
Ga12 0.00361 0.00034 0.00076
Ga13 0.00069 -0.00050 -0.00100
Ga14 0.00020 0.00016 0.00214
Ga15 -0.02238 0.00168 0.00810
Ga16 -0.00145 0.00027 -0.00173
Ga17 0.00112 0.00014 0.00040
Ga18 -0.00113 -0.00042 -0.00205
Ga19 0.00083 -0.00021 0.00054
Ga20 -0.00243 0.00019 -0.00101
Ga21 -0.01459 0.00037 0.00024
Ga22 -0.01184 0.00275 -0.01091
Ga23 0.00229 -0.00063 -0.00099
Ga24 -0.00195 -0.00021 0.00261
Ga25 -0.00084 0.00020 0.00027
Ga26 -0.00145 -0.00027 0.00031
Ba1 -0.00014 -0.00008 -0.00043
Ba2 0.00130 0.00022 0.00001
Ba3 0.06997 -0.00600 -0.00595
Ba4 -0.00127 -0.00006 -0.00024
Ba5 -0.00061 0.00054 0.00002
Ba6 -0.00311 -0.00061 0.00196
Ta1 0.00463 0.00012 0.00061
Ta2 -0.00194 0.00203 -0.00059
Ta3 -0.00074 -0.00075 -0.00113
Ta4 -0.00212 -0.00006 -0.00318
Ta5 0.00142 -0.00018 -0.00263
Ta6 -0.00604 0.00083 -0.00068
Ta7 0.00104 -0.00077 -0.00097
Ta8 0.00384 0.00038 0.00253

Ba3 moved by -0.00225 0.00000 0.01483
Ga1 0.00046 -0.00003 0.00339
Ga2 0.00148 0.00026 -0.00040
Ga3 -0.00029 0.00039 0.00122
Ga4 0.00015 0.00048 0.00264
Ga5 0.00808 0.00011 0.02278
Ga6 -0.00450 -0.00036 0.01396
Ga7 -0.01889 0.00038 0.02729
Ga8 -0.00032 -0.00020 -0.00028
Ga9 -0.00089 -0.00025 -0.00073
Ga10 -0.00138 -0.00034 -0.00098
Ga11 -0.00105 -0.00038 0.00006
Ga12 0.00522 -0.00040 0.01869
Ga13 0.00041 -0.00052 -0.00058
Ga14 0.00187 0.00014 0.00065
Ga15 -0.01601 0.00030 -0.00063
Ga16 -0.00194 0.00028 -0.00141
Ga17 0.00106 0.00014 0.00064
Ga18 -0.00052 -0.00048 0.00153
Ga19 0.00088 -0.00020 0.00036
Ga20 -0.00232 0.00020 -0.00138
Ga21 -0.00597 -0.00069 -0.00102
Ga22 0.01115 0.00140 0.00693
Ga23 0.00216 -0.00061 -0.00111
Ga24 0.00073 -0.00029 0.00136
Ga25 -0.00031 0.00019 0.00038
Ga26 -0.00076 -0.00027 -0.00019
Ba1 -0.00028 -0.00009 -0.00054
Ba2 -0.00042 0.00012 -0.00010
Ba3 0.01694 0.00016 -0.11483
Ba4 -0.00038 -0.00011 -0.00027
Ba5 -0.00040 0.00053 -0.00011
Ba6 -0.00299 -0.00076 0.01283
Ta1 0.00517 -0.00012 0.00727
Ta2 -0.00129 0.00203 -0.00101
Ta3 -0.00031 -0.00072 -0.00261
Ta4 -0.00149 -0.00015 -0.00131
Ta5 0.00269 -0.00022 -0.00202
Ta6 -0.00099 0.00058 0.00536
Ta7 0.00116 -0.00079 0.00056
Ta8 0.00411 0.00025 0.00361

Ba3 moved by 0.00225 0.00000 -0.01483
Ga1 0.00055 -0.00002 0.00274
Ga2 -0.00021 0.00025 -0.00104
Ga3 -0.00004 0.00039 0.00129
Ga4 0.00022 0.00048 0.00232
Ga5 -0.00538 0.00010 -0.02579
Ga6 0.00298 -0.00035 -0.01668
Ga7 0.01953 0.00039 -0.02429
Ga8 -0.00016 -0.00019 -0.00013
Ga9 -0.00094 -0.00026 -0.00075
Ga10 -0.00163 -0.00032 -0.00070
Ga11 0.00076 -0.00038 0.00048
Ga12 -0.00290 -0.00039 -0.01736
Ga13 0.00028 -0.00054 -0.00065
Ga14 -0.00086 0.00014 0.00307
Ga15 0.01261 0.00031 -0.00159
Ga16 -0.00211 0.00027 -0.00184
Ga17 0.00111 0.00015 0.00069
Ga18 0.00034 -0.00048 -0.00034
Ga19 0.00056 -0.00019 0.00024
Ga20 -0.00210 0.00021 -0.00095
Ga21 0.00645 -0.00068 0.00024
Ga22 -0.01105 0.00138 -0.00482
Ga23 0.00212 -0.00061 -0.00108
Ga24 -0.00014 -0.00027 -0.00144
Ga25 -0.00053 0.00019 0.00034
Ga26 -0.00175 -0.00027 0.00136
Ba1 0.00002 -0.00008 -0.00068
Ba2 0.00024 0.00012 -0.00015
Ba3 -0.01471 0.00016 0.11337
Ba4 -0.00097 -0.00012 -0.00034
Ba5 -0.00014 0.00051 -0.00014
Ba6 0.00038 -0.00076 -0.01256
Ta1 -0.00188 -0.00012 -0.00356
Ta2 -0.00661 0.00200 -0.00106
Ta3 -0.00094 -0.00074 -0.00215
Ta4 -0.00071 -0.00014 -0.00349
Ta5 0.00143 -0.00025 -0.00180
Ta6 -0.00093 0.00060 -0.00169
Ta7 0.00090 -0.00076 -0.00073
Ta8 0.00623 0.00026 0.00166

Ba4 moved by 0.01494 -0.00136 0.00002
Ga1 -0.00018 -0.00005 0.00314
Ga2 0.00874 -0.00056 0.00736
Ga3 0.00713 -0.00047 0.01130
Ga4 0.00032 0.00046 0.00232
Ga5 0.00091 0.00010 -0.00181
Ga6 -0.00058 -0.00032 -0.00155
Ga7 -0.00003 0.00039 0.00197
Ga8 -0.00043 -0.00018 0.00004
Ga9 0.00181 -0.00036 -0.00011
Ga10 -0.00135 -0.00035 -0.00204
Ga11 0.01156 -0.00112 -0.00488
Ga12 0.00112 -0.00036 0.00055
Ga13 0.00057 -0.00052 -0.00124
Ga14 0.00059 0.00013 0.00153
Ga15 -0.00022 0.00034 -0.00216
Ga16 -0.00236 0.00028 -0.00184
Ga17 0.00345 0.00020 -0.00040
Ga18 0.00435 -0.00047 -0.01007
Ga19 0.00402 -0.00028 0.00039
Ga20 -0.00321 0.00020 -0.00086
Ga21 0.00010 -0.00069 -0.00016
Ga22 0.00069 0.00146 0.00273
Ga23 0.00369 -0.00057 0.00060
Ga24 0.00130 -0.00027 0.00665
Ga25 0.00951 -0.00070 -0.00870
Ga26 -0.00139 -0.00027 0.00072
Ba1 0.00616 -0.00018 0.00068
Ba2 -0.00047 -0.00012 -0.00152
Ba3 0.00222 0.00011 -0.00027
Ba4 -0.06134 0.00372 -0.00145
Ba5 -0.00146 0.00045 0.00009
Ba6 0.00085 -0.00087 0.00006
Ta1 0.00226 -0.00012 0.00228
Ta2 -0.00476 0.00203 -0.00150
Ta3 -0.00032 -0.00073 -0.00224
Ta4 -0.00085 -0.00013 -0.00232
Ta5 0.00215 -0.00024 -0.00150
Ta6 -0.00165 0.00060 0.00159
Ta7 0.00150 -0.00081 0.00028
Ta8 0.00558 0.00026 0.00234

Ba4 moved by -0.01494 0.00136 -0.00002
Ga1 0.00121 -0.00001 0.00298
Ga2 -0.00728 0.00101 -0.00864
Ga3 -0.00760 0.00131 -0.00906
Ga4 0.00005 0.00050 0.00264
Ga5 0.00138 0.00011 -0.00198
Ga6 -0.00114 -0.00039 -0.00073
Ga7 -0.00014 0.00038 0.00173
Ga8 -0.00005 -0.00020 -0.00045
Ga9 -0.00371 -0.00015 -0.00142
Ga10 -0.00167 -0.00031 0.00037
Ga11 -0.01152 0.00030 0.00534
Ga12 0.00105 -0.00043 0.00021
Ga13 0.00011 -0.00053 0.00000
Ga14 0.00041 0.00015 0.00219
Ga15 -0.00306 0.00028 0.00009
Ga16 -0.00169 0.00027 -0.00140
Ga17 -0.00136 0.00008 0.00179
Ga18 -0.00432 -0.00047 0.01097
Ga19 -0.00271 -0.00010 0.00028
Ga20 -0.00121 0.00022 -0.00146
Ga21 0.00045 -0.00068 -0.00059
Ga22 -0.00041 0.00133 -0.00063
Ga23 0.00053 -0.00066 -0.00286
Ga24 -0.00067 -0.00028 -0.00666
Ga25 -0.01072 0.00115 0.00967
Ga26 -0.00113 -0.00027 0.00045
Ba1 -0.00656 0.00001 -0.00194
Ba2 0.00031 0.00036 0.00128
Ba3 0.00105 0.00021 -0.00105
Ba4 0.06010 -0.00398 0.00098
Ba5 0.00093 0.00060 -0.00035
Ba6 -0.00338 -0.00065 0.00022
Ta1 0.00110 -0.00012 0.00136
Ta2 -0.00306 0.00201 -0.00055
Ta3 -0.00094 -0.00074 -0.00255
Ta4 -0.00143 -0.00016 -0.00251
Ta5 0.00201 -0.00023 -0.00231
Ta6 -0.00026 0.00058 0.00204
Ta7 0.00055 -0.00075 -0.00041
Ta8 0.00474 0.00024 0.00296

Ba4 moved by -0.00225 0.00000 0.01483
Ga1 0.00124 -0.00003 0.00270
Ga2 0.00566 0.00025 0.00114
Ga3 0.00380 0.00040 0.00560
Ga4 -0.00033 0.00048 0.00318
Ga5 0.00093 0.00010 -0.00178
Ga6 -0.00089 -0.00035 -0.00064
Ga7 -0.00003 0.00038 0.00171
Ga8 -0.00045 -0.00019 -0.00047
Ga9 -0.00004 -0.00025 0.00062
Ga10 -0.00136 -0.00033 -0.00009
Ga11 -0.00555 -0.00037 0.00065
Ga12 0.00121 -0.00038 0.00068
Ga13 -0.00006 -0.00053 -0.00011
Ga14 0.00051 0.00013 0.00187
Ga15 -0.00153 0.00030 -0.00036
Ga16 -0.00185 0.00028 -0.00145
Ga17 0.00072 0.00016 0.00099
Ga18 -0.00522 -0.00048 0.01288
Ga19 -0.00057 -0.00019 0.00181
Ga20 -0.00132 0.00021 -0.00138
Ga21 0.00032 -0.00069 -0.00058
Ga22 0.00012 0.00139 0.00103
Ga23 0.00206 -0.00062 -0.00089
Ga24 0.00211 -0.00027 0.01284
Ga25 -0.00499 0.00018 0.00360
Ga26 -0.00122 -0.00027 0.00045
Ba1 -0.00051 -0.00009 -0.00043
Ba2 -0.00164 0.00012 0.00930
Ba3 0.00147 0.00016 -0.00070
Ba4 0.00709 -0.00013 -0.05273
Ba5 0.00001 0.00052 -0.00058
Ba6 -0.00148 -0.00075 0.00234
Ta1 0.00175 -0.00011 0.00164
Ta2 -0.00373 0.00203 -0.00076
Ta3 -0.00119 -0.00073 -0.00225
Ta4 -0.00126 -0.00015 -0.00247
Ta5 0.00203 -0.00023 -0.00185
Ta6 -0.00114 0.00059 0.00167
Ta7 0.00033 -0.00076 -0.00008
Ta8 0.00502 0.00023 0.00290

Ba4 moved by 0.00225 0.00000 -0.01483
Ga1 -0.00022 -0.00002 0.00342
Ga2 -0.00432 0.00025 -0.00263
Ga3 -0.00420 0.00038 -0.00311
Ga4 0.00070 0.00048 0.00178
Ga5 0.00137 0.00011 -0.00199
Ga6 -0.00081 -0.00036 -0.00165
Ga7 -0.00015 0.00039 0.00198
Ga8 -0.00003 -0.00019 0.00006
Ga9 -0.00186 -0.00026 -0.00217
Ga10 -0.00165 -0.00033 -0.00160
Ga11 0.00531 -0.00039 -0.00002
Ga12 0.00098 -0.00041 0.00008
Ga13 0.00075 -0.00053 -0.00112
Ga14 0.00050 0.00014 0.00184
Ga15 -0.00179 0.00031 -0.00171
Ga16 -0.00221 0.00027 -0.00180
Ga17 0.00142 0.00013 0.00037
Ga18 0.00550 -0.00047 -0.01205
Ga19 0.00191 -0.00020 -0.00115
Ga20 -0.00312 0.00020 -0.00095
Ga21 0.00023 -0.00068 -0.00017
Ga22 0.00012 0.00140 0.00105
Ga23 0.00217 -0.00061 -0.00134
Ga24 -0.00123 -0.00029 -0.01249
Ga25 0.00408 0.00020 -0.00289
Ga26 -0.00129 -0.00027 0.00072
Ba1 0.00026 -0.00007 -0.00080
Ba2 0.00149 0.00012 -0.00956
Ba3 0.00177 0.00016 -0.00064
Ba4 -0.00888 -0.00009 0.05212
Ba5 -0.00053 0.00053 0.00033
Ba6 -0.00109 -0.00076 -0.00204
Ta1 0.00161 -0.00012 0.00198
Ta2 -0.00409 0.00200 -0.00128
Ta3 -0.00006 -0.00073 -0.00252
Ta4 -0.00102 -0.00014 -0.00235
Ta5 0.00212 -0.00023 -0.00197
Ta6 -0.00076 0.00060 0.00195
Ta7 0.00173 -0.00079 -0.00006
Ta8 0.00531 0.00027 0.00239

Ba5 moved by 0.01494 -0.00136 0.00002
Ga1 0.00148 -0.00010 0.00251
Ga2 0.00046 0.00026 -0.00092
Ga3 0.00047 0.00033 0.00385
Ga4 -0.00189 0.00000 -0.00024
Ga5 0.00098 0.00011 -0.00188
Ga6 -0.00073 -0.00034 -0.00127
Ga7 -0.00007 0.00040 0.00171
Ga8 0.00181 -0.00020 0.00117
Ga9 -0.00229 -0.00019 -0.00096
Ga10 -0.00254 -0.00127 -0.00669
Ga11 -0.00013 -0.00039 0.00040
Ga12 0.00118 -0.00038 0.00033
Ga13 0.01811 -0.00115 -0.00281
Ga14 0.00026 0.00011 0.00229
Ga15 -0.00177 0.00031 -0.00086
Ga16 -0.00400 0.00027 -0.00213
Ga17 0.01788 -0.00089 -0.00592
Ga18 0.00013 -0.00047 0.00052
Ga19 -0.00165 -0.00006 0.00055
Ga20 0.00321 -0.00030 0.00331
Ga21 0.00040 -0.00070 -0.00027
Ga22 0.00003 0.00140 0.00081
Ga23 0.01124 -0.00159 0.00964
Ga24 0.00046 -0.00029 0.00012
Ga25 0.00171 0.00012 -0.00228
Ga26 -0.00097 -0.00027 0.00091
Ba1 0.00292 -0.00024 -0.00182
Ba2 0.00060 0.00010 -0.00020
Ba3 0.00198 0.00016 -0.00075
Ba4 -0.00187 -0.00021 -0.00021
Ba5 -0.06603 0.00578 0.00351
Ba6 -0.00133 -0.00076 0.00033
Ta1 0.00113 -0.00012 0.00224
Ta2 -0.00451 0.00193 -0.00035
Ta3 0.01582 -0.00099 -0.00312
Ta4 -0.00113 -0.00017 -0.00232
Ta5 0.00310 -0.00029 -0.00214
Ta6 -0.00105 0.00058 0.00166
Ta7 0.00023 -0.00075 -0.00120
Ta8 0.00639 0.00025 0.00250

Ba5 moved by -0.01494 0.00136 -0.00002
Ga1 -0.00049 0.00004 0.00366
Ga2 0.00083 0.00024 -0.00053
Ga3 -0.00079 0.00045 -0.00130
Ga4 0.00228 0.00097 0.00508
Ga5 0.00130 0.00010 -0.00190
Ga6 -0.00097 -0.00037 -0.00102
Ga7 -0.00011 0.00037 0.00201
Ga8 -0.00233 -0.00018 -0.00154
Ga9 0.00048 -0.00033 -0.00051
Ga10 -0.00058 0.00061 0.00515
Ga11 -0.00014 -0.00036 0.00017
Ga12 0.00099 -0.00041 0.00042
Ga13 -0.01791 0.00017 0.00170
Ga14 0.00075 0.00017 0.00143
Ga15 -0.00155 0.00031 -0.00119
Ga16 -0.00004 0.00028 -0.00108
Ga17 -0.01525 0.00109 0.00709
Ga18 -0.00026 -0.00048 0.00068
Ga19 0.00314 -0.00032 0.00006
Ga20 -0.00777 0.00075 -0.00583
Ga21 0.00016 -0.00067 -0.00049
Ga22 0.00019 0.00139 0.00124
Ga23 -0.00682 0.00029 -0.01167
Ga24 0.00015 -0.00027 -0.00020
Ga25 -0.00254 0.00026 0.00295
Ga26 -0.00153 -0.00026 0.00029
Ba1 -0.00316 0.00007 0.00058
Ba2 -0.00074 0.00013 -0.00005
Ba3 0.00130 0.00016 -0.00058
Ba4 0.00053 -0.00002 -0.00039
Ba5 0.06605 -0.00471 -0.00375
Ba6 -0.00123 -0.00075 -0.00003
Ta1 0.00222 -0.00012 0.00137
Ta2 -0.00331 0.00211 -0.00173
Ta3 -0.01750 -0.00047 -0.00176
Ta4 -0.00112 -0.00012 -0.00253
Ta5 0.00093 -0.00017 -0.00165
Ta6 -0.00078 0.00060 0.00199
Ta7 0.00182 -0.00081 0.00107
Ta8 0.00385 0.00025 0.00279

Ba5 moved by -0.00225 0.00000 0.01483
Ga1 -0.00211 -0.00003 0.00599
Ga2 0.00075 0.00025 -0.00070
Ga3 -0.00032 0.00039 0.00216
Ga4 -0.00411 0.00049 0.01728
Ga5 0.00127 0.00011 -0.00159
Ga6 -0.00082 -0.00036 -0.00133
Ga7 -0.00004 0.00038 0.00164
Ga8 0.00030 -0.00019 -0.00138
Ga9 -0.00183 -0.00025 -0.00054
Ga10 -0.00094 -0.00034 0.01503
Ga11 -0.00012 -0.00038 0.00033
Ga12 0.00111 -0.00039 0.00029
Ga13 -0.00804 -0.00054 -0.00267
Ga14 0.00012 0.00014 0.00179
Ga15 -0.00153 0.00031 -0.00119
Ga16 -0.00149 0.00027 -0.00225
Ga17 -0.00840 0.00013 0.00077
Ga18 -0.00031 -0.00048 0.00036
Ga19 0.00079 -0.00020 0.00104
Ga20 -0.00223 0.00021 0.00173
Ga21 0.00034 -0.00068 -0.00015
Ga22 0.00011 0.00139 0.00122
Ga23 0.01265 -0.00062 0.00298
Ga24 -0.00012 -0.00029 0.00013
Ga25 -0.00151 0.00020 0.00028
Ga26 -0.00083 -0.00026 0.00084
Ba1 -0.00154 -0.00008 0.00907
Ba2 0.00016 0.00011 -0.00014
Ba3 0.00144 0.00017 -0.00066
Ba4 -0.00027 -0.00010 -0.00073
Ba5 0.01320 0.00052 -0.04833
Ba6 -0.00123 -0.00075 0.00020
Ta1 0.00085 -0.00011 0.00135
Ta2 -0.00302 0.00204 -0.00054
Ta3 0.00007 -0.00073 -0.00206
Ta4 0.00047 -0.00015 -0.00212
Ta5 0.00144 -0.00022 -0.00355
Ta6 -0.00064 0.00057 0.00230
Ta7 0.00115 -0.00079 0.00143
Ta8 0.00520 0.00024 0.00173

Ba5 moved by 0.00225 0.00000 -0.01483
Ga1 0.00308 -0.00003 0.00016
Ga2 0.00053 0.00025 -0.00075
Ga3 -0.00001 0.00039 0.00035
Ga4 0.00431 0.00047 -0.01198
Ga5 0.00102 0.00011 -0.00219
Ga6 -0.00089 -0.00035 -0.00095
Ga7 -0.00014 0.00039 0.00207
Ga8 -0.00078 -0.00019 0.00088
Ga9 0.00001 -0.00026 -0.00094
Ga10 -0.00214 -0.00032 -0.01720
Ga11 -0.00017 -0.00038 0.00024
Ga12 0.00107 -0.00040 0.00047
Ga13 0.00872 -0.00052 0.00132
Ga14 0.00087 0.00014 0.00194
Ga15 -0.00180 0.00031 -0.00086
Ga16 -0.00252 0.00028 -0.00095
Ga17 0.01062 0.00016 0.00065
Ga18 0.00017 -0.00047 0.00082
Ga19 0.00066 -0.00019 -0.00044
Ga20 -0.00223 0.00020 -0.00408
Ga21 0.00022 -0.00069 -0.00061
Ga22 0.00012 0.00139 0.00083
Ga23 -0.00828 -0.00061 -0.00525
Ga24 0.00073 -0.00027 -0.00020
Ga25 0.00069 0.00018 0.00046
Ga26 -0.00167 -0.00027 0.00034
Ba1 0.00133 -0.00009 -0.01026
Ba2 -0.00031 0.00013 -0.00012
Ba3 0.00183 0.00015 -0.00067
Ba4 -0.00107 -0.00013 0.00014
Ba5 -0.01398 0.00052 0.04833
Ba6 -0.00133 -0.00076 0.00010
Ta1 0.00250 -0.00013 0.00227
Ta2 -0.00479 0.00200 -0.00149
Ta3 -0.00109 -0.00073 -0.00277
Ta4 -0.00275 -0.00015 -0.00273
Ta5 0.00268 -0.00025 -0.00024
Ta6 -0.00124 0.00061 0.00135
Ta7 0.00090 -0.00077 -0.00157
Ta8 0.00510 0.00026 0.00356

Ba6 moved by 0.01494 -0.00136 0.00002
Ga1 0.00077 -0.00006 0.00311
Ga2 0.00356 0.00035 0.00759
Ga3 -0.00022 0.00038 0.00130
Ga4 0.00025 0.00049 0.00249
Ga5 0.00341 0.00025 -0.00130
Ga6 0.01163 -0.00276 0.01432
Ga7 0.00198 0.00060 0.00299
Ga8 -0.00021 -0.00018 -0.00018
Ga9 -0.00091 -0.00025 -0.00066
Ga10 -0.00155 -0.00035 -0.00076
Ga11 0.00765 -0.00036 -0.01041
Ga12 0.01966 -0.00188 -0.00738
Ga13 0.00033 -0.00053 -0.00062
Ga14 0.00112 0.00012 0.00195
Ga15 -0.00392 -0.00029 -0.00380
Ga16 -0.00218 0.00027 -0.00172
Ga17 0.00101 0.00014 0.00068
Ga18 0.01141 -0.00131 -0.00328
Ga19 0.00085 -0.00019 0.00026
Ga20 -0.00205 0.00019 -0.00107
Ga21 0.00062 -0.00072 -0.00002
Ga22 -0.00168 0.00073 -0.00073
Ga23 0.00204 -0.00060 -0.00112
Ga24 0.00934 -0.00132 0.00701
Ga25 -0.00034 0.00020 0.00034
Ga26 -0.00147 -0.00028 0.00074
Ba1 -0.00032 -0.00008 -0.00063
Ba2 0.00479 0.00002 0.00031
Ba3 0.00347 0.00003 -0.00209
Ba4 0.00143 -0.00022 -0.00017
Ba5 -0.00032 0.00053 -0.00008
Ba6 -0.07454 0.00646 -0.00106
Ta1 0.00132 -0.00020 -0.00196
Ta2 -0.00496 0.00206 -0.00232
Ta3 -0.00057 -0.00069 -0.00270
Ta4 0.00095 -0.00017 -0.00163
Ta5 0.00042 -0.00021 -0.00302
Ta6 0.00150 0.00042 0.00379
Ta7 0.00064 -0.00080 -0.00004
Ta8 0.00508 0.00023 0.00191

Ba6 moved by -0.01494 0.00136 -0.00002
Ga1 0.00023 0.00000 0.00302
Ga2 -0.00230 0.00015 -0.00916
Ga3 -0.00010 0.00040 0.00122
Ga4 0.00013 0.00047 0.00247
Ga5 -0.00088 -0.00003 -0.00249
Ga6 -0.01322 0.00193 -0.01628
Ga7 -0.00199 0.00017 0.00080
Ga8 -0.00027 -0.00021 -0.00023
Ga9 -0.00092 -0.00026 -0.00082
Ga10 -0.00144 -0.00030 -0.00091
Ga11 -0.00812 -0.00041 0.01129
Ga12 -0.01702 0.00099 0.00789
Ga13 0.00036 -0.00053 -0.00062
Ga14 -0.00011 0.00016 0.00178
Ga15 0.00056 0.00090 0.00189
Ga16 -0.00189 0.00028 -0.00152
Ga17 0.00116 0.00015 0.00065
Ga18 -0.01179 0.00043 0.00466
Ga19 0.00059 -0.00019 0.00035
Ga20 -0.00237 0.00022 -0.00125
Ga21 -0.00007 -0.00064 -0.00074
Ga22 0.00194 0.00206 0.00269
Ga23 0.00224 -0.00062 -0.00108
Ga24 -0.00887 0.00083 -0.00733
Ga25 -0.00050 0.00018 0.00037
Ga26 -0.00104 -0.00026 0.00043
Ba1 0.00005 -0.00008 -0.00059
Ba2 -0.00510 0.00022 -0.00058
Ba3 -0.00021 0.00029 0.00072
Ba4 -0.00279 -0.00001 -0.00043
Ba5 -0.00022 0.00051 -0.00017
Ba6 0.07169 -0.00787 0.00111
Ta1 0.00194 -0.00003 0.00553
Ta2 -0.00281 0.00197 0.00027
Ta3 -0.00068 -0.00077 -0.00207
Ta4 -0.00320 -0.00013 -0.00320
Ta5 0.00373 -0.00025 -0.00082
Ta6 -0.00333 0.00076 -0.00014
Ta7 0.00140 -0.00075 -0.00009
Ta8 0.00524 0.00028 0.00337

Ba6 moved by -0.00225 0.00000 0.01483
Ga1 0.00051 -0.00003 0.00301
Ga2 0.00481 0.00024 0.01531
Ga3 -0.00009 0.00040 0.00146
Ga4 0.00019 0.00048 0.00240
Ga5 0.00042 0.00010 -0.00167
Ga6 0.01372 -0.00034 0.00554
Ga7 -0.00066 0.00038 0.00295
Ga8 -0.00036 -0.00020 -0.00018
Ga9 -0.00090 -0.00026 -0.00080
Ga10 -0.00148 -0.00031 -0.00093
Ga11 -0.00714 -0.00037 0.01372
Ga12 -0.01147 -0.00039 0.00035
Ga13 0.00047 -0.00053 -0.00059
Ga14 0.00025 0.00015 0.00203
Ga15 -0.00136 0.00032 0.01546
Ga16 -0.00194 0.00028 -0.00161
Ga17 0.00109 0.00014 0.00065
Ga18 -0.00426 -0.00048 0.00070
Ga19 0.00064 -0.00018 0.00026
Ga20 -0.00229 0.00021 -0.00115
Ga21 0.00046 -0.00069 0.00017
Ga22 -0.00533 0.00139 0.01619
Ga23 0.00211 -0.00061 -0.00115
Ga24 0.00401 -0.00027 0.00152
Ga25 -0.00077 0.00018 0.00027
Ga26 -0.00112 -0.00027 0.00048
Ba1 -0.00011 -0.00008 -0.00053
Ba2 0.00047 0.00012 0.00008
Ba3 -0.00042 0.00015 0.01197
Ba4 -0.00108 -0.00012 0.00186
Ba5 -0.00008 0.00052 -0.00005
Ba6 0.00893 -0.00076 -0.08631
Ta1 0.00220 -0.00012 0.00125
Ta2 -0.00454 0.00203 -0.00078
Ta3 -0.00064 -0.00074 -0.00234
Ta4 -0.00027 -0.00016 -0.00262
Ta5 0.00236 -0.00024 -0.00136
Ta6 -0.00220 0.00060 0.00224
Ta7 0.00091 -0.00077 -0.00019
Ta8 0.00499 0.00026 0.00240

Ba6 moved by 0.00225 0.00000 -0.01483
Ga1 0.00049 -0.00003 0.00312
Ga2 -0.00382 0.00026 -0.01723
Ga3 -0.00024 0.00038 0.00104
Ga4 0.00018 0.00048 0.00255
Ga5 0.00192 0.00012 -0.00212
Ga6 -0.01526 -0.00037 -0.00785
Ga7 0.00050 0.00039 0.00081
Ga8 -0.00012 -0.00019 -0.00023
Ga9 -0.00093 -0.00025 -0.00069
Ga10 -0.00153 -0.00035 -0.00075
Ga11 0.00650 -0.00038 -0.01277
Ga12 0.01378 -0.00039 0.00051
Ga13 0.00021 -0.00052 -0.00065
Ga14 0.00075 0.00013 0.00169
Ga15 -0.00204 0.00030 -0.01803
Ga16 -0.00212 0.00027 -0.00164
Ga17 0.00108 0.00015 0.00067
Ga18 0.00419 -0.00047 0.00046
Ga19 0.00079 -0.00021 0.00035
Ga20 -0.00213 0.00020 -0.00117
Ga21 0.00012 -0.00068 -0.00092
Ga22 0.00537 0.00139 -0.01369
Ga23 0.00217 -0.00061 -0.00104
Ga24 -0.00339 -0.00029 -0.00157
Ga25 -0.00008 0.00020 0.00046
Ga26 -0.00139 -0.00027 0.00069
Ba1 -0.00015 -0.00008 -0.00069
Ba2 -0.00060 0.00012 -0.00033
Ba3 0.00374 0.00017 -0.01331
Ba4 -0.00028 -0.00011 -0.00246
Ba5 -0.00046 0.00052 -0.00020
Ba6 -0.01109 -0.00076 0.08662
Ta1 0.00117 -0.00012 0.00240
Ta2 -0.00326 0.00201 -0.00127
Ta3 -0.00061 -0.00072 -0.00243
Ta4 -0.00204 -0.00014 -0.00223
Ta5 0.00180 -0.00023 -0.00246
Ta6 0.00030 0.00059 0.00138
Ta7 0.00115 -0.00078 0.00005
Ta8 0.00535 0.00025 0.00290

Ta1 moved by 0.01494 -0.00136 0.00002
Ga1 -0.00103 0.00015 0.00284
Ga2 0.00004 0.00028 -0.00231
Ga3 -0.00001 0.00041 0.00127
Ga4 0.00021 0.00044 0.00277
Ga5 -0.00301 -0.00323 0.00750
Ga6 0.04656 0.00061 -0.01511
Ga7 0.02141 -0.00958 -0.01863
Ga8 -0.00007 -0.00019 0.00103
Ga9 -0.00068 -0.00026 -0.00100
Ga10 -0.00029 -0.00030 -0.00142
Ga11 0.00022 -0.00046 0.00153
Ga12 0.01193 -0.00029 0.01677
Ga13 0.00127 -0.00063 -0.00049
Ga14 0.00135 0.00021 0.00041
Ga15 -0.00423 0.00022 -0.00328
Ga16 -0.00288 0.00055 0.00018
Ga17 0.00096 0.00015 0.00066
Ga18 0.00081 -0.00047 0.00027
Ga19 0.00108 -0.00018 0.00045
Ga20 -0.00197 0.00026 -0.00232
Ga21 -0.00328 -0.00002 -0.01089
Ga22 -0.00388 0.00133 0.00263
Ga23 0.00199 -0.00063 -0.00114
Ga24 0.00172 -0.00032 0.00027
Ga25 -0.00054 0.00018 0.00043
Ga26 0.06192 -0.00011 0.03037
Ba1 -0.00015 -0.00009 -0.00057
Ba2 -0.00108 0.00010 0.00020
Ba3 -0.00135 -0.00008 0.00248
Ba4 -0.00009 -0.00013 -0.00014
Ba5 -0.00082 0.00053 -0.00105
Ba6 -0.00162 -0.00083 0.00060
Ta1 -0.23175 0.02089 0.00871
Ta2 0.00814 0.00094 0.00012
Ta3 0.00212 -0.00096 -0.00404
Ta4 0.06422 -0.00639 -0.01448
Ta5 0.01195 -0.00158 -0.00636
Ta6 0.00872 0.00039 -0.00933
Ta7 0.01150 -0.00087 0.00572
Ta8 0.00063 -0.00004 0.00536

Ta1 moved by -0.01494 0.00136 -0.00002
Ga1 0.00200 -0.00020 0.00338
Ga2 0.00127 0.00022 0.00088
Ga3 -0.00032 0.00037 0.00124
Ga4 0.00018 0.00051 0.00217
Ga5 0.00525 0.00356 -0.01115
Ga6 -0.05069 -0.00136 0.01371
Ga7 -0.02133 0.01084 0.02270
Ga8 -0.00043 -0.00020 -0.00145
Ga9 -0.00115 -0.00025 -0.00048
Ga10 -0.00275 -0.00036 -0.00023
Ga11 -0.00053 -0.00029 -0.00097
Ga12 -0.01007 -0.00049 -0.01682
Ga13 -0.00061 -0.00043 -0.00076
Ga14 -0.00025 0.00007 0.00327
Ga15 0.00094 0.00040 0.00136
Ga16 -0.00115 0.00001 -0.00329
Ga17 0.00122 0.00014 0.00065
Ga18 -0.00090 -0.00049 0.00094
Ga19 0.00037 -0.00020 0.00014
Ga20 -0.00241 0.00016 -0.00006
Ga21 0.00383 -0.00133 0.01017
Ga22 0.00403 0.00145 -0.00062
Ga23 0.00228 -0.00059 -0.00104
Ga24 -0.00115 -0.00023 -0.00033
Ga25 -0.00031 0.00019 0.00029
Ga26 -0.06124 -0.00038 -0.02737
Ba1 -0.00010 -0.00008 -0.00066
Ba2 0.00090 0.00013 -0.00047
Ba3 0.00467 0.00040 -0.00372
Ba4 -0.00126 -0.00010 -0.00045
Ba5 0.00027 0.00051 0.00078
Ba6 -0.00100 -0.00070 -0.00035
Ta1 0.23115 -0.02124 -0.00657
Ta2 -0.01614 0.00313 -0.00266
Ta3 -0.00329 -0.00052 -0.00081
Ta4 -0.06342 0.00555 0.00895
Ta5 -0.00770 0.00114 0.00259
Ta6 -0.01058 0.00078 0.01298
Ta7 -0.00926 -0.00072 -0.00577
Ta8 0.00969 0.00054 -0.00017

Ta1 moved by -0.00225 0.00000 0.01483
Ga1 0.00086 -0.00003 0.00360
Ga2 0.00043 0.00025 -0.00082
Ga3 -0.00075 0.00042 0.00144
Ga4 0.00000 0.00047 0.00257
Ga5 0.00208 0.00010 0.01279
Ga6 -0.01892 -0.00035 -0.00291
Ga7 -0.02064 0.00040 0.00737
Ga8 0.00114 -0.00019 0.00030
Ga9 -0.00081 -0.00026 -0.00080
Ga10 -0.00222 -0.00032 -0.00026
Ga11 -0.00031 -0.00038 0.00052
Ga12 0.01219 -0.00039 0.01051
Ga13 0.00041 -0.00052 -0.00214
Ga14 -0.00288 0.00014 0.00364
Ga15 -0.00332 0.00030 -0.00139
Ga16 -0.00212 0.00027 -0.00231
Ga17 0.00085 0.00013 0.00090
Ga18 -0.00104 -0.00048 0.00121
Ga19 0.00056 -0.00020 0.00011
Ga20 -0.00104 0.00022 -0.00080
Ga21 -0.00551 -0.00068 0.05321
Ga22 0.00175 0.00140 0.00029
Ga23 0.00210 -0.00062 -0.00137
Ga24 0.00116 -0.00028 -0.00062
Ga25 -0.00039 0.00021 0.00017
Ga26 0.02116 -0.00028 0.00759
Ba1 0.00024 -0.00007 -0.00045
Ba2 0.00011 0.00010 0.00029
Ba3 0.00332 0.00016 0.00440
Ba4 -0.00031 -0.00011 -0.00042
Ba5 0.00023 0.00051 -0.00037
Ba6 -0.00497 -0.00075 -0.00107
Ta1 0.04390 -0.00011 -0.17410
Ta2 0.00023 0.00198 0.00402
Ta3 -0.00282 -0.00073 0.00152
Ta4 -0.02157 -0.00014 0.02964
Ta5 0.00071 -0.00024 -0.00301
Ta6 -0.01108 0.00058 0.04714
Ta7 0.00263 -0.00079 -0.00228
Ta8 0.00465 0.00030 0.00191

Ta1 moved by 0.00225 0.00000 -0.01483
Ga1 0.00015 -0.00002 0.00256
Ga2 0.00085 0.00025 -0.00066
Ga3 0.00042 0.00036 0.00106
Ga4 0.00040 0.00049 0.00238
Ga5 -0.00011 0.00011 -0.01663
Ga6 0.01737 -0.00036 0.00061
Ga7 0.02000 0.00037 -0.00371
Ga8 -0.00160 -0.00019 -0.00072
Ga9 -0.00103 -0.00025 -0.00068
Ga10 -0.00077 -0.00033 -0.00141
Ga11 0.00001 -0.00037 0.00003
Ga12 -0.01045 -0.00039 -0.01018
Ga13 0.00025 -0.00053 0.00091
Ga14 0.00397 0.00014 0.00014
Ga15 0.00003 0.00031 -0.00060
Ga16 -0.00195 0.00028 -0.00100
Ga17 0.00132 0.00016 0.00040
Ga18 0.00090 -0.00048 0.00004
Ga19 0.00088 -0.00019 0.00048
Ga20 -0.00331 0.00019 -0.00152
Ga21 0.00560 -0.00069 -0.05119
Ga22 -0.00162 0.00138 0.00174
Ga23 0.00217 -0.00060 -0.00082
Ga24 -0.00053 -0.00027 0.00052
Ga25 -0.00046 0.00017 0.00057
Ga26 -0.02343 -0.00025 -0.00665
Ba1 -0.00051 -0.00009 -0.00077
Ba2 -0.00027 0.00014 -0.00055
Ba3 -0.00004 0.00016 -0.00587
Ba4 -0.00105 -0.00011 -0.00018
Ba5 -0.00080 0.00053 0.00014
Ba6 0.00237 -0.00076 0.00135
Ta1 -0.04132 -0.00012 0.17988
Ta2 -0.00796 0.00205 -0.00590
Ta3 0.00162 -0.00073 -0.00621
Ta4 0.01982 -0.00015 -0.03473
Ta5 0.00353 -0.00023 -0.00065
Ta6 0.01098 0.00061 -0.04741
Ta7 -0.00066 -0.00076 0.00207
Ta8 0.00523 0.00020 0.00315

Ta2 moved by 0.01494 -0.00136 0.00002
Ga1 0.00165 0.00039 -0.00013
Ga2 0.00164 0.00026 -0.00029
Ga3 0.00122 0.00037 0.00089
Ga4 -0.00082 0.00032 0.00218
Ga5 0.00053 0.00022 -0.00350
Ga6 0.00170 -0.00024 0.00390
Ga7 0.04018 0.00071 0.01900
Ga8 0.00181 -0.00005 -0.00193
Ga9 -0.00108 -0.00023 -0.00062
Ga10 -0.00204 -0.00046 -0.00310
Ga11 0.00092 -0.00037 -0.00002
Ga12 0.00272 -0.00039 0.00081
Ga13 0.00289 -0.00034 -0.00149
Ga14 -0.00031 0.00031 0.00376
Ga15 -0.00211 0.00030 -0.00068
Ga16 0.00022 0.00027 -0.00432
Ga17 0.00220 0.00015 0.00137
Ga18 -0.00057 -0.00046 -0.00083
Ga19 -0.00045 -0.00020 0.00045
Ga20 -0.00221 0.00027 0.00034
Ga21 0.01966 -0.00485 -0.00379
Ga22 0.00022 0.00126 0.00334
Ga23 0.00230 -0.00067 -0.00145
Ga24 -0.00067 -0.00029 0.00110
Ga25 0.00004 0.00022 0.00038
Ga26 0.01801 -0.00494 -0.01580
Ba1 -0.00247 0.00004 -0.00059
Ba2 0.00070 0.00013 0.00006
Ba3 -0.00046 0.00015 0.00176
Ba4 -0.00155 -0.00010 -0.00023
Ba5 -0.00091 0.00045 0.00061
Ba6 -0.00241 -0.00069 -0.00068
Ta1 0.01370 -0.00119 0.00744
Ta2 -0.17594 0.01878 -0.02425
Ta3 0.00115 -0.00185 0.00180
Ta4 0.01309 -0.00173 -0.02172
Ta5 0.00693 -0.00006 -0.00051
Ta6 -0.00506 -0.00002 0.01211
Ta7 0.03240 -0.00022 0.00772
Ta8 0.03318 -0.00525 0.01691

Ta2 moved by -0.01494 0.00136 -0.00002
Ga1 -0.00055 -0.00043 0.00619
Ga2 -0.00032 0.00024 -0.00114
Ga3 -0.00162 0.00041 0.00157
Ga4 0.00111 0.00064 0.00275
Ga5 0.00181 -0.00002 -0.00027
Ga6 -0.00345 -0.00046 -0.00620
Ga7 -0.04214 0.00001 -0.01665
Ga8 -0.00219 -0.00034 0.00160
Ga9 -0.00072 -0.00028 -0.00090
Ga10 -0.00101 -0.00020 0.00147
Ga11 -0.00118 -0.00038 0.00058
Ga12 -0.00054 -0.00040 -0.00001
Ga13 -0.00223 -0.00072 0.00017
Ga14 0.00108 -0.00005 0.00007
Ga15 -0.00122 0.00032 -0.00138
Ga16 -0.00419 0.00028 0.00101
Ga17 0.00000 0.00014 -0.00011
Ga18 0.00046 -0.00049 0.00202
Ga19 0.00186 -0.00019 0.00018
Ga20 -0.00200 0.00016 -0.00269
Ga21 -0.01981 0.00390 0.00320
Ga22 -0.00003 0.00151 -0.00130
Ga23 0.00207 -0.00056 -0.00079
Ga24 0.00123 -0.00027 -0.00119
Ga25 -0.00080 0.00015 0.00041
Ga26 -0.02043 0.00411 0.01690
Ba1 0.00222 -0.00021 -0.00058
Ba2 -0.00086 0.00011 -0.00033
Ba3 0.00338 0.00018 -0.00302
Ba4 0.00015 -0.00012 -0.00034
Ba5 0.00028 0.00059 -0.00099
Ba6 -0.00026 -0.00081 0.00093
Ta1 -0.01058 0.00096 -0.00450
Ta2 0.16807 -0.01463 0.02410
Ta3 -0.00193 0.00038 -0.00637
Ta4 -0.01536 0.00145 0.01679
Ta5 -0.00265 -0.00040 -0.00336
Ta6 0.00329 0.00123 -0.00848
Ta7 -0.02803 -0.00137 -0.00831
Ta8 -0.02290 0.00553 -0.01104

Ta2 moved by -0.00225 0.00000 0.01483
Ga1 0.00239 -0.00003 0.00409
Ga2 0.00071 0.00027 -0.00018
Ga3 -0.00049 0.00038 0.00165
Ga4 0.00012 0.00049 0.00243
Ga5 0.00413 0.00011 0.00329
Ga6 -0.00183 -0.00034 -0.00193
Ga7 0.01500 0.00039 0.00843
Ga8 -0.00210 -0.00019 -0.00152
Ga9 -0.00134 -0.00024 -0.00074
Ga10 -0.00148 -0.00035 0.00047
Ga11 -0.00011 -0.00037 0.00041
Ga12 0.00283 -0.00037 0.00008
Ga13 0.00189 -0.00053 0.00049
Ga14 -0.00268 0.00013 0.07682
Ga15 -0.00198 0.00032 -0.00111
Ga16 -0.00196 0.00027 -0.00266
Ga17 0.00087 0.00016 0.00037
Ga18 0.00072 -0.00048 0.00042
Ga19 0.00070 -0.00020 0.00014
Ga20 -0.00120 0.00020 -0.00170
Ga21 -0.00451 -0.00069 -0.00326
Ga22 0.00088 0.00138 0.00076
Ga23 0.00250 -0.00062 -0.00136
Ga24 -0.00018 -0.00029 0.00017
Ga25 -0.00033 0.00020 0.00026
Ga26 -0.02148 -0.00028 0.01520
Ba1 0.00055 -0.00008 -0.00049
Ba2 0.00006 0.00011 -0.00023
Ba3 0.00137 0.00016 -0.00101
Ba4 -0.00104 -0.00011 -0.00012
Ba5 0.00049 0.00053 0.00032
Ba6 -0.00243 -0.00076 0.00032
Ta1 0.00119 -0.00012 0.00595
Ta2 -0.00304 0.00201 -0.20998
Ta3 -0.00321 -0.00075 -0.00248
Ta4 -0.01139 -0.00013 0.05181
Ta5 -0.00218 -0.00021 0.01224
Ta6 0.00917 0.00058 -0.00425
Ta7 -0.00483 -0.00076 0.00868
Ta8 0.02423 0.00025 0.03824

Ta2 moved by 0.00225 0.00000 -0.01483
Ga1 -0.00125 -0.00003 0.00211
Ga2 0.00060 0.00024 -0.00125
Ga3 0.00013 0.00040 0.00086
Ga4 0.00025 0.00047 0.00253
Ga5 -0.00201 0.00011 -0.00721
Ga6 0.00011 -0.00037 -0.00034
Ga7 -0.01554 0.00038 -0.00475
Ga8 0.00160 -0.00020 0.00118
Ga9 -0.00048 -0.00027 -0.00076
Ga10 -0.00154 -0.00031 -0.00209
Ga11 -0.00013 -0.00038 0.00015
Ga12 -0.00064 -0.00041 0.00060
Ga13 -0.00117 -0.00053 -0.00172
Ga14 0.00354 0.00015 -0.06871
Ga15 -0.00134 0.00030 -0.00092
Ga16 -0.00200 0.00028 -0.00063
Ga17 0.00130 0.00013 0.00093
Ga18 -0.00084 -0.00048 0.00077
Ga19 0.00074 -0.00018 0.00045
Ga20 -0.00306 0.00021 -0.00062
Ga21 0.00530 -0.00068 0.00246
Ga22 -0.00068 0.00140 0.00131
Ga23 0.00180 -0.00061 -0.00084
Ga24 0.00077 -0.00026 -0.00025
Ga25 -0.00048 0.00018 0.00048
Ga26 0.01978 -0.00026 -0.01421
Ba1 -0.00079 -0.00009 -0.00073
Ba2 -0.00022 0.00012 -0.00003
Ba3 0.00170 0.00016 -0.00020
Ba4 -0.00035 -0.00011 -0.00048
Ba5 -0.00105 0.00052 -0.00060
Ba6 -0.00017 -0.00076 -0.00003
Ta1 0.00209 -0.00012 -0.00259
Ta2 -0.00724 0.00202 0.20727
Ta3 0.00182 -0.00071 -0.00262
Ta4 0.01016 -0.00016 -0.06011
Ta5 0.00661 -0.00025 -0.01612
Ta6 -0.01088 0.00060 0.00798
Ta7 0.00728 -0.00079 -0.00938
Ta8 -0.01372 0.00025 -0.03191

Ta3 moved by 0.01494 -0.00136 0.00002
Ga1 0.00042 0.00004 0.00322
Ga2 0.00096 0.00025 -0.00060
Ga3 -0.00048 0.00038 0.00091
Ga4 -0.00132 0.00039 0.00266
Ga5 0.00206 0.00015 -0.00317
Ga6 -0.00037 -0.00032 -0.00017
Ga7 0.00016 0.00030 0.00381
Ga8 0.00380 -0.00046 -0.00030
Ga9 -0.00090 -0.00026 -0.00080
Ga10 0.00259 -0.00037 -0.00537
Ga11 0.00000 -0.00038 0.00012
Ga12 0.00119 -0.00045 -0.00001
Ga13 0.01780 -0.00567 0.01207
Ga14 0.07100 -0.00018 -0.00470
Ga15 -0.00152 0.00031 -0.00135
Ga16 -0.00470 0.00092 -0.01321
Ga17 0.00095 0.00006 0.00251
Ga18 -0.00049 -0.00048 0.00065
Ga19 0.00097 -0.00020 0.00092
Ga20 0.00993 -0.00305 -0.01521
Ga21 -0.00035 -0.00045 -0.00346
Ga22 0.00021 0.00139 0.00099
Ga23 0.00240 -0.00064 -0.00075
Ga24 -0.00018 -0.00028 -0.00002
Ga25 -0.00104 0.00020 -0.00007
Ga26 -0.00113 -0.00017 0.00325
Ba1 0.00016 -0.00012 0.00068
Ba2 -0.00005 0.00012 -0.00003
Ba3 0.00177 0.00016 -0.00034
Ba4 -0.00038 -0.00009 -0.00081
Ba5 0.01656 0.00025 0.00297
Ba6 -0.00124 -0.00074 0.00015
Ta1 0.00449 -0.00028 -0.00013
Ta2 -0.00225 0.00085 -0.00328
Ta3 -0.21743 0.01667 -0.01094
Ta4 -0.00437 -0.00022 -0.00451
Ta5 0.01292 -0.00084 0.00724
Ta6 0.01012 0.00052 0.00414
Ta7 0.01283 -0.00122 -0.00381
Ta8 0.06491 -0.00610 0.02678

Ta3 moved by -0.01494 0.00136 -0.00002
Ga1 0.00049 -0.00009 0.00287
Ga2 0.00033 0.00025 -0.00083
Ga3 0.00012 0.00040 0.00163
Ga4 0.00171 0.00056 0.00218
Ga5 0.00015 0.00006 -0.00070
Ga6 -0.00134 -0.00039 -0.00206
Ga7 -0.00038 0.00047 -0.00002
Ga8 -0.00439 0.00008 -0.00018
Ga9 -0.00097 -0.00025 -0.00068
Ga10 -0.00569 -0.00028 0.00389
Ga11 -0.00026 -0.00038 0.00044
Ga12 0.00099 -0.00033 0.00076
Ga13 -0.01702 0.00433 -0.01276
Ga14 -0.07432 0.00038 0.00902
Ga15 -0.00181 0.00031 -0.00068
Ga16 0.00096 -0.00038 0.00996
Ga17 0.00119 0.00022 -0.00123
Ga18 0.00035 -0.00047 0.00054
Ga19 0.00041 -0.00018 -0.00034
Ga20 -0.01378 0.00320 0.01242
Ga21 0.00089 -0.00093 0.00265
Ga22 0.00000 0.00139 0.00106
Ga23 0.00188 -0.00059 -0.00150
Ga24 0.00078 -0.00028 -0.00005
Ga25 0.00029 0.00017 0.00077
Ga26 -0.00138 -0.00039 -0.00205
Ba1 -0.00036 -0.00005 -0.00192
Ba2 -0.00009 0.00012 -0.00024
Ba3 0.00154 0.00016 -0.00100
Ba4 -0.00100 -0.00014 0.00023
Ba5 -0.01674 0.00080 -0.00324
Ba6 -0.00134 -0.00078 0.00016
Ta1 -0.00093 0.00005 0.00352
Ta2 -0.00534 0.00315 0.00131
Ta3 0.22154 -0.01795 0.00656
Ta4 0.00216 -0.00007 -0.00039
Ta5 -0.00901 0.00039 -0.01104
Ta6 -0.01204 0.00068 -0.00038
Ta7 -0.01113 -0.00036 0.00389
Ta8 -0.05645 0.00712 -0.02259

Ta3 moved by -0.00225 0.00000 0.01483
Ga1 0.00222 -0.00004 0.00876
Ga2 0.00073 0.00027 -0.00070
Ga3 -0.00098 0.00040 0.00198
Ga4 -0.00330 0.00048 0.00637
Ga5 0.00112 0.00009 -0.00154
Ga6 -0.00074 -0.00035 -0.00095
Ga7 0.00014 0.00041 0.00072
Ga8 -0.00418 -0.00019 0.00120
Ga9 -0.00073 -0.00026 -0.00078
Ga10 -0.00376 -0.00033 0.00333
Ga11 0.00011 -0.00038 0.00017
Ga12 0.00118 -0.00038 0.00043
Ga13 0.01549 -0.00051 0.01509
Ga14 -0.01955 0.00014 0.00345
Ga15 -0.00183 0.00030 -0.00056
Ga16 -0.00574 0.00029 0.08042
Ga17 -0.00032 0.00013 0.00077
Ga18 0.00001 -0.00047 0.00053
Ga19 0.00105 -0.00019 0.00009
Ga20 -0.01363 0.00022 0.01266
Ga21 0.00169 -0.00070 -0.00047
Ga22 -0.00019 0.00141 0.00079
Ga23 0.00294 -0.00061 -0.00095
Ga24 0.00037 -0.00029 0.00001
Ga25 0.00025 0.00020 0.00006
Ga26 -0.00075 -0.00029 0.00616
Ba1 0.00062 -0.00008 -0.00097
Ba2 0.00009 0.00011 -0.00003
Ba3 0.00039 0.00016 -0.00113
Ba4 -0.00057 -0.00013 -0.00006
Ba5 -0.00344 0.00051 -0.00030
Ba6 -0.00160 -0.00076 0.00016
Ta1 -0.00029 -0.00013 0.00568
Ta2 -0.00011 0.00201 -0.00001
Ta3 0.02397 -0.00073 -0.22678
Ta4 0.00513 -0.00015 -0.00468
Ta5 -0.00595 -0.00023 -0.00277
Ta6 0.00015 0.00061 0.00051
Ta7 -0.00828 -0.00079 0.05646
Ta8 0.01827 0.00025 0.03688

Ta3 moved by 0.00225 0.00000 -0.01483
Ga1 -0.00106 -0.00002 -0.00279
Ga2 0.00055 0.00024 -0.00073
Ga3 0.00061 0.00037 0.00054
Ga4 0.00364 0.00048 -0.00143
Ga5 0.00112 0.00012 -0.00232
Ga6 -0.00097 -0.00036 -0.00129
Ga7 -0.00033 0.00036 0.00306
Ga8 0.00369 -0.00019 -0.00158
Ga9 -0.00109 -0.00025 -0.00072
Ga10 0.00077 -0.00033 -0.00490
Ga11 -0.00038 -0.00037 0.00037
Ga12 0.00097 -0.00041 0.00032
Ga13 -0.01437 -0.00055 -0.01560
Ga14 0.02033 0.00014 0.00015
Ga15 -0.00150 0.00031 -0.00146
Ga16 0.00105 0.00026 -0.07853
Ga17 0.00244 0.00016 0.00054
Ga18 -0.00012 -0.00048 0.00069
Ga19 0.00039 -0.00020 0.00049
Ga20 0.00957 0.00019 -0.01521
Ga21 -0.00124 -0.00067 -0.00039
Ga22 0.00040 0.00138 0.00124
Ga23 0.00134 -0.00062 -0.00126
Ga24 0.00025 -0.00027 -0.00011
Ga25 -0.00109 0.00018 0.00066
Ga26 -0.00180 -0.00025 -0.00500
Ba1 -0.00085 -0.00008 -0.00024
Ba2 -0.00025 0.00013 -0.00023
Ba3 0.00294 0.00016 -0.00019
Ba4 -0.00078 -0.00009 -0.00053
Ba5 0.00293 0.00053 0.00013
Ba6 -0.00096 -0.00076 0.00016
Ta1 0.00374 -0.00010 -0.00212
Ta2 -0.00775 0.00202 -0.00207
Ta3 -0.02514 -0.00074 0.22055
Ta4 -0.00716 -0.00014 -0.00022
Ta5 0.01035 -0.00024 -0.00092
Ta6 -0.00192 0.00058 0.00309
Ta7 0.01022 -0.00076 -0.06013
Ta8 -0.00854 0.00025 -0.03201

Ta4 moved by 0.01494 -0.00136 0.00002
Ga1 0.00814 -0.00050 0.00667
Ga2 0.00052 0.00025 -0.00068
Ga3 -0.00030 0.00038 0.00130
Ga4 0.00215 0.00055 0.00215
Ga5 0.05472 0.00012 0.02758
Ga6 -0.00060 -0.00037 -0.00159
Ga7 0.00258 0.00031 -0.00273
Ga8 -0.00130 -0.00014 -0.00361
Ga9 -0.00070 -0.00025 -0.00096
Ga10 -0.00255 -0.00033 -0.00094
Ga11 -0.00011 -0.00035 -0.00009
Ga12 0.00338 -0.00034 0.00331
Ga13 -0.00082 -0.00029 0.00164
Ga14 -0.00418 0.00012 -0.01584
Ga15 -0.00224 0.00032 -0.00152
Ga16 0.01542 -0.00028 -0.00459
Ga17 0.00140 0.00020 0.00151
Ga18 0.00013 -0.00049 0.00043
Ga19 0.00073 -0.00018 0.00051
Ga20 -0.00313 0.00018 -0.00006
Ga21 0.00405 -0.00104 -0.00410
Ga22 -0.00037 0.00143 0.00074
Ga23 0.00203 -0.00060 -0.00063
Ga24 0.00028 -0.00029 0.00036
Ga25 -0.00067 0.00018 -0.00002
Ga26 0.00236 -0.00530 0.01822
Ba1 0.00026 -0.00013 -0.00101
Ba2 -0.00009 0.00013 -0.00010
Ba3 0.00261 0.00009 -0.00090
Ba4 -0.00038 -0.00010 -0.00037
Ba5 -0.00027 0.00049 0.00152
Ba6 0.00076 -0.00077 0.00135
Ta1 0.06419 -0.00582 -0.00904
Ta2 0.01009 0.00048 -0.00977
Ta3 -0.00397 -0.00079 0.00339
Ta4 -0.22046 0.02020 -0.00205
Ta5 0.04573 -0.00524 -0.02259
Ta6 0.01039 -0.00196 0.01248
Ta7 0.00584 -0.00084 0.00857
Ta8 0.00437 0.00098 -0.00854

Ta4 moved by -0.01494 0.00136 -0.00002
Ga1 -0.00690 0.00042 -0.00046
Ga2 0.00076 0.00025 -0.00076
Ga3 -0.00006 0.00040 0.00121
Ga4 -0.00176 0.00041 0.00279
Ga5 -0.05472 0.00009 -0.03269
Ga6 -0.00104 -0.00033 -0.00066
Ga7 -0.00300 0.00052 0.00655
Ga8 0.00079 -0.00025 0.00314
Ga9 -0.00114 -0.00026 -0.00053
Ga10 -0.00046 -0.00033 -0.00074
Ga11 -0.00017 -0.00040 0.00065
Ga12 -0.00139 -0.00043 -0.00271
Ga13 0.00158 -0.00077 -0.00284
Ga14 0.00510 0.00016 0.01934
Ga15 -0.00107 0.00030 -0.00048
Ga16 -0.01778 0.00082 0.00125
Ga17 0.00077 0.00009 -0.00020
Ga18 -0.00026 -0.00047 0.00077
Ga19 0.00070 -0.00020 0.00009
Ga20 -0.00118 0.00024 -0.00225
Ga21 -0.00348 -0.00031 0.00335
Ga22 0.00059 0.00135 0.00128
Ga23 0.00226 -0.00063 -0.00156
Ga24 0.00035 -0.00026 -0.00043
Ga25 -0.00016 0.00020 0.00074
Ga26 -0.00502 0.00457 -0.01695
Ba1 -0.00051 -0.00004 -0.00019
Ba2 -0.00007 0.00011 -0.00016
Ba3 0.00059 0.00024 -0.00042
Ba4 -0.00097 -0.00012 -0.00022
Ba5 -0.00026 0.00056 -0.00172
Ba6 -0.00339 -0.00075 -0.00106
Ta1 -0.06345 0.00617 0.01324
Ta2 -0.01834 0.00355 0.00749
Ta3 0.00256 -0.00065 -0.00800
Ta4 0.22090 -0.02054 -0.00056
Ta5 -0.04043 0.00444 0.01715
Ta6 -0.01230 0.00309 -0.00858
Ta7 -0.00353 -0.00074 -0.00849
Ta8 0.00590 -0.00050 0.01364

Ta4 moved by -0.00225 0.00000 0.01483
Ga1 0.00264 -0.00003 0.00482
Ga2 0.00055 0.00023 -0.00076
Ga3 -0.00047 0.00041 0.00158
Ga4 0.00011 0.00048 0.00332
Ga5 0.02646 0.00010 0.00522
Ga6 -0.00126 -0.00036 -0.00161
Ga7 -0.00165 0.00036 0.00513
Ga8 -0.00139 -0.00021 -0.00065
Ga9 -0.00095 -0.00027 -0.00078
Ga10 -0.00127 -0.00030 0.00000
Ga11 0.00005 -0.00037 0.00063
Ga12 -0.00235 -0.00040 0.00188
Ga13 0.00198 -0.00055 -0.00181
Ga14 -0.01537 0.00012 0.07460
Ga15 -0.00181 0.00030 -0.00112
Ga16 -0.00576 0.00029 -0.00297
Ga17 0.00090 0.00015 0.00026
Ga18 -0.00019 -0.00047 0.00083
Ga19 0.00093 -0.00019 0.00013
Ga20 -0.00130 0.00021 -0.00016
Ga21 -0.00009 -0.00067 0.00241
Ga22 0.00025 0.00139 0.00162
Ga23 0.00238 -0.00061 -0.00119
Ga24 0.00073 -0.00025 -0.00036
Ga25 -0.00009 0.00019 0.00035
Ga26 0.01303 -0.00028 0.02715
Ba1 0.00009 -0.00009 -0.00079
Ba2 -0.00010 0.00011 -0.00013
Ba3 0.00219 0.00016 0.00058
Ba4 -0.00063 -0.00012 -0.00033
Ba5 -0.00018 0.00051 -0.00003
Ba6 -0.00080 -0.00074 -0.00012
Ta1 -0.01971 -0.00012 0.03384
Ta2 -0.02579 0.00204 0.05492
Ta3 -0.00244 -0.00071 -0.00571
Ta4 0.03125 -0.00015 -0.28006
Ta5 -0.01775 -0.00022 0.02455
Ta6 0.00546 0.00063 0.02381
Ta7 0.00404 -0.00079 0.00436
Ta8 0.00830 0.00024 0.02658

Ta4 moved by 0.00225 0.00000 -0.01483
Ga1 -0.00161 -0.00002 0.00130
Ga2 0.00072 0.00027 -0.00069
Ga3 0.00014 0.00037 0.00092
Ga4 0.00026 0.00048 0.00161
Ga5 -0.02472 0.00011 -0.00890
Ga6 -0.00039 -0.00035 -0.00065
Ga7 0.00133 0.00041 -0.00144
Ga8 0.00093 -0.00018 0.00020
Ga9 -0.00088 -0.00024 -0.00071
Ga10 -0.00178 -0.00035 -0.00164
Ga11 -0.00033 -0.00038 -0.00007
Ga12 0.00446 -0.00038 -0.00115
Ga13 -0.00125 -0.00051 0.00063
Ga14 0.01727 0.00015 -0.07530
Ga15 -0.00152 0.00032 -0.00093
Ga16 0.00201 0.00026 -0.00028
Ga17 0.00129 0.00014 0.00102
Ga18 0.00004 -0.00048 0.00037
Ga19 0.00051 -0.00019 0.00047
Ga20 -0.00302 0.00020 -0.00214
Ga21 0.00062 -0.00070 -0.00317
Ga22 -0.00003 0.00140 0.00044
Ga23 0.00191 -0.00062 -0.00100
Ga24 -0.00010 -0.00030 0.00027
Ga25 -0.00075 0.00019 0.00039
Ga26 -0.01518 -0.00026 -0.02565
Ba1 -0.00036 -0.00007 -0.00043
Ba2 -0.00007 0.00013 -0.00012
Ba3 0.00100 0.00016 -0.00190
Ba4 -0.00073 -0.00010 -0.00026
Ba5 -0.00038 0.00054 -0.00018
Ba6 -0.00174 -0.00077 0.00040
Ta1 0.02280 -0.00011 -0.03035
Ta2 0.01687 0.00199 -0.05381
Ta3 0.00066 -0.00075 0.00108
Ta4 -0.03427 -0.00014 0.27792
Ta5 0.02326 -0.00025 -0.02982
Ta6 -0.00760 0.00056 -0.02064
Ta7 -0.00178 -0.00077 -0.00450
Ta8 0.00238 0.00027 -0.02129

Ta5 moved by 0.01494 -0.00136 0.00002
Ga1 0.01464 0.00058 0.01191
Ga2 0.00041 0.00027 -0.00087
Ga3 0.00066 0.00037 0.00058
Ga4 -0.00041 0.00031 0.00054
Ga5 0.00515 0.00013 -0.00271
Ga6 -0.00048 -0.00046 -0.00037
Ga7 -0.00050 0.00029 0.00267
Ga8 0.00035 -0.00020 0.00033
Ga9 -0.00055 -0.00027 -0.00087
Ga10 -0.00124 -0.00046 -0.00351
Ga11 -0.00031 -0.00038 0.00049
Ga12 0.00480 -0.00030 -0.00336
Ga13 0.04479 0.00045 -0.00836
Ga14 0.00780 -0.00335 0.01505
Ga15 -0.00226 0.00032 -0.00066
Ga16 0.01892 -0.00729 0.01160
Ga17 0.00208 0.00016 0.00148
Ga18 0.00050 -0.00048 0.00028
Ga19 0.00113 -0.00020 0.00063
Ga20 -0.00079 0.00013 -0.00206
Ga21 -0.00144 -0.00058 0.00443
Ga22 -0.00020 0.00141 0.00072
Ga23 0.00132 -0.00065 0.00019
Ga24 0.00016 -0.00028 0.00011
Ga25 -0.00126 0.00020 0.00079
Ga26 0.00176 -0.00029 -0.02159
Ba1 0.00136 -0.00013 0.00004
Ba2 -0.00061 0.00013 -0.00013
Ba3 0.00229 0.00013 0.00007
Ba4 -0.00061 -0.00013 -0.00033
Ba5 0.00086 0.00046 -0.00060
Ba6 -0.00295 -0.00075 0.00017
Ta1 0.01130 -0.00144 0.00202
Ta2 0.00088 0.00215 -0.00467
Ta3 0.01050 -0.00135 -0.00905
Ta4 0.04140 -0.00481 -0.01606
Ta5 -0.21169 0.01807 0.00993
Ta6 0.04045 0.00066 0.01385
Ta7 0.00159 -0.00112 -0.00346
Ta8 0.01020 -0.00128 0.00080

Ta5 moved by -0.01494 0.00136 -0.00002
Ga1 -0.01335 -0.00061 -0.00520
Ga2 0.00087 0.00023 -0.00056
Ga3 -0.00096 0.00041 0.00193
Ga4 0.00091 0.00065 0.00429
Ga5 -0.00309 0.00008 -0.00121
Ga6 -0.00119 -0.00025 -0.00195
Ga7 0.00033 0.00048 0.00096
Ga8 -0.00080 -0.00020 -0.00056
Ga9 -0.00128 -0.00024 -0.00062
Ga10 -0.00178 -0.00021 0.00175
Ga11 0.00003 -0.00037 0.00006
Ga12 -0.00281 -0.00050 0.00423
Ga13 -0.04197 -0.00143 0.00678
Ga14 -0.00674 0.00380 -0.01106
Ga15 -0.00104 0.00030 -0.00136
Ga16 -0.02256 0.00730 -0.01419
Ga17 0.00011 0.00012 -0.00012
Ga18 -0.00062 -0.00047 0.00092
Ga19 0.00032 -0.00018 -0.00001
Ga20 -0.00350 0.00028 -0.00036
Ga21 0.00208 -0.00079 -0.00538
Ga22 0.00042 0.00137 0.00134
Ga23 0.00297 -0.00057 -0.00236
Ga24 0.00047 -0.00028 -0.00019
Ga25 0.00038 0.00018 -0.00008
Ga26 -0.00400 -0.00025 0.02342
Ba1 -0.00155 -0.00004 -0.00124
Ba2 0.00044 0.00010 -0.00011
Ba3 0.00102 0.00020 -0.00139
Ba4 -0.00075 -0.00009 -0.00027
Ba5 -0.00132 0.00058 0.00033
Ba6 0.00037 -0.00076 0.00011
Ta1 -0.00834 0.00123 0.00188
Ta2 -0.00871 0.00189 0.00270
Ta3 -0.01145 -0.00012 0.00405
Ta4 -0.04477 0.00490 0.01214
Ta5 0.21640 -0.01859 -0.01431
Ta6 -0.04492 0.00055 -0.01158
Ta7 0.00046 -0.00044 0.00299
Ta8 -0.00008 0.00174 0.00427

Ta5 moved by -0.00225 0.00000 0.01483
Ga1 0.00567 -0.00002 0.00472
Ga2 0.00073 0.00025 -0.00074
Ga3 -0.00015 0.00040 0.00108
Ga4 -0.00051 0.00048 0.00269
Ga5 0.00209 0.00011 -0.00431
Ga6 0.00001 -0.00036 -0.00092
Ga7 0.00276 0.00039 0.00204
Ga8 0.00121 -0.00019 0.00136
Ga9 -0.00091 -0.00026 -0.00060
Ga10 -0.00132 -0.00033 -0.00066
Ga11 -0.00022 -0.00039 0.00020
Ga12 0.00080 -0.00041 -0.00040
Ga13 -0.01417 -0.00051 0.00127
Ga14 0.01435 0.00014 0.01936
Ga15 -0.00166 0.00032 -0.00109
Ga16 0.00440 0.00026 -0.00739
Ga17 0.00075 0.00016 0.00063
Ga18 -0.00031 -0.00048 0.00048
Ga19 0.00074 -0.00018 0.00025
Ga20 -0.00749 0.00021 -0.00277
Ga21 -0.00351 -0.00069 0.00028
Ga22 -0.00005 0.00140 0.00091
Ga23 0.00198 -0.00062 -0.00144
Ga24 0.00027 -0.00027 0.00011
Ga25 -0.00053 0.00018 0.00053
Ga26 -0.01991 -0.00027 0.06767
Ba1 -0.00011 -0.00009 0.00030
Ba2 0.00004 0.00011 -0.00004
Ba3 0.00226 0.00016 -0.00077
Ba4 -0.00029 -0.00011 -0.00017
Ba5 -0.00069 0.00052 -0.00176
Ba6 -0.00215 -0.00077 0.00053
Ta1 -0.00417 -0.00012 -0.00009
Ta2 -0.00324 0.00200 0.01389
Ta3 0.00684 -0.00074 -0.00100
Ta4 -0.02781 -0.00012 0.02437
Ta5 0.04815 -0.00028 -0.18745
Ta6 0.00931 0.00058 0.01649
Ta7 -0.00979 -0.00077 0.00040
Ta8 -0.00338 0.00028 0.05206

Ta5 moved by 0.00225 0.00000 -0.01483
Ga1 -0.00440 -0.00004 0.00189
Ga2 0.00056 0.00026 -0.00071
Ga3 -0.00015 0.00038 0.00142
Ga4 0.00094 0.00048 0.00226
Ga5 0.00016 0.00010 0.00051
Ga6 -0.00169 -0.00035 -0.00134
Ga7 -0.00292 0.00038 0.00168
Ga8 -0.00167 -0.00019 -0.00170
Ga9 -0.00092 -0.00025 -0.00089
Ga10 -0.00169 -0.00033 -0.00107
Ga11 -0.00006 -0.00037 0.00036
Ga12 0.00140 -0.00038 0.00110
Ga13 0.01492 -0.00055 -0.00219
Ga14 -0.01399 0.00014 -0.01603
Ga15 -0.00167 0.00030 -0.00092
Ga16 -0.00868 0.00029 0.00423
Ga17 0.00143 0.00013 0.00070
Ga18 0.00019 -0.00048 0.00073
Ga19 0.00071 -0.00020 0.00036
Ga20 0.00323 0.00020 0.00024
Ga21 0.00399 -0.00068 -0.00108
Ga22 0.00026 0.00138 0.00114
Ga23 0.00228 -0.00061 -0.00076
Ga24 0.00033 -0.00028 -0.00020
Ga25 -0.00034 0.00019 0.00020
Ga26 0.01636 -0.00027 -0.06283
Ba1 -0.00015 -0.00008 -0.00154
Ba2 -0.00019 0.00013 -0.00020
Ba3 0.00104 0.00016 -0.00054
Ba4 -0.00107 -0.00012 -0.00042
Ba5 0.00011 0.00052 0.00148
Ba6 -0.00046 -0.00075 -0.00024
Ta1 0.00767 -0.00011 0.00364
Ta2 -0.00461 0.00203 -0.01601
Ta3 -0.00801 -0.00072 -0.00387
Ta4 0.02465 -0.00017 -0.02828
Ta5 -0.04072 -0.00019 0.18261
Ta6 -0.01188 0.00061 -0.01334
Ta7 0.01155 -0.00078 -0.00062
Ta8 0.01349 0.00022 -0.04976

Ta6 moved by 0.01494 -0.00136 0.00002
Ga1 -0.00056 -0.00013 0.00350
Ga2 0.00160 0.00019 -0.00052
Ga3 -0.00007 0.00037 0.00155
Ga4 0.00018 0.00047 0.00264
Ga5 0.01275 -0.00566 -0.01357
Ga6 0.00033 -0.00055 -0.00182
Ga7 -0.00004 0.00065 0.00084
Ga8 0.00087 -0.00026 -0.00007
Ga9 -0.00083 -0.00024 -0.00068
Ga10 -0.00212 -0.00036 -0.00030
Ga11 0.00086 -0.00037 -0.00074
Ga12 0.02527 -0.00022 0.00254
Ga13 -0.00199 -0.00058 -0.00317
Ga14 0.03940 -0.00633 -0.00582
Ga15 0.00168 0.00026 -0.00283
Ga16 0.00169 0.00041 -0.00238
Ga17 0.00107 0.00011 0.00036
Ga18 -0.00128 -0.00047 0.00095
Ga19 0.00074 -0.00019 0.00038
Ga20 -0.00432 0.00028 0.00037
Ga21 0.00360 -0.00083 -0.00999
Ga22 -0.00041 0.00133 0.00037
Ga23 0.00221 -0.00060 -0.00135
Ga24 0.00130 -0.00027 0.00070
Ga25 0.00002 0.00018 0.00009
Ga26 -0.00305 -0.00019 0.00429
Ba1 -0.00055 -0.00009 -0.00080
Ba2 0.00049 0.00011 -0.00046
Ba3 0.00668 -0.00007 0.00006
Ba4 -0.00138 -0.00009 -0.00059
Ba5 -0.00040 0.00050 0.00017
Ba6 0.00112 -0.00090 -0.00075
Ta1 0.01117 -0.00035 -0.00796
Ta2 -0.00813 0.00144 0.00847
Ta3 0.01071 -0.00080 0.00034
Ta4 0.01027 -0.00271 0.00573
Ta5 0.04606 -0.00012 0.01606
Ta6 -0.17061 0.01661 0.01198
Ta7 0.00146 -0.00082 -0.00588
Ta8 0.01420 0.00029 -0.00167

Ta6 moved by -0.01494 0.00136 -0.00002
Ga1 0.00146 0.00008 0.00266
Ga2 -0.00032 0.00032 -0.00093
Ga3 -0.00026 0.00041 0.00094
Ga4 0.00018 0.00049 0.00230
Ga5 -0.01072 0.00623 0.01052
Ga6 -0.00212 -0.00016 -0.00032
Ga7 -0.00017 0.00013 0.00300
Ga8 -0.00130 -0.00013 -0.00033
Ga9 -0.00100 -0.00027 -0.00081
Ga10 -0.00089 -0.00029 -0.00136
Ga11 -0.00113 -0.00038 0.00130
Ga12 -0.02515 -0.00057 -0.00132
Ga13 0.00266 -0.00048 0.00187
Ga14 -0.03762 0.00613 0.00944
Ga15 -0.00510 0.00036 0.00077
Ga16 -0.00567 0.00015 -0.00079
Ga17 0.00113 0.00018 0.00095
Ga18 0.00113 -0.00049 0.00025
Ga19 0.00070 -0.00020 0.00023
Ga20 -0.00006 0.00014 -0.00271
Ga21 -0.00300 -0.00054 0.00927
Ga22 0.00066 0.00144 0.00170
Ga23 0.00208 -0.00062 -0.00083
Ga24 -0.00074 -0.00029 -0.00078
Ga25 -0.00088 0.00020 0.00064
Ga26 0.00063 -0.00035 -0.00301
Ba1 0.00027 -0.00008 -0.00042
Ba2 -0.00064 0.00013 0.00022
Ba3 -0.00373 0.00042 -0.00148
Ba4 0.00002 -0.00013 -0.00001
Ba5 -0.00014 0.00054 -0.00040
Ba6 -0.00372 -0.00061 0.00104
Ta1 -0.00814 0.00010 0.01120
Ta2 0.00021 0.00259 -0.01046
Ta3 -0.01146 -0.00068 -0.00509
Ta4 -0.01241 0.00239 -0.01090
Ta5 -0.03930 -0.00031 -0.01829
Ta6 0.16809 -0.01529 -0.01036
Ta7 0.00051 -0.00075 0.00563
Ta8 -0.00403 0.00020 0.00663

Ta6 moved by -0.00225 0.00000 0.01483
Ga1 0.00076 -0.00003 0.00340
Ga2 0.00071 0.00025 -0.00070
Ga3 0.00022 0.00039 0.00130
Ga4 0.00049 0.00048 0.00212
Ga5 -0.01888 0.00012 0.01699
Ga6 -0.00598 -0.00037 0.00389
Ga7 -0.00521 0.00038 0.00716
Ga8 -0.00057 -0.00020 -0.00072
Ga9 -0.00095 -0.00026 -0.00063
Ga10 -0.00193 -0.00032 -0.00099
Ga11 -0.00010 -0.00036 0.00038
Ga12 -0.00423 -0.00041 0.00544
Ga13 0.00098 -0.00053 0.00090
Ga14 -0.00961 0.00014 0.00025
Ga15 -0.00272 0.00031 -0.00161
Ga16 -0.00354 0.00028 -0.00123
Ga17 0.00141 0.00015 0.00057
Ga18 -0.00010 -0.00048 0.00098
Ga19 0.00071 -0.00020 0.00027
Ga20 -0.00164 0.00018 -0.00207
Ga21 0.00460 -0.00068 0.07739
Ga22 0.00133 0.00139 0.00095
Ga23 0.00205 -0.00061 -0.00076
Ga24 0.00036 -0.00026 -0.00034
Ga25 -0.00053 0.00018 0.00024
Ga26 0.00145 -0.00025 0.00076
Ba1 -0.00014 -0.00009 -0.00111
Ba2 -0.00016 0.00012 0.00016
Ba3 0.00334 0.00015 0.00305
Ba4 -0.00080 -0.00012 -0.00043
Ba5 -0.00042 0.00053 0.00029
Ba6 0.00029 -0.00076 0.00103
Ta1 -0.01149 -0.00011 0.05103
Ta2 0.00677 0.00201 -0.00704
Ta3 0.00015 -0.00070 -0.00375
Ta4 0.00778 -0.00017 0.02022
Ta5 0.00863 -0.00023 0.01270
Ta6 0.03643 0.00061 -0.20079
Ta7 0.00274 -0.00077 0.00224
Ta8 -0.01217 0.00023 0.00845

Ta6 moved by 0.00225 0.00000 -0.01483
Ga1 0.00021 -0.00002 0.00277
Ga2 0.00059 0.00026 -0.00072
Ga3 -0.00056 0.00039 0.00120
Ga4 -0.00011 0.00048 0.00280
Ga5 0.02057 0.00010 -0.02091
Ga6 0.00441 -0.00034 -0.00612
Ga7 0.00474 0.00039 -0.00324
Ga8 0.00010 -0.00019 0.00032
Ga9 -0.00088 -0.00025 -0.00085
Ga10 -0.00105 -0.00034 -0.00070
Ga11 -0.00015 -0.00040 0.00016
Ga12 0.00655 -0.00038 -0.00478
Ga13 -0.00034 -0.00053 -0.00222
Ga14 0.01056 0.00014 0.00365
Ga15 -0.00062 0.00031 -0.00044
Ga16 -0.00052 0.00027 -0.00198
Ga17 0.00076 0.00013 0.00074
Ga18 -0.00007 -0.00047 0.00023
Ga19 0.00072 -0.00019 0.00033
Ga20 -0.00275 0.00024 -0.00026
Ga21 -0.00404 -0.00069 -0.08318
Ga22 -0.00112 0.00140 0.00107
Ga23 0.00223 -0.00062 -0.00143
Ga24 0.00027 -0.00029 0.00026
Ga25 -0.00031 0.00020 0.00049
Ga26 -0.00397 -0.00029 0.00051
Ba1 -0.00013 -0.00007 -0.00010
Ba2 0.00002 0.00012 -0.00041
Ba3 -0.00016 0.00017 -0.00453
Ba4 -0.00057 -0.00011 -0.00017
Ba5 -0.00013 0.00051 -0.00053
Ba6 -0.00288 -0.00076 -0.00069
Ta1 0.01368 -0.00013 -0.04304
Ta2 -0.01493 0.00202 0.00495
Ta3 -0.00101 -0.00076 -0.00103
Ta4 -0.00967 -0.00013 -0.02490
Ta5 -0.00372 -0.00024 -0.01579
Ta6 -0.03713 0.00057 0.20411
Ta7 -0.00071 -0.00079 -0.00236
Ta8 0.02211 0.00027 -0.00321

Ta7 moved by 0.01494 -0.00136 0.00002
Ga1 0.01499 -0.00544 -0.01074
Ga2 0.00079 0.00026 -0.00077
Ga3 -0.00065 0.00042 0.00058
Ga4 0.00377 0.00088 0.00364
Ga5 -0.00064 0.00005 -0.00263
Ga6 -0.00046 -0.00036 -0.00091
Ga7 -0.00100 0.00045 0.00383
Ga8 0.01870 0.00004 -0.00314
Ga9 -0.00040 -0.00027 -0.00079
Ga10 0.00283 -0.00032 0.00060
Ga11 -0.00042 -0.00036 0.00016
Ga12 0.00022 -0.00036 -0.00045
Ga13 -0.00319 -0.00035 0.00100
Ga14 0.00022 0.00028 -0.00150
Ga15 -0.00091 0.00029 -0.00129
Ga16 0.00016 0.00098 -0.00865
Ga17 0.00198 0.00017 0.00157
Ga18 0.00021 -0.00050 0.00158
Ga19 0.00141 -0.00024 0.00059
Ga20 0.00545 -0.00329 0.01147
Ga21 0.00188 -0.00085 -0.00092
Ga22 -0.00068 0.00142 0.00070
Ga23 0.00053 -0.00060 0.00015
Ga24 0.00035 -0.00028 -0.00076
Ga25 -0.00217 0.00024 0.00064
Ga26 0.02389 -0.00441 0.01676
Ba1 0.00690 -0.00025 -0.00280
Ba2 -0.00091 0.00011 -0.00009
Ba3 0.00159 0.00015 -0.00051
Ba4 -0.00018 -0.00011 -0.00094
Ba5 -0.00101 0.00056 -0.00002
Ba6 -0.00166 -0.00079 -0.00001
Ta1 0.01192 -0.00019 0.00488
Ta2 0.02517 0.00252 -0.00218
Ta3 0.01168 -0.00120 -0.00972
Ta4 0.00361 -0.00017 0.00122
Ta5 0.00270 -0.00060 -0.01258
Ta6 -0.00046 0.00059 0.00362
Ta7 -0.14436 0.01287 0.01579
Ta8 0.01817 -0.00134 -0.00736

Ta7 moved by -0.01494 0.00136 -0.00002
Ga1 -0.01388 0.00510 0.01631
Ga2 0.00053 0.00025 -0.00067
Ga3 0.00031 0.00035 0.00197
Ga4 -0.00324 0.00009 0.00127
Ga5 0.00295 0.00015 -0.00119
Ga6 -0.00120 -0.00035 -0.00132
Ga7 0.00078 0.00032 -0.00022
Ga8 -0.01782 -0.00042 0.00228
Ga9 -0.00142 -0.00024 -0.00070
Ga10 -0.00585 -0.00032 -0.00245
Ga11 0.00015 -0.00039 0.00038
Ga12 0.00199 -0.00042 0.00119
Ga13 0.00382 -0.00071 -0.00242
Ga14 0.00072 -0.00001 0.00535
Ga15 -0.00243 0.00033 -0.00076
Ga16 -0.00400 -0.00042 0.00538
Ga17 0.00024 0.00012 -0.00011
Ga18 -0.00036 -0.00046 -0.00042
Ga19 -0.00006 -0.00014 0.00005
Ga20 -0.00996 0.00355 -0.01340
Ga21 -0.00136 -0.00051 0.00021
Ga22 0.00091 0.00136 0.00140
Ga23 0.00372 -0.00064 -0.00240
Ga24 0.00019 -0.00027 0.00071
Ga25 0.00128 0.00014 -0.00001
Ga26 -0.02680 0.00422 -0.01580
Ba1 -0.00688 0.00010 0.00158
Ba2 0.00078 0.00012 -0.00015
Ba3 0.00165 0.00017 -0.00077
Ba4 -0.00114 -0.00011 0.00033
Ba5 0.00057 0.00046 -0.00004
Ba6 -0.00090 -0.00072 0.00034
Ta1 -0.00884 -0.00004 -0.00158
Ta2 -0.03525 0.00142 0.00086
Ta3 -0.01229 -0.00026 0.00515
Ta4 -0.00577 -0.00013 -0.00608
Ta5 0.00156 0.00014 0.00875
Ta6 -0.00140 0.00061 0.00000
Ta7 0.14701 -0.01434 -0.01563
Ta8 -0.00832 0.00190 0.01258

Ta7 moved by -0.00225 0.00000 0.01483
Ga1 -0.01570 -0.00001 0.01180
Ga2 0.00070 0.00025 -0.00067
Ga3 0.00086 0.00038 0.00069
Ga4 -0.00170 0.00047 0.00343
Ga5 -0.00065 0.00011 -0.00383
Ga6 -0.00099 -0.00036 -0.00072
Ga7 -0.00096 0.00036 0.00245
Ga8 -0.00668 -0.00019 0.00274
Ga9 -0.00129 -0.00025 -0.00017
Ga10 -0.00086 -0.00033 -0.00259
Ga11 0.00005 -0.00038 0.00012
Ga12 0.00082 -0.00040 0.00025
Ga13 0.00272 -0.00056 0.00270
Ga14 -0.00096 0.00015 0.00100
Ga15 -0.00176 0.00031 -0.00096
Ga16 -0.01694 0.00028 0.05230
Ga17 0.00128 0.00015 0.00165
Ga18 -0.00063 -0.00047 0.00052
Ga19 -0.00008 -0.00018 0.00038
Ga20 0.00960 0.00021 0.01653
Ga21 -0.00315 -0.00066 0.00126
Ga22 0.00018 0.00137 0.00139
Ga23 0.00329 -0.00060 -0.00087
Ga24 -0.00006 -0.00028 -0.00006
Ga25 -0.00068 0.00019 0.00050
Ga26 0.00858 -0.00024 -0.00008
Ba1 -0.00122 -0.00008 0.00005
Ba2 0.00050 0.00014 -0.00001
Ba3 0.00256 0.00017 0.00011
Ba4 -0.00041 -0.00011 -0.00016
Ba5 -0.00129 0.00051 0.00117
Ba6 -0.00119 -0.00076 0.00007
Ta1 0.00587 -0.00012 -0.00001
Ta2 -0.00076 0.00203 0.00951
Ta3 -0.00619 -0.00073 0.05811
Ta4 0.00655 -0.00016 0.00273
Ta5 -0.00104 -0.00023 -0.00015
Ta6 -0.00687 0.00059 0.00294
Ta7 0.03821 -0.00079 -0.18446
Ta8 -0.00971 0.00024 0.02035

Ta7 moved by 0.00225 0.00000 -0.01483
Ga1 0.01716 -0.00005 -0.00604
Ga2 0.00057 0.00025 -0.00075
Ga3 -0.00120 0.00040 0.00180
Ga4 0.00214 0.00048 0.00150
Ga5 0.00292 0.00010 -0.00004
Ga6 -0.00072 -0.00034 -0.00153
Ga7 0.00081 0.00041 0.00134
Ga8 0.00633 -0.00020 -0.00321
Ga9 -0.00052 -0.00026 -0.00135
Ga10 -0.00218 -0.00032 0.00089
Ga11 -0.00034 -0.00037 0.00042
Ga12 0.00134 -0.00038 0.00051
Ga13 -0.00210 -0.00050 -0.00389
Ga14 0.00183 0.00013 0.00284
Ga15 -0.00158 0.00031 -0.00107
Ga16 0.01366 0.00027 -0.05864
Ga17 0.00088 0.00014 -0.00034
Ga18 0.00054 -0.00048 0.00071
Ga19 0.00157 -0.00020 0.00022
Ga20 -0.01359 0.00020 -0.01841
Ga21 0.00362 -0.00070 -0.00204
Ga22 0.00004 0.00141 0.00067
Ga23 0.00098 -0.00062 -0.00135
Ga24 0.00069 -0.00028 -0.00005
Ga25 -0.00017 0.00019 0.00027
Ga26 -0.01086 -0.00030 0.00135
Ba1 0.00103 -0.00008 -0.00124
Ba2 -0.00071 0.00010 -0.00025
Ba3 0.00077 0.00016 -0.00141
Ba4 -0.00095 -0.00012 -0.00043
Ba5 0.00072 0.00054 -0.00149
Ba6 -0.00135 -0.00076 0.00024
Ta1 -0.00242 -0.00011 0.00358
Ta2 -0.00759 0.00200 -0.01140
Ta3 0.00519 -0.00073 -0.05954
Ta4 -0.00896 -0.00013 -0.00761
Ta5 0.00552 -0.00024 -0.00341
Ta6 0.00472 0.00060 0.00064
Ta7 -0.03719 -0.00076 0.18345
Ta8 0.01938 0.00027 -0.01491

Ta8 moved by 0.01494 -0.00136 0.00002
Ga1 -0.00079 -0.00003 -0.00094
Ga2 0.00075 0.00027 -0.00089
Ga3 0.00082 0.00040 0.00170
Ga4 0.00212 0.00048 0.00100
Ga5 0.00070 -0.00003 -0.00114
Ga6 -0.00045 -0.00039 -0.00343
Ga7 -0.00127 0.00054 0.00136
Ga8 -0.00272 -0.00009 0.00012
Ga9 -0.00143 -0.00027 0.00015
Ga10 -0.00534 -0.00035 0.00138
Ga11 -0.00039 -0.00039 0.00045
Ga12 0.00225 -0.00038 0.00205
Ga13 -0.00173 -0.00101 0.00087
Ga14 0.01681 -0.00438 -0.02235
Ga15 -0.00108 0.00034 -0.00178
Ga16 -0.00116 0.00007 0.00075
Ga17 0.00124 0.00014 0.00068
Ga18 -0.00058 -0.00047 0.00072
Ga19 0.00023 -0.00021 -0.00036
Ga20 0.05494 0.00019 -0.00566
Ga21 0.01864 -0.00118 0.00657
Ga22 0.00061 0.00141 0.00096
Ga23 0.00114 -0.00061 -0.00168
Ga24 0.00003 -0.00028 -0.00008
Ga25 -0.00127 0.00021 -0.00023
Ga26 -0.00815 -0.00032 -0.00192
Ba1 -0.00017 -0.00008 -0.00154
Ba2 0.00030 0.00010 0.00031
Ba3 0.00292 0.00004 -0.00150
Ba4 -0.00025 -0.00011 -0.00037
Ba5 0.00101 0.00050 0.00007
Ba6 -0.00138 -0.00076 -0.00004
Ta1 -0.00280 -0.00043 0.00090
Ta2 0.02436 -0.00319 0.02197
Ta3 0.06117 -0.00769 0.02099
Ta4 -0.00178 0.00057 0.00042
Ta5 0.00738 -0.00167 -0.00967
Ta6 0.00813 0.00062 -0.01396
Ta7 0.01419 -0.00243 -0.01281
Ta8 -0.18701 0.02090 0.01693

Ta8 moved by -0.01494 0.00136 -0.00002
Ga1 0.00170 -0.00002 0.00701
Ga2 0.00055 0.00023 -0.00054
Ga3 -0.00125 0.00038 0.00083
Ga4 -0.00175 0.00049 0.00381
Ga5 0.00150 0.00024 -0.00274
Ga6 -0.00126 -0.00032 0.00135
Ga7 0.00099 0.00023 0.00241
Ga8 0.00223 -0.00031 -0.00047
Ga9 -0.00038 -0.00024 -0.00166
Ga10 0.00218 -0.00029 -0.00287
Ga11 0.00013 -0.00036 0.00010
Ga12 -0.00012 -0.00040 -0.00122
Ga13 0.00239 -0.00004 -0.00206
Ga14 -0.01615 0.00495 0.02672
Ga15 -0.00229 0.00027 -0.00024
Ga16 -0.00274 0.00047 -0.00389
Ga17 0.00092 0.00014 0.00057
Ga18 0.00044 -0.00049 0.00047
Ga19 0.00118 -0.00017 0.00095
Ga20 -0.05620 0.00026 0.00281
Ga21 -0.01921 -0.00017 -0.00810
Ga22 -0.00042 0.00136 0.00108
Ga23 0.00315 -0.00062 -0.00052
Ga24 0.00059 -0.00027 0.00001
Ga25 0.00052 0.00017 0.00096
Ga26 0.00570 -0.00025 0.00347
Ba1 -0.00002 -0.00009 0.00033
Ba2 -0.00045 0.00013 -0.00059
Ba3 0.00020 0.00029 0.00022
Ba4 -0.00110 -0.00011 -0.00021
Ba5 -0.00152 0.00053 -0.00041
Ba6 -0.00123 -0.00076 0.00036
Ta1 0.00625 0.00022 0.00285
Ta2 -0.03166 0.00749 -0.02480
Ta3 -0.06016 0.00561 -0.02446
Ta4 -0.00023 -0.00090 -0.00535
Ta5 -0.00292 0.00126 0.00565
Ta6 -0.01011 0.00058 0.01781
Ta7 -0.01232 0.00084 0.01242
Ta8 0.19286 -0.02033 -0.01202

Ta8 moved by -0.00225 0.00000 0.01483
Ga1 0.00032 -0.00002 0.00549
Ga2 0.00053 0.00025 -0.00094
Ga3 0.00022 0.00037 0.00071
Ga4 -0.00076 0.00048 0.00323
Ga5 0.00085 0.00011 -0.00195
Ga6 0.00056 -0.00036 -0.00144
Ga7 -0.00070 0.00038 0.00256
Ga8 0.00274 -0.00020 0.00078
Ga9 -0.00107 -0.00025 -0.00091
Ga10 0.00019 -0.00033 -0.00060
Ga11 -0.00002 -0.00037 0.00062
Ga12 0.00008 -0.00041 -0.00071
Ga13 -0.00205 -0.00053 -0.00104
Ga14 -0.02200 0.00014 0.02120
Ga15 -0.00162 0.00032 -0.00101
Ga16 0.00124 0.00027 0.00451
Ga17 0.00126 0.00014 0.00034
Ga18 -0.00022 -0.00049 0.00023
Ga19 0.00070 -0.00019 0.00038
Ga20 -0.01808 0.00020 -0.00444
Ga21 0.00158 -0.00070 -0.00276
Ga22 -0.00020 0.00140 0.00099
Ga23 0.00277 -0.00062 -0.00160
Ga24 0.00008 -0.00027 0.00004
Ga25 -0.00054 0.00018 0.00098
Ga26 -0.00655 -0.00026 0.07930
Ba1 -0.00101 -0.00008 -0.00068
Ba2 -0.00021 0.00014 -0.00021
Ba3 0.00156 0.00016 0.00048
Ba4 -0.00106 -0.00010 -0.00007
Ba5 -0.00063 0.00053 -0.00114
Ba6 -0.00202 -0.00077 -0.00018
Ta1 0.00526 -0.00011 0.00189
Ta2 0.00540 0.00206 0.03176
Ta3 0.01475 -0.00072 0.03222
Ta4 -0.01228 -0.00015 0.01942
Ta5 -0.00043 -0.00026 0.05128
Ta6 -0.00658 0.00060 0.00925
Ta7 -0.01074 -0.00077 0.01775
Ta8 0.04868 0.00024 -0.26572

Ta8 moved by 0.00225 0.00000 -0.01483
Ga1 0.00075 -0.00004 0.00061
Ga2 0.00075 0.00025 -0.00050
Ga3 -0.00057 0.00041 0.00177
Ga4 0.00117 0.00048 0.00174
Ga5 0.00133 0.00010 -0.00183
Ga6 -0.00224 -0.00035 -0.00084
Ga7 0.00054 0.00039 0.00123
Ga8 -0.00325 -0.00019 -0.00110
Ga9 -0.00077 -0.00026 -0.00059
Ga10 -0.00323 -0.00032 -0.00104
Ga11 -0.00025 -0.00038 -0.00006
Ga12 0.00213 -0.00038 0.00147
Ga13 0.00279 -0.00053 -0.00027
Ga14 0.02247 0.00013 -0.01734
Ga15 -0.00171 0.00030 -0.00104
Ga16 -0.00515 0.00028 -0.00755
Ga17 0.00092 0.00015 0.00096
Ga18 0.00009 -0.00046 0.00097
Ga19 0.00074 -0.00020 0.00023
Ga20 0.01393 0.00022 0.00232
Ga21 -0.00133 -0.00068 0.00191
Ga22 0.00041 0.00138 0.00106
Ga23 0.00153 -0.00061 -0.00062
Ga24 0.00054 -0.00029 -0.00013
Ga25 -0.00028 0.00020 -0.00021
Ga26 0.00436 -0.00027 -0.08312
Ba1 0.00079 -0.00009 -0.00053
Ba2 0.00004 0.00010 -0.00005
Ba3 0.00173 0.00016 -0.00178
Ba4 -0.00031 -0.00012 -0.00052
Ba5 0.00004 0.00051 0.00081
Ba6 -0.00058 -0.00074 0.00048
Ta1 -0.00159 -0.00013 0.00201
Ta2 -0.01385 0.00198 -0.03554
Ta3 -0.01591 -0.00074 -0.03726
Ta4 0.00957 -0.00014 -0.02424
Ta5 0.00468 -0.00021 -0.05232
Ta6 0.00441 0.00059 -0.00595
Ta7 0.01309 -0.00078 -0.01831
Ta8 -0.03776 0.00026 0.27517
```

### The stretched cell

Its vectors, as rows in Å, are:

```
 0.0000   4.4101   0.0000
-1.2213   0.0000   8.0834
24.3430  -2.2051   0.0527
```

It returned this stress in GPa, positive in tension:

```
 0.7570   0.0005  -0.0012
 0.0005   0.7595  -0.0005
-0.0012  -0.0005   0.7566
```

So its pressure is -0.7584 GPa from the relaxed cell's 0.0007, at a volume +1.20% from it. The largest force left on an atom is 4.6 meV/Å. Its displaced cells returned these forces in eV/Å, with the shifts in Å:

```
at rest
Ga1 0.00065 -0.00007 0.00290
Ga2 0.00055 0.00021 -0.00012
Ga3 0.00016 0.00036 0.00114
Ga4 -0.00021 0.00042 0.00115
Ga5 -0.00055 0.00013 -0.00121
Ga6 0.00018 -0.00046 -0.00015
Ga7 -0.00090 0.00040 0.00192
Ga8 -0.00054 -0.00015 -0.00021
Ga9 -0.00085 -0.00023 -0.00031
Ga10 -0.00222 -0.00035 -0.00046
Ga11 0.00050 -0.00030 -0.00010
Ga12 0.00096 -0.00033 0.00070
Ga13 0.00084 -0.00055 -0.00032
Ga14 0.00185 0.00005 0.00165
Ga15 -0.00190 0.00034 -0.00041
Ga16 -0.00050 0.00031 -0.00101
Ga17 0.00133 0.00012 -0.00005
Ga18 -0.00015 -0.00047 -0.00059
Ga19 0.00070 -0.00025 -0.00011
Ga20 -0.00160 0.00017 -0.00101
Ga21 0.00026 -0.00062 -0.00081
Ga22 -0.00085 0.00127 0.00059
Ga23 0.00170 -0.00060 -0.00062
Ga24 -0.00083 -0.00029 0.00061
Ga25 -0.00046 0.00018 0.00033
Ga26 -0.00128 -0.00024 0.00083
Ba1 -0.00008 -0.00007 0.00012
Ba2 0.00055 0.00019 -0.00001
Ba3 0.00048 0.00011 -0.00126
Ba4 0.00002 -0.00004 -0.00015
Ba5 -0.00141 0.00054 -0.00063
Ba6 -0.00007 -0.00068 0.00050
Ta1 0.00260 0.00006 0.00119
Ta2 -0.00186 0.00201 -0.00012
Ta3 0.00006 -0.00062 -0.00199
Ta4 -0.00288 -0.00013 -0.00183
Ta5 0.00206 -0.00018 -0.00225
Ta6 -0.00013 0.00047 0.00008
Ta7 -0.00040 -0.00091 0.00014
Ta8 0.00422 0.00021 0.00191

Ga1 moved by 0.01494 -0.00135 0.00003
Ga1 -0.06311 0.00866 0.00256
Ga2 0.00037 0.00020 -0.00030
Ga3 -0.00090 0.00036 0.00263
Ga4 0.01374 0.00096 -0.00040
Ga5 -0.00053 0.00016 -0.00149
Ga6 -0.00021 -0.00045 -0.00032
Ga7 -0.00116 0.00042 0.00179
Ga8 0.01102 -0.00239 0.00473
Ga9 -0.00203 -0.00024 -0.00091
Ga10 0.00190 -0.00010 0.00566
Ga11 0.00062 -0.00030 0.00002
Ga12 0.00100 -0.00033 0.00102
Ga13 -0.00343 0.00002 -0.00761
Ga14 0.00245 0.00005 0.00139
Ga15 -0.00209 0.00033 -0.00022
Ga16 -0.00834 -0.00319 0.00508
Ga17 0.00078 0.00021 0.00020
Ga18 -0.00039 -0.00048 -0.00075
Ga19 0.00008 -0.00025 -0.00061
Ga20 -0.00454 -0.00001 -0.00192
Ga21 -0.00039 -0.00069 -0.00056
Ga22 -0.00082 0.00128 0.00060
Ga23 0.00417 -0.00070 -0.00166
Ga24 -0.00082 -0.00028 0.00064
Ga25 0.00178 0.00022 0.00003
Ga26 0.01440 -0.00023 -0.00452
Ba1 0.00078 -0.00005 0.00085
Ba2 0.00123 0.00018 -0.00044
Ba3 0.00055 0.00012 -0.00129
Ba4 -0.00050 -0.00005 0.00054
Ba5 -0.00045 0.00049 -0.00290
Ba6 0.00019 -0.00071 0.00057
Ta1 0.00108 0.00020 0.00117
Ta2 -0.00090 0.00243 0.00192
Ta3 -0.00003 -0.00055 -0.00029
Ta4 0.00459 -0.00056 0.00132
Ta5 0.01534 0.00034 0.00406
Ta6 -0.00126 0.00041 0.00032
Ta7 0.01279 -0.00567 -0.01246
Ta8 0.00302 0.00018 0.00154

Ga1 moved by -0.01494 0.00135 -0.00003
Ga1 0.06360 -0.00905 0.00363
Ga2 0.00073 0.00022 0.00005
Ga3 0.00123 0.00035 -0.00035
Ga4 -0.01287 -0.00009 0.00223
Ga5 -0.00057 0.00010 -0.00093
Ga6 0.00056 -0.00047 0.00002
Ga7 -0.00065 0.00038 0.00205
Ga8 -0.01191 0.00188 -0.00487
Ga9 0.00034 -0.00022 0.00029
Ga10 -0.00618 -0.00056 -0.00638
Ga11 0.00037 -0.00030 -0.00022
Ga12 0.00091 -0.00034 0.00039
Ga13 0.00499 -0.00111 0.00678
Ga14 0.00124 0.00004 0.00188
Ga15 -0.00171 0.00034 -0.00061
Ga16 0.00761 0.00391 -0.00697
Ga17 0.00190 0.00003 -0.00029
Ga18 0.00009 -0.00047 -0.00044
Ga19 0.00131 -0.00024 0.00037
Ga20 0.00136 0.00036 -0.00024
Ga21 0.00090 -0.00054 -0.00107
Ga22 -0.00089 0.00125 0.00058
Ga23 -0.00084 -0.00050 0.00040
Ga24 -0.00084 -0.00030 0.00057
Ga25 -0.00273 0.00014 0.00061
Ga26 -0.01780 -0.00025 0.00641
Ba1 -0.00086 -0.00009 -0.00061
Ba2 -0.00012 0.00019 0.00043
Ba3 0.00040 0.00009 -0.00123
Ba4 0.00056 -0.00002 -0.00083
Ba5 -0.00234 0.00059 0.00165
Ba6 -0.00033 -0.00066 0.00045
Ta1 0.00419 -0.00009 0.00127
Ta2 -0.00271 0.00160 -0.00218
Ta3 0.00023 -0.00068 -0.00383
Ta4 -0.01040 0.00030 -0.00500
Ta5 -0.01163 -0.00072 -0.00907
Ta6 0.00101 0.00053 -0.00021
Ta7 -0.01359 0.00416 0.01302
Ta8 0.00541 0.00022 0.00224

Ga1 moved by -0.00224 0.00000 0.01483
Ga1 0.00994 -0.00007 -0.06346
Ga2 0.00054 0.00021 -0.00009
Ga3 0.00125 0.00036 0.00056
Ga4 -0.00569 0.00042 -0.00213
Ga5 -0.00064 0.00013 -0.00085
Ga6 0.00008 -0.00047 -0.00037
Ga7 -0.00061 0.00041 0.00166
Ga8 0.00242 -0.00015 -0.00334
Ga9 -0.00029 -0.00023 -0.00046
Ga10 0.00257 -0.00034 0.00101
Ga11 0.00037 -0.00030 -0.00013
Ga12 0.00082 -0.00032 0.00068
Ga13 -0.00443 -0.00056 0.01788
Ga14 0.00216 0.00005 0.00210
Ga15 -0.00197 0.00035 -0.00038
Ga16 0.00916 0.00031 0.00862
Ga17 0.00303 0.00012 0.00032
Ga18 0.00012 -0.00048 -0.00032
Ga19 0.00132 -0.00025 0.00029
Ga20 -0.00367 0.00016 0.01932
Ga21 0.00069 -0.00062 -0.00106
Ga22 -0.00105 0.00127 0.00055
Ga23 0.00115 -0.00060 0.00108
Ga24 -0.00059 -0.00029 0.00047
Ga25 -0.00166 0.00017 0.00061
Ga26 -0.00705 -0.00023 -0.00017
Ba1 0.00156 -0.00007 0.00031
Ba2 0.00006 0.00018 0.00029
Ba3 0.00037 0.00010 -0.00099
Ba4 0.00019 -0.00003 -0.00062
Ba5 -0.00197 0.00055 0.00233
Ba6 -0.00007 -0.00069 0.00045
Ta1 0.00248 0.00006 0.00168
Ta2 -0.00527 0.00200 0.00006
Ta3 0.00011 -0.00061 0.00330
Ta4 -0.00029 -0.00013 -0.00008
Ta5 0.00779 -0.00018 -0.00137
Ta6 0.00043 0.00047 0.00050
Ta7 -0.01407 -0.00091 0.00791
Ta8 0.00072 0.00021 0.00383

Ga1 moved by 0.00224 0.00000 -0.01483
Ga1 -0.00828 -0.00007 0.06966
Ga2 0.00056 0.00021 -0.00016
Ga3 -0.00093 0.00036 0.00170
Ga4 0.00557 0.00041 0.00450
Ga5 -0.00045 0.00013 -0.00156
Ga6 0.00026 -0.00046 0.00006
Ga7 -0.00118 0.00039 0.00217
Ga8 -0.00360 -0.00015 0.00280
Ga9 -0.00139 -0.00023 -0.00016
Ga10 -0.00695 -0.00036 -0.00194
Ga11 0.00062 -0.00030 -0.00006
Ga12 0.00109 -0.00034 0.00074
Ga13 0.00640 -0.00053 -0.01985
Ga14 0.00154 0.00004 0.00120
Ga15 -0.00183 0.00033 -0.00045
Ga16 -0.01052 0.00031 -0.01067
Ga17 -0.00034 0.00012 -0.00042
Ga18 -0.00042 -0.00047 -0.00087
Ga19 0.00010 -0.00025 -0.00051
Ga20 0.00036 0.00018 -0.01995
Ga21 -0.00018 -0.00061 -0.00056
Ga22 -0.00066 0.00127 0.00063
Ga23 0.00223 -0.00060 -0.00236
Ga24 -0.00107 -0.00029 0.00073
Ga25 0.00071 0.00019 0.00005
Ga26 0.00456 -0.00024 0.00181
Ba1 -0.00172 -0.00007 -0.00010
Ba2 0.00103 0.00019 -0.00031
Ba3 0.00059 0.00011 -0.00152
Ba4 -0.00012 -0.00004 0.00033
Ba5 -0.00081 0.00053 -0.00360
Ba6 -0.00006 -0.00068 0.00056
Ta1 0.00275 0.00006 0.00070
Ta2 0.00167 0.00202 -0.00031
Ta3 -0.00012 -0.00062 -0.00741
Ta4 -0.00542 -0.00014 -0.00358
Ta5 -0.00399 -0.00018 -0.00343
Ta6 -0.00064 0.00047 -0.00037
Ta7 0.01298 -0.00091 -0.00749
Ta8 0.00771 0.00020 -0.00002

Ga2 moved by 0.01494 -0.00135 0.00003
Ga1 0.00047 -0.00008 0.00286
Ga2 -0.02846 0.00708 -0.00344
Ga3 0.00055 0.00035 0.00116
Ga4 -0.00031 0.00041 0.00095
Ga5 -0.00019 0.00014 -0.00127
Ga6 0.00030 -0.00055 -0.00049
Ga7 -0.00093 0.00040 0.00167
Ga8 -0.00062 -0.00016 -0.00036
Ga9 -0.00119 -0.00023 -0.00027
Ga10 -0.00231 -0.00034 -0.00028
Ga11 0.00076 -0.00060 -0.00669
Ga12 0.00040 -0.00026 -0.00097
Ga13 0.00088 -0.00054 -0.00028
Ga14 0.00165 0.00004 0.00171
Ga15 0.01635 -0.00210 0.00271
Ga16 -0.00038 0.00029 -0.00105
Ga17 0.00131 0.00012 -0.00025
Ga18 0.00300 -0.00036 0.00077
Ga19 0.00046 -0.00024 -0.00022
Ga20 -0.00171 0.00017 -0.00098
Ga21 0.00014 -0.00061 -0.00067
Ga22 0.00037 0.00121 -0.00101
Ga23 0.00179 -0.00060 -0.00056
Ga24 -0.00676 -0.00381 -0.00014
Ga25 -0.00081 0.00017 0.00039
Ga26 -0.00116 -0.00023 0.00078
Ba1 0.00015 -0.00007 0.00008
Ba2 0.00338 0.00006 -0.00055
Ba3 -0.00030 0.00009 -0.00051
Ba4 0.00696 -0.00068 0.00510
Ba5 -0.00154 0.00054 -0.00053
Ba6 0.00262 -0.00058 0.00503
Ta1 0.00187 0.00010 0.00085
Ta2 -0.00089 0.00199 0.00008
Ta3 0.00042 -0.00059 -0.00181
Ta4 -0.00295 -0.00013 -0.00194
Ta5 0.00177 -0.00017 -0.00218
Ta6 0.00088 0.00041 0.00033
Ta7 -0.00027 -0.00091 0.00020
Ta8 0.00431 0.00022 0.00178

Ga2 moved by -0.01494 0.00135 -0.00003
Ga1 0.00083 -0.00006 0.00293
Ga2 0.02921 -0.00664 0.00295
Ga3 -0.00023 0.00036 0.00111
Ga4 -0.00011 0.00042 0.00135
Ga5 -0.00091 0.00012 -0.00114
Ga6 0.00006 -0.00037 0.00019
Ga7 -0.00087 0.00040 0.00216
Ga8 -0.00047 -0.00014 -0.00007
Ga9 -0.00050 -0.00023 -0.00035
Ga10 -0.00213 -0.00036 -0.00065
Ga11 0.00013 0.00001 0.00663
Ga12 0.00153 -0.00041 0.00238
Ga13 0.00079 -0.00056 -0.00037
Ga14 0.00205 0.00005 0.00158
Ga15 -0.01982 0.00259 -0.00340
Ga16 -0.00062 0.00032 -0.00098
Ga17 0.00135 0.00012 0.00017
Ga18 -0.00329 -0.00060 -0.00194
Ga19 0.00093 -0.00026 0.00000
Ga20 -0.00150 0.00017 -0.00103
Ga21 0.00039 -0.00062 -0.00095
Ga22 -0.00209 0.00132 0.00215
Ga23 0.00161 -0.00059 -0.00067
Ga24 0.00521 0.00337 0.00134
Ga25 -0.00008 0.00019 0.00025
Ga26 -0.00141 -0.00024 0.00087
Ba1 -0.00030 -0.00008 0.00015
Ba2 -0.00235 0.00031 0.00060
Ba3 0.00140 0.00011 -0.00204
Ba4 -0.00703 0.00065 -0.00555
Ba5 -0.00126 0.00054 -0.00073
Ba6 -0.00275 -0.00078 -0.00392
Ta1 0.00334 0.00001 0.00153
Ta2 -0.00283 0.00204 -0.00031
Ta3 -0.00030 -0.00064 -0.00217
Ta4 -0.00280 -0.00014 -0.00172
Ta5 0.00235 -0.00019 -0.00234
Ta6 -0.00113 0.00053 -0.00016
Ta7 -0.00054 -0.00091 0.00010
Ta8 0.00413 0.00019 0.00205

Ga2 moved by -0.00224 0.00000 0.01483
Ga1 0.00050 -0.00008 0.00291
Ga2 0.00183 0.00022 -0.09032
Ga3 -0.00022 0.00035 0.00061
Ga4 -0.00021 0.00041 0.00104
Ga5 -0.00045 0.00013 -0.00104
Ga6 -0.00022 -0.00046 0.00091
Ga7 -0.00055 0.00040 0.00153
Ga8 -0.00062 -0.00016 -0.00020
Ga9 -0.00084 -0.00022 -0.00032
Ga10 -0.00219 -0.00034 -0.00024
Ga11 -0.00877 -0.00030 0.04393
Ga12 0.00095 -0.00032 0.00085
Ga13 0.00081 -0.00055 -0.00037
Ga14 0.00178 0.00005 0.00170
Ga15 0.00567 0.00032 -0.00091
Ga16 -0.00054 0.00031 -0.00115
Ga17 0.00141 0.00012 -0.00032
Ga18 0.00154 -0.00048 -0.00023
Ga19 0.00088 -0.00025 0.00005
Ga20 -0.00147 0.00017 -0.00107
Ga21 0.00026 -0.00062 -0.00095
Ga22 -0.00430 0.00127 -0.00018
Ga23 0.00188 -0.00061 -0.00037
Ga24 -0.01076 -0.00029 0.02750
Ga25 -0.00068 0.00017 0.00072
Ga26 -0.00113 -0.00023 0.00085
Ba1 0.00007 -0.00007 0.00021
Ba2 0.00030 0.00019 0.00143
Ba3 0.00077 0.00010 -0.00107
Ba4 0.00603 -0.00003 0.00163
Ba5 -0.00155 0.00055 -0.00063
Ba6 0.00736 -0.00068 0.01635
Ta1 0.00123 0.00007 0.00091
Ta2 -0.00159 0.00201 0.00044
Ta3 0.00014 -0.00062 -0.00196
Ta4 -0.00281 -0.00014 -0.00185
Ta5 0.00189 -0.00017 -0.00233
Ta6 0.00001 0.00047 0.00011
Ta7 -0.00046 -0.00091 0.00015
Ta8 0.00406 0.00021 0.00166

Ga2 moved by 0.00224 0.00000 -0.01483
Ga1 0.00079 -0.00007 0.00288
Ga2 -0.00089 0.00020 0.09217
Ga3 0.00055 0.00036 0.00165
Ga4 -0.00021 0.00042 0.00126
Ga5 -0.00065 0.00014 -0.00137
Ga6 0.00058 -0.00046 -0.00122
Ga7 -0.00125 0.00040 0.00230
Ga8 -0.00046 -0.00015 -0.00023
Ga9 -0.00085 -0.00023 -0.00031
Ga10 -0.00225 -0.00035 -0.00068
Ga11 0.01018 -0.00030 -0.04690
Ga12 0.00096 -0.00035 0.00056
Ga13 0.00086 -0.00055 -0.00028
Ga14 0.00193 0.00004 0.00159
Ga15 -0.00961 0.00035 0.00002
Ga16 -0.00047 0.00030 -0.00087
Ga17 0.00126 0.00012 0.00023
Ga18 -0.00185 -0.00047 -0.00096
Ga19 0.00052 -0.00024 -0.00028
Ga20 -0.00174 0.00017 -0.00093
Ga21 0.00027 -0.00061 -0.00067
Ga22 0.00253 0.00126 0.00137
Ga23 0.00153 -0.00059 -0.00087
Ga24 0.00888 -0.00029 -0.02598
Ga25 -0.00025 0.00018 -0.00006
Ga26 -0.00144 -0.00024 0.00080
Ba1 -0.00023 -0.00008 0.00003
Ba2 0.00074 0.00019 -0.00140
Ba3 0.00020 0.00011 -0.00145
Ba4 -0.00609 -0.00005 -0.00195
Ba5 -0.00126 0.00053 -0.00063
Ba6 -0.00718 -0.00069 -0.01496
Ta1 0.00401 0.00005 0.00148
Ta2 -0.00215 0.00202 -0.00069
Ta3 -0.00002 -0.00061 -0.00203
Ta4 -0.00294 -0.00012 -0.00181
Ta5 0.00224 -0.00019 -0.00218
Ta6 -0.00029 0.00048 0.00005
Ta7 -0.00033 -0.00091 0.00013
Ta8 0.00438 0.00020 0.00218

Ga3 moved by 0.01494 -0.00135 0.00003
Ga1 -0.00041 -0.00007 0.00384
Ga2 0.00095 0.00022 -0.00046
Ga3 -0.05061 0.00601 -0.00824
Ga4 0.00040 0.00037 0.00197
Ga5 -0.00046 0.00014 -0.00109
Ga6 0.00027 -0.00046 -0.00003
Ga7 -0.00071 0.00040 0.00169
Ga8 0.00005 -0.00017 0.00006
Ga9 -0.00800 -0.00387 0.00166
Ga10 -0.00228 -0.00034 -0.00108
Ga11 0.00015 -0.00032 -0.00010
Ga12 0.00090 -0.00034 0.00076
Ga13 0.00190 -0.00054 -0.00066
Ga14 0.00188 0.00005 0.00182
Ga15 -0.00216 0.00035 -0.00013
Ga16 -0.00044 0.00032 -0.00109
Ga17 0.00395 -0.00001 -0.00071
Ga18 0.00156 -0.00047 0.00031
Ga19 0.00344 -0.00015 0.00193
Ga20 -0.00199 0.00015 -0.00096
Ga21 0.00009 -0.00062 -0.00077
Ga22 -0.00058 0.00127 0.00010
Ga23 0.02807 0.00018 0.01179
Ga24 0.00055 -0.00028 0.00069
Ga25 -0.00446 -0.00052 -0.00412
Ga26 -0.00112 -0.00022 0.00075
Ba1 0.01166 -0.00123 -0.00383
Ba2 0.00479 0.00021 -0.00394
Ba3 0.00088 0.00011 -0.00130
Ba4 0.00656 -0.00084 0.00397
Ba5 -0.00085 0.00048 -0.00066
Ba6 -0.00013 -0.00069 0.00057
Ta1 0.00271 0.00005 0.00065
Ta2 -0.00064 0.00201 -0.00041
Ta3 -0.00016 -0.00064 -0.00267
Ta4 -0.00301 -0.00015 -0.00212
Ta5 0.00282 -0.00020 -0.00212
Ta6 -0.00010 0.00048 0.00041
Ta7 -0.00083 -0.00088 0.00108
Ta8 0.00537 0.00023 0.00247

Ga3 moved by -0.01494 0.00135 -0.00003
Ga1 0.00172 -0.00008 0.00197
Ga2 0.00016 0.00021 0.00021
Ga3 0.05163 -0.00532 0.01138
Ga4 -0.00086 0.00046 0.00030
Ga5 -0.00064 0.00012 -0.00132
Ga6 0.00009 -0.00046 -0.00027
Ga7 -0.00109 0.00040 0.00215
Ga8 -0.00115 -0.00013 -0.00050
Ga9 0.00638 0.00345 -0.00218
Ga10 -0.00220 -0.00036 0.00016
Ga11 0.00084 -0.00028 -0.00010
Ga12 0.00101 -0.00033 0.00065
Ga13 -0.00024 -0.00055 0.00000
Ga14 0.00182 0.00004 0.00147
Ga15 -0.00164 0.00033 -0.00068
Ga16 -0.00055 0.00030 -0.00092
Ga17 -0.00127 0.00024 0.00066
Ga18 -0.00187 -0.00048 -0.00150
Ga19 -0.00210 -0.00035 -0.00215
Ga20 -0.00121 0.00019 -0.00105
Ga21 0.00043 -0.00061 -0.00085
Ga22 -0.00112 0.00126 0.00108
Ga23 -0.02546 -0.00140 -0.01403
Ga24 -0.00222 -0.00029 0.00051
Ga25 0.00366 0.00087 0.00468
Ga26 -0.00144 -0.00025 0.00091
Ba1 -0.01211 0.00117 0.00416
Ba2 -0.00355 0.00018 0.00368
Ba3 0.00008 0.00010 -0.00122
Ba4 -0.00640 0.00071 -0.00403
Ba5 -0.00192 0.00061 -0.00060
Ba6 -0.00001 -0.00068 0.00044
Ta1 0.00249 0.00007 0.00171
Ta2 -0.00304 0.00202 0.00019
Ta3 0.00028 -0.00059 -0.00132
Ta4 -0.00277 -0.00012 -0.00154
Ta5 0.00128 -0.00016 -0.00240
Ta6 -0.00013 0.00047 -0.00024
Ta7 0.00002 -0.00094 -0.00078
Ta8 0.00307 0.00018 0.00138

Ga3 moved by -0.00224 0.00000 0.01483
Ga1 0.00229 -0.00007 0.00241
Ga2 0.00052 0.00021 -0.00059
Ga3 -0.00135 0.00035 -0.08315
Ga4 -0.00097 0.00042 0.00145
Ga5 -0.00059 0.00014 -0.00112
Ga6 0.00019 -0.00047 -0.00039
Ga7 -0.00098 0.00041 0.00175
Ga8 -0.00164 -0.00015 -0.00115
Ga9 -0.00986 -0.00023 0.02558
Ga10 -0.00316 -0.00035 -0.00075
Ga11 0.00035 -0.00030 0.00025
Ga12 0.00086 -0.00033 0.00069
Ga13 0.00108 -0.00054 0.00033
Ga14 0.00196 0.00004 0.00145
Ga15 -0.00205 0.00034 -0.00034
Ga16 -0.00048 0.00030 -0.00051
Ga17 -0.00022 0.00012 0.00257
Ga18 0.00057 -0.00048 -0.00067
Ga19 0.00129 -0.00025 -0.00111
Ga20 -0.00155 0.00017 -0.00112
Ga21 0.00047 -0.00062 -0.00087
Ga22 -0.00098 0.00127 0.00046
Ga23 0.02288 -0.00058 0.01572
Ga24 -0.00044 -0.00028 0.00115
Ga25 -0.00402 0.00017 0.02629
Ga26 -0.00098 -0.00023 0.00102
Ba1 -0.00610 -0.00008 -0.00008
Ba2 -0.00842 0.00019 0.00919
Ba3 0.00044 0.00011 -0.00129
Ba4 0.00804 -0.00004 0.00429
Ba5 0.00085 0.00054 0.00055
Ba6 -0.00006 -0.00069 0.00069
Ta1 0.00256 0.00005 0.00149
Ta2 -0.00239 0.00202 0.00024
Ta3 -0.00025 -0.00061 -0.00117
Ta4 -0.00279 -0.00013 -0.00147
Ta5 0.00123 -0.00020 -0.00255
Ta6 0.00020 0.00048 0.00012
Ta7 -0.00096 -0.00091 -0.00067
Ta8 0.00447 0.00021 0.00133

Ga3 moved by 0.00224 0.00000 -0.01483
Ga1 -0.00099 -0.00007 0.00338
Ga2 0.00059 0.00022 0.00034
Ga3 0.00242 0.00036 0.08437
Ga4 0.00057 0.00041 0.00085
Ga5 -0.00050 0.00013 -0.00130
Ga6 0.00017 -0.00045 0.00009
Ga7 -0.00082 0.00039 0.00209
Ga8 0.00057 -0.00016 0.00072
Ga9 0.00796 -0.00023 -0.02662
Ga10 -0.00126 -0.00035 -0.00021
Ga11 0.00065 -0.00030 -0.00044
Ga12 0.00105 -0.00034 0.00072
Ga13 0.00058 -0.00056 -0.00099
Ga14 0.00175 0.00005 0.00184
Ga15 -0.00175 0.00033 -0.00049
Ga16 -0.00052 0.00032 -0.00151
Ga17 0.00290 0.00011 -0.00255
Ga18 -0.00088 -0.00047 -0.00052
Ga19 0.00008 -0.00025 0.00087
Ga20 -0.00169 0.00018 -0.00088
Ga21 0.00005 -0.00061 -0.00075
Ga22 -0.00073 0.00126 0.00072
Ga23 -0.02009 -0.00062 -0.01729
Ga24 -0.00123 -0.00029 0.00006
Ga25 0.00276 0.00018 -0.02363
Ga26 -0.00158 -0.00024 0.00064
Ba1 0.00590 -0.00006 0.00029
Ba2 0.00985 0.00018 -0.00947
Ba3 0.00052 0.00011 -0.00123
Ba4 -0.00791 -0.00003 -0.00456
Ba5 -0.00363 0.00055 -0.00180
Ba6 -0.00008 -0.00068 0.00032
Ta1 0.00263 0.00006 0.00089
Ta2 -0.00132 0.00201 -0.00049
Ta3 0.00040 -0.00062 -0.00281
Ta4 -0.00299 -0.00014 -0.00219
Ta5 0.00288 -0.00016 -0.00196
Ta6 -0.00044 0.00047 0.00005
Ta7 0.00015 -0.00091 0.00097
Ta8 0.00396 0.00021 0.00249

Ga4 moved by 0.01494 -0.00135 0.00003
Ga1 0.01342 0.00043 -0.00057
Ga2 0.00045 0.00020 -0.00014
Ga3 0.00082 0.00030 0.00047
Ga4 -0.06759 0.00213 0.00286
Ga5 -0.00044 0.00014 -0.00126
Ga6 0.00022 -0.00049 -0.00016
Ga7 -0.00099 0.00040 0.00186
Ga8 0.00840 -0.00189 -0.00553
Ga9 -0.00173 -0.00012 0.00076
Ga10 0.00285 0.00074 -0.00703
Ga11 0.00029 -0.00030 -0.00011
Ga12 0.00078 -0.00033 0.00071
Ga13 0.01846 -0.00063 0.01307
Ga14 0.00229 0.00003 0.00128
Ga15 -0.00196 0.00034 -0.00040
Ga16 0.00225 0.00024 -0.00196
Ga17 0.00025 0.00013 0.00155
Ga18 -0.00002 -0.00047 -0.00057
Ga19 0.00121 -0.00030 -0.00070
Ga20 -0.00169 0.00003 -0.00038
Ga21 0.00026 -0.00056 -0.00076
Ga22 -0.00100 0.00125 0.00055
Ga23 0.01073 -0.00093 -0.00110
Ga24 -0.00069 -0.00028 0.00062
Ga25 -0.00113 0.00019 0.00098
Ga26 -0.00104 -0.00023 0.00113
Ba1 0.00933 -0.00067 0.01027
Ba2 0.00111 0.00021 0.00023
Ba3 0.00069 0.00012 -0.00125
Ba4 0.00017 -0.00006 -0.00063
Ba5 -0.00346 0.00009 -0.00502
Ba6 -0.00003 -0.00067 0.00051
Ta1 0.00265 0.00002 0.00103
Ta2 -0.00294 0.00183 -0.00040
Ta3 -0.00142 -0.00068 -0.00568
Ta4 -0.00096 -0.00006 -0.00147
Ta5 0.00156 -0.00033 -0.00297
Ta6 -0.00020 0.00047 0.00022
Ta7 0.00295 -0.00050 -0.00118
Ta8 0.00617 0.00020 0.00118

Ga4 moved by -0.01494 0.00135 -0.00003
Ga1 -0.01320 -0.00061 0.00677
Ga2 0.00065 0.00022 -0.00011
Ga3 -0.00045 0.00041 0.00183
Ga4 0.06789 -0.00129 -0.00020
Ga5 -0.00066 0.00012 -0.00115
Ga6 0.00015 -0.00044 -0.00014
Ga7 -0.00081 0.00040 0.00198
Ga8 -0.00944 0.00171 0.00532
Ga9 0.00006 -0.00033 -0.00140
Ga10 -0.00721 -0.00145 0.00602
Ga11 0.00071 -0.00030 -0.00009
Ga12 0.00113 -0.00034 0.00070
Ga13 -0.01730 -0.00049 -0.01453
Ga14 0.00142 0.00006 0.00201
Ga15 -0.00184 0.00034 -0.00042
Ga16 -0.00333 0.00038 -0.00007
Ga17 0.00245 0.00010 -0.00167
Ga18 -0.00028 -0.00048 -0.00062
Ga19 0.00018 -0.00019 0.00049
Ga20 -0.00151 0.00032 -0.00165
Ga21 0.00027 -0.00067 -0.00086
Ga22 -0.00071 0.00129 0.00063
Ga23 -0.00665 -0.00027 -0.00038
Ga24 -0.00096 -0.00030 0.00059
Ga25 0.00022 0.00017 -0.00036
Ga26 -0.00150 -0.00024 0.00052
Ba1 -0.00931 0.00048 -0.00983
Ba2 -0.00002 0.00016 -0.00026
Ba3 0.00027 0.00009 -0.00127
Ba4 -0.00014 -0.00002 0.00034
Ba5 0.00063 0.00099 0.00377
Ba6 -0.00011 -0.00069 0.00050
Ta1 0.00255 0.00009 0.00135
Ta2 -0.00071 0.00220 0.00015
Ta3 0.00157 -0.00054 0.00171
Ta4 -0.00483 -0.00021 -0.00219
Ta5 0.00244 -0.00003 -0.00159
Ta6 -0.00002 0.00048 -0.00007
Ta7 -0.00386 -0.00132 0.00149
Ta8 0.00225 0.00021 0.00269

Ga4 moved by -0.00224 0.00000 0.01483
Ga1 -0.00265 -0.00008 -0.00010
Ga2 0.00037 0.00021 -0.00026
Ga3 0.00088 0.00036 0.00168
Ga4 0.01200 0.00040 -0.06466
Ga5 -0.00067 0.00012 -0.00112
Ga6 0.00017 -0.00046 -0.00007
Ga7 -0.00076 0.00040 0.00199
Ga8 -0.01472 -0.00015 0.00818
Ga9 -0.00059 -0.00023 0.00039
Ga10 0.00119 -0.00034 0.02386
Ga11 0.00045 -0.00030 0.00005
Ga12 0.00124 -0.00033 0.00067
Ga13 0.00501 -0.00055 0.00991
Ga14 0.00202 0.00004 0.00141
Ga15 -0.00209 0.00034 -0.00017
Ga16 -0.00066 0.00032 -0.00064
Ga17 -0.00166 0.00013 -0.00088
Ga18 0.00018 -0.00048 -0.00055
Ga19 0.00061 -0.00026 -0.00008
Ga20 0.00022 0.00015 -0.00226
Ga21 0.00020 -0.00060 -0.00075
Ga22 -0.00084 0.00127 0.00037
Ga23 0.00078 -0.00060 0.00365
Ga24 -0.00058 -0.00029 0.00067
Ga25 0.00115 0.00019 -0.00047
Ga26 -0.00246 -0.00024 0.00010
Ba1 0.00340 -0.00008 0.00239
Ba2 0.00005 0.00018 -0.00005
Ba3 0.00045 0.00010 -0.00110
Ba4 -0.00009 -0.00003 0.00052
Ba5 -0.00361 0.00054 0.01313
Ba6 -0.00008 -0.00068 0.00043
Ta1 0.00289 0.00007 0.00127
Ta2 -0.00192 0.00202 -0.00022
Ta3 0.00036 -0.00060 0.00226
Ta4 -0.00353 -0.00014 -0.00107
Ta5 0.00050 -0.00018 -0.00220
Ta6 -0.00002 0.00049 -0.00029
Ta7 0.00027 -0.00091 0.00144
Ta8 0.00254 0.00020 0.00259

Ga4 moved by 0.00224 0.00000 -0.01483
Ga1 0.00392 -0.00007 0.00582
Ga2 0.00074 0.00021 0.00001
Ga3 -0.00059 0.00035 0.00062
Ga4 -0.01164 0.00043 0.06623
Ga5 -0.00042 0.00014 -0.00129
Ga6 0.00019 -0.00046 -0.00023
Ga7 -0.00103 0.00041 0.00186
Ga8 0.01317 -0.00015 -0.00852
Ga9 -0.00110 -0.00022 -0.00103
Ga10 -0.00573 -0.00036 -0.02327
Ga11 0.00054 -0.00030 -0.00025
Ga12 0.00068 -0.00034 0.00075
Ga13 -0.00395 -0.00054 -0.01099
Ga14 0.00168 0.00005 0.00187
Ga15 -0.00171 0.00034 -0.00065
Ga16 -0.00034 0.00030 -0.00135
Ga17 0.00429 0.00011 0.00076
Ga18 -0.00048 -0.00047 -0.00064
Ga19 0.00078 -0.00024 -0.00014
Ga20 -0.00343 0.00019 0.00023
Ga21 0.00032 -0.00063 -0.00087
Ga22 -0.00087 0.00127 0.00081
Ga23 0.00271 -0.00060 -0.00494
Ga24 -0.00108 -0.00029 0.00055
Ga25 -0.00206 0.00017 0.00110
Ga26 -0.00015 -0.00023 0.00155
Ba1 -0.00342 -0.00007 -0.00217
Ba2 0.00105 0.00019 0.00001
Ba3 0.00052 0.00012 -0.00142
Ba4 0.00015 -0.00005 -0.00081
Ba5 0.00094 0.00054 -0.01478
Ba6 -0.00006 -0.00069 0.00058
Ta1 0.00233 0.00005 0.00110
Ta2 -0.00178 0.00201 -0.00003
Ta3 -0.00018 -0.00063 -0.00622
Ta4 -0.00224 -0.00013 -0.00260
Ta5 0.00368 -0.00018 -0.00230
Ta6 -0.00025 0.00046 0.00045
Ta7 -0.00107 -0.00091 -0.00110
Ta8 0.00590 0.00021 0.00130

Ga5 moved by 0.01494 -0.00135 0.00003
Ga1 0.00066 -0.00004 0.00281
Ga2 0.00091 0.00023 0.00003
Ga3 0.00025 0.00036 0.00110
Ga4 -0.00010 0.00042 0.00104
Ga5 -0.10558 0.01344 -0.02514
Ga6 0.00305 -0.00053 -0.00260
Ga7 -0.00160 0.00025 -0.00214
Ga8 -0.00050 -0.00015 -0.00044
Ga9 -0.00077 -0.00022 -0.00037
Ga10 -0.00216 -0.00033 -0.00041
Ga11 0.00032 -0.00031 -0.00026
Ga12 0.02535 -0.00451 0.00617
Ga13 0.00089 -0.00056 -0.00045
Ga14 0.00762 0.00016 0.00129
Ga15 -0.00199 0.00035 -0.00126
Ga16 -0.00056 0.00031 -0.00164
Ga17 0.00138 0.00013 0.00009
Ga18 0.00048 -0.00049 -0.00046
Ga19 0.00073 -0.00025 0.00003
Ga20 -0.00158 0.00017 -0.00083
Ga21 0.00050 -0.00057 -0.00126
Ga22 0.00006 0.00125 0.00069
Ga23 0.00185 -0.00061 -0.00056
Ga24 -0.00095 -0.00028 0.00072
Ga25 -0.00046 0.00019 0.00035
Ga26 0.00045 -0.00025 0.00166
Ba1 -0.00003 -0.00007 0.00023
Ba2 0.00035 0.00019 0.00004
Ba3 0.00443 -0.00002 0.00549
Ba4 -0.00019 -0.00004 -0.00034
Ba5 -0.00159 0.00054 -0.00056
Ba6 0.00136 -0.00054 0.00030
Ta1 -0.00094 -0.00315 0.00133
Ta2 -0.00257 0.00211 0.00294
Ta3 0.00082 -0.00056 -0.00204
Ta4 0.05160 -0.00009 0.03259
Ta5 0.00649 -0.00016 -0.00029
Ta6 0.01015 -0.00546 -0.01771
Ta7 -0.00218 -0.00097 -0.00168
Ta8 0.00406 0.00007 0.00156

Ga5 moved by -0.01494 0.00135 -0.00003
Ga1 0.00062 -0.00010 0.00299
Ga2 0.00019 0.00020 -0.00029
Ga3 0.00007 0.00035 0.00117
Ga4 -0.00032 0.00041 0.00126
Ga5 0.10225 -0.01304 0.02186
Ga6 -0.00267 -0.00039 0.00229
Ga7 -0.00017 0.00054 0.00594
Ga8 -0.00058 -0.00016 0.00002
Ga9 -0.00092 -0.00023 -0.00026
Ga10 -0.00228 -0.00037 -0.00051
Ga11 0.00067 -0.00029 0.00006
Ga12 -0.02349 0.00417 -0.00495
Ga13 0.00079 -0.00053 -0.00021
Ga14 -0.00387 -0.00006 0.00192
Ga15 -0.00185 0.00034 0.00043
Ga16 -0.00039 0.00031 -0.00036
Ga17 0.00128 0.00011 -0.00018
Ga18 -0.00079 -0.00046 -0.00072
Ga19 0.00067 -0.00024 -0.00025
Ga20 -0.00161 0.00018 -0.00118
Ga21 -0.00002 -0.00066 -0.00034
Ga22 -0.00182 0.00128 0.00049
Ga23 0.00156 -0.00059 -0.00067
Ga24 -0.00070 -0.00030 0.00048
Ga25 -0.00046 0.00017 0.00030
Ga26 -0.00302 -0.00022 -0.00002
Ba1 -0.00013 -0.00007 0.00000
Ba2 0.00075 0.00019 -0.00006
Ba3 -0.00340 0.00023 -0.00799
Ba4 0.00025 -0.00003 0.00005
Ba5 -0.00123 0.00055 -0.00071
Ba6 -0.00178 -0.00082 0.00077
Ta1 0.00612 0.00315 0.00090
Ta2 -0.00122 0.00192 -0.00311
Ta3 -0.00071 -0.00067 -0.00195
Ta4 -0.05510 -0.00014 -0.03459
Ta5 -0.00231 -0.00021 -0.00421
Ta6 -0.01020 0.00601 0.01740
Ta7 0.00138 -0.00085 0.00197
Ta8 0.00443 0.00034 0.00225

Ga5 moved by -0.00224 0.00000 0.01483
Ga1 0.00036 -0.00007 0.00322
Ga2 0.00043 0.00021 0.00001
Ga3 0.00026 0.00035 0.00125
Ga4 -0.00028 0.00042 0.00124
Ga5 -0.00836 0.00013 -0.09253
Ga6 -0.00478 -0.00046 0.00197
Ga7 -0.00919 0.00041 0.02841
Ga8 -0.00012 -0.00015 -0.00044
Ga9 -0.00091 -0.00022 -0.00030
Ga10 -0.00227 -0.00036 -0.00057
Ga11 0.00072 -0.00030 -0.00013
Ga12 0.00349 -0.00033 -0.00268
Ga13 0.00115 -0.00056 -0.00064
Ga14 -0.00418 0.00005 0.00242
Ga15 -0.00288 0.00034 -0.00026
Ga16 -0.00137 0.00031 -0.00149
Ga17 0.00128 0.00011 -0.00008
Ga18 -0.00009 -0.00047 -0.00066
Ga19 0.00076 -0.00025 -0.00012
Ga20 -0.00147 0.00017 -0.00098
Ga21 0.00027 -0.00062 0.00025
Ga22 -0.00111 0.00127 0.00152
Ga23 0.00164 -0.00060 -0.00074
Ga24 -0.00115 -0.00029 0.00049
Ga25 -0.00051 0.00018 0.00027
Ga26 -0.00026 -0.00024 0.00039
Ba1 -0.00016 -0.00007 0.00017
Ba2 0.00052 0.00018 -0.00020
Ba3 0.01068 0.00011 0.02153
Ba4 0.00016 -0.00003 -0.00001
Ba5 -0.00136 0.00055 -0.00036
Ba6 0.00030 -0.00069 0.00086
Ta1 0.01175 0.00007 0.01607
Ta2 -0.00335 0.00202 0.00434
Ta3 -0.00143 -0.00062 -0.00191
Ta4 0.01891 -0.00013 0.00456
Ta5 0.00101 -0.00016 -0.00473
Ta6 -0.01285 0.00046 0.01928
Ta7 -0.00078 -0.00091 -0.00144
Ta8 0.00522 0.00020 0.00200

Ga5 moved by 0.00224 0.00000 -0.01483
Ga1 0.00092 -0.00007 0.00256
Ga2 0.00067 0.00021 -0.00026
Ga3 0.00006 0.00036 0.00102
Ga4 -0.00014 0.00041 0.00106
Ga5 0.00672 0.00013 0.08841
Ga6 0.00509 -0.00046 -0.00219
Ga7 0.00708 0.00040 -0.02292
Ga8 -0.00096 -0.00016 0.00001
Ga9 -0.00078 -0.00023 -0.00033
Ga10 -0.00217 -0.00033 -0.00036
Ga11 0.00027 -0.00030 -0.00007
Ga12 -0.00127 -0.00034 0.00414
Ga13 0.00053 -0.00054 -0.00001
Ga14 0.00788 0.00005 0.00094
Ga15 -0.00092 0.00034 -0.00056
Ga16 0.00034 0.00031 -0.00053
Ga17 0.00139 0.00012 -0.00001
Ga18 -0.00020 -0.00048 -0.00051
Ga19 0.00065 -0.00024 -0.00010
Ga20 -0.00174 0.00017 -0.00103
Ga21 0.00021 -0.00061 -0.00186
Ga22 -0.00061 0.00126 -0.00032
Ga23 0.00177 -0.00060 -0.00049
Ga24 -0.00051 -0.00028 0.00072
Ga25 -0.00043 0.00017 0.00038
Ga26 -0.00230 -0.00023 0.00127
Ba1 0.00000 -0.00008 0.00006
Ba2 0.00058 0.00019 0.00018
Ba3 -0.01015 0.00011 -0.02473
Ba4 -0.00010 -0.00004 -0.00028
Ba5 -0.00145 0.00053 -0.00090
Ba6 -0.00042 -0.00068 0.00014
Ta1 -0.00625 0.00005 -0.01340
Ta2 -0.00032 0.00201 -0.00459
Ta3 0.00157 -0.00061 -0.00208
Ta4 -0.02421 -0.00013 -0.00827
Ta5 0.00313 -0.00020 0.00023
Ta6 0.01289 0.00049 -0.01888
Ta7 0.00000 -0.00091 0.00176
Ta8 0.00318 0.00021 0.00181

Ga6 moved by 0.01494 -0.00135 0.00003
Ga1 0.00026 -0.00005 0.00275
Ga2 0.00068 0.00014 -0.00051
Ga3 0.00025 0.00035 0.00116
Ga4 -0.00018 0.00039 0.00115
Ga5 0.00232 0.00006 -0.00573
Ga6 -0.12455 0.00508 0.01070
Ga7 0.02248 -0.00294 0.00725
Ga8 -0.00080 -0.00017 -0.00024
Ga9 -0.00083 -0.00022 -0.00032
Ga10 -0.00225 -0.00034 -0.00046
Ga11 0.00005 -0.00019 0.00010
Ga12 0.00595 -0.00038 -0.00429
Ga13 0.00050 -0.00057 -0.00024
Ga14 0.00150 0.00005 0.00134
Ga15 -0.00227 0.00031 -0.00003
Ga16 -0.00056 0.00033 -0.00111
Ga17 0.00132 0.00011 -0.00008
Ga18 0.00136 -0.00060 -0.00003
Ga19 0.00065 -0.00023 -0.00013
Ga20 -0.00183 0.00018 -0.00101
Ga21 0.00360 -0.00038 0.00479
Ga22 0.02435 0.00085 -0.00883
Ga23 0.00174 -0.00060 -0.00069
Ga24 -0.00114 -0.00020 0.00038
Ga25 -0.00039 0.00016 0.00030
Ga26 -0.00015 -0.00019 0.00084
Ba1 -0.00005 -0.00006 0.00014
Ba2 0.00051 0.00018 -0.00027
Ba3 -0.00036 -0.00047 -0.00478
Ba4 0.00039 0.00000 -0.00015
Ba5 -0.00128 0.00054 -0.00059
Ba6 0.01134 -0.00278 0.01558
Ta1 0.05072 0.00101 -0.00965
Ta2 0.00058 0.00212 -0.00058
Ta3 0.00049 -0.00060 -0.00173
Ta4 -0.00253 -0.00014 -0.00223
Ta5 0.00240 -0.00029 -0.00131
Ta6 0.00120 0.00028 -0.00485
Ta7 -0.00014 -0.00091 0.00007
Ta8 0.00465 0.00018 0.00326

Ga6 moved by -0.01494 0.00135 -0.00003
Ga1 0.00103 -0.00010 0.00304
Ga2 0.00044 0.00029 0.00026
Ga3 0.00007 0.00036 0.00111
Ga4 -0.00025 0.00044 0.00116
Ga5 -0.00341 0.00020 0.00333
Ga6 0.12330 -0.00586 -0.01098
Ga7 -0.02384 0.00346 -0.00329
Ga8 -0.00028 -0.00013 -0.00019
Ga9 -0.00087 -0.00023 -0.00031
Ga10 -0.00220 -0.00036 -0.00046
Ga11 0.00089 -0.00041 -0.00028
Ga12 -0.00403 -0.00028 0.00562
Ga13 0.00118 -0.00052 -0.00040
Ga14 0.00222 0.00003 0.00196
Ga15 -0.00160 0.00037 -0.00073
Ga16 -0.00043 0.00029 -0.00092
Ga17 0.00134 0.00013 -0.00002
Ga18 -0.00169 -0.00035 -0.00119
Ga19 0.00076 -0.00026 -0.00009
Ga20 -0.00138 0.00017 -0.00101
Ga21 -0.00298 -0.00084 -0.00631
Ga22 -0.02759 0.00166 0.01081
Ga23 0.00167 -0.00060 -0.00054
Ga24 -0.00053 -0.00037 0.00085
Ga25 -0.00053 0.00020 0.00036
Ga26 -0.00239 -0.00028 0.00083
Ba1 -0.00011 -0.00008 0.00009
Ba2 0.00059 0.00019 0.00024
Ba3 0.00133 0.00069 0.00218
Ba4 -0.00034 -0.00008 -0.00014
Ba5 -0.00154 0.00054 -0.00068
Ba6 -0.01156 0.00152 -0.01485
Ta1 -0.04286 -0.00084 0.01136
Ta2 -0.00419 0.00190 0.00039
Ta3 -0.00038 -0.00063 -0.00224
Ta4 -0.00317 -0.00013 -0.00143
Ta5 0.00173 -0.00007 -0.00321
Ta6 -0.00145 0.00067 0.00495
Ta7 -0.00071 -0.00091 0.00020
Ta8 0.00374 0.00024 0.00054

Ga6 moved by -0.00224 0.00000 0.01483
Ga1 0.00053 -0.00008 0.00268
Ga2 0.00019 0.00021 0.00094
Ga3 0.00027 0.00034 0.00090
Ga4 -0.00023 0.00042 0.00123
Ga5 -0.00342 0.00014 0.00119
Ga6 0.02985 -0.00046 -0.05466
Ga7 -0.00152 0.00040 0.00221
Ga8 -0.00050 -0.00015 -0.00004
Ga9 -0.00088 -0.00023 -0.00038
Ga10 -0.00204 -0.00035 -0.00055
Ga11 0.00046 -0.00031 0.00072
Ga12 0.00019 -0.00035 0.01921
Ga13 0.00080 -0.00054 -0.00007
Ga14 0.00233 0.00005 0.00203
Ga15 -0.00320 0.00033 0.00001
Ga16 -0.00044 0.00031 -0.00123
Ga17 0.00138 0.00012 -0.00015
Ga18 0.00159 -0.00046 -0.00201
Ga19 0.00067 -0.00024 -0.00013
Ga20 -0.00185 0.00018 -0.00102
Ga21 -0.00543 -0.00061 -0.00223
Ga22 -0.01240 0.00126 0.01059
Ga23 0.00172 -0.00057 -0.00049
Ga24 -0.00055 -0.00029 0.00080
Ga25 -0.00036 0.00017 0.00066
Ga26 -0.00121 -0.00022 0.00062
Ba1 -0.00003 -0.00008 0.00011
Ba2 0.00025 0.00019 0.00023
Ba3 -0.00196 0.00013 0.01321
Ba4 -0.00046 -0.00004 0.00031
Ba5 -0.00156 0.00054 -0.00083
Ba6 0.01216 -0.00068 0.00643
Ta1 -0.01796 0.00006 -0.00135
Ta2 0.00263 0.00199 -0.00011
Ta3 0.00083 -0.00063 -0.00170
Ta4 -0.00327 -0.00013 -0.00226
Ta5 0.00279 -0.00018 -0.00199
Ta6 -0.00072 0.00047 0.00562
Ta7 -0.00036 -0.00091 0.00055
Ta8 0.00170 0.00021 0.00094

Ga6 moved by 0.00224 0.00000 -0.01483
Ga1 0.00076 -0.00006 0.00312
Ga2 0.00091 0.00022 -0.00120
Ga3 0.00005 0.00037 0.00136
Ga4 -0.00020 0.00041 0.00107
Ga5 0.00230 0.00012 -0.00361
Ga6 -0.02907 -0.00046 0.05577
Ga7 -0.00044 0.00040 0.00151
Ga8 -0.00056 -0.00016 -0.00039
Ga9 -0.00082 -0.00023 -0.00026
Ga10 -0.00239 -0.00034 -0.00039
Ga11 0.00049 -0.00029 -0.00090
Ga12 0.00222 -0.00031 -0.01933
Ga13 0.00087 -0.00056 -0.00058
Ga14 0.00137 0.00004 0.00128
Ga15 -0.00063 0.00035 -0.00084
Ga16 -0.00056 0.00031 -0.00078
Ga17 0.00128 0.00012 0.00006
Ga18 -0.00191 -0.00049 0.00080
Ga19 0.00073 -0.00025 -0.00009
Ga20 -0.00136 0.00017 -0.00099
Ga21 0.00585 -0.00062 0.00052
Ga22 0.01019 0.00128 -0.00939
Ga23 0.00168 -0.00063 -0.00074
Ga24 -0.00109 -0.00029 0.00043
Ga25 -0.00057 0.00019 0.00000
Ga26 -0.00136 -0.00025 0.00103
Ba1 -0.00012 -0.00007 0.00012
Ba2 0.00084 0.00018 -0.00025
Ba3 0.00283 0.00009 -0.01541
Ba4 0.00052 -0.00004 -0.00060
Ba5 -0.00126 0.00055 -0.00043
Ba6 -0.01252 -0.00069 -0.00543
Ta1 0.02342 0.00006 0.00380
Ta2 -0.00637 0.00204 -0.00020
Ta3 -0.00067 -0.00060 -0.00228
Ta4 -0.00249 -0.00014 -0.00145
Ta5 0.00129 -0.00018 -0.00250
Ta6 0.00058 0.00047 -0.00545
Ta7 -0.00046 -0.00090 -0.00023
Ta8 0.00666 0.00020 0.00287

Ga7 moved by 0.01494 -0.00135 0.00003
Ga1 0.00039 -0.00007 0.00314
Ga2 0.00053 0.00022 0.00022
Ga3 0.00036 0.00036 0.00109
Ga4 -0.00030 0.00041 0.00127
Ga5 -0.00130 -0.00001 -0.00934
Ga6 0.02317 -0.00354 0.00277
Ga7 -0.09627 0.01385 0.02094
Ga8 0.00007 -0.00017 -0.00060
Ga9 -0.00081 -0.00023 -0.00028
Ga10 -0.00256 -0.00034 -0.00057
Ga11 0.00054 -0.00028 -0.00044
Ga12 0.00152 -0.00060 0.00144
Ga13 0.00038 -0.00057 -0.00027
Ga14 0.00217 0.00008 0.00194
Ga15 -0.00163 0.00024 -0.00071
Ga16 -0.00145 0.00032 -0.00165
Ga17 0.00139 0.00010 -0.00003
Ga18 -0.00017 -0.00048 -0.00108
Ga19 0.00067 -0.00024 -0.00019
Ga20 -0.00155 0.00018 -0.00104
Ga21 -0.00393 -0.00138 0.00072
Ga22 -0.00046 0.00126 0.00177
Ga23 0.00154 -0.00061 -0.00063
Ga24 -0.00046 -0.00029 0.00068
Ga25 -0.00042 0.00018 0.00036
Ga26 0.00045 -0.00023 0.00138
Ba1 -0.00024 -0.00007 0.00008
Ba2 0.00033 0.00017 0.00000
Ba3 0.01301 0.00034 -0.01706
Ba4 0.00002 -0.00003 -0.00011
Ba5 -0.00145 0.00054 -0.00061
Ba6 0.00110 -0.00045 -0.00027
Ta1 0.02251 -0.01006 -0.01425
Ta2 0.03808 0.00237 0.02090
Ta3 0.00020 -0.00068 -0.00184
Ta4 0.00112 -0.00025 -0.00351
Ta5 0.00165 -0.00027 0.00090
Ta6 -0.00025 0.00073 -0.00546
Ta7 -0.00114 -0.00087 -0.00070
Ta8 0.00323 0.00037 0.00103

Ga7 moved by -0.01494 0.00135 -0.00003
Ga1 0.00091 -0.00008 0.00266
Ga2 0.00059 0.00021 -0.00048
Ga3 -0.00003 0.00035 0.00118
Ga4 -0.00012 0.00042 0.00103
Ga5 0.00012 0.00028 0.00715
Ga6 -0.02316 0.00289 -0.00315
Ga7 0.09343 -0.01277 -0.01782
Ga8 -0.00116 -0.00014 0.00016
Ga9 -0.00088 -0.00023 -0.00035
Ga10 -0.00188 -0.00036 -0.00035
Ga11 0.00044 -0.00032 0.00025
Ga12 0.00038 -0.00007 -0.00002
Ga13 0.00129 -0.00052 -0.00037
Ga14 0.00154 0.00001 0.00134
Ga15 -0.00218 0.00044 -0.00011
Ga16 0.00047 0.00030 -0.00036
Ga17 0.00127 0.00013 -0.00007
Ga18 -0.00014 -0.00047 -0.00012
Ga19 0.00073 -0.00025 -0.00003
Ga20 -0.00164 0.00017 -0.00097
Ga21 0.00429 0.00011 -0.00244
Ga22 -0.00127 0.00129 -0.00063
Ga23 0.00187 -0.00059 -0.00060
Ga24 -0.00118 -0.00029 0.00057
Ga25 -0.00050 0.00018 0.00029
Ga26 -0.00295 -0.00025 0.00028
Ba1 0.00009 -0.00007 0.00014
Ba2 0.00077 0.00020 -0.00002
Ba3 -0.01223 -0.00014 0.01498
Ba4 0.00002 -0.00005 -0.00020
Ba5 -0.00137 0.00054 -0.00065
Ba6 -0.00148 -0.00092 0.00113
Ta1 -0.01747 0.00964 0.01638
Ta2 -0.04035 0.00169 -0.02010
Ta3 -0.00010 -0.00056 -0.00217
Ta4 -0.00605 -0.00002 -0.00051
Ta5 0.00240 -0.00009 -0.00536
Ta6 -0.00003 0.00022 0.00556
Ta7 0.00036 -0.00094 0.00099
Ta8 0.00522 0.00004 0.00279

Ga7 moved by -0.00224 0.00000 0.01483
Ga1 0.00056 -0.00008 0.00259
Ga2 0.00032 0.00022 -0.00060
Ga3 -0.00009 0.00035 0.00094
Ga4 -0.00026 0.00042 0.00119
Ga5 -0.00440 0.00013 0.02430
Ga6 0.00207 -0.00046 0.00065
Ga7 0.03245 0.00041 -0.08386
Ga8 -0.00046 -0.00015 0.00025
Ga9 -0.00080 -0.00023 -0.00042
Ga10 -0.00198 -0.00035 -0.00051
Ga11 -0.00016 -0.00030 0.00011
Ga12 0.00227 -0.00033 0.00543
Ga13 0.00069 -0.00054 -0.00010
Ga14 0.00158 0.00005 0.00224
Ga15 -0.00194 0.00034 -0.00024
Ga16 0.00036 0.00031 0.00006
Ga17 0.00129 0.00012 -0.00010
Ga18 -0.00083 -0.00047 -0.00023
Ga19 0.00076 -0.00024 -0.00005
Ga20 -0.00186 0.00018 -0.00127
Ga21 0.00071 -0.00061 0.00714
Ga22 -0.00027 0.00127 0.00007
Ga23 0.00169 -0.00060 -0.00047
Ga24 -0.00031 -0.00029 0.00065
Ga25 -0.00060 0.00018 0.00043
Ga26 -0.00147 -0.00024 0.00143
Ba1 0.00009 -0.00007 0.00004
Ba2 0.00056 0.00019 0.00009
Ba3 -0.01982 0.00010 0.02273
Ba4 0.00013 -0.00004 -0.00028
Ba5 -0.00150 0.00054 -0.00086
Ba6 0.00040 -0.00069 0.00158
Ta1 -0.01931 0.00005 0.00579
Ta2 0.00912 0.00200 0.00591
Ta3 0.00192 -0.00062 -0.00285
Ta4 -0.00830 -0.00013 0.00100
Ta5 0.00294 -0.00018 -0.00264
Ta6 -0.00112 0.00048 0.00619
Ta7 0.00189 -0.00090 0.00100
Ta8 0.00367 0.00022 0.00271

Ga7 moved by 0.00224 0.00000 -0.01483
Ga1 0.00074 -0.00007 0.00321
Ga2 0.00079 0.00021 0.00036
Ga3 0.00042 0.00036 0.00134
Ga4 -0.00017 0.00041 0.00112
Ga5 0.00354 0.00014 -0.02828
Ga6 -0.00145 -0.00046 -0.00074
Ga7 -0.03489 0.00040 0.08844
Ga8 -0.00063 -0.00015 -0.00068
Ga9 -0.00089 -0.00022 -0.00021
Ga10 -0.00246 -0.00035 -0.00041
Ga11 0.00116 -0.00030 -0.00031
Ga12 -0.00032 -0.00033 -0.00409
Ga13 0.00098 -0.00055 -0.00054
Ga14 0.00217 0.00004 0.00107
Ga15 -0.00187 0.00034 -0.00058
Ga16 -0.00135 0.00030 -0.00209
Ga17 0.00137 0.00012 0.00001
Ga18 0.00051 -0.00048 -0.00096
Ga19 0.00064 -0.00025 -0.00016
Ga20 -0.00133 0.00017 -0.00074
Ga21 -0.00011 -0.00062 -0.00870
Ga22 -0.00144 0.00127 0.00110
Ga23 0.00172 -0.00060 -0.00076
Ga24 -0.00135 -0.00029 0.00057
Ga25 -0.00033 0.00018 0.00022
Ga26 -0.00107 -0.00023 0.00017
Ba1 -0.00025 -0.00007 0.00020
Ba2 0.00054 0.00019 -0.00011
Ba3 0.02005 0.00011 -0.02456
Ba4 -0.00008 -0.00003 -0.00002
Ba5 -0.00131 0.00055 -0.00039
Ba6 -0.00057 -0.00068 -0.00060
Ta1 0.02480 0.00006 -0.00334
Ta2 -0.01279 0.00203 -0.00612
Ta3 -0.00178 -0.00061 -0.00117
Ta4 0.00288 -0.00013 -0.00468
Ta5 0.00117 -0.00018 -0.00186
Ta6 0.00093 0.00047 -0.00606
Ta7 -0.00270 -0.00091 -0.00073
Ta8 0.00472 0.00019 0.00113

Ga8 moved by 0.01494 -0.00135 0.00003
Ga1 0.01199 -0.00208 0.00760
Ga2 0.00048 0.00022 -0.00021
Ga3 0.00075 0.00034 0.00013
Ga4 0.00870 -0.00145 -0.01159
Ga5 -0.00051 0.00013 -0.00078
Ga6 -0.00008 -0.00047 -0.00016
Ga7 -0.00030 0.00038 0.00209
Ga8 -0.07716 0.00634 -0.01003
Ga9 -0.00034 -0.00019 -0.00023
Ga10 -0.00066 -0.00299 0.01095
Ga11 0.00047 -0.00030 0.00000
Ga12 0.00081 -0.00033 0.00075
Ga13 0.00106 -0.00063 0.00036
Ga14 0.00136 0.00002 0.00213
Ga15 -0.00185 0.00035 -0.00049
Ga16 0.00621 0.00047 0.00844
Ga17 0.00168 0.00004 0.00075
Ga18 -0.00020 -0.00048 -0.00064
Ga19 0.00099 -0.00018 -0.00009
Ga20 -0.00077 -0.00001 -0.00422
Ga21 -0.00095 -0.00061 -0.00115
Ga22 -0.00078 0.00125 0.00060
Ga23 0.00082 -0.00058 -0.00083
Ga24 -0.00073 -0.00028 0.00070
Ga25 -0.00112 0.00010 0.00104
Ga26 -0.00238 -0.00013 -0.00028
Ba1 0.02766 -0.00014 0.00341
Ba2 -0.00002 0.00019 0.00006
Ba3 0.00062 0.00011 -0.00131
Ba4 -0.00014 -0.00003 -0.00039
Ba5 0.00052 0.00052 0.00009
Ba6 -0.00005 -0.00068 0.00039
Ta1 0.00279 0.00006 0.00259
Ta2 0.00020 0.00213 -0.00165
Ta3 0.00387 -0.00086 -0.00520
Ta4 -0.00402 -0.00008 -0.00315
Ta5 0.00268 -0.00017 -0.00063
Ta6 0.00091 0.00038 -0.00017
Ta7 0.01549 -0.00068 -0.00333
Ta8 0.00196 0.00030 0.00450

Ga8 moved by -0.01494 0.00135 -0.00003
Ga1 -0.01094 0.00215 -0.00191
Ga2 0.00063 0.00021 -0.00003
Ga3 -0.00045 0.00037 0.00218
Ga4 -0.00917 0.00215 0.01376
Ga5 -0.00058 0.00013 -0.00164
Ga6 0.00044 -0.00045 -0.00014
Ga7 -0.00152 0.00042 0.00173
Ga8 0.07691 -0.00658 0.00968
Ga9 -0.00136 -0.00026 -0.00039
Ga10 -0.00386 0.00217 -0.01178
Ga11 0.00052 -0.00030 -0.00019
Ga12 0.00111 -0.00034 0.00066
Ga13 0.00059 -0.00047 -0.00102
Ga14 0.00234 0.00007 0.00114
Ga15 -0.00195 0.00033 -0.00033
Ga16 -0.00738 0.00013 -0.01070
Ga17 0.00100 0.00019 -0.00086
Ga18 -0.00011 -0.00047 -0.00054
Ga19 0.00040 -0.00031 -0.00015
Ga20 -0.00238 0.00035 0.00222
Ga21 0.00150 -0.00062 -0.00046
Ga22 -0.00093 0.00129 0.00058
Ga23 0.00260 -0.00063 -0.00041
Ga24 -0.00092 -0.00029 0.00051
Ga25 0.00022 0.00025 -0.00042
Ga26 -0.00014 -0.00035 0.00196
Ba1 -0.02658 0.00002 -0.00300
Ba2 0.00112 0.00019 -0.00009
Ba3 0.00034 0.00011 -0.00121
Ba4 0.00017 -0.00004 0.00011
Ba5 -0.00332 0.00056 -0.00137
Ba6 -0.00009 -0.00069 0.00062
Ta1 0.00239 0.00005 -0.00023
Ta2 -0.00398 0.00189 0.00150
Ta3 -0.00373 -0.00037 0.00136
Ta4 -0.00167 -0.00018 -0.00046
Ta5 0.00129 -0.00019 -0.00402
Ta6 -0.00117 0.00057 0.00035
Ta7 -0.01784 -0.00115 0.00376
Ta8 0.00650 0.00011 -0.00075

Ga8 moved by -0.00224 0.00000 0.01483
Ga1 0.00371 -0.00007 -0.00013
Ga2 0.00042 0.00021 -0.00012
Ga3 0.00034 0.00036 0.00041
Ga4 -0.00679 0.00040 0.01053
Ga5 -0.00078 0.00014 -0.00153
Ga6 0.00019 -0.00046 0.00002
Ga7 -0.00137 0.00041 0.00231
Ga8 0.00104 -0.00015 -0.02535
Ga9 -0.00072 -0.00023 0.00000
Ga10 0.01030 -0.00034 0.00811
Ga11 0.00040 -0.00030 -0.00019
Ga12 0.00084 -0.00033 0.00066
Ga13 0.00286 -0.00054 0.00185
Ga14 0.00215 0.00004 0.00192
Ga15 -0.00182 0.00034 -0.00043
Ga16 -0.00111 0.00030 0.00118
Ga17 0.00083 0.00012 -0.00065
Ga18 -0.00002 -0.00048 -0.00032
Ga19 0.00145 -0.00024 0.00065
Ga20 -0.00411 0.00017 0.00035
Ga21 0.00079 -0.00061 -0.00095
Ga22 -0.00088 0.00127 0.00041
Ga23 0.00173 -0.00060 -0.00046
Ga24 -0.00062 -0.00028 0.00039
Ga25 -0.00158 0.00017 0.00015
Ga26 -0.00175 -0.00024 0.00116
Ba1 -0.00129 -0.00008 0.00107
Ba2 0.00008 0.00019 0.00002
Ba3 0.00062 0.00010 -0.00131
Ba4 0.00021 -0.00004 -0.00032
Ba5 -0.00036 0.00055 -0.00172
Ba6 -0.00005 -0.00069 0.00055
Ta1 0.00380 0.00005 0.00167
Ta2 -0.00374 0.00200 -0.00152
Ta3 -0.00053 -0.00061 -0.00020
Ta4 -0.00605 -0.00014 -0.00256
Ta5 0.00242 -0.00018 -0.00108
Ta6 -0.00008 0.00048 -0.00041
Ta7 -0.00535 -0.00090 0.00338
Ta8 0.00484 0.00022 0.00251

Ga8 moved by 0.00224 0.00000 -0.01483
Ga1 -0.00239 -0.00007 0.00599
Ga2 0.00068 0.00022 -0.00013
Ga3 -0.00003 0.00036 0.00189
Ga4 0.00671 0.00043 -0.00834
Ga5 -0.00031 0.00013 -0.00088
Ga6 0.00016 -0.00046 -0.00033
Ga7 -0.00043 0.00040 0.00154
Ga8 -0.00260 -0.00016 0.02526
Ga9 -0.00095 -0.00022 -0.00065
Ga10 -0.01442 -0.00036 -0.00911
Ga11 0.00059 -0.00030 0.00000
Ga12 0.00107 -0.00033 0.00075
Ga13 -0.00120 -0.00055 -0.00258
Ga14 0.00156 0.00005 0.00137
Ga15 -0.00198 0.00034 -0.00039
Ga16 0.00002 0.00032 -0.00322
Ga17 0.00186 0.00011 0.00053
Ga18 -0.00027 -0.00047 -0.00086
Ga19 -0.00005 -0.00025 -0.00083
Ga20 0.00084 0.00018 -0.00240
Ga21 -0.00026 -0.00062 -0.00066
Ga22 -0.00084 0.00126 0.00077
Ga23 0.00166 -0.00060 -0.00079
Ga24 -0.00103 -0.00029 0.00082
Ga25 0.00066 0.00019 0.00047
Ga26 -0.00082 -0.00024 0.00052
Ba1 0.00114 -0.00007 -0.00078
Ba2 0.00101 0.00018 -0.00005
Ba3 0.00034 0.00012 -0.00120
Ba4 -0.00017 -0.00004 0.00002
Ba5 -0.00239 0.00053 0.00054
Ba6 -0.00009 -0.00068 0.00046
Ta1 0.00143 0.00006 0.00071
Ta2 0.00005 0.00203 0.00123
Ta3 0.00063 -0.00062 -0.00382
Ta4 0.00027 -0.00013 -0.00109
Ta5 0.00172 -0.00018 -0.00352
Ta6 -0.00019 0.00046 0.00056
Ta7 0.00446 -0.00092 -0.00312
Ta8 0.00357 0.00019 0.00132

Ga9 moved by 0.01494 -0.00135 0.00003
Ga1 -0.00054 -0.00008 0.00327
Ga2 0.00021 0.00021 -0.00017
Ga3 -0.00697 -0.00333 -0.00896
Ga4 -0.00110 0.00053 0.00127
Ga5 -0.00047 0.00013 -0.00126
Ga6 0.00020 -0.00046 -0.00017
Ga7 -0.00086 0.00040 0.00197
Ga8 -0.00004 -0.00012 -0.00002
Ga9 -0.03536 0.00635 0.02350
Ga10 -0.00189 -0.00038 -0.00006
Ga11 0.00043 -0.00028 -0.00019
Ga12 0.00085 -0.00033 0.00076
Ga13 0.00067 -0.00057 -0.00090
Ga14 0.00161 0.00004 0.00159
Ga15 -0.00178 0.00033 -0.00039
Ga16 -0.00018 0.00030 -0.00134
Ga17 0.00103 0.00009 0.00120
Ga18 -0.00032 -0.00049 -0.00057
Ga19 0.00057 -0.00050 -0.00934
Ga20 -0.00142 0.00018 -0.00073
Ga21 0.00027 -0.00062 -0.00080
Ga22 -0.00101 0.00126 0.00074
Ga23 0.02118 -0.00279 0.00243
Ga24 -0.00052 -0.00028 0.00057
Ga25 0.00408 0.00031 0.00098
Ga26 -0.00124 -0.00023 0.00084
Ba1 0.00744 0.00003 -0.00588
Ba2 0.01090 -0.00052 -0.00324
Ba3 0.00029 0.00011 -0.00126
Ba4 0.00247 -0.00014 0.00094
Ba5 -0.00286 0.00062 -0.00181
Ba6 -0.00004 -0.00068 0.00051
Ta1 0.00283 0.00007 0.00129
Ta2 -0.00194 0.00204 -0.00049
Ta3 0.00014 -0.00060 -0.00191
Ta4 -0.00269 -0.00013 -0.00181
Ta5 0.00242 -0.00019 -0.00223
Ta6 -0.00003 0.00046 0.00005
Ta7 0.00001 -0.00093 -0.00009
Ta8 0.00367 0.00018 0.00171

Ga9 moved by -0.01494 0.00135 -0.00003
Ga1 0.00184 -0.00006 0.00252
Ga2 0.00090 0.00022 -0.00008
Ga3 0.00736 0.00399 0.01105
Ga4 0.00068 0.00031 0.00102
Ga5 -0.00062 0.00013 -0.00115
Ga6 0.00016 -0.00046 -0.00012
Ga7 -0.00093 0.00040 0.00187
Ga8 -0.00106 -0.00018 -0.00041
Ga9 0.03413 -0.00689 -0.02416
Ga10 -0.00257 -0.00032 -0.00086
Ga11 0.00056 -0.00032 -0.00001
Ga12 0.00106 -0.00033 0.00065
Ga13 0.00098 -0.00052 0.00025
Ga14 0.00210 0.00005 0.00170
Ga15 -0.00202 0.00035 -0.00043
Ga16 -0.00081 0.00031 -0.00068
Ga17 0.00165 0.00015 -0.00128
Ga18 0.00000 -0.00046 -0.00062
Ga19 0.00070 0.00001 0.00926
Ga20 -0.00179 0.00016 -0.00129
Ga21 0.00025 -0.00061 -0.00082
Ga22 -0.00069 0.00128 0.00044
Ga23 -0.01817 0.00176 -0.00371
Ga24 -0.00113 -0.00030 0.00064
Ga25 -0.00499 0.00005 -0.00033
Ga26 -0.00132 -0.00024 0.00082
Ba1 -0.00779 -0.00018 0.00634
Ba2 -0.00955 0.00084 0.00309
Ba3 0.00067 0.00011 -0.00125
Ba4 -0.00244 0.00006 -0.00122
Ba5 0.00001 0.00047 0.00054
Ba6 -0.00010 -0.00069 0.00050
Ta1 0.00237 0.00004 0.00108
Ta2 -0.00177 0.00199 0.00025
Ta3 0.00001 -0.00063 -0.00207
Ta4 -0.00307 -0.00014 -0.00185
Ta5 0.00167 -0.00017 -0.00228
Ta6 -0.00021 0.00048 0.00011
Ta7 -0.00082 -0.00089 0.00037
Ta8 0.00476 0.00023 0.00212

Ga9 moved by -0.00224 0.00000 0.01483
Ga1 0.00022 -0.00007 0.00260
Ga2 0.00064 0.00022 -0.00011
Ga3 0.00314 0.00035 0.02920
Ga4 0.00100 0.00042 0.00200
Ga5 -0.00061 0.00012 -0.00119
Ga6 0.00017 -0.00046 -0.00021
Ga7 -0.00087 0.00041 0.00181
Ga8 -0.00053 -0.00015 0.00011
Ga9 0.02792 -0.00023 -0.08787
Ga10 -0.00118 -0.00036 -0.00038
Ga11 0.00038 -0.00031 -0.00003
Ga12 0.00099 -0.00032 0.00067
Ga13 0.00110 -0.00055 -0.00021
Ga14 0.00207 0.00005 0.00167
Ga15 -0.00202 0.00034 -0.00029
Ga16 -0.00063 0.00031 -0.00089
Ga17 0.00446 0.00011 -0.00033
Ga18 -0.00030 -0.00048 -0.00049
Ga19 -0.00657 -0.00024 0.04749
Ga20 -0.00172 0.00018 -0.00107
Ga21 0.00023 -0.00063 -0.00076
Ga22 -0.00087 0.00127 0.00055
Ga23 -0.00672 -0.00060 -0.00474
Ga24 -0.00055 -0.00030 0.00042
Ga25 -0.00286 0.00018 -0.00069
Ga26 -0.00134 -0.00024 0.00084
Ba1 -0.01332 -0.00007 0.01412
Ba2 -0.00543 0.00019 0.00007
Ba3 0.00063 0.00011 -0.00121
Ba4 0.00014 -0.00004 0.00102
Ba5 -0.00148 0.00054 -0.00038
Ba6 -0.00001 -0.00069 0.00046
Ta1 0.00232 0.00006 0.00109
Ta2 -0.00169 0.00201 -0.00010
Ta3 0.00000 -0.00062 -0.00200
Ta4 -0.00312 -0.00013 -0.00192
Ta5 0.00188 -0.00017 -0.00206
Ta6 -0.00010 0.00048 0.00020
Ta7 -0.00058 -0.00092 0.00071
Ta8 0.00521 0.00021 0.00191

Ga9 moved by 0.00224 0.00000 -0.01483
Ga1 0.00105 -0.00007 0.00320
Ga2 0.00045 0.00020 -0.00013
Ga3 -0.00272 0.00036 -0.02657
Ga4 -0.00141 0.00041 0.00029
Ga5 -0.00048 0.00014 -0.00122
Ga6 0.00019 -0.00046 -0.00009
Ga7 -0.00093 0.00039 0.00203
Ga8 -0.00054 -0.00016 -0.00051
Ga9 -0.03021 -0.00022 0.08937
Ga10 -0.00329 -0.00034 -0.00056
Ga11 0.00060 -0.00029 -0.00017
Ga12 0.00092 -0.00034 0.00074
Ga13 0.00056 -0.00055 -0.00045
Ga14 0.00163 0.00004 0.00162
Ga15 -0.00178 0.00034 -0.00053
Ga16 -0.00038 0.00031 -0.00114
Ga17 -0.00172 0.00012 0.00029
Ga18 0.00001 -0.00047 -0.00069
Ga19 0.00858 -0.00025 -0.05060
Ga20 -0.00151 0.00017 -0.00094
Ga21 0.00030 -0.00060 -0.00086
Ga22 -0.00084 0.00127 0.00062
Ga23 0.01030 -0.00060 0.00351
Ga24 -0.00111 -0.00028 0.00078
Ga25 0.00194 0.00018 0.00132
Ga26 -0.00122 -0.00023 0.00083
Ba1 0.01273 -0.00008 -0.01357
Ba2 0.00660 0.00019 -0.00009
Ba3 0.00034 0.00010 -0.00131
Ba4 -0.00007 -0.00004 -0.00125
Ba5 -0.00136 0.00055 -0.00087
Ba6 -0.00013 -0.00068 0.00055
Ta1 0.00287 0.00006 0.00129
Ta2 -0.00202 0.00202 -0.00014
Ta3 0.00014 -0.00061 -0.00198
Ta4 -0.00265 -0.00014 -0.00173
Ta5 0.00223 -0.00019 -0.00246
Ta6 -0.00014 0.00047 -0.00004
Ta7 -0.00020 -0.00090 -0.00042
Ta8 0.00321 0.00020 0.00192

Ga10 moved by 0.01494 -0.00135 0.00003
Ga1 0.00466 0.00015 0.00821
Ga2 0.00046 0.00021 -0.00011
Ga3 0.00014 0.00037 0.00019
Ga4 0.00477 0.00149 0.00549
Ga5 -0.00049 0.00014 -0.00125
Ga6 0.00016 -0.00046 0.00002
Ga7 -0.00124 0.00041 0.00211
Ga8 0.00110 -0.00265 0.01244
Ga9 -0.00052 -0.00026 0.00080
Ga10 -0.05912 0.00308 0.00166
Ga11 0.00037 -0.00029 -0.00004
Ga12 0.00117 -0.00034 0.00057
Ga13 -0.00012 -0.00052 -0.00205
Ga14 0.00205 0.00005 0.00144
Ga15 -0.00187 0.00034 -0.00050
Ga16 -0.00354 0.00018 -0.00316
Ga17 0.00939 -0.00028 0.00275
Ga18 -0.00012 -0.00047 -0.00072
Ga19 0.00018 -0.00023 -0.00019
Ga20 0.02528 0.00045 -0.01469
Ga21 0.00023 -0.00061 -0.00072
Ga22 -0.00094 0.00126 0.00052
Ga23 0.00028 -0.00061 -0.00367
Ga24 -0.00081 -0.00029 0.00069
Ga25 -0.00026 0.00019 0.00035
Ga26 -0.00141 -0.00018 0.00072
Ba1 0.01394 -0.00098 -0.00723
Ba2 0.00072 0.00021 -0.00004
Ba3 0.00041 0.00012 -0.00115
Ba4 0.00022 -0.00005 0.00005
Ba5 -0.00230 -0.00030 -0.00020
Ba6 -0.00013 -0.00069 0.00052
Ta1 0.00383 0.00005 0.00065
Ta2 -0.00220 0.00191 -0.00013
Ta3 0.00394 -0.00066 -0.00352
Ta4 -0.00384 -0.00014 -0.00170
Ta5 0.00229 -0.00030 -0.00205
Ta6 -0.00074 0.00048 -0.00049
Ta7 0.00353 -0.00095 0.00144
Ta8 0.00053 0.00016 0.00301

Ga10 moved by -0.01494 0.00135 -0.00003
Ga1 -0.00343 -0.00031 -0.00261
Ga2 0.00064 0.00021 -0.00014
Ga3 0.00022 0.00034 0.00212
Ga4 -0.00524 -0.00067 -0.00309
Ga5 -0.00061 0.00012 -0.00117
Ga6 0.00020 -0.00047 -0.00033
Ga7 -0.00056 0.00039 0.00173
Ga8 -0.00210 0.00248 -0.01298
Ga9 -0.00119 -0.00019 -0.00143
Ga10 0.05577 -0.00377 -0.00354
Ga11 0.00062 -0.00031 -0.00015
Ga12 0.00074 -0.00033 0.00083
Ga13 0.00174 -0.00057 0.00137
Ga14 0.00166 0.00004 0.00183
Ga15 -0.00193 0.00033 -0.00032
Ga16 0.00259 0.00044 0.00117
Ga17 -0.00625 0.00052 -0.00242
Ga18 -0.00018 -0.00048 -0.00047
Ga19 0.00121 -0.00027 -0.00001
Ga20 -0.03062 -0.00015 0.01347
Ga21 0.00031 -0.00062 -0.00089
Ga22 -0.00077 0.00128 0.00066
Ga23 0.00312 -0.00059 0.00243
Ga24 -0.00085 -0.00029 0.00053
Ga25 -0.00067 0.00017 0.00025
Ga26 -0.00111 -0.00029 0.00098
Ba1 -0.01374 0.00075 0.00728
Ba2 0.00037 0.00017 0.00001
Ba3 0.00055 0.00010 -0.00136
Ba4 -0.00016 -0.00003 -0.00037
Ba5 -0.00047 0.00139 -0.00104
Ba6 -0.00001 -0.00068 0.00049
Ta1 0.00136 0.00006 0.00170
Ta2 -0.00149 0.00212 -0.00009
Ta3 -0.00375 -0.00056 -0.00046
Ta4 -0.00191 -0.00013 -0.00194
Ta5 0.00184 -0.00005 -0.00247
Ta6 0.00050 0.00047 0.00066
Ta7 -0.00428 -0.00088 -0.00106
Ta8 0.00787 0.00025 0.00083

Ga10 moved by -0.00224 0.00000 0.01483
Ga1 0.00602 -0.00007 0.00445
Ga2 0.00075 0.00021 0.00012
Ga3 -0.00046 0.00035 0.00095
Ga4 -0.00745 0.00041 0.02233
Ga5 -0.00051 0.00014 -0.00130
Ga6 0.00019 -0.00046 -0.00026
Ga7 -0.00096 0.00040 0.00183
Ga8 0.01025 -0.00016 0.00817
Ga9 -0.00051 -0.00023 -0.00034
Ga10 0.00931 -0.00034 -0.05983
Ga11 0.00057 -0.00030 -0.00032
Ga12 0.00071 -0.00033 0.00075
Ga13 -0.00144 -0.00054 0.00054
Ga14 0.00167 0.00005 0.00124
Ga15 -0.00184 0.00034 -0.00041
Ga16 -0.00198 0.00031 -0.00150
Ga17 0.00082 0.00012 0.00383
Ga18 0.00023 -0.00047 -0.00012
Ga19 0.00127 -0.00025 -0.00084
Ga20 -0.00372 0.00017 0.00314
Ga21 0.00088 -0.00063 -0.00082
Ga22 -0.00073 0.00127 0.00068
Ga23 0.00279 -0.00061 0.00044
Ga24 -0.00035 -0.00029 0.00029
Ga25 0.00048 0.00018 0.00080
Ga26 -0.00046 -0.00023 0.00050
Ba1 -0.00645 -0.00007 0.00106
Ba2 0.00043 0.00019 0.00027
Ba3 0.00051 0.00010 -0.00141
Ba4 -0.00117 -0.00004 0.00029
Ba5 -0.00664 0.00055 0.01351
Ba6 0.00003 -0.00068 0.00043
Ta1 0.00185 0.00008 0.00175
Ta2 -0.00385 0.00203 0.00088
Ta3 -0.00462 -0.00061 0.00147
Ta4 -0.00285 -0.00014 -0.00120
Ta5 -0.00069 -0.00019 -0.00249
Ta6 0.00057 0.00046 0.00025
Ta7 0.00075 -0.00092 -0.00151
Ta8 0.00659 0.00021 0.00236

Ga10 moved by 0.00224 0.00000 -0.01483
Ga1 -0.00471 -0.00007 0.00131
Ga2 0.00035 0.00021 -0.00037
Ga3 0.00076 0.00036 0.00140
Ga4 0.00710 0.00042 -0.02155
Ga5 -0.00059 0.00012 -0.00112
Ga6 0.00017 -0.00046 -0.00004
Ga7 -0.00084 0.00040 0.00202
Ga8 -0.01180 -0.00015 -0.00864
Ga9 -0.00119 -0.00023 -0.00031
Ga10 -0.01333 -0.00036 0.05973
Ga11 0.00041 -0.00030 0.00012
Ga12 0.00121 -0.00033 0.00065
Ga13 0.00311 -0.00055 -0.00111
Ga14 0.00204 0.00004 0.00206
Ga15 -0.00197 0.00034 -0.00041
Ga16 0.00109 0.00030 -0.00050
Ga17 0.00197 0.00012 -0.00385
Ga18 -0.00053 -0.00048 -0.00107
Ga19 0.00013 -0.00024 0.00061
Ga20 -0.00002 0.00017 -0.00514
Ga21 -0.00035 -0.00060 -0.00081
Ga22 -0.00098 0.00127 0.00048
Ga23 0.00060 -0.00059 -0.00171
Ga24 -0.00130 -0.00029 0.00093
Ga25 -0.00140 0.00018 -0.00019
Ga26 -0.00211 -0.00024 0.00115
Ba1 0.00647 -0.00007 -0.00079
Ba2 0.00067 0.00018 -0.00029
Ba3 0.00046 0.00011 -0.00110
Ba4 0.00121 -0.00003 -0.00057
Ba5 0.00374 0.00054 -0.01438
Ba6 -0.00016 -0.00069 0.00059
Ta1 0.00334 0.00003 0.00061
Ta2 0.00014 0.00200 -0.00111
Ta3 0.00483 -0.00062 -0.00550
Ta4 -0.00290 -0.00013 -0.00246
Ta5 0.00481 -0.00017 -0.00200
Ta6 -0.00081 0.00049 -0.00008
Ta7 -0.00141 -0.00090 0.00186
Ta8 0.00178 0.00020 0.00157

Ga11 moved by 0.01494 -0.00135 0.00003
Ga1 0.00078 -0.00007 0.00279
Ga2 0.00094 -0.00010 -0.00958
Ga3 -0.00017 0.00034 0.00094
Ga4 -0.00043 0.00041 0.00108
Ga5 -0.00073 0.00012 -0.00100
Ga6 -0.00023 -0.00035 -0.00022
Ga7 -0.00084 0.00043 0.00125
Ga8 -0.00056 -0.00015 -0.00031
Ga9 -0.00092 -0.00022 -0.00043
Ga10 -0.00235 -0.00034 -0.00040
Ga11 -0.03674 0.00647 0.02105
Ga12 0.00167 -0.00034 0.00056
Ga13 0.00083 -0.00053 -0.00028
Ga14 0.00169 0.00005 0.00159
Ga15 -0.00283 0.00027 0.00151
Ga16 -0.00039 0.00032 -0.00107
Ga17 0.00147 0.00010 -0.00019
Ga18 -0.00787 -0.00392 -0.00906
Ga19 0.00040 -0.00024 -0.00015
Ga20 -0.00166 0.00017 -0.00104
Ga21 -0.00014 -0.00065 -0.00086
Ga22 0.02012 -0.00118 0.00381
Ga23 0.00173 -0.00061 -0.00049
Ga24 0.00365 -0.00019 0.00073
Ga25 -0.00067 0.00017 0.00057
Ga26 -0.00134 -0.00024 0.00065
Ba1 0.00020 -0.00007 0.00023
Ba2 0.00343 0.00007 0.00129
Ba3 -0.00041 0.00012 -0.00234
Ba4 0.00989 -0.00059 -0.00309
Ba5 -0.00137 0.00054 -0.00058
Ba6 0.00730 -0.00065 -0.00483
Ta1 0.00295 -0.00004 0.00105
Ta2 -0.00080 0.00202 0.00006
Ta3 0.00023 -0.00062 -0.00172
Ta4 -0.00287 -0.00011 -0.00167
Ta5 0.00184 -0.00018 -0.00234
Ta6 0.00089 0.00049 0.00029
Ta7 -0.00065 -0.00090 0.00027
Ta8 0.00397 0.00021 0.00196

Ga11 moved by -0.01494 0.00135 -0.00003
Ga1 0.00053 -0.00007 0.00301
Ga2 0.00030 0.00052 0.00920
Ga3 0.00052 0.00037 0.00134
Ga4 0.00000 0.00042 0.00123
Ga5 -0.00037 0.00014 -0.00140
Ga6 0.00061 -0.00058 -0.00006
Ga7 -0.00094 0.00037 0.00257
Ga8 -0.00052 -0.00015 -0.00012
Ga9 -0.00079 -0.00023 -0.00019
Ga10 -0.00210 -0.00036 -0.00053
Ga11 0.03711 -0.00696 -0.02127
Ga12 0.00026 -0.00033 0.00084
Ga13 0.00084 -0.00056 -0.00037
Ga14 0.00201 0.00004 0.00171
Ga15 -0.00101 0.00041 -0.00234
Ga16 -0.00061 0.00030 -0.00096
Ga17 0.00119 0.00013 0.00010
Ga18 0.00758 0.00303 0.00811
Ga19 0.00101 -0.00026 -0.00007
Ga20 -0.00155 0.00018 -0.00097
Ga21 0.00065 -0.00058 -0.00076
Ga22 -0.02143 0.00351 -0.00260
Ga23 0.00167 -0.00059 -0.00076
Ga24 -0.00530 -0.00039 0.00046
Ga25 -0.00027 0.00019 0.00008
Ga26 -0.00122 -0.00023 0.00100
Ba1 -0.00035 -0.00008 -0.00001
Ba2 -0.00232 0.00030 -0.00133
Ba3 0.00145 0.00009 -0.00012
Ba4 -0.01010 0.00056 0.00292
Ba5 -0.00143 0.00054 -0.00068
Ba6 -0.00725 -0.00072 0.00562
Ta1 0.00229 0.00015 0.00132
Ta2 -0.00292 0.00201 -0.00030
Ta3 -0.00010 -0.00061 -0.00227
Ta4 -0.00287 -0.00015 -0.00200
Ta5 0.00228 -0.00017 -0.00217
Ta6 -0.00114 0.00046 -0.00013
Ta7 -0.00015 -0.00092 0.00002
Ta8 0.00447 0.00020 0.00187

Ga11 moved by -0.00224 0.00000 0.01483
Ga1 0.00075 -0.00006 0.00289
Ga2 -0.00649 0.00020 0.04707
Ga3 0.00021 0.00035 0.00150
Ga4 -0.00019 0.00043 0.00131
Ga5 -0.00069 0.00014 -0.00129
Ga6 0.00041 -0.00046 0.00071
Ga7 -0.00125 0.00041 0.00217
Ga8 -0.00044 -0.00016 -0.00028
Ga9 -0.00092 -0.00022 -0.00024
Ga10 -0.00215 -0.00035 -0.00068
Ga11 0.02755 -0.00030 -0.08488
Ga12 0.00126 -0.00033 0.00183
Ga13 0.00089 -0.00055 -0.00039
Ga14 0.00202 0.00004 0.00152
Ga15 0.00189 0.00035 -0.00044
Ga16 -0.00054 0.00030 -0.00079
Ga17 0.00113 0.00012 0.00026
Ga18 0.00187 -0.00048 0.02498
Ga19 0.00053 -0.00024 -0.00010
Ga20 -0.00157 0.00018 -0.00095
Ga21 0.00075 -0.00063 -0.00069
Ga22 -0.00786 0.00127 -0.00235
Ga23 0.00158 -0.00059 -0.00083
Ga24 -0.00304 -0.00028 0.00032
Ga25 0.00017 0.00017 -0.00011
Ga26 -0.00143 -0.00024 0.00073
Ba1 -0.00018 -0.00008 0.00001
Ba2 0.00039 0.00019 0.00089
Ba3 0.00075 0.00011 -0.00134
Ba4 -0.00609 -0.00004 -0.00018
Ba5 -0.00131 0.00054 -0.00059
Ba6 -0.01098 -0.00068 0.01207
Ta1 0.00383 0.00005 0.00167
Ta2 -0.00233 0.00204 -0.00003
Ta3 -0.00010 -0.00060 -0.00217
Ta4 -0.00327 -0.00012 -0.00159
Ta5 0.00240 -0.00019 -0.00224
Ta6 -0.00144 0.00046 0.00002
Ta7 -0.00045 -0.00091 -0.00008
Ta8 0.00437 0.00018 0.00231

Ga11 moved by 0.00224 0.00000 -0.01483
Ga1 0.00054 -0.00008 0.00290
Ga2 0.00703 0.00022 -0.04458
Ga3 0.00011 0.00036 0.00076
Ga4 -0.00023 0.00040 0.00099
Ga5 -0.00043 0.00012 -0.00113
Ga6 -0.00008 -0.00046 -0.00100
Ga7 -0.00055 0.00040 0.00166
Ga8 -0.00064 -0.00015 -0.00015
Ga9 -0.00077 -0.00023 -0.00038
Ga10 -0.00229 -0.00035 -0.00024
Ga11 -0.02591 -0.00030 0.08263
Ga12 0.00068 -0.00034 -0.00039
Ga13 0.00079 -0.00054 -0.00027
Ga14 0.00169 0.00005 0.00178
Ga15 -0.00574 0.00033 -0.00044
Ga16 -0.00046 0.00031 -0.00123
Ga17 0.00154 0.00012 -0.00035
Ga18 -0.00230 -0.00047 -0.02650
Ga19 0.00088 -0.00025 -0.00012
Ga20 -0.00164 0.00017 -0.00106
Ga21 -0.00021 -0.00061 -0.00093
Ga22 0.00598 0.00127 0.00356
Ga23 0.00183 -0.00060 -0.00040
Ga24 0.00136 -0.00029 0.00090
Ga25 -0.00110 0.00018 0.00078
Ga26 -0.00114 -0.00024 0.00092
Ba1 0.00003 -0.00006 0.00022
Ba2 0.00068 0.00018 -0.00098
Ba3 0.00023 0.00010 -0.00118
Ba4 0.00605 -0.00003 -0.00011
Ba5 -0.00150 0.00055 -0.00067
Ba6 0.01124 -0.00068 -0.01136
Ta1 0.00144 0.00006 0.00072
Ta2 -0.00141 0.00199 -0.00021
Ta3 0.00023 -0.00063 -0.00182
Ta4 -0.00249 -0.00015 -0.00206
Ta5 0.00173 -0.00017 -0.00226
Ta6 0.00115 0.00048 0.00015
Ta7 -0.00034 -0.00091 0.00036
Ta8 0.00407 0.00023 0.00154

Ga12 moved by 0.01494 -0.00135 0.00003
Ga1 0.00070 -0.00006 0.00277
Ga2 -0.00003 0.00028 -0.00022
Ga3 0.00010 0.00035 0.00103
Ga4 -0.00039 0.00043 0.00140
Ga5 0.02397 -0.00438 0.00495
Ga6 0.00517 -0.00051 -0.00036
Ga7 -0.00034 0.00013 0.00327
Ga8 -0.00069 -0.00016 -0.00035
Ga9 -0.00095 -0.00022 -0.00030
Ga10 -0.00201 -0.00036 -0.00068
Ga11 0.00120 -0.00030 0.00031
Ga12 -0.09365 0.00635 -0.00860
Ga13 0.00095 -0.00050 0.00010
Ga14 0.00204 0.00005 0.00233
Ga15 0.00507 -0.00007 0.00372
Ga16 -0.00063 0.00026 -0.00122
Ga17 0.00127 0.00012 0.00002
Ga18 -0.00050 -0.00047 -0.00193
Ga19 0.00053 -0.00023 -0.00007
Ga20 -0.00181 0.00017 -0.00140
Ga21 -0.00025 -0.00053 -0.00287
Ga22 -0.00173 0.00122 -0.00207
Ga23 0.00178 -0.00060 -0.00072
Ga24 -0.00067 -0.00035 0.00129
Ga25 -0.00024 0.00016 0.00044
Ga26 -0.00083 -0.00024 -0.00063
Ba1 -0.00008 -0.00008 0.00012
Ba2 0.00042 0.00017 0.00028
Ba3 -0.00188 -0.00054 0.00251
Ba4 0.00008 0.00000 0.00000
Ba5 -0.00134 0.00054 -0.00063
Ba6 0.01683 -0.00196 -0.00847
Ta1 0.01316 0.00017 0.01353
Ta2 -0.00033 0.00206 0.00187
Ta3 0.00007 -0.00067 -0.00181
Ta4 -0.00045 -0.00011 -0.00499
Ta5 0.00606 -0.00007 -0.00193
Ta6 0.02523 0.00062 -0.00124
Ta7 -0.00124 -0.00086 -0.00026
Ta8 0.00540 0.00020 0.00081

Ga12 moved by -0.01494 0.00135 -0.00003
Ga1 0.00060 -0.00009 0.00302
Ga2 0.00111 0.00014 -0.00004
Ga3 0.00021 0.00036 0.00124
Ga4 -0.00003 0.00041 0.00090
Ga5 -0.02487 0.00429 -0.00720
Ga6 -0.00478 -0.00042 0.00008
Ga7 -0.00147 0.00067 0.00047
Ga8 -0.00039 -0.00014 -0.00007
Ga9 -0.00074 -0.00023 -0.00033
Ga10 -0.00243 -0.00033 -0.00024
Ga11 -0.00021 -0.00030 -0.00050
Ga12 0.09353 -0.00677 0.00976
Ga13 0.00074 -0.00059 -0.00075
Ga14 0.00167 0.00004 0.00098
Ga15 -0.00926 0.00075 -0.00489
Ga16 -0.00038 0.00036 -0.00079
Ga17 0.00139 0.00011 -0.00011
Ga18 0.00024 -0.00048 0.00072
Ga19 0.00087 -0.00026 -0.00015
Ga20 -0.00138 0.00018 -0.00061
Ga21 0.00080 -0.00069 0.00126
Ga22 -0.00001 0.00132 0.00322
Ga23 0.00163 -0.00060 -0.00052
Ga24 -0.00104 -0.00023 -0.00007
Ga25 -0.00070 0.00019 0.00021
Ga26 -0.00174 -0.00023 0.00226
Ba1 -0.00007 -0.00007 0.00011
Ba2 0.00067 0.00020 -0.00031
Ba3 0.00279 0.00075 -0.00485
Ba4 -0.00002 -0.00007 -0.00029
Ba5 -0.00147 0.00054 -0.00063
Ba6 -0.01739 0.00069 0.00973
Ta1 -0.00743 -0.00005 -0.01068
Ta2 -0.00345 0.00197 -0.00211
Ta3 0.00003 -0.00057 -0.00216
Ta4 -0.00512 -0.00016 0.00137
Ta5 -0.00191 -0.00028 -0.00254
Ta6 -0.02345 0.00034 0.00099
Ta7 0.00042 -0.00096 0.00053
Ta8 0.00306 0.00021 0.00297

Ga12 moved by -0.00224 0.00000 0.01483
Ga1 0.00096 -0.00006 0.00293
Ga2 -0.00102 0.00021 -0.00022
Ga3 0.00022 0.00037 0.00114
Ga4 -0.00018 0.00041 0.00107
Ga5 0.00119 0.00012 -0.00471
Ga6 -0.00573 -0.00048 0.01921
Ga7 -0.00029 0.00042 0.00661
Ga8 -0.00047 -0.00014 -0.00023
Ga9 -0.00078 -0.00022 -0.00035
Ga10 -0.00238 -0.00036 -0.00040
Ga11 0.00025 -0.00030 0.00094
Ga12 0.00630 -0.00032 -0.05747
Ga13 0.00063 -0.00056 -0.00041
Ga14 0.00206 0.00004 0.00114
Ga15 -0.00119 0.00034 0.00372
Ga16 0.00010 0.00031 -0.00107
Ga17 0.00132 0.00012 0.00000
Ga18 -0.00024 -0.00049 -0.00088
Ga19 0.00074 -0.00026 -0.00005
Ga20 -0.00142 0.00017 -0.00070
Ga21 -0.00253 -0.00062 0.00125
Ga22 -0.00050 0.00128 0.00009
Ga23 0.00174 -0.00062 -0.00081
Ga24 -0.00091 -0.00030 -0.00017
Ga25 -0.00048 0.00020 0.00031
Ga26 -0.00220 -0.00025 0.00113
Ba1 -0.00004 -0.00007 0.00014
Ba2 0.00007 0.00019 0.00043
Ba3 0.00039 0.00010 0.01457
Ba4 0.00026 -0.00003 0.00015
Ba5 -0.00146 0.00055 -0.00071
Ba6 -0.00966 -0.00069 0.00046
Ta1 0.01717 0.00004 0.01182
Ta2 -0.00164 0.00204 -0.00058
Ta3 -0.00029 -0.00061 -0.00204
Ta4 -0.00025 -0.00012 0.00061
Ta5 -0.00235 -0.00018 -0.00364
Ta6 -0.00187 0.00047 0.00551
Ta7 -0.00110 -0.00092 -0.00009
Ta8 0.00555 0.00021 0.00133

Ga12 moved by 0.00224 0.00000 -0.01483
Ga1 0.00034 -0.00008 0.00287
Ga2 0.00213 0.00021 -0.00004
Ga3 0.00010 0.00034 0.00113
Ga4 -0.00024 0.00042 0.00123
Ga5 -0.00254 0.00014 0.00227
Ga6 0.00569 -0.00045 -0.01791
Ga7 -0.00155 0.00039 -0.00271
Ga8 -0.00061 -0.00016 -0.00020
Ga9 -0.00091 -0.00023 -0.00028
Ga10 -0.00206 -0.00033 -0.00053
Ga11 0.00075 -0.00030 -0.00113
Ga12 -0.00380 -0.00035 0.05751
Ga13 0.00104 -0.00054 -0.00023
Ga14 0.00167 0.00005 0.00217
Ga15 -0.00278 0.00034 -0.00461
Ga16 -0.00110 0.00031 -0.00095
Ga17 0.00135 0.00011 -0.00010
Ga18 -0.00006 -0.00046 -0.00031
Ga19 0.00066 -0.00023 -0.00016
Ga20 -0.00178 0.00017 -0.00132
Ga21 0.00307 -0.00061 -0.00291
Ga22 -0.00122 0.00126 0.00109
Ga23 0.00167 -0.00058 -0.00043
Ga24 -0.00075 -0.00028 0.00140
Ga25 -0.00045 0.00016 0.00035
Ga26 -0.00037 -0.00022 0.00052
Ba1 -0.00012 -0.00007 0.00009
Ba2 0.00105 0.00019 -0.00045
Ba3 0.00050 0.00011 -0.01755
Ba4 -0.00021 -0.00005 -0.00044
Ba5 -0.00136 0.00054 -0.00055
Ba6 0.00935 -0.00068 0.00053
Ta1 -0.01149 0.00007 -0.00920
Ta2 -0.00208 0.00199 0.00037
Ta3 0.00040 -0.00062 -0.00191
Ta4 -0.00549 -0.00015 -0.00428
Ta5 0.00646 -0.00018 -0.00085
Ta6 0.00161 0.00047 -0.00528
Ta7 0.00028 -0.00090 0.00037
Ta8 0.00286 0.00020 0.00247

Ga13 moved by 0.01494 -0.00135 0.00003
Ga1 -0.00350 0.00048 -0.00317
Ga2 0.00060 0.00022 -0.00014
Ga3 0.00123 0.00037 0.00155
Ga4 0.01798 0.00038 0.00879
Ga5 -0.00049 0.00012 -0.00090
Ga6 -0.00016 -0.00048 -0.00023
Ga7 -0.00135 0.00035 0.00171
Ga8 -0.00032 -0.00023 0.00188
Ga9 -0.00100 -0.00024 -0.00008
Ga10 -0.00313 -0.00032 -0.00288
Ga11 0.00049 -0.00030 -0.00005
Ga12 0.00106 -0.00029 0.00051
Ga13 -0.08453 0.00489 0.00227
Ga14 0.00145 0.00016 0.00052
Ga15 -0.00198 0.00034 -0.00038
Ga16 0.00642 -0.00121 -0.00910
Ga17 0.00270 0.00006 0.00055
Ga18 -0.00018 -0.00048 -0.00080
Ga19 0.00071 -0.00023 -0.00017
Ga20 -0.00471 0.00029 -0.00291
Ga21 -0.00064 -0.00057 0.00005
Ga22 -0.00081 0.00126 0.00068
Ga23 0.00034 -0.00062 0.00009
Ga24 -0.00096 -0.00030 0.00077
Ga25 -0.00126 0.00013 -0.00035
Ga26 -0.00013 -0.00013 0.00001
Ba1 -0.00044 -0.00015 -0.00061
Ba2 0.00076 0.00018 0.00032
Ba3 0.00014 0.00008 -0.00128
Ba4 0.00031 -0.00004 -0.00052
Ba5 0.01527 -0.00010 -0.00567
Ba6 -0.00004 -0.00069 0.00062
Ta1 0.00343 -0.00003 0.00155
Ta2 0.00042 0.00217 0.00173
Ta3 0.01722 -0.00529 0.01440
Ta4 -0.00403 0.00012 -0.00045
Ta5 0.04301 0.00066 -0.00987
Ta6 -0.00232 0.00040 0.00041
Ta7 -0.00390 -0.00073 0.00190
Ta8 0.00234 -0.00026 -0.00073

Ga13 moved by -0.01494 0.00135 -0.00003
Ga1 0.00492 -0.00063 0.00892
Ga2 0.00050 0.00020 -0.00011
Ga3 -0.00091 0.00034 0.00072
Ga4 -0.01781 0.00046 -0.00570
Ga5 -0.00060 0.00014 -0.00153
Ga6 0.00052 -0.00044 -0.00006
Ga7 -0.00044 0.00045 0.00214
Ga8 -0.00078 -0.00007 -0.00229
Ga9 -0.00069 -0.00021 -0.00057
Ga10 -0.00127 -0.00037 0.00198
Ga11 0.00050 -0.00030 -0.00015
Ga12 0.00085 -0.00038 0.00090
Ga13 0.08704 -0.00626 -0.00409
Ga14 0.00222 -0.00007 0.00278
Ga15 -0.00182 0.00033 -0.00044
Ga16 -0.00742 0.00191 0.00723
Ga17 -0.00005 0.00017 -0.00063
Ga18 -0.00013 -0.00047 -0.00038
Ga19 0.00069 -0.00026 -0.00003
Ga20 0.00144 0.00006 0.00116
Ga21 0.00116 -0.00066 -0.00168
Ga22 -0.00089 0.00128 0.00049
Ga23 0.00309 -0.00058 -0.00130
Ga24 -0.00069 -0.00028 0.00044
Ga25 0.00035 0.00023 0.00101
Ga26 -0.00245 -0.00034 0.00167
Ba1 0.00032 0.00000 0.00086
Ba2 0.00032 0.00019 -0.00035
Ba3 0.00083 0.00013 -0.00123
Ba4 -0.00027 -0.00004 0.00023
Ba5 -0.01760 0.00112 0.00421
Ba6 -0.00010 -0.00068 0.00038
Ta1 0.00179 0.00015 0.00082
Ta2 -0.00413 0.00185 -0.00200
Ta3 -0.01699 0.00433 -0.01867
Ta4 -0.00176 -0.00039 -0.00320
Ta5 -0.04090 -0.00106 0.00579
Ta6 0.00205 0.00055 -0.00026
Ta7 0.00307 -0.00109 -0.00153
Ta8 0.00601 0.00068 0.00448

Ga13 moved by -0.00224 0.00000 0.01483
Ga1 -0.00608 -0.00007 0.02216
Ga2 0.00059 0.00022 -0.00015
Ga3 -0.00034 0.00035 0.00170
Ga4 0.01105 0.00043 0.01274
Ga5 -0.00067 0.00012 -0.00159
Ga6 0.00031 -0.00046 0.00013
Ga7 -0.00079 0.00040 0.00218
Ga8 0.00009 -0.00015 0.00182
Ga9 -0.00140 -0.00022 -0.00032
Ga10 -0.00376 -0.00037 0.00047
Ga11 0.00054 -0.00031 -0.00016
Ga12 0.00137 -0.00033 0.00070
Ga13 0.01704 -0.00054 -0.08533
Ga14 0.00218 0.00004 0.00247
Ga15 -0.00205 0.00033 -0.00032
Ga16 -0.00579 0.00031 0.00417
Ga17 0.00099 0.00012 -0.00098
Ga18 -0.00024 -0.00047 -0.00063
Ga19 -0.00009 -0.00024 -0.00060
Ga20 -0.00762 0.00018 0.03224
Ga21 -0.00001 -0.00061 -0.00104
Ga22 -0.00093 0.00128 0.00047
Ga23 0.00149 -0.00059 -0.00250
Ga24 -0.00083 -0.00029 0.00061
Ga25 0.00037 0.00018 0.00007
Ga26 -0.00033 -0.00024 -0.00019
Ba1 -0.00226 -0.00007 -0.00041
Ba2 0.00083 0.00019 -0.00029
Ba3 0.00089 0.00011 -0.00112
Ba4 -0.00052 -0.00005 0.00034
Ba5 -0.00550 0.00053 -0.00217
Ba6 -0.00006 -0.00069 0.00052
Ta1 0.00265 0.00003 -0.00031
Ta2 -0.00310 0.00202 0.00036
Ta3 0.00870 -0.00061 0.01141
Ta4 -0.00040 -0.00012 -0.00293
Ta5 -0.01185 -0.00018 -0.00014
Ta6 -0.00240 0.00048 0.00110
Ta7 0.00183 -0.00091 0.00334
Ta8 0.00609 0.00020 0.00218

Ga13 moved by 0.00224 0.00000 -0.01483
Ga1 0.00704 -0.00007 -0.01523
Ga2 0.00051 0.00021 -0.00009
Ga3 0.00064 0.00036 0.00060
Ga4 -0.01093 0.00041 -0.01013
Ga5 -0.00042 0.00014 -0.00083
Ga6 0.00005 -0.00047 -0.00043
Ga7 -0.00102 0.00040 0.00166
Ga8 -0.00121 -0.00015 -0.00218
Ga9 -0.00030 -0.00023 -0.00032
Ga10 -0.00064 -0.00033 -0.00140
Ga11 0.00045 -0.00029 -0.00004
Ga12 0.00055 -0.00034 0.00070
Ga13 -0.01539 -0.00055 0.08591
Ga14 0.00151 0.00005 0.00081
Ga15 -0.00175 0.00034 -0.00049
Ga16 0.00457 0.00031 -0.00617
Ga17 0.00168 0.00012 0.00089
Ga18 -0.00005 -0.00048 -0.00056
Ga19 0.00149 -0.00025 0.00037
Ga20 0.00480 0.00017 -0.03672
Ga21 0.00053 -0.00063 -0.00059
Ga22 -0.00079 0.00126 0.00070
Ga23 0.00194 -0.00061 0.00124
Ga24 -0.00082 -0.00028 0.00060
Ga25 -0.00128 0.00017 0.00058
Ga26 -0.00222 -0.00023 0.00182
Ba1 0.00209 -0.00007 0.00067
Ba2 0.00026 0.00019 0.00027
Ba3 0.00008 0.00010 -0.00139
Ba4 0.00057 -0.00002 -0.00063
Ba5 0.00271 0.00055 0.00093
Ba6 -0.00008 -0.00068 0.00049
Ta1 0.00259 0.00008 0.00269
Ta2 -0.00060 0.00201 -0.00054
Ta3 -0.00871 -0.00062 -0.01564
Ta4 -0.00537 -0.00015 -0.00069
Ta5 0.01608 -0.00018 -0.00443
Ta6 0.00211 0.00047 -0.00098
Ta7 -0.00289 -0.00091 -0.00307
Ta8 0.00223 0.00021 0.00164

Ga14 moved by 0.01494 -0.00135 0.00003
Ga1 0.00125 -0.00007 0.00330
Ga2 0.00035 0.00022 -0.00023
Ga3 0.00019 0.00036 0.00125
Ga4 0.00022 0.00040 0.00139
Ga5 0.00518 0.00024 -0.00641
Ga6 -0.00018 -0.00046 0.00028
Ga7 -0.00058 0.00044 0.00169
Ga8 -0.00104 -0.00018 0.00001
Ga9 -0.00109 -0.00023 -0.00013
Ga10 -0.00203 -0.00034 -0.00061
Ga11 0.00033 -0.00031 0.00005
Ga12 0.00114 -0.00033 0.00093
Ga13 0.00045 -0.00044 -0.00002
Ga14 -0.13666 0.01362 0.04094
Ga15 -0.00219 0.00035 -0.00011
Ga16 0.00288 0.00020 0.00207
Ga17 0.00108 0.00012 -0.00046
Ga18 0.00011 -0.00047 -0.00054
Ga19 0.00070 -0.00025 -0.00036
Ga20 -0.00016 0.00027 -0.00224
Ga21 0.00292 -0.00097 0.00113
Ga22 -0.00081 0.00127 0.00074
Ga23 0.00157 -0.00059 -0.00070
Ga24 -0.00062 -0.00029 0.00056
Ga25 -0.00048 0.00019 0.00028
Ga26 -0.00274 -0.00017 0.00181
Ba1 0.00009 -0.00008 0.00016
Ba2 0.00044 0.00018 0.00003
Ba3 0.00070 0.00009 0.00009
Ba4 0.00013 -0.00004 -0.00012
Ba5 -0.00165 0.00052 -0.00100
Ba6 0.00052 -0.00071 0.00037
Ta1 0.00318 0.00011 -0.00220
Ta2 -0.00233 0.00216 -0.00332
Ta3 0.07342 -0.00086 -0.01134
Ta4 -0.00727 -0.00018 -0.01777
Ta5 0.00899 -0.00362 0.01231
Ta6 0.03534 -0.00511 -0.00363
Ta7 -0.00079 -0.00075 -0.00129
Ta8 0.01947 -0.00428 -0.01688

Ga14 moved by -0.01494 0.00135 -0.00003
Ga1 0.00004 -0.00007 0.00249
Ga2 0.00075 0.00021 -0.00002
Ga3 0.00013 0.00035 0.00102
Ga4 -0.00064 0.00043 0.00092
Ga5 -0.00633 0.00002 0.00399
Ga6 0.00054 -0.00046 -0.00059
Ga7 -0.00121 0.00037 0.00218
Ga8 -0.00006 -0.00013 -0.00043
Ga9 -0.00060 -0.00022 -0.00050
Ga10 -0.00242 -0.00035 -0.00030
Ga11 0.00065 -0.00029 -0.00024
Ga12 0.00078 -0.00034 0.00048
Ga13 0.00123 -0.00065 -0.00059
Ga14 0.13673 -0.01364 -0.03732
Ga15 -0.00161 0.00032 -0.00071
Ga16 -0.00383 0.00043 -0.00405
Ga17 0.00159 0.00011 0.00037
Ga18 -0.00041 -0.00048 -0.00065
Ga19 0.00069 -0.00024 0.00014
Ga20 -0.00304 0.00008 0.00019
Ga21 -0.00241 -0.00025 -0.00274
Ga22 -0.00090 0.00126 0.00044
Ga23 0.00184 -0.00060 -0.00053
Ga24 -0.00103 -0.00028 0.00065
Ga25 -0.00044 0.00017 0.00037
Ga26 0.00019 -0.00030 -0.00015
Ba1 -0.00024 -0.00006 0.00007
Ba2 0.00065 0.00019 -0.00005
Ba3 0.00030 0.00012 -0.00260
Ba4 -0.00008 -0.00003 -0.00017
Ba5 -0.00118 0.00057 -0.00027
Ba6 -0.00066 -0.00066 0.00063
Ta1 0.00204 0.00001 0.00460
Ta2 -0.00132 0.00187 0.00326
Ta3 -0.06906 -0.00031 0.00675
Ta4 0.00169 -0.00011 0.01407
Ta5 -0.00513 0.00311 -0.01662
Ta6 -0.03616 0.00655 0.00415
Ta7 -0.00007 -0.00108 0.00150
Ta8 -0.01101 0.00442 0.02027

Ga14 moved by -0.00224 0.00000 0.01483
Ga1 0.00031 -0.00007 0.00325
Ga2 0.00065 0.00022 -0.00004
Ga3 0.00033 0.00035 0.00095
Ga4 -0.00065 0.00041 0.00083
Ga5 -0.00173 0.00013 0.00024
Ga6 -0.00008 -0.00046 0.00011
Ga7 -0.00067 0.00041 0.00258
Ga8 0.00002 -0.00014 0.00010
Ga9 -0.00087 -0.00022 -0.00033
Ga10 -0.00244 -0.00035 -0.00087
Ga11 0.00046 -0.00030 -0.00026
Ga12 0.00161 -0.00033 0.00026
Ga13 -0.00023 -0.00055 0.00029
Ga14 0.06156 0.00005 -0.18001
Ga15 -0.00181 0.00033 -0.00036
Ga16 0.00314 0.00031 0.00114
Ga17 0.00170 0.00012 0.00011
Ga18 -0.00012 -0.00047 -0.00058
Ga19 0.00032 -0.00025 -0.00010
Ga20 -0.00221 0.00017 -0.00120
Ga21 0.00426 -0.00062 0.00259
Ga22 -0.00070 0.00127 0.00040
Ga23 0.00181 -0.00060 -0.00091
Ga24 -0.00092 -0.00029 0.00064
Ga25 -0.00022 0.00018 0.00050
Ga26 -0.00280 -0.00023 0.00276
Ba1 -0.00016 -0.00007 0.00014
Ba2 0.00039 0.00019 -0.00008
Ba3 0.00016 0.00011 -0.00267
Ba4 -0.00032 -0.00004 -0.00017
Ba5 -0.00091 0.00055 -0.00054
Ba6 -0.00011 -0.00068 0.00072
Ta1 0.00148 0.00006 0.00307
Ta2 0.00025 0.00200 0.06582
Ta3 -0.01743 -0.00062 0.00006
Ta4 -0.01958 -0.00013 0.07153
Ta5 0.01294 -0.00017 0.01362
Ta6 -0.01263 0.00046 -0.00176
Ta7 -0.00388 -0.00091 -0.00099
Ta8 -0.02096 0.00020 0.01917

Ga14 moved by 0.00224 0.00000 -0.01483
Ga1 0.00098 -0.00007 0.00255
Ga2 0.00045 0.00021 -0.00020
Ga3 -0.00001 0.00036 0.00133
Ga4 0.00021 0.00042 0.00147
Ga5 0.00063 0.00013 -0.00271
Ga6 0.00043 -0.00047 -0.00041
Ga7 -0.00117 0.00040 0.00124
Ga8 -0.00111 -0.00016 -0.00052
Ga9 -0.00083 -0.00023 -0.00030
Ga10 -0.00199 -0.00034 -0.00004
Ga11 0.00053 -0.00030 0.00007
Ga12 0.00032 -0.00033 0.00115
Ga13 0.00191 -0.00055 -0.00094
Ga14 -0.05792 0.00004 0.18355
Ga15 -0.00199 0.00034 -0.00045
Ga16 -0.00404 0.00031 -0.00311
Ga17 0.00096 0.00012 -0.00020
Ga18 -0.00019 -0.00047 -0.00061
Ga19 0.00108 -0.00024 -0.00012
Ga20 -0.00100 0.00018 -0.00080
Ga21 -0.00376 -0.00061 -0.00425
Ga22 -0.00100 0.00127 0.00077
Ga23 0.00160 -0.00060 -0.00031
Ga24 -0.00073 -0.00028 0.00057
Ga25 -0.00070 0.00018 0.00016
Ga26 0.00026 -0.00024 -0.00105
Ba1 0.00000 -0.00008 0.00009
Ba2 0.00070 0.00019 0.00006
Ba3 0.00080 0.00011 0.00015
Ba4 0.00036 -0.00004 -0.00013
Ba5 -0.00191 0.00054 -0.00072
Ba6 -0.00004 -0.00068 0.00030
Ta1 0.00368 0.00006 -0.00072
Ta2 -0.00390 0.00202 -0.07036
Ta3 0.01757 -0.00061 -0.00385
Ta4 0.01281 -0.00014 -0.07112
Ta5 -0.00852 -0.00019 -0.01795
Ta6 0.01244 0.00048 0.00179
Ta7 0.00317 -0.00091 0.00125
Ta8 0.02991 0.00021 -0.01559

Ga15 moved by 0.01494 -0.00135 0.00003
Ga1 0.00046 -0.00009 0.00279
Ga2 0.01844 -0.00202 0.01019
Ga3 -0.00009 0.00035 0.00094
Ga4 -0.00027 0.00042 0.00095
Ga5 -0.00061 0.00014 -0.00220
Ga6 -0.00014 -0.00049 -0.00150
Ga7 -0.00062 0.00033 0.00192
Ga8 -0.00049 -0.00015 -0.00013
Ga9 -0.00073 -0.00023 -0.00042
Ga10 -0.00219 -0.00034 -0.00040
Ga11 -0.00039 -0.00037 0.00360
Ga12 0.00834 -0.00074 0.00277
Ga13 0.00076 -0.00053 -0.00048
Ga14 0.00156 0.00006 0.00170
Ga15 -0.08855 0.00423 0.02215
Ga16 -0.00069 0.00031 -0.00094
Ga17 0.00137 0.00011 -0.00030
Ga18 0.00135 -0.00057 -0.00167
Ga19 0.00080 -0.00026 -0.00004
Ga20 -0.00175 0.00016 -0.00091
Ga21 0.00043 -0.00063 -0.00036
Ga22 0.00298 0.00138 -0.00202
Ga23 0.00178 -0.00059 -0.00038
Ga24 0.03561 0.00042 -0.01965
Ga25 -0.00087 0.00018 0.00046
Ga26 -0.00102 -0.00023 0.00114
Ba1 -0.00001 -0.00008 0.00023
Ba2 0.00289 0.00026 0.00028
Ba3 0.01959 -0.00112 -0.01168
Ba4 0.00145 -0.00002 0.00017
Ba5 -0.00150 0.00056 -0.00052
Ba6 -0.00231 -0.00122 0.00034
Ta1 0.00035 -0.00003 -0.00079
Ta2 -0.00231 0.00201 -0.00046
Ta3 0.00018 -0.00061 -0.00215
Ta4 -0.00341 -0.00013 -0.00203
Ta5 0.00151 -0.00016 -0.00236
Ta6 0.00299 0.00041 -0.00046
Ta7 0.00036 -0.00094 0.00014
Ta8 0.00478 0.00023 0.00209

Ga15 moved by -0.01494 0.00135 -0.00003
Ga1 0.00084 -0.00006 0.00300
Ga2 -0.01770 0.00264 -0.01066
Ga3 0.00043 0.00036 0.00133
Ga4 -0.00015 0.00042 0.00135
Ga5 -0.00048 0.00012 -0.00021
Ga6 0.00052 -0.00044 0.00118
Ga7 -0.00119 0.00048 0.00190
Ga8 -0.00059 -0.00015 -0.00030
Ga9 -0.00097 -0.00022 -0.00021
Ga10 -0.00225 -0.00035 -0.00053
Ga11 0.00144 -0.00023 -0.00382
Ga12 -0.00600 0.00007 -0.00103
Ga13 0.00091 -0.00056 -0.00016
Ga14 0.00214 0.00004 0.00159
Ga15 0.08610 -0.00363 -0.02402
Ga16 -0.00032 0.00031 -0.00108
Ga17 0.00130 0.00013 0.00021
Ga18 -0.00177 -0.00038 0.00045
Ga19 0.00060 -0.00023 -0.00019
Ga20 -0.00146 0.00019 -0.00110
Ga21 0.00007 -0.00060 -0.00126
Ga22 -0.00476 0.00116 0.00331
Ga23 0.00163 -0.00061 -0.00086
Ga24 -0.03906 -0.00105 0.02201
Ga25 -0.00003 0.00018 0.00019
Ga26 -0.00156 -0.00024 0.00051
Ba1 -0.00014 -0.00007 0.00000
Ba2 -0.00184 0.00012 -0.00027
Ba3 -0.01819 0.00125 0.00894
Ba4 -0.00147 -0.00006 -0.00049
Ba5 -0.00131 0.00053 -0.00073
Ba6 0.00221 -0.00013 0.00064
Ta1 0.00491 0.00014 0.00315
Ta2 -0.00141 0.00202 0.00022
Ta3 -0.00005 -0.00063 -0.00184
Ta4 -0.00233 -0.00014 -0.00162
Ta5 0.00260 -0.00020 -0.00214
Ta6 -0.00318 0.00054 0.00062
Ta7 -0.00115 -0.00088 0.00015
Ta8 0.00366 0.00018 0.00175

Ga15 moved by -0.00224 0.00000 0.01483
Ga1 0.00087 -0.00006 0.00297
Ga2 0.00094 0.00021 -0.00172
Ga3 0.00048 0.00036 0.00128
Ga4 -0.00019 0.00041 0.00143
Ga5 -0.00139 0.00012 -0.00103
Ga6 0.00056 -0.00046 0.00052
Ga7 -0.00125 0.00040 0.00203
Ga8 -0.00063 -0.00015 -0.00026
Ga9 -0.00085 -0.00023 -0.00018
Ga10 -0.00231 -0.00034 -0.00049
Ga11 0.00254 -0.00030 -0.00034
Ga12 0.00423 -0.00033 0.00526
Ga13 0.00087 -0.00056 -0.00021
Ga14 0.00220 0.00005 0.00173
Ga15 0.03415 0.00034 -0.06789
Ga16 -0.00050 0.00030 -0.00098
Ga17 0.00129 0.00013 0.00011
Ga18 -0.00074 -0.00048 0.00228
Ga19 0.00053 -0.00023 -0.00028
Ga20 -0.00131 0.00017 -0.00118
Ga21 0.00094 -0.00061 -0.00118
Ga22 -0.00838 0.00126 0.03321
Ga23 0.00166 -0.00059 -0.00064
Ga24 -0.01477 -0.00028 0.01300
Ga25 0.00035 0.00017 0.00033
Ga26 -0.00076 -0.00024 0.00101
Ba1 -0.00026 -0.00007 -0.00008
Ba2 -0.00122 0.00019 0.00044
Ba3 -0.01053 0.00011 -0.00064
Ba4 -0.00131 -0.00004 0.00023
Ba5 -0.00124 0.00053 -0.00078
Ba6 -0.00231 -0.00068 0.01601
Ta1 0.00084 0.00005 0.00075
Ta2 -0.00153 0.00200 -0.00013
Ta3 -0.00025 -0.00062 -0.00155
Ta4 -0.00328 -0.00014 -0.00198
Ta5 0.00245 -0.00018 -0.00227
Ta6 -0.00249 0.00048 -0.00071
Ta7 -0.00076 -0.00089 0.00015
Ta8 0.00338 0.00020 0.00178

Ga15 moved by 0.00224 0.00000 -0.01483
Ga1 0.00043 -0.00008 0.00282
Ga2 0.00030 0.00022 0.00142
Ga3 -0.00014 0.00035 0.00099
Ga4 -0.00023 0.00042 0.00088
Ga5 0.00027 0.00014 -0.00138
Ga6 -0.00024 -0.00046 -0.00085
Ga7 -0.00056 0.00041 0.00179
Ga8 -0.00046 -0.00015 -0.00017
Ga9 -0.00085 -0.00022 -0.00045
Ga10 -0.00213 -0.00036 -0.00044
Ga11 -0.00156 -0.00031 0.00019
Ga12 -0.00215 -0.00033 -0.00379
Ga13 0.00080 -0.00054 -0.00044
Ga14 0.00151 0.00004 0.00156
Ga15 -0.03818 0.00034 0.06877
Ga16 -0.00050 0.00031 -0.00105
Ga17 0.00137 0.00011 -0.00020
Ga18 0.00043 -0.00047 -0.00351
Ga19 0.00086 -0.00026 0.00006
Ga20 -0.00189 0.00017 -0.00083
Ga21 -0.00041 -0.00062 -0.00045
Ga22 0.00712 0.00128 -0.03433
Ga23 0.00175 -0.00061 -0.00060
Ga24 0.01252 -0.00030 -0.01167
Ga25 -0.00125 0.00019 0.00033
Ga26 -0.00181 -0.00024 0.00064
Ba1 0.00010 -0.00007 0.00031
Ba2 0.00231 0.00018 -0.00046
Ba3 0.01164 0.00010 -0.00179
Ba4 0.00136 -0.00003 -0.00052
Ba5 -0.00157 0.00055 -0.00048
Ba6 0.00220 -0.00068 -0.01462
Ta1 0.00437 0.00007 0.00164
Ta2 -0.00220 0.00202 -0.00012
Ta3 0.00037 -0.00061 -0.00242
Ta4 -0.00248 -0.00013 -0.00168
Ta5 0.00167 -0.00018 -0.00223
Ta6 0.00221 0.00046 0.00087
Ta7 -0.00004 -0.00093 0.00013
Ta8 0.00504 0.00021 0.00205

Ga16 moved by 0.01494 -0.00135 0.00003
Ga1 -0.00743 -0.00368 0.01158
Ga2 0.00067 0.00021 -0.00014
Ga3 0.00022 0.00036 0.00118
Ga4 0.00260 0.00036 0.00139
Ga5 -0.00066 0.00013 -0.00209
Ga6 0.00011 -0.00044 -0.00010
Ga7 -0.00188 0.00042 0.00265
Ga8 0.00629 0.00002 0.00029
Ga9 -0.00054 -0.00022 -0.00039
Ga10 -0.00534 -0.00050 -0.00247
Ga11 0.00061 -0.00030 -0.00012
Ga12 0.00083 -0.00038 0.00129
Ga13 0.00770 -0.00214 -0.00457
Ga14 0.00520 -0.00008 0.00574
Ga15 -0.00208 0.00033 -0.00044
Ga16 -0.05265 0.01169 0.00323
Ga17 0.00206 0.00008 -0.00012
Ga18 -0.00007 -0.00047 -0.00060
Ga19 0.00024 -0.00023 -0.00042
Ga20 -0.00206 0.00038 -0.00298
Ga21 0.00043 -0.00055 -0.00115
Ga22 -0.00091 0.00128 0.00044
Ga23 0.00126 -0.00058 -0.00015
Ga24 -0.00077 -0.00029 0.00069
Ga25 0.00016 0.00017 0.00002
Ga26 0.00335 -0.00066 -0.00156
Ba1 0.00022 -0.00008 -0.00003
Ba2 0.00077 0.00019 -0.00010
Ba3 -0.00007 0.00012 -0.00125
Ba4 -0.00028 -0.00004 -0.00001
Ba5 -0.00326 0.00054 -0.00040
Ba6 -0.00015 -0.00069 0.00057
Ta1 0.00136 0.00033 0.00081
Ta2 0.00050 0.00204 0.00039
Ta3 -0.00204 0.00000 -0.00495
Ta4 0.01524 -0.00069 -0.00384
Ta5 0.02031 -0.00699 0.00667
Ta6 0.00387 0.00060 -0.00042
Ta7 0.00128 -0.00025 -0.01383
Ta8 0.00486 0.00002 0.00520

Ga16 moved by -0.01494 0.00135 -0.00003
Ga1 0.00854 0.00343 -0.00587
Ga2 0.00043 0.00022 -0.00011
Ga3 0.00011 0.00035 0.00111
Ga4 -0.00296 0.00047 0.00087
Ga5 -0.00049 0.00013 -0.00034
Ga6 0.00024 -0.00048 -0.00021
Ga7 0.00005 0.00038 0.00122
Ga8 -0.00734 -0.00031 -0.00064
Ga9 -0.00117 -0.00023 -0.00024
Ga10 0.00080 -0.00020 0.00155
Ga11 0.00039 -0.00030 -0.00007
Ga12 0.00108 -0.00028 0.00012
Ga13 -0.00612 0.00095 0.00375
Ga14 -0.00150 0.00017 -0.00252
Ga15 -0.00172 0.00035 -0.00039
Ga16 0.05378 -0.01138 -0.00527
Ga17 0.00065 0.00016 0.00003
Ga18 -0.00024 -0.00047 -0.00059
Ga19 0.00115 -0.00027 0.00019
Ga20 -0.00106 -0.00003 0.00100
Ga21 0.00011 -0.00068 -0.00047
Ga22 -0.00080 0.00126 0.00075
Ga23 0.00214 -0.00061 -0.00111
Ga24 -0.00089 -0.00029 0.00053
Ga25 -0.00108 0.00019 0.00062
Ga26 -0.00594 0.00020 0.00323
Ba1 -0.00031 -0.00007 0.00028
Ba2 0.00033 0.00019 0.00007
Ba3 0.00100 0.00009 -0.00126
Ba4 0.00033 -0.00004 -0.00029
Ba5 0.00040 0.00054 -0.00089
Ba6 0.00001 -0.00068 0.00045
Ta1 0.00391 -0.00023 0.00160
Ta2 -0.00419 0.00200 -0.00055
Ta3 0.00209 -0.00123 0.00113
Ta4 -0.02265 0.00044 0.00043
Ta5 -0.01626 0.00712 -0.01156
Ta6 -0.00424 0.00035 0.00045
Ta7 -0.00218 -0.00156 0.01441
Ta8 0.00358 0.00039 -0.00141

Ga16 moved by -0.00224 0.00000 0.01483
Ga1 0.00792 -0.00008 0.01220
Ga2 0.00050 0.00021 -0.00027
Ga3 0.00007 0.00036 0.00163
Ga4 -0.00158 0.00042 0.00132
Ga5 -0.00118 0.00013 -0.00166
Ga6 0.00010 -0.00046 -0.00039
Ga7 -0.00140 0.00039 0.00280
Ga8 0.00804 -0.00015 0.00344
Ga9 -0.00122 -0.00023 -0.00023
Ga10 -0.00391 -0.00035 -0.00099
Ga11 0.00042 -0.00030 0.00012
Ga12 0.00076 -0.00034 0.00052
Ga13 -0.00824 -0.00054 0.00426
Ga14 0.00436 0.00004 0.00362
Ga15 -0.00180 0.00033 -0.00036
Ga16 0.01173 0.00030 -0.14732
Ga17 0.00096 0.00012 -0.00016
Ga18 -0.00021 -0.00047 -0.00075
Ga19 0.00056 -0.00025 -0.00040
Ga20 0.00002 0.00017 0.00032
Ga21 0.00060 -0.00061 -0.00070
Ga22 -0.00080 0.00127 0.00063
Ga23 0.00202 -0.00060 -0.00063
Ga24 -0.00089 -0.00028 0.00066
Ga25 0.00020 0.00018 0.00003
Ga26 -0.00553 -0.00024 0.00415
Ba1 -0.00027 -0.00007 0.00024
Ba2 0.00069 0.00018 -0.00004
Ba3 0.00069 0.00011 -0.00104
Ba4 -0.00014 -0.00004 -0.00004
Ba5 -0.00169 0.00054 -0.00133
Ba6 -0.00014 -0.00068 0.00048
Ta1 0.00430 0.00006 0.00077
Ta2 -0.00507 0.00201 -0.00162
Ta3 -0.01086 -0.00061 0.06888
Ta4 -0.00842 -0.00014 -0.00336
Ta5 0.01112 -0.00018 -0.00716
Ta6 -0.00131 0.00048 0.00062
Ta7 -0.00687 -0.00090 0.05400
Ta8 0.00650 0.00021 0.00776

Ga16 moved by 0.00224 0.00000 -0.01483
Ga1 -0.00641 -0.00007 -0.00628
Ga2 0.00060 0.00022 0.00002
Ga3 0.00026 0.00035 0.00065
Ga4 0.00114 0.00041 0.00097
Ga5 0.00006 0.00013 -0.00078
Ga6 0.00026 -0.00046 0.00010
Ga7 -0.00040 0.00041 0.00106
Ga8 -0.00890 -0.00015 -0.00369
Ga9 -0.00047 -0.00022 -0.00040
Ga10 -0.00054 -0.00035 0.00005
Ga11 0.00057 -0.00030 -0.00032
Ga12 0.00115 -0.00032 0.00088
Ga13 0.01007 -0.00055 -0.00487
Ga14 -0.00069 0.00005 -0.00031
Ga15 -0.00200 0.00034 -0.00046
Ga16 -0.01334 0.00032 0.14621
Ga17 0.00171 0.00011 0.00007
Ga18 -0.00009 -0.00047 -0.00042
Ga19 0.00085 -0.00025 0.00018
Ga20 -0.00322 0.00018 -0.00239
Ga21 -0.00008 -0.00063 -0.00095
Ga22 -0.00091 0.00127 0.00054
Ga23 0.00139 -0.00060 -0.00060
Ga24 -0.00077 -0.00030 0.00054
Ga25 -0.00113 0.00018 0.00062
Ga26 0.00296 -0.00024 -0.00244
Ba1 0.00010 -0.00007 -0.00001
Ba2 0.00040 0.00019 0.00001
Ba3 0.00027 0.00010 -0.00147
Ba4 0.00019 -0.00004 -0.00026
Ba5 -0.00111 0.00054 0.00008
Ba6 0.00000 -0.00068 0.00053
Ta1 0.00093 0.00006 0.00164
Ta2 0.00127 0.00202 0.00146
Ta3 0.01159 -0.00062 -0.07746
Ta4 0.00261 -0.00013 -0.00032
Ta5 -0.00667 -0.00018 0.00277
Ta6 0.00110 0.00046 -0.00046
Ta7 0.00546 -0.00091 -0.05050
Ta8 0.00180 0.00020 -0.00400

Ga17 moved by 0.01494 -0.00135 0.00003
Ga1 0.00010 0.00003 0.00450
Ga2 0.00053 0.00021 -0.00005
Ga3 0.00284 0.00024 -0.00002
Ga4 -0.00131 0.00042 -0.00200
Ga5 -0.00050 0.00013 -0.00125
Ga6 0.00017 -0.00047 -0.00010
Ga7 -0.00084 0.00038 0.00188
Ga8 -0.00021 -0.00022 -0.00069
Ga9 -0.00120 -0.00026 0.00277
Ga10 0.00537 -0.00077 -0.00004
Ga11 0.00064 -0.00031 -0.00028
Ga12 0.00089 -0.00033 0.00068
Ga13 0.00220 -0.00062 -0.00047
Ga14 0.00159 0.00005 0.00198
Ga15 -0.00186 0.00034 -0.00045
Ga16 0.00021 0.00027 -0.00128
Ga17 -0.08048 0.00332 0.01934
Ga18 -0.00035 -0.00048 -0.00053
Ga19 0.01743 -0.00255 0.01095
Ga20 -0.00408 0.00022 0.00055
Ga21 0.00018 -0.00060 -0.00075
Ga22 -0.00076 0.00127 0.00065
Ga23 0.00486 -0.00045 -0.00440
Ga24 -0.00088 -0.00030 0.00055
Ga25 0.03515 0.00095 -0.02026
Ga26 -0.00129 -0.00023 0.00094
Ba1 -0.00297 -0.00054 -0.00059
Ba2 0.00179 0.00021 0.00017
Ba3 0.00047 0.00010 -0.00129
Ba4 0.00223 0.00002 -0.00007
Ba5 0.01319 -0.00029 -0.00688
Ba6 -0.00013 -0.00068 0.00050
Ta1 0.00246 0.00005 0.00093
Ta2 -0.00079 0.00203 -0.00030
Ta3 0.00013 -0.00071 -0.00339
Ta4 -0.00260 -0.00007 -0.00199
Ta5 0.00308 -0.00015 -0.00244
Ta6 -0.00014 0.00043 0.00036
Ta7 0.00048 -0.00088 0.00062
Ta8 0.00440 0.00021 0.00217

Ga17 moved by -0.01494 0.00135 -0.00003
Ga1 0.00122 -0.00018 0.00128
Ga2 0.00058 0.00021 -0.00020
Ga3 -0.00238 0.00048 0.00232
Ga4 0.00087 0.00040 0.00432
Ga5 -0.00059 0.00013 -0.00116
Ga6 0.00019 -0.00046 -0.00020
Ga7 -0.00096 0.00042 0.00196
Ga8 -0.00089 -0.00008 0.00024
Ga9 -0.00056 -0.00020 -0.00336
Ga10 -0.01029 0.00007 -0.00127
Ga11 0.00035 -0.00030 0.00009
Ga12 0.00102 -0.00034 0.00073
Ga13 -0.00054 -0.00048 -0.00018
Ga14 0.00211 0.00004 0.00131
Ga15 -0.00194 0.00034 -0.00038
Ga16 -0.00120 0.00035 -0.00074
Ga17 0.08181 -0.00299 -0.01825
Ga18 0.00003 -0.00047 -0.00066
Ga19 -0.01561 0.00186 -0.01099
Ga20 0.00078 0.00012 -0.00254
Ga21 0.00034 -0.00063 -0.00086
Ga22 -0.00095 0.00127 0.00053
Ga23 -0.00143 -0.00075 0.00297
Ga24 -0.00079 -0.00028 0.00067
Ga25 -0.03436 -0.00054 0.01981
Ga26 -0.00127 -0.00025 0.00072
Ba1 0.00278 0.00038 0.00079
Ba2 -0.00062 0.00017 -0.00017
Ba3 0.00048 0.00011 -0.00123
Ba4 -0.00215 -0.00010 -0.00025
Ba5 -0.01642 0.00145 0.00585
Ba6 -0.00001 -0.00069 0.00050
Ta1 0.00273 0.00006 0.00144
Ta2 -0.00290 0.00200 0.00006
Ta3 0.00005 -0.00052 -0.00058
Ta4 -0.00315 -0.00020 -0.00167
Ta5 0.00102 -0.00021 -0.00209
Ta6 -0.00010 0.00052 -0.00019
Ta7 -0.00127 -0.00094 -0.00029
Ta8 0.00403 0.00020 0.00167

Ga17 moved by -0.00224 0.00000 0.01483
Ga1 0.00098 -0.00007 0.00306
Ga2 0.00035 0.00021 -0.00044
Ga3 -0.00087 0.00035 0.00382
Ga4 0.00155 0.00042 0.00104
Ga5 -0.00042 0.00014 -0.00121
Ga6 0.00015 -0.00046 -0.00026
Ga7 -0.00089 0.00041 0.00187
Ga8 0.00020 -0.00016 -0.00061
Ga9 0.00043 -0.00022 -0.00091
Ga10 -0.00093 -0.00034 0.00365
Ga11 0.00033 -0.00030 0.00022
Ga12 0.00103 -0.00034 0.00077
Ga13 0.00122 -0.00054 -0.00115
Ga14 0.00148 0.00005 0.00168
Ga15 -0.00216 0.00034 -0.00029
Ga16 -0.00068 0.00030 -0.00110
Ga17 0.03243 0.00011 -0.06566
Ga18 0.00009 -0.00047 -0.00076
Ga19 0.00038 -0.00024 -0.00135
Ga20 -0.00570 0.00019 -0.00031
Ga21 0.00014 -0.00062 -0.00082
Ga22 -0.00103 0.00127 0.00048
Ga23 -0.00585 -0.00059 0.03561
Ga24 -0.00076 -0.00029 0.00073
Ga25 -0.01441 0.00018 0.01125
Ga26 -0.00136 -0.00024 0.00115
Ba1 -0.00205 -0.00007 0.01205
Ba2 -0.00109 0.00019 0.00051
Ba3 0.00075 0.00012 -0.00125
Ba4 -0.00129 -0.00004 -0.00005
Ba5 -0.00971 0.00053 -0.00049
Ba6 -0.00004 -0.00068 0.00049
Ta1 0.00262 0.00006 0.00153
Ta2 -0.00148 0.00200 -0.00022
Ta3 0.00163 -0.00062 -0.00143
Ta4 -0.00210 -0.00013 -0.00201
Ta5 0.00272 -0.00018 -0.00218
Ta6 -0.00046 0.00046 -0.00014
Ta7 0.00038 -0.00090 0.00116
Ta8 0.00444 0.00020 0.00155

Ga17 moved by 0.00224 0.00000 -0.01483
Ga1 0.00032 -0.00007 0.00273
Ga2 0.00076 0.00021 0.00019
Ga3 0.00128 0.00036 -0.00145
Ga4 -0.00198 0.00042 0.00125
Ga5 -0.00067 0.00012 -0.00120
Ga6 0.00021 -0.00046 -0.00003
Ga7 -0.00091 0.00040 0.00196
Ga8 -0.00129 -0.00015 0.00019
Ga9 -0.00214 -0.00023 0.00025
Ga10 -0.00368 -0.00035 -0.00461
Ga11 0.00067 -0.00030 -0.00041
Ga12 0.00089 -0.00032 0.00064
Ga13 0.00045 -0.00056 0.00050
Ga14 0.00222 0.00004 0.00160
Ga15 -0.00164 0.00034 -0.00053
Ga16 -0.00032 0.00031 -0.00093
Ga17 -0.02951 0.00013 0.06380
Ga18 -0.00039 -0.00048 -0.00043
Ga19 0.00088 -0.00025 0.00112
Ga20 0.00250 0.00016 -0.00170
Ga21 0.00037 -0.00061 -0.00081
Ga22 -0.00068 0.00127 0.00069
Ga23 0.00879 -0.00061 -0.03454
Ga24 -0.00090 -0.00029 0.00048
Ga25 0.01406 0.00018 -0.01072
Ga26 -0.00120 -0.00023 0.00050
Ba1 0.00190 -0.00007 -0.01218
Ba2 0.00218 0.00019 -0.00053
Ba3 0.00022 0.00010 -0.00127
Ba4 0.00131 -0.00004 -0.00026
Ba5 0.00678 0.00055 -0.00083
Ba6 -0.00009 -0.00069 0.00052
Ta1 0.00258 0.00005 0.00084
Ta2 -0.00224 0.00203 -0.00003
Ta3 -0.00148 -0.00061 -0.00257
Ta4 -0.00368 -0.00013 -0.00165
Ta5 0.00139 -0.00018 -0.00233
Ta6 0.00022 0.00049 0.00031
Ta7 -0.00116 -0.00092 -0.00088
Ta8 0.00398 0.00021 0.00230

Ga18 moved by 0.01494 -0.00135 0.00003
Ga1 0.00041 -0.00006 0.00314
Ga2 0.00373 0.00034 0.00207
Ga3 0.00188 0.00036 0.00213
Ga4 -0.00008 0.00043 0.00151
Ga5 0.00008 0.00011 -0.00105
Ga6 0.00172 -0.00057 0.00186
Ga7 -0.00091 0.00040 0.00124
Ga8 -0.00058 -0.00015 -0.00009
Ga9 -0.00100 -0.00023 -0.00050
Ga10 -0.00219 -0.00035 -0.00007
Ga11 -0.00731 -0.00380 0.00083
Ga12 0.00060 -0.00031 0.00057
Ga13 0.00081 -0.00057 -0.00043
Ga14 0.00211 0.00004 0.00172
Ga15 -0.00032 0.00023 -0.00077
Ga16 -0.00042 0.00031 -0.00106
Ga17 0.00114 0.00012 0.00016
Ga18 -0.05086 0.00486 -0.01000
Ga19 0.00118 -0.00024 -0.00039
Ga20 -0.00108 0.00019 -0.00112
Ga21 0.00101 -0.00061 -0.00116
Ga22 0.02639 0.00193 0.01212
Ga23 0.00200 -0.00059 -0.00121
Ga24 -0.00315 -0.00098 -0.00372
Ga25 0.00148 0.00018 0.00039
Ga26 -0.00099 -0.00024 0.00100
Ba1 -0.00040 -0.00008 0.00036
Ba2 0.00727 -0.00064 0.00475
Ba3 0.00149 0.00005 -0.00153
Ba4 0.00353 -0.00006 -0.00397
Ba5 -0.00123 0.00053 -0.00086
Ba6 0.01075 -0.00150 -0.00173
Ta1 0.00351 0.00007 0.00041
Ta2 -0.00230 0.00203 0.00053
Ta3 -0.00037 -0.00063 -0.00195
Ta4 -0.00269 -0.00014 -0.00195
Ta5 0.00268 -0.00018 -0.00239
Ta6 -0.00141 0.00047 -0.00020
Ta7 -0.00018 -0.00091 -0.00034
Ta8 0.00367 0.00018 0.00173

Ga18 moved by -0.01494 0.00135 -0.00003
Ga1 0.00089 -0.00008 0.00266
Ga2 -0.00255 0.00009 -0.00230
Ga3 -0.00154 0.00036 0.00016
Ga4 -0.00034 0.00041 0.00080
Ga5 -0.00118 0.00015 -0.00135
Ga6 -0.00132 -0.00035 -0.00210
Ga7 -0.00088 0.00040 0.00259
Ga8 -0.00050 -0.00015 -0.00033
Ga9 -0.00069 -0.00022 -0.00014
Ga10 -0.00225 -0.00034 -0.00085
Ga11 0.00818 0.00316 -0.00113
Ga12 0.00134 -0.00036 0.00086
Ga13 0.00086 -0.00053 -0.00023
Ga14 0.00160 0.00005 0.00157
Ga15 -0.00343 0.00044 -0.00007
Ga16 -0.00059 0.00031 -0.00097
Ga17 0.00152 0.00012 -0.00026
Ga18 0.05007 -0.00580 0.00795
Ga19 0.00023 -0.00026 0.00017
Ga20 -0.00212 0.00016 -0.00089
Ga21 -0.00049 -0.00062 -0.00047
Ga22 -0.02735 0.00063 -0.01004
Ga23 0.00140 -0.00061 -0.00001
Ga24 0.00129 0.00041 0.00507
Ga25 -0.00237 0.00018 0.00027
Ga26 -0.00158 -0.00023 0.00066
Ba1 0.00023 -0.00007 -0.00014
Ba2 -0.00636 0.00108 -0.00504
Ba3 -0.00058 0.00016 -0.00102
Ba4 -0.00369 -0.00003 0.00392
Ba5 -0.00159 0.00055 -0.00040
Ba6 -0.01066 0.00008 0.00266
Ta1 0.00178 0.00004 0.00195
Ta2 -0.00142 0.00200 -0.00077
Ta3 0.00047 -0.00060 -0.00203
Ta4 -0.00306 -0.00013 -0.00172
Ta5 0.00146 -0.00018 -0.00212
Ta6 0.00111 0.00048 0.00035
Ta7 -0.00064 -0.00091 0.00062
Ta8 0.00476 0.00023 0.00212

Ga18 moved by -0.00224 0.00000 0.01483
Ga1 0.00052 -0.00006 0.00311
Ga2 0.00144 0.00022 0.00012
Ga3 0.00082 0.00036 0.00105
Ga4 -0.00020 0.00041 0.00115
Ga5 -0.00051 0.00012 -0.00128
Ga6 0.00051 -0.00045 -0.00175
Ga7 -0.00137 0.00040 0.00231
Ga8 -0.00058 -0.00015 0.00003
Ga9 -0.00080 -0.00022 -0.00018
Ga10 -0.00235 -0.00034 -0.00007
Ga11 -0.00683 -0.00030 0.02442
Ga12 -0.00030 -0.00033 0.00025
Ga13 0.00063 -0.00055 -0.00038
Ga14 0.00187 0.00005 0.00166
Ga15 -0.00319 0.00034 0.00231
Ga16 -0.00052 0.00031 -0.00117
Ga17 0.00143 0.00012 -0.00023
Ga18 -0.00167 -0.00047 -0.08615
Ga19 0.00098 -0.00025 -0.00044
Ga20 -0.00152 0.00018 -0.00106
Ga21 0.00080 -0.00061 -0.00061
Ga22 0.01990 0.00126 0.01564
Ga23 0.00180 -0.00061 -0.00063
Ga24 -0.00662 -0.00030 0.02815
Ga25 -0.00064 0.00018 0.00089
Ga26 -0.00115 -0.00024 0.00092
Ba1 -0.00003 -0.00007 0.00018
Ba2 0.00841 0.00018 0.00458
Ba3 0.00277 0.00011 0.00006
Ba4 -0.01005 -0.00004 0.01009
Ba5 -0.00150 0.00053 -0.00083
Ba6 -0.00497 -0.00068 0.00033
Ta1 0.00209 0.00005 0.00185
Ta2 -0.00319 0.00200 -0.00068
Ta3 0.00024 -0.00062 -0.00202
Ta4 -0.00309 -0.00012 -0.00160
Ta5 0.00162 -0.00019 -0.00244
Ta6 0.00035 0.00047 0.00052
Ta7 0.00047 -0.00090 0.00028
Ta8 0.00444 0.00021 0.00159

Ga18 moved by 0.00224 0.00000 -0.01483
Ga1 0.00077 -0.00008 0.00268
Ga2 -0.00031 0.00020 -0.00036
Ga3 -0.00047 0.00035 0.00123
Ga4 -0.00021 0.00043 0.00116
Ga5 -0.00058 0.00014 -0.00113
Ga6 -0.00019 -0.00047 0.00148
Ga7 -0.00043 0.00041 0.00152
Ga8 -0.00050 -0.00015 -0.00046
Ga9 -0.00090 -0.00023 -0.00045
Ga10 -0.00209 -0.00035 -0.00086
Ga11 0.00800 -0.00030 -0.02420
Ga12 0.00222 -0.00033 0.00117
Ga13 0.00105 -0.00054 -0.00027
Ga14 0.00184 0.00004 0.00163
Ga15 -0.00060 0.00033 -0.00326
Ga16 -0.00048 0.00031 -0.00085
Ga17 0.00124 0.00011 0.00014
Ga18 0.00062 -0.00048 0.08621
Ga19 0.00041 -0.00025 0.00022
Ga20 -0.00168 0.00016 -0.00095
Ga21 -0.00028 -0.00062 -0.00101
Ga22 -0.02100 0.00128 -0.01413
Ga23 0.00161 -0.00059 -0.00061
Ga24 0.00536 -0.00027 -0.02913
Ga25 -0.00026 0.00017 -0.00023
Ga26 -0.00142 -0.00023 0.00073
Ba1 -0.00014 -0.00007 0.00005
Ba2 -0.00740 0.00019 -0.00465
Ba3 -0.00183 0.00011 -0.00256
Ba4 0.00971 -0.00004 -0.01010
Ba5 -0.00131 0.00055 -0.00044
Ba6 0.00486 -0.00069 0.00069
Ta1 0.00312 0.00006 0.00051
Ta2 -0.00050 0.00203 0.00043
Ta3 -0.00013 -0.00061 -0.00198
Ta4 -0.00268 -0.00015 -0.00206
Ta5 0.00251 -0.00017 -0.00207
Ta6 -0.00065 0.00048 -0.00035
Ta7 -0.00128 -0.00092 0.00000
Ta8 0.00399 0.00020 0.00226

Ga19 moved by 0.01494 -0.00135 0.00003
Ga1 0.00003 -0.00009 0.00342
Ga2 0.00032 0.00022 0.00002
Ga3 0.00294 0.00046 0.00215
Ga4 0.00030 0.00036 0.00114
Ga5 -0.00051 0.00013 -0.00115
Ga6 0.00012 -0.00046 -0.00019
Ga7 -0.00093 0.00041 0.00198
Ga8 -0.00025 -0.00008 0.00058
Ga9 -0.00088 -0.00049 -0.00791
Ga10 -0.00275 -0.00033 0.00004
Ga11 0.00019 -0.00029 -0.00032
Ga12 0.00079 -0.00033 0.00072
Ga13 0.00085 -0.00053 -0.00111
Ga14 0.00185 0.00004 0.00127
Ga15 -0.00180 0.00033 -0.00057
Ga16 -0.00095 0.00033 -0.00123
Ga17 0.01771 -0.00200 0.00214
Ga18 0.00033 -0.00047 -0.00023
Ga19 -0.02451 0.00649 -0.00311
Ga20 -0.00083 0.00014 -0.00107
Ga21 0.00042 -0.00061 -0.00085
Ga22 -0.00071 0.00125 0.00056
Ga23 0.00295 -0.00062 -0.00164
Ga24 -0.00109 -0.00030 0.00040
Ga25 -0.00622 -0.00359 0.00045
Ga26 -0.00132 -0.00025 0.00096
Ba1 0.00262 0.00002 0.00347
Ba2 0.00775 -0.00063 0.00551
Ba3 0.00042 0.00011 -0.00111
Ba4 0.00299 -0.00011 -0.00065
Ba5 -0.00383 0.00070 -0.00084
Ba6 0.00005 -0.00069 0.00045
Ta1 0.00291 0.00006 0.00108
Ta2 -0.00298 0.00202 -0.00027
Ta3 0.00038 -0.00065 -0.00166
Ta4 -0.00290 -0.00013 -0.00160
Ta5 0.00245 -0.00019 -0.00222
Ta6 -0.00009 0.00049 0.00011
Ta7 0.00042 -0.00095 -0.00052
Ta8 0.00376 0.00020 0.00181

Ga19 moved by -0.01494 0.00135 -0.00003
Ga1 0.00126 -0.00006 0.00237
Ga2 0.00080 0.00021 -0.00027
Ga3 -0.00261 0.00026 0.00010
Ga4 -0.00073 0.00048 0.00116
Ga5 -0.00057 0.00013 -0.00126
Ga6 0.00024 -0.00047 -0.00011
Ga7 -0.00087 0.00039 0.00186
Ga8 -0.00085 -0.00022 -0.00102
Ga9 -0.00073 0.00002 0.00715
Ga10 -0.00172 -0.00036 -0.00095
Ga11 0.00080 -0.00031 0.00012
Ga12 0.00113 -0.00034 0.00068
Ga13 0.00082 -0.00056 0.00047
Ga14 0.00184 0.00005 0.00203
Ga15 -0.00200 0.00034 -0.00027
Ga16 -0.00004 0.00028 -0.00079
Ga17 -0.01537 0.00241 -0.00234
Ga18 -0.00062 -0.00048 -0.00094
Ga19 0.02621 -0.00700 0.00309
Ga20 -0.00239 0.00020 -0.00093
Ga21 0.00010 -0.00062 -0.00076
Ga22 -0.00099 0.00128 0.00061
Ga23 0.00046 -0.00058 0.00041
Ga24 -0.00058 -0.00028 0.00082
Ga25 0.00517 0.00382 0.00022
Ga26 -0.00124 -0.00022 0.00070
Ba1 -0.00278 -0.00016 -0.00333
Ba2 -0.00655 0.00095 -0.00538
Ba3 0.00054 0.00011 -0.00140
Ba4 -0.00289 0.00003 0.00029
Ba5 0.00093 0.00039 -0.00041
Ba6 -0.00020 -0.00068 0.00056
Ta1 0.00229 0.00006 0.00131
Ta2 -0.00076 0.00201 0.00004
Ta3 -0.00023 -0.00059 -0.00231
Ta4 -0.00286 -0.00014 -0.00207
Ta5 0.00165 -0.00017 -0.00231
Ta6 -0.00016 0.00046 0.00006
Ta7 -0.00117 -0.00086 0.00079
Ta8 0.00469 0.00021 0.00202

Ga19 moved by -0.00224 0.00000 0.01483
Ga1 0.00025 -0.00007 0.00314
Ga2 0.00047 0.00020 0.00001
Ga3 0.00176 0.00035 0.00030
Ga4 -0.00089 0.00042 0.00110
Ga5 -0.00041 0.00014 -0.00120
Ga6 0.00017 -0.00047 -0.00016
Ga7 -0.00097 0.00040 0.00195
Ga8 -0.00056 -0.00015 0.00041
Ga9 -0.01040 -0.00023 0.04993
Ga10 -0.00223 -0.00034 -0.00126
Ga11 0.00050 -0.00029 -0.00006
Ga12 0.00102 -0.00034 0.00076
Ga13 0.00076 -0.00055 -0.00071
Ga14 0.00160 0.00004 0.00167
Ga15 -0.00184 0.00035 -0.00055
Ga16 -0.00073 0.00031 -0.00131
Ga17 0.00982 0.00011 0.00007
Ga18 -0.00050 -0.00047 -0.00101
Ga19 0.00172 -0.00025 -0.09401
Ga20 -0.00296 0.00017 -0.00088
Ga21 0.00031 -0.00062 -0.00078
Ga22 -0.00080 0.00126 0.00081
Ga23 -0.00087 -0.00059 -0.00186
Ga24 -0.00102 -0.00028 0.00078
Ga25 -0.01085 0.00018 0.02704
Ga26 -0.00120 -0.00024 0.00091
Ba1 0.00767 -0.00007 0.01567
Ba2 0.00634 0.00019 0.00190
Ba3 0.00029 0.00011 -0.00127
Ba4 -0.00016 -0.00004 0.00122
Ba5 -0.00091 0.00055 0.00014
Ba6 -0.00013 -0.00069 0.00047
Ta1 0.00269 0.00005 0.00104
Ta2 -0.00151 0.00203 -0.00018
Ta3 0.00058 -0.00063 -0.00215
Ta4 -0.00268 -0.00014 -0.00197
Ta5 0.00231 -0.00018 -0.00233
Ta6 -0.00002 0.00047 0.00003
Ta7 -0.00028 -0.00090 0.00044
Ta8 0.00366 0.00021 0.00192

Ga19 moved by 0.00224 0.00000 -0.01483
Ga1 0.00104 -0.00007 0.00265
Ga2 0.00063 0.00022 -0.00025
Ga3 -0.00146 0.00036 0.00198
Ga4 0.00045 0.00041 0.00121
Ga5 -0.00068 0.00013 -0.00121
Ga6 0.00019 -0.00046 -0.00014
Ga7 -0.00083 0.00040 0.00188
Ga8 -0.00053 -0.00015 -0.00084
Ga9 0.00827 -0.00022 -0.04763
Ga10 -0.00221 -0.00035 0.00036
Ga11 0.00049 -0.00031 -0.00013
Ga12 0.00089 -0.00032 0.00065
Ga13 0.00090 -0.00054 0.00005
Ga14 0.00210 0.00005 0.00162
Ga15 -0.00196 0.00033 -0.00027
Ga16 -0.00026 0.00031 -0.00071
Ga17 -0.00701 0.00012 -0.00008
Ga18 0.00020 -0.00048 -0.00017
Ga19 -0.00014 -0.00025 0.09146
Ga20 -0.00027 0.00018 -0.00112
Ga21 0.00022 -0.00061 -0.00084
Ga22 -0.00091 0.00128 0.00036
Ga23 0.00434 -0.00061 0.00063
Ga24 -0.00063 -0.00030 0.00043
Ga25 0.01017 0.00018 -0.02667
Ga26 -0.00136 -0.00023 0.00075
Ba1 -0.00812 -0.00007 -0.01583
Ba2 -0.00515 0.00019 -0.00191
Ba3 0.00068 0.00011 -0.00124
Ba4 0.00024 -0.00004 -0.00157
Ba5 -0.00192 0.00054 -0.00141
Ba6 -0.00001 -0.00068 0.00054
Ta1 0.00251 0.00006 0.00133
Ta2 -0.00221 0.00200 -0.00006
Ta3 -0.00044 -0.00060 -0.00181
Ta4 -0.00307 -0.00013 -0.00169
Ta5 0.00180 -0.00018 -0.00220
Ta6 -0.00022 0.00047 0.00014
Ta7 -0.00049 -0.00091 -0.00015
Ta8 0.00476 0.00020 0.00190

Ga20 moved by 0.01494 -0.00135 0.00003
Ga1 -0.00229 -0.00026 0.00053
Ga2 0.00044 0.00021 -0.00001
Ga3 -0.00023 0.00035 0.00115
Ga4 -0.00031 0.00028 0.00298
Ga5 -0.00054 0.00014 -0.00107
Ga6 -0.00004 -0.00047 -0.00043
Ga7 -0.00086 0.00042 0.00166
Ga8 0.00021 -0.00034 -0.00256
Ga9 -0.00066 -0.00022 -0.00040
Ga10 0.02677 0.00000 0.00150
Ga11 0.00044 -0.00030 -0.00007
Ga12 0.00074 -0.00035 0.00085
Ga13 -0.00217 -0.00043 -0.00707
Ga14 0.00327 0.00014 0.00128
Ga15 -0.00205 0.00032 -0.00014
Ga16 -0.00098 0.00051 0.00055
Ga17 -0.00108 0.00016 -0.00453
Ga18 0.00037 -0.00047 -0.00043
Ga19 0.00148 -0.00027 -0.00133
Ga20 -0.10417 0.00635 0.01531
Ga21 0.00003 -0.00070 0.00000
Ga22 -0.00074 0.00129 0.00049
Ga23 0.00222 -0.00064 -0.00075
Ga24 0.00001 -0.00028 0.00050
Ga25 0.00174 0.00019 0.00193
Ga26 0.00060 -0.00018 -0.00046
Ba1 -0.00032 -0.00005 0.00021
Ba2 0.00021 0.00019 -0.00030
Ba3 0.00073 0.00013 -0.00135
Ba4 -0.00091 -0.00006 0.00056
Ba5 0.00364 0.00006 0.00015
Ba6 0.00009 -0.00068 0.00045
Ta1 0.00274 0.00010 0.00227
Ta2 -0.00166 0.00208 0.00072
Ta3 0.01118 -0.00339 -0.01073
Ta4 -0.00385 -0.00018 -0.00115
Ta5 0.00333 -0.00025 -0.00748
Ta6 -0.00215 0.00055 0.00052
Ta7 0.00715 -0.00407 0.01218
Ta8 0.05759 0.00015 -0.00552

Ga20 moved by -0.01494 0.00135 -0.00003
Ga1 0.00362 0.00012 0.00539
Ga2 0.00065 0.00021 -0.00025
Ga3 0.00054 0.00036 0.00112
Ga4 -0.00012 0.00055 -0.00067
Ga5 -0.00057 0.00012 -0.00134
Ga6 0.00041 -0.00045 0.00014
Ga7 -0.00095 0.00039 0.00219
Ga8 -0.00139 0.00004 0.00218
Ga9 -0.00103 -0.00023 -0.00024
Ga10 -0.02907 -0.00066 -0.00320
Ga11 0.00055 -0.00030 -0.00012
Ga12 0.00118 -0.00032 0.00056
Ga13 0.00395 -0.00067 0.00622
Ga14 0.00040 -0.00005 0.00206
Ga15 -0.00176 0.00035 -0.00068
Ga16 0.00004 0.00011 -0.00257
Ga17 0.00375 0.00008 0.00446
Ga18 -0.00067 -0.00048 -0.00075
Ga19 -0.00009 -0.00022 0.00114
Ga20 0.10149 -0.00640 -0.01729
Ga21 0.00052 -0.00053 -0.00166
Ga22 -0.00098 0.00125 0.00067
Ga23 0.00119 -0.00056 -0.00055
Ga24 -0.00167 -0.00030 0.00072
Ga25 -0.00270 0.00016 -0.00127
Ga26 -0.00317 -0.00030 0.00213
Ba1 0.00025 -0.00010 0.00003
Ba2 0.00087 0.00019 0.00026
Ba3 0.00024 0.00009 -0.00116
Ba4 0.00099 -0.00001 -0.00085
Ba5 -0.00635 0.00098 -0.00122
Ba6 -0.00023 -0.00068 0.00056
Ta1 0.00245 0.00001 0.00009
Ta2 -0.00216 0.00195 -0.00100
Ta3 -0.01116 0.00243 0.00710
Ta4 -0.00188 -0.00009 -0.00248
Ta5 0.00077 -0.00010 0.00304
Ta6 0.00202 0.00040 -0.00038
Ta7 -0.00783 0.00241 -0.01206
Ta8 -0.05212 0.00024 0.00972

Ga20 moved by -0.00224 0.00000 0.01483
Ga1 0.00020 -0.00007 0.02206
Ga2 0.00059 0.00021 -0.00021
Ga3 0.00027 0.00036 0.00102
Ga4 0.00047 0.00042 -0.00025
Ga5 -0.00038 0.00013 -0.00118
Ga6 0.00021 -0.00046 -0.00012
Ga7 -0.00094 0.00040 0.00169
Ga8 -0.00385 -0.00016 0.00103
Ga9 -0.00060 -0.00023 -0.00033
Ga10 -0.02019 -0.00035 0.00120
Ga11 0.00047 -0.00030 -0.00005
Ga12 0.00060 -0.00034 0.00093
Ga13 -0.00093 -0.00055 0.03609
Ga14 0.00044 0.00005 0.00132
Ga15 -0.00178 0.00034 -0.00061
Ga16 -0.00242 0.00031 -0.00018
Ga17 0.00323 0.00011 0.00156
Ga18 -0.00035 -0.00047 -0.00069
Ga19 0.00051 -0.00025 0.00019
Ga20 0.03038 0.00018 -0.08989
Ga21 0.00024 -0.00061 -0.00062
Ga22 -0.00081 0.00126 0.00076
Ga23 0.00153 -0.00060 -0.00018
Ga24 -0.00104 -0.00029 0.00066
Ga25 -0.00091 0.00018 -0.00010
Ga26 0.00303 -0.00023 0.00289
Ba1 0.00001 -0.00007 -0.00011
Ba2 0.00076 0.00019 0.00008
Ba3 0.00033 0.00011 -0.00148
Ba4 0.00045 -0.00004 -0.00043
Ba5 0.00172 0.00054 0.00228
Ba6 0.00001 -0.00068 0.00054
Ta1 0.00149 0.00006 0.00118
Ta2 -0.00045 0.00201 -0.00051
Ta3 -0.01438 -0.00063 0.01044
Ta4 -0.00182 -0.00013 -0.00073
Ta5 0.00109 -0.00018 -0.00325
Ta6 0.00165 0.00047 -0.00061
Ta7 0.00946 -0.00090 0.01637
Ta8 -0.00828 0.00020 -0.00078

Ga20 moved by 0.00224 0.00000 -0.01483
Ga1 0.00106 -0.00008 -0.01768
Ga2 0.00051 0.00021 -0.00004
Ga3 0.00006 0.00036 0.00125
Ga4 -0.00083 0.00042 0.00260
Ga5 -0.00072 0.00013 -0.00124
Ga6 0.00015 -0.00046 -0.00018
Ga7 -0.00085 0.00040 0.00215
Ga8 0.00280 -0.00015 -0.00146
Ga9 -0.00109 -0.00023 -0.00031
Ga10 0.01614 -0.00035 -0.00214
Ga11 0.00052 -0.00030 -0.00014
Ga12 0.00132 -0.00033 0.00047
Ga13 0.00235 -0.00055 -0.03425
Ga14 0.00328 0.00004 0.00196
Ga15 -0.00202 0.00034 -0.00021
Ga16 0.00139 0.00030 -0.00181
Ga17 -0.00056 0.00012 -0.00164
Ga18 0.00005 -0.00048 -0.00050
Ga19 0.00088 -0.00025 -0.00040
Ga20 -0.03319 0.00016 0.08692
Ga21 0.00029 -0.00062 -0.00099
Ga22 -0.00089 0.00127 0.00041
Ga23 0.00184 -0.00060 -0.00107
Ga24 -0.00062 -0.00029 0.00056
Ga25 -0.00002 0.00018 0.00075
Ga26 -0.00560 -0.00024 -0.00122
Ba1 -0.00014 -0.00007 0.00032
Ba2 0.00033 0.00018 -0.00011
Ba3 0.00064 0.00010 -0.00104
Ba4 -0.00039 -0.00004 0.00013
Ba5 -0.00446 0.00055 -0.00352
Ba6 -0.00014 -0.00069 0.00047
Ta1 0.00372 0.00006 0.00118
Ta2 -0.00331 0.00202 0.00027
Ta3 0.01419 -0.00060 -0.01427
Ta4 -0.00396 -0.00013 -0.00287
Ta5 0.00297 -0.00018 -0.00127
Ta6 -0.00196 0.00048 0.00077
Ta7 -0.01048 -0.00092 -0.01633
Ta8 0.01674 0.00021 0.00449

Ga21 moved by 0.01494 -0.00135 0.00003
Ga1 0.00001 -0.00014 0.00325
Ga2 0.00043 0.00022 -0.00015
Ga3 -0.00002 0.00034 0.00132
Ga4 -0.00022 0.00047 0.00108
Ga5 -0.00030 0.00017 -0.00114
Ga6 0.00344 -0.00023 -0.00531
Ga7 -0.00500 -0.00033 0.00175
Ga8 -0.00176 -0.00015 0.00013
Ga9 -0.00084 -0.00023 -0.00035
Ga10 -0.00227 -0.00035 0.00015
Ga11 0.00010 -0.00032 0.00032
Ga12 0.00045 -0.00023 -0.00220
Ga13 -0.00006 -0.00052 -0.00074
Ga14 0.00452 -0.00033 0.00613
Ga15 -0.00172 0.00035 0.00030
Ga16 -0.00033 0.00039 -0.00065
Ga17 0.00125 0.00012 -0.00017
Ga18 0.00058 -0.00047 0.00006
Ga19 0.00086 -0.00025 -0.00004
Ga20 -0.00185 0.00009 -0.00106
Ga21 -0.06054 0.00583 0.01023
Ga22 -0.00006 0.00132 0.00007
Ga23 0.00192 -0.00060 -0.00069
Ga24 -0.00137 -0.00030 -0.00011
Ga25 -0.00062 0.00017 0.00026
Ga26 0.00403 -0.00038 -0.00152
Ba1 0.00021 -0.00007 0.00021
Ba2 0.00051 0.00021 -0.00028
Ba3 0.01387 -0.00086 -0.00485
Ba4 -0.00012 -0.00005 -0.00008
Ba5 -0.00127 0.00054 -0.00057
Ba6 0.00012 -0.00073 0.00054
Ta1 -0.00047 0.00069 -0.00448
Ta2 0.01595 -0.00238 -0.00224
Ta3 -0.00004 -0.00035 -0.00063
Ta4 0.00083 -0.00046 -0.00173
Ta5 0.00028 -0.00008 -0.00653
Ta6 0.00292 0.00029 0.00523
Ta7 0.00106 -0.00105 -0.00284
Ta8 0.02552 -0.00034 0.00731

Ga21 moved by -0.01494 0.00135 -0.00003
Ga1 0.00129 -0.00001 0.00256
Ga2 0.00068 0.00021 -0.00010
Ga3 0.00033 0.00037 0.00095
Ga4 -0.00021 0.00036 0.00120
Ga5 -0.00082 0.00009 -0.00128
Ga6 -0.00319 -0.00071 0.00506
Ga7 0.00321 0.00116 0.00214
Ga8 0.00069 -0.00015 -0.00055
Ga9 -0.00085 -0.00022 -0.00028
Ga10 -0.00218 -0.00035 -0.00107
Ga11 0.00088 -0.00028 -0.00053
Ga12 0.00149 -0.00043 0.00359
Ga13 0.00174 -0.00057 0.00008
Ga14 -0.00079 0.00041 -0.00276
Ga15 -0.00208 0.00032 -0.00111
Ga16 -0.00066 0.00023 -0.00138
Ga17 0.00141 0.00011 0.00008
Ga18 -0.00091 -0.00048 -0.00125
Ga19 0.00054 -0.00024 -0.00018
Ga20 -0.00136 0.00025 -0.00094
Ga21 0.06026 -0.00676 -0.01227
Ga22 -0.00164 0.00122 0.00107
Ga23 0.00148 -0.00060 -0.00055
Ga24 -0.00030 -0.00028 0.00134
Ga25 -0.00031 0.00019 0.00040
Ga26 -0.00652 -0.00009 0.00322
Ba1 -0.00038 -0.00007 0.00003
Ba2 0.00059 0.00017 0.00026
Ba3 -0.01344 0.00114 0.00236
Ba4 0.00016 -0.00002 -0.00022
Ba5 -0.00155 0.00054 -0.00069
Ba6 -0.00031 -0.00063 0.00042
Ta1 0.00570 -0.00058 0.00662
Ta2 -0.01931 0.00601 0.00191
Ta3 0.00030 -0.00086 -0.00334
Ta4 -0.00656 0.00019 -0.00193
Ta5 0.00365 -0.00027 0.00191
Ta6 -0.00318 0.00066 -0.00481
Ta7 -0.00195 -0.00076 0.00311
Ta8 -0.01594 0.00073 -0.00305

Ga21 moved by -0.00224 0.00000 0.01483
Ga1 0.00100 -0.00007 0.00264
Ga2 0.00072 0.00021 -0.00023
Ga3 0.00023 0.00036 0.00106
Ga4 -0.00016 0.00042 0.00123
Ga5 -0.00106 0.00013 -0.00021
Ga6 0.00513 -0.00046 0.00005
Ga7 0.00122 0.00040 0.01002
Ga8 -0.00070 -0.00015 -0.00046
Ga9 -0.00084 -0.00023 -0.00026
Ga10 -0.00213 -0.00034 -0.00055
Ga11 0.00051 -0.00030 -0.00005
Ga12 -0.00103 -0.00034 0.00293
Ga13 0.00183 -0.00054 -0.00036
Ga14 0.00337 0.00004 0.00472
Ga15 -0.00148 0.00034 -0.00082
Ga16 -0.00086 0.00030 -0.00100
Ga17 0.00140 0.00011 -0.00002
Ga18 -0.00060 -0.00047 -0.00055
Ga19 0.00063 -0.00024 -0.00010
Ga20 -0.00074 0.00018 -0.00068
Ga21 0.02082 -0.00062 -0.13712
Ga22 -0.00102 0.00127 0.00030
Ga23 0.00168 -0.00060 -0.00043
Ga24 -0.00065 -0.00029 0.00067
Ga25 -0.00056 0.00017 0.00027
Ga26 -0.00482 -0.00024 0.00147
Ba1 -0.00009 -0.00007 0.00006
Ba2 0.00074 0.00019 0.00011
Ba3 -0.00190 0.00011 -0.00127
Ba4 0.00025 -0.00004 -0.00033
Ba5 -0.00136 0.00053 -0.00041
Ba6 0.00023 -0.00068 0.00099
Ta1 -0.00617 0.00006 0.04656
Ta2 -0.00771 0.00202 -0.00305
Ta3 -0.00274 -0.00062 -0.00266
Ta4 -0.00711 -0.00014 0.00044
Ta5 0.00717 -0.00019 -0.00023
Ta6 -0.01062 0.00048 0.07489
Ta7 -0.00125 -0.00090 0.00218
Ta8 0.00871 0.00020 0.00016

Ga21 moved by 0.00224 0.00000 -0.01483
Ga1 0.00030 -0.00008 0.00317
Ga2 0.00040 0.00021 -0.00001
Ga3 0.00009 0.00035 0.00122
Ga4 -0.00027 0.00041 0.00107
Ga5 -0.00006 0.00013 -0.00216
Ga6 -0.00490 -0.00046 -0.00041
Ga7 -0.00312 0.00041 -0.00635
Ga8 -0.00038 -0.00015 0.00004
Ga9 -0.00086 -0.00022 -0.00037
Ga10 -0.00231 -0.00036 -0.00038
Ga11 0.00050 -0.00030 -0.00015
Ga12 0.00293 -0.00033 -0.00148
Ga13 -0.00016 -0.00055 -0.00030
Ga14 0.00034 0.00005 -0.00137
Ga15 -0.00231 0.00034 -0.00001
Ga16 -0.00013 0.00031 -0.00103
Ga17 0.00127 0.00012 -0.00007
Ga18 0.00030 -0.00048 -0.00064
Ga19 0.00077 -0.00026 -0.00012
Ga20 -0.00246 0.00017 -0.00131
Ga21 -0.02024 -0.00062 0.13323
Ga22 -0.00067 0.00127 0.00088
Ga23 0.00172 -0.00060 -0.00081
Ga24 -0.00102 -0.00029 0.00055
Ga25 -0.00035 0.00018 0.00038
Ga26 0.00230 -0.00023 0.00025
Ba1 -0.00007 -0.00007 0.00017
Ba2 0.00036 0.00018 -0.00014
Ba3 0.00271 0.00010 -0.00126
Ba4 -0.00021 -0.00003 0.00004
Ba5 -0.00145 0.00055 -0.00086
Ba6 -0.00039 -0.00069 -0.00001
Ta1 0.01183 0.00006 -0.04683
Ta2 0.00374 0.00201 0.00299
Ta3 0.00293 -0.00061 -0.00133
Ta4 0.00148 -0.00013 -0.00415
Ta5 -0.00304 -0.00016 -0.00420
Ta6 0.01056 0.00046 -0.06989
Ta7 0.00038 -0.00091 -0.00194
Ta8 -0.00050 0.00021 0.00362

Ga22 moved by 0.01494 -0.00135 0.00003
Ga1 0.00068 -0.00007 0.00271
Ga2 0.00179 0.00016 -0.00336
Ga3 0.00043 0.00035 0.00105
Ga4 -0.00036 0.00042 0.00115
Ga5 0.00038 0.00013 -0.00130
Ga6 0.02693 -0.00087 -0.00795
Ga7 -0.00047 0.00038 0.00254
Ga8 -0.00047 -0.00016 -0.00022
Ga9 -0.00101 -0.00023 -0.00036
Ga10 -0.00230 -0.00036 -0.00035
Ga11 0.02105 -0.00252 -0.00393
Ga12 0.00011 -0.00040 0.00095
Ga13 0.00088 -0.00055 -0.00039
Ga14 0.00190 0.00004 0.00180
Ga15 0.00202 0.00044 -0.00763
Ga16 -0.00056 0.00031 -0.00096
Ga17 0.00143 0.00012 -0.00021
Ga18 0.02629 0.00015 0.02356
Ga19 0.00084 -0.00027 -0.00003
Ga20 -0.00149 0.00017 -0.00095
Ga21 0.00105 -0.00055 -0.00088
Ga22 -0.08766 0.00520 -0.01214
Ga23 0.00178 -0.00059 -0.00045
Ga24 -0.00033 -0.00037 0.00128
Ga25 -0.00029 0.00019 0.00053
Ga26 -0.00145 -0.00023 0.00108
Ba1 -0.00014 -0.00008 0.00001
Ba2 0.00212 0.00025 -0.00029
Ba3 0.01121 -0.00107 0.01063
Ba4 0.00043 0.00000 0.00007
Ba5 -0.00148 0.00055 -0.00064
Ba6 -0.00189 -0.00132 -0.00472
Ta1 -0.00135 -0.00002 0.00222
Ta2 -0.00174 0.00191 0.00069
Ta3 0.00020 -0.00060 -0.00230
Ta4 -0.00331 -0.00009 -0.00172
Ta5 0.00171 -0.00017 -0.00248
Ta6 -0.00057 0.00044 0.00125
Ta7 -0.00117 -0.00091 0.00010
Ta8 0.00478 0.00024 0.00168

Ga22 moved by -0.01494 0.00135 -0.00003
Ga1 0.00061 -0.00007 0.00309
Ga2 -0.00068 0.00027 0.00314
Ga3 -0.00010 0.00036 0.00123
Ga4 -0.00007 0.00041 0.00116
Ga5 -0.00149 0.00013 -0.00108
Ga6 -0.02500 -0.00003 0.00692
Ga7 -0.00127 0.00043 0.00124
Ga8 -0.00062 -0.00014 -0.00020
Ga9 -0.00069 -0.00022 -0.00027
Ga10 -0.00214 -0.00034 -0.00057
Ga11 -0.02054 0.00215 0.00374
Ga12 0.00185 -0.00027 0.00049
Ga13 0.00080 -0.00054 -0.00026
Ga14 0.00181 0.00005 0.00149
Ga15 -0.00574 0.00023 0.00665
Ga16 -0.00045 0.00031 -0.00106
Ga17 0.00124 0.00011 0.00012
Ga18 -0.02739 -0.00114 -0.02582
Ga19 0.00056 -0.00023 -0.00019
Ga20 -0.00172 0.00017 -0.00106
Ga21 -0.00052 -0.00068 -0.00077
Ga22 0.08536 -0.00279 0.01512
Ga23 0.00163 -0.00061 -0.00078
Ga24 -0.00143 -0.00021 -0.00005
Ga25 -0.00063 0.00017 0.00013
Ga26 -0.00112 -0.00024 0.00058
Ba1 -0.00002 -0.00007 0.00022
Ba2 -0.00106 0.00013 0.00022
Ba3 -0.01011 0.00122 -0.01297
Ba4 -0.00046 -0.00008 -0.00035
Ba5 -0.00133 0.00054 -0.00062
Ba6 0.00177 -0.00005 0.00573
Ta1 0.00670 0.00014 0.00014
Ta2 -0.00201 0.00212 -0.00093
Ta3 -0.00008 -0.00063 -0.00168
Ta4 -0.00242 -0.00018 -0.00194
Ta5 0.00241 -0.00019 -0.00203
Ta6 0.00029 0.00051 -0.00109
Ta7 0.00038 -0.00090 0.00018
Ta8 0.00366 0.00017 0.00216

Ga22 moved by -0.00224 0.00000 0.01483
Ga1 0.00066 -0.00008 0.00289
Ga2 -0.00120 0.00021 -0.00067
Ga3 -0.00036 0.00035 0.00095
Ga4 -0.00023 0.00042 0.00093
Ga5 -0.00061 0.00013 -0.00025
Ga6 -0.01328 -0.00045 0.00948
Ga7 0.00023 0.00040 0.00147
Ga8 -0.00054 -0.00015 -0.00039
Ga9 -0.00068 -0.00023 -0.00033
Ga10 -0.00228 -0.00035 -0.00039
Ga11 0.00062 -0.00030 -0.00196
Ga12 -0.00153 -0.00033 -0.00023
Ga13 0.00093 -0.00054 -0.00041
Ga14 0.00200 0.00004 0.00146
Ga15 -0.00537 0.00034 0.03519
Ga16 -0.00065 0.00031 -0.00100
Ga17 0.00138 0.00011 -0.00011
Ga18 0.00659 -0.00047 0.01216
Ga19 0.00065 -0.00024 0.00010
Ga20 -0.00171 0.00017 -0.00086
Ga21 -0.00035 -0.00062 -0.00117
Ga22 -0.00129 0.00127 -0.07701
Ga23 0.00174 -0.00059 -0.00039
Ga24 -0.00039 -0.00029 0.00343
Ga25 -0.00066 0.00018 0.00023
Ga26 -0.00106 -0.00024 0.00080
Ba1 0.00003 -0.00007 0.00013
Ba2 0.00212 0.00018 0.00051
Ba3 0.00973 0.00011 0.00400
Ba4 0.00165 -0.00005 0.00010
Ba5 -0.00157 0.00054 -0.00046
Ba6 -0.00146 -0.00069 0.01505
Ta1 0.00494 0.00006 0.00060
Ta2 0.00042 0.00201 -0.00023
Ta3 0.00003 -0.00062 -0.00218
Ta4 -0.00309 -0.00014 -0.00129
Ta5 0.00179 -0.00017 -0.00241
Ta6 -0.00064 0.00047 -0.00018
Ta7 -0.00057 -0.00091 0.00048
Ta8 0.00403 0.00020 0.00194

Ga22 moved by 0.00224 0.00000 -0.01483
Ga1 0.00064 -0.00006 0.00291
Ga2 0.00231 0.00021 0.00037
Ga3 0.00069 0.00036 0.00133
Ga4 -0.00019 0.00041 0.00138
Ga5 -0.00052 0.00013 -0.00216
Ga6 0.01404 -0.00047 -0.00979
Ga7 -0.00203 0.00041 0.00235
Ga8 -0.00054 -0.00015 -0.00004
Ga9 -0.00102 -0.00023 -0.00031
Ga10 -0.00216 -0.00035 -0.00054
Ga11 0.00049 -0.00030 0.00184
Ga12 0.00345 -0.00033 0.00163
Ga13 0.00075 -0.00055 -0.00023
Ga14 0.00171 0.00005 0.00183
Ga15 0.00124 0.00034 -0.03368
Ga16 -0.00036 0.00030 -0.00103
Ga17 0.00129 0.00012 0.00003
Ga18 -0.00730 -0.00048 -0.01354
Ga19 0.00074 -0.00025 -0.00032
Ga20 -0.00150 0.00017 -0.00116
Ga21 0.00087 -0.00061 -0.00046
Ga22 -0.00051 0.00127 0.07632
Ga23 0.00166 -0.00061 -0.00085
Ga24 -0.00131 -0.00029 -0.00219
Ga25 -0.00026 0.00018 0.00043
Ga26 -0.00151 -0.00024 0.00085
Ba1 -0.00019 -0.00007 0.00010
Ba2 -0.00101 0.00019 -0.00054
Ba3 -0.00859 0.00010 -0.00652
Ba4 -0.00157 -0.00003 -0.00039
Ba5 -0.00124 0.00054 -0.00080
Ba6 0.00145 -0.00068 -0.01438
Ta1 0.00032 0.00005 0.00180
Ta2 -0.00416 0.00202 -0.00002
Ta3 0.00009 -0.00061 -0.00180
Ta4 -0.00267 -0.00013 -0.00237
Ta5 0.00233 -0.00019 -0.00210
Ta6 0.00039 0.00048 0.00034
Ta7 -0.00022 -0.00091 -0.00019
Ta8 0.00441 0.00021 0.00189

Ga23 moved by 0.01494 -0.00135 0.00003
Ga1 0.00321 -0.00017 0.00271
Ga2 0.00064 0.00021 0.00007
Ga3 0.02731 0.00117 0.02740
Ga4 0.00815 0.00006 0.00161
Ga5 -0.00040 0.00012 -0.00125
Ga6 0.00022 -0.00046 -0.00013
Ga7 -0.00107 0.00039 0.00188
Ga8 -0.00145 -0.00012 -0.00029
Ga9 0.01908 -0.00259 -0.00591
Ga10 -0.00367 -0.00036 0.00042
Ga11 0.00053 -0.00030 -0.00022
Ga12 0.00103 -0.00033 0.00076
Ga13 -0.00056 -0.00057 -0.00075
Ga14 0.00171 0.00005 0.00173
Ga15 -0.00182 0.00035 -0.00045
Ga16 -0.00095 0.00034 -0.00076
Ga17 0.00444 0.00028 -0.00677
Ga18 0.00015 -0.00048 -0.00046
Ga19 0.00195 -0.00027 -0.00256
Ga20 -0.00110 0.00013 -0.00108
Ga21 0.00048 -0.00061 -0.00080
Ga22 -0.00078 0.00127 0.00064
Ga23 -0.06376 0.00288 -0.02300
Ga24 -0.00069 -0.00029 0.00055
Ga25 0.00144 0.00006 0.00161
Ga26 -0.00139 -0.00024 0.00056
Ba1 -0.00214 -0.00077 -0.00394
Ba2 0.00062 0.00022 -0.00038
Ba3 0.00034 0.00010 -0.00126
Ba4 0.00148 0.00003 0.00004
Ba5 0.00673 -0.00024 0.00994
Ba6 -0.00015 -0.00068 0.00047
Ta1 0.00245 0.00005 0.00115
Ta2 -0.00164 0.00197 0.00034
Ta3 0.00038 -0.00065 -0.00108
Ta4 -0.00300 -0.00013 -0.00164
Ta5 0.00116 -0.00021 -0.00257
Ta6 0.00000 0.00048 0.00001
Ta7 -0.00200 -0.00087 0.00094
Ta8 0.00306 0.00020 0.00245

Ga23 moved by -0.01494 0.00135 -0.00003
Ga1 -0.00180 0.00002 0.00304
Ga2 0.00046 0.00022 -0.00032
Ga3 -0.02617 -0.00041 -0.02403
Ga4 -0.00922 0.00077 0.00092
Ga5 -0.00069 0.00014 -0.00116
Ga6 0.00014 -0.00046 -0.00018
Ga7 -0.00073 0.00041 0.00196
Ga8 0.00032 -0.00019 -0.00010
Ga9 -0.02031 0.00194 0.00530
Ga10 -0.00081 -0.00034 -0.00137
Ga11 0.00046 -0.00030 0.00003
Ga12 0.00088 -0.00034 0.00065
Ga13 0.00218 -0.00053 0.00012
Ga14 0.00199 0.00004 0.00156
Ga15 -0.00197 0.00033 -0.00038
Ga16 -0.00007 0.00028 -0.00126
Ga17 -0.00187 -0.00003 0.00687
Ga18 -0.00045 -0.00047 -0.00074
Ga19 -0.00055 -0.00023 0.00232
Ga20 -0.00212 0.00022 -0.00093
Ga21 0.00004 -0.00062 -0.00083
Ga22 -0.00093 0.00127 0.00054
Ga23 0.06679 -0.00398 0.02046
Ga24 -0.00097 -0.00029 0.00066
Ga25 -0.00226 0.00030 -0.00096
Ga26 -0.00118 -0.00023 0.00110
Ba1 0.00195 0.00063 0.00417
Ba2 0.00052 0.00015 0.00034
Ba3 0.00062 0.00012 -0.00126
Ba4 -0.00141 -0.00010 -0.00030
Ba5 -0.00970 0.00137 -0.01144
Ba6 0.00001 -0.00068 0.00054
Ta1 0.00275 0.00006 0.00124
Ta2 -0.00207 0.00206 -0.00057
Ta3 -0.00024 -0.00058 -0.00288
Ta4 -0.00277 -0.00014 -0.00202
Ta5 0.00292 -0.00015 -0.00195
Ta6 -0.00024 0.00047 0.00014
Ta7 0.00114 -0.00095 -0.00066
Ta8 0.00534 0.00022 0.00140

Ga23 moved by -0.00224 0.00000 0.01483
Ga1 -0.00076 -0.00008 0.00449
Ga2 0.00060 0.00022 0.00011
Ga3 0.00918 0.00035 0.01583
Ga4 -0.00194 0.00042 0.00534
Ga5 -0.00051 0.00013 -0.00132
Ga6 0.00010 -0.00046 -0.00004
Ga7 -0.00089 0.00040 0.00207
Ga8 -0.00062 -0.00015 -0.00007
Ga9 -0.00082 -0.00022 -0.00316
Ga10 -0.00504 -0.00035 0.00002
Ga11 0.00063 -0.00030 -0.00027
Ga12 0.00085 -0.00033 0.00049
Ga13 0.00174 -0.00054 -0.00202
Ga14 0.00179 0.00004 0.00132
Ga15 -0.00167 0.00034 -0.00039
Ga16 0.00005 0.00031 -0.00100
Ga17 -0.00268 0.00013 0.03433
Ga18 -0.00080 -0.00047 -0.00071
Ga19 -0.00051 -0.00025 -0.00112
Ga20 -0.00178 0.00017 -0.00056
Ga21 0.00016 -0.00061 -0.00063
Ga22 -0.00070 0.00128 0.00084
Ga23 -0.01009 -0.00062 -0.07325
Ga24 -0.00099 -0.00029 0.00042
Ga25 0.00040 0.00017 0.00352
Ga26 -0.00115 -0.00023 0.00134
Ba1 -0.00204 -0.00007 0.01496
Ba2 0.00251 0.00019 0.00081
Ba3 0.00041 0.00009 -0.00129
Ba4 0.00132 -0.00005 0.00034
Ba5 0.00699 0.00055 0.00276
Ba6 -0.00007 -0.00069 0.00046
Ta1 0.00260 0.00004 0.00091
Ta2 -0.00216 0.00202 -0.00046
Ta3 0.00034 -0.00061 -0.00196
Ta4 -0.00243 -0.00012 -0.00190
Ta5 0.00345 -0.00019 -0.00232
Ta6 -0.00037 0.00050 0.00039
Ta7 0.00106 -0.00091 0.00051
Ta8 0.00386 0.00020 0.00125

Ga23 moved by 0.00224 0.00000 -0.01483
Ga1 0.00205 -0.00007 0.00131
Ga2 0.00051 0.00021 -0.00035
Ga3 -0.00836 0.00036 -0.01333
Ga4 0.00139 0.00041 -0.00304
Ga5 -0.00058 0.00013 -0.00110
Ga6 0.00026 -0.00046 -0.00026
Ga7 -0.00091 0.00040 0.00177
Ga8 -0.00047 -0.00015 -0.00036
Ga9 -0.00103 -0.00024 0.00248
Ga10 0.00059 -0.00034 -0.00094
Ga11 0.00037 -0.00030 0.00008
Ga12 0.00107 -0.00034 0.00092
Ga13 -0.00007 -0.00055 0.00138
Ga14 0.00191 0.00005 0.00197
Ga15 -0.00212 0.00034 -0.00043
Ga16 -0.00104 0.00031 -0.00104
Ga17 0.00574 0.00011 -0.03676
Ga18 0.00049 -0.00048 -0.00047
Ga19 0.00190 -0.00024 0.00093
Ga20 -0.00143 0.00018 -0.00145
Ga21 0.00036 -0.00062 -0.00098
Ga22 -0.00101 0.00126 0.00034
Ga23 0.01314 -0.00058 0.07379
Ga24 -0.00067 -0.00028 0.00079
Ga25 -0.00126 0.00018 -0.00290
Ga26 -0.00140 -0.00024 0.00032
Ba1 0.00175 -0.00007 -0.01437
Ba2 -0.00145 0.00019 -0.00086
Ba3 0.00055 0.00012 -0.00123
Ba4 -0.00130 -0.00003 -0.00062
Ba5 -0.00996 0.00054 -0.00402
Ba6 -0.00007 -0.00068 0.00055
Ta1 0.00260 0.00007 0.00147
Ta2 -0.00153 0.00201 0.00022
Ta3 -0.00019 -0.00062 -0.00203
Ta4 -0.00334 -0.00014 -0.00176
Ta5 0.00067 -0.00017 -0.00218
Ta6 0.00012 0.00045 -0.00023
Ta7 -0.00186 -0.00091 -0.00020
Ta8 0.00456 0.00021 0.00260

Ga24 moved by 0.01494 -0.00135 0.00003
Ga1 0.00066 -0.00006 0.00314
Ga2 -0.00551 -0.00345 -0.01089
Ga3 0.00155 0.00037 0.00174
Ga4 -0.00008 0.00041 0.00143
Ga5 -0.00067 0.00014 -0.00154
Ga6 -0.00013 -0.00037 0.00008
Ga7 -0.00055 0.00039 0.00249
Ga8 -0.00045 -0.00014 0.00000
Ga9 -0.00055 -0.00023 0.00001
Ga10 -0.00221 -0.00035 0.00002
Ga11 0.00498 -0.00020 -0.00164
Ga12 0.00116 -0.00042 0.00066
Ga13 0.00070 -0.00055 -0.00035
Ga14 0.00205 0.00004 0.00158
Ga15 0.03626 0.00110 -0.00903
Ga16 -0.00044 0.00031 -0.00106
Ga17 0.00128 0.00011 0.00002
Ga18 -0.00236 -0.00115 -0.00695
Ga19 0.00045 -0.00026 -0.00034
Ga20 -0.00076 0.00018 -0.00109
Ga21 -0.00028 -0.00062 -0.00071
Ga22 -0.00029 0.00117 0.00117
Ga23 0.00184 -0.00059 -0.00076
Ga24 -0.06196 0.00512 0.02162
Ga25 0.00247 0.00019 0.00033
Ga26 -0.00163 -0.00024 0.00067
Ba1 -0.00049 -0.00007 -0.00002
Ba2 0.00973 -0.00053 -0.00295
Ba3 0.00253 0.00004 -0.00048
Ba4 0.00080 -0.00004 0.00120
Ba5 -0.00125 0.00054 -0.00101
Ba6 0.00862 -0.00168 0.00530
Ta1 0.00396 0.00000 0.00224
Ta2 -0.00284 0.00200 -0.00077
Ta3 -0.00032 -0.00064 -0.00203
Ta4 -0.00285 -0.00015 -0.00141
Ta5 0.00186 -0.00019 -0.00237
Ta6 0.00095 0.00051 0.00025
Ta7 -0.00025 -0.00089 -0.00016
Ta8 0.00400 0.00023 0.00162

Ga24 moved by -0.01494 0.00135 -0.00003
Ga1 0.00064 -0.00009 0.00265
Ga2 0.00642 0.00376 0.01058
Ga3 -0.00122 0.00034 0.00053
Ga4 -0.00034 0.00043 0.00088
Ga5 -0.00043 0.00012 -0.00085
Ga6 0.00048 -0.00055 -0.00038
Ga7 -0.00126 0.00042 0.00134
Ga8 -0.00064 -0.00017 -0.00044
Ga9 -0.00115 -0.00022 -0.00065
Ga10 -0.00224 -0.00034 -0.00094
Ga11 -0.00398 -0.00039 0.00144
Ga12 0.00079 -0.00025 0.00076
Ga13 0.00097 -0.00054 -0.00030
Ga14 0.00165 0.00005 0.00171
Ga15 -0.03836 -0.00038 0.00716
Ga16 -0.00056 0.00031 -0.00096
Ga17 0.00137 0.00012 -0.00011
Ga18 0.00207 0.00021 0.00564
Ga19 0.00096 -0.00024 0.00013
Ga20 -0.00245 0.00017 -0.00092
Ga21 0.00080 -0.00061 -0.00092
Ga22 -0.00138 0.00137 0.00006
Ga23 0.00155 -0.00061 -0.00047
Ga24 0.05886 -0.00562 -0.01947
Ga25 -0.00338 0.00017 0.00033
Ga26 -0.00094 -0.00023 0.00099
Ba1 0.00034 -0.00007 0.00025
Ba2 -0.00895 0.00097 0.00312
Ba3 -0.00162 0.00017 -0.00204
Ba4 -0.00075 -0.00004 -0.00154
Ba5 -0.00155 0.00055 -0.00025
Ba6 -0.00865 0.00026 -0.00418
Ta1 0.00130 0.00011 0.00014
Ta2 -0.00087 0.00204 0.00052
Ta3 0.00045 -0.00059 -0.00195
Ta4 -0.00289 -0.00012 -0.00225
Ta5 0.00227 -0.00017 -0.00214
Ta6 -0.00120 0.00044 -0.00011
Ta7 -0.00055 -0.00093 0.00045
Ta8 0.00444 0.00018 0.00221

Ga24 moved by -0.00224 0.00000 0.01483
Ga1 0.00068 -0.00007 0.00273
Ga2 0.00078 0.00021 0.02793
Ga3 0.00005 0.00035 0.00161
Ga4 -0.00021 0.00042 0.00118
Ga5 -0.00041 0.00014 -0.00125
Ga6 -0.00001 -0.00048 -0.00005
Ga7 -0.00090 0.00041 0.00188
Ga8 -0.00046 -0.00014 -0.00045
Ga9 -0.00093 -0.00022 -0.00055
Ga10 -0.00214 -0.00036 -0.00085
Ga11 -0.00003 -0.00031 -0.00014
Ga12 0.00161 -0.00033 0.00003
Ga13 0.00102 -0.00054 -0.00029
Ga14 0.00178 0.00004 0.00168
Ga15 -0.02782 0.00035 0.00992
Ga16 -0.00043 0.00031 -0.00093
Ga17 0.00128 0.00011 0.00006
Ga18 -0.00439 -0.00048 0.02943
Ga19 0.00052 -0.00026 0.00007
Ga20 -0.00184 0.00016 -0.00096
Ga21 -0.00038 -0.00062 -0.00087
Ga22 -0.00028 0.00129 0.00346
Ga23 0.00163 -0.00061 -0.00079
Ga24 0.02859 -0.00030 -0.08504
Ga25 -0.00079 0.00019 0.00002
Ga26 -0.00143 -0.00023 0.00072
Ba1 -0.00016 -0.00007 0.00015
Ba2 -0.00794 0.00020 0.00183
Ba3 -0.00227 0.00010 -0.00042
Ba4 0.00574 -0.00002 0.01144
Ba5 -0.00128 0.00056 -0.00039
Ba6 0.00495 -0.00070 0.00200
Ta1 0.00262 0.00006 0.00053
Ta2 -0.00055 0.00204 0.00039
Ta3 0.00009 -0.00061 -0.00198
Ta4 -0.00250 -0.00014 -0.00215
Ta5 0.00224 -0.00019 -0.00203
Ta6 0.00048 0.00048 -0.00009
Ta7 -0.00113 -0.00092 0.00010
Ta8 0.00423 0.00020 0.00207

Ga24 moved by 0.00224 0.00000 -0.01483
Ga1 0.00061 -0.00007 0.00305
Ga2 0.00058 0.00021 -0.02855
Ga3 0.00029 0.00036 0.00067
Ga4 -0.00021 0.00041 0.00113
Ga5 -0.00069 0.00012 -0.00116
Ga6 0.00037 -0.00044 -0.00027
Ga7 -0.00091 0.00039 0.00196
Ga8 -0.00063 -0.00016 0.00002
Ga9 -0.00077 -0.00023 -0.00008
Ga10 -0.00229 -0.00033 -0.00009
Ga11 0.00104 -0.00029 -0.00006
Ga12 0.00031 -0.00033 0.00138
Ga13 0.00066 -0.00055 -0.00036
Ga14 0.00193 0.00005 0.00161
Ga15 0.02477 0.00033 -0.01092
Ga16 -0.00057 0.00031 -0.00109
Ga17 0.00138 0.00013 -0.00015
Ga18 0.00381 -0.00047 -0.02842
Ga19 0.00087 -0.00023 -0.00029
Ga20 -0.00136 0.00019 -0.00105
Ga21 0.00090 -0.00061 -0.00075
Ga22 -0.00143 0.00125 -0.00219
Ga23 0.00178 -0.00059 -0.00045
Ga24 -0.03068 -0.00028 0.08490
Ga25 -0.00010 0.00017 0.00064
Ga26 -0.00114 -0.00024 0.00092
Ba1 -0.00001 -0.00008 0.00008
Ba2 0.00896 0.00018 -0.00187
Ba3 0.00320 0.00011 -0.00211
Ba4 -0.00596 -0.00005 -0.01205
Ba5 -0.00153 0.00052 -0.00087
Ba6 -0.00506 -0.00067 -0.00100
Ta1 0.00260 0.00006 0.00183
Ta2 -0.00315 0.00199 -0.00064
Ta3 0.00003 -0.00062 -0.00201
Ta4 -0.00327 -0.00013 -0.00151
Ta5 0.00189 -0.00017 -0.00247
Ta6 -0.00076 0.00047 0.00025
Ta7 0.00032 -0.00089 0.00019
Ta8 0.00421 0.00021 0.00178

Ga25 moved by 0.01494 -0.00135 0.00003
Ga1 0.00292 -0.00004 0.00204
Ga2 0.00018 0.00021 -0.00040
Ga3 -0.00388 -0.00035 -0.00277
Ga4 -0.00088 0.00043 0.00267
Ga5 -0.00055 0.00013 -0.00125
Ga6 0.00025 -0.00047 -0.00003
Ga7 -0.00086 0.00040 0.00179
Ga8 -0.00122 -0.00022 -0.00145
Ga9 0.00365 -0.00009 -0.00205
Ga10 -0.00203 -0.00033 0.00052
Ga11 0.00029 -0.00032 0.00052
Ga12 0.00119 -0.00033 0.00073
Ga13 0.00003 -0.00060 0.00038
Ga14 0.00183 0.00005 0.00189
Ga15 -0.00233 0.00033 0.00033
Ga16 0.00013 0.00030 -0.00025
Ga17 0.03526 0.00084 -0.00859
Ga18 0.00178 -0.00046 -0.00049
Ga19 -0.00489 -0.00389 -0.01148
Ga20 0.00059 0.00019 -0.00111
Ga21 0.00011 -0.00063 -0.00094
Ga22 -0.00068 0.00128 0.00041
Ga23 0.00352 -0.00071 0.00046
Ga24 0.00210 -0.00029 0.00070
Ga25 -0.05466 0.00577 0.01824
Ga26 -0.00121 -0.00022 0.00067
Ba1 0.00819 -0.00123 0.00606
Ba2 0.00067 0.00025 0.00108
Ba3 0.00090 0.00012 -0.00108
Ba4 0.00869 -0.00089 -0.00250
Ba5 0.00053 0.00046 -0.00136
Ba6 0.00002 -0.00068 0.00019
Ta1 0.00246 0.00006 0.00115
Ta2 -0.00132 0.00204 0.00013
Ta3 -0.00050 -0.00055 -0.00139
Ta4 -0.00305 -0.00014 -0.00155
Ta5 0.00127 -0.00016 -0.00252
Ta6 0.00036 0.00045 0.00013
Ta7 -0.00203 -0.00087 -0.00047
Ta8 0.00317 0.00018 0.00161

Ga25 moved by -0.01494 0.00135 -0.00003
Ga1 -0.00159 -0.00010 0.00375
Ga2 0.00091 0.00022 0.00014
Ga3 0.00425 0.00106 0.00517
Ga4 0.00047 0.00040 -0.00036
Ga5 -0.00054 0.00013 -0.00117
Ga6 0.00011 -0.00045 -0.00027
Ga7 -0.00094 0.00040 0.00205
Ga8 0.00011 -0.00008 0.00102
Ga9 -0.00543 -0.00036 0.00142
Ga10 -0.00244 -0.00036 -0.00145
Ga11 0.00069 -0.00028 -0.00071
Ga12 0.00073 -0.00034 0.00068
Ga13 0.00164 -0.00049 -0.00103
Ga14 0.00187 0.00004 0.00140
Ga15 -0.00148 0.00035 -0.00115
Ga16 -0.00111 0.00031 -0.00177
Ga17 -0.03420 -0.00065 0.00955
Ga18 -0.00208 -0.00049 -0.00069
Ga19 0.00645 0.00351 0.01129
Ga20 -0.00386 0.00016 -0.00088
Ga21 0.00041 -0.00061 -0.00068
Ga22 -0.00102 0.00126 0.00077
Ga23 -0.00018 -0.00049 -0.00178
Ga24 -0.00375 -0.00029 0.00051
Ga25 0.05509 -0.00549 -0.01847
Ga26 -0.00135 -0.00025 0.00099
Ba1 -0.00844 0.00115 -0.00599
Ba2 0.00042 0.00013 -0.00108
Ba3 0.00006 0.00010 -0.00143
Ba4 -0.00836 0.00074 0.00205
Ba5 -0.00329 0.00063 0.00008
Ba6 -0.00016 -0.00068 0.00082
Ta1 0.00274 0.00006 0.00121
Ta2 -0.00236 0.00199 -0.00037
Ta3 0.00066 -0.00068 -0.00259
Ta4 -0.00272 -0.00012 -0.00210
Ta5 0.00286 -0.00020 -0.00199
Ta6 -0.00061 0.00050 0.00003
Ta7 0.00123 -0.00095 0.00080
Ta8 0.00525 0.00023 0.00224

Ga25 moved by -0.00224 0.00000 0.01483
Ga1 0.00003 -0.00007 0.00326
Ga2 0.00068 0.00021 0.00032
Ga3 -0.00352 0.00035 0.02502
Ga4 0.00056 0.00041 0.00026
Ga5 -0.00052 0.00013 -0.00125
Ga6 0.00014 -0.00045 0.00016
Ga7 -0.00087 0.00039 0.00205
Ga8 0.00028 -0.00015 -0.00008
Ga9 -0.00090 -0.00023 -0.00095
Ga10 -0.00219 -0.00035 -0.00011
Ga11 0.00078 -0.00030 -0.00059
Ga12 0.00103 -0.00034 0.00070
Ga13 0.00028 -0.00056 -0.00079
Ga14 0.00181 0.00005 0.00178
Ga15 -0.00170 0.00033 -0.00050
Ga16 -0.00089 0.00032 -0.00146
Ga17 -0.02414 0.00011 0.00939
Ga18 -0.00039 -0.00047 -0.00004
Ga19 0.00146 -0.00025 0.02864
Ga20 -0.00036 0.00018 -0.00117
Ga21 0.00022 -0.00060 -0.00086
Ga22 -0.00068 0.00126 0.00055
Ga23 0.00270 -0.00061 0.00255
Ga24 -0.00128 -0.00029 0.00028
Ga25 0.02639 0.00018 -0.07984
Ga26 -0.00169 -0.00024 0.00061
Ba1 0.00568 -0.00006 0.00259
Ba2 0.00656 0.00019 0.01223
Ba3 0.00051 0.00010 -0.00124
Ba4 -0.00934 -0.00002 0.00186
Ba5 -0.00401 0.00055 -0.00093
Ba6 -0.00006 -0.00067 0.00048
Ta1 0.00270 0.00007 0.00097
Ta2 -0.00193 0.00200 -0.00022
Ta3 -0.00011 -0.00062 -0.00248
Ta4 -0.00324 -0.00015 -0.00193
Ta5 0.00263 -0.00017 -0.00202
Ta6 -0.00047 0.00047 -0.00004
Ta7 0.00018 -0.00090 0.00039
Ta8 0.00366 0.00020 0.00245

Ga25 moved by 0.00224 0.00000 -0.01483
Ga1 0.00129 -0.00007 0.00253
Ga2 0.00044 0.00021 -0.00056
Ga3 0.00410 0.00036 -0.02477
Ga4 -0.00097 0.00043 0.00208
Ga5 -0.00057 0.00014 -0.00116
Ga6 0.00022 -0.00047 -0.00046
Ga7 -0.00092 0.00042 0.00179
Ga8 -0.00137 -0.00015 -0.00034
Ga9 -0.00084 -0.00022 0.00034
Ga10 -0.00222 -0.00035 -0.00082
Ga11 0.00022 -0.00030 0.00040
Ga12 0.00088 -0.00032 0.00071
Ga13 0.00140 -0.00054 0.00014
Ga14 0.00189 0.00004 0.00152
Ga15 -0.00210 0.00035 -0.00033
Ga16 -0.00011 0.00030 -0.00056
Ga17 0.02610 0.00012 -0.00928
Ga18 0.00008 -0.00047 -0.00114
Ga19 -0.00035 -0.00025 -0.02853
Ga20 -0.00287 0.00017 -0.00084
Ga21 0.00031 -0.00064 -0.00076
Ga22 -0.00103 0.00128 0.00063
Ga23 0.00071 -0.00059 -0.00392
Ga24 -0.00040 -0.00029 0.00093
Ga25 -0.02686 0.00018 0.08165
Ga26 -0.00087 -0.00023 0.00104
Ba1 -0.00587 -0.00008 -0.00234
Ba2 -0.00521 0.00019 -0.01191
Ba3 0.00045 0.00011 -0.00127
Ba4 0.00945 -0.00005 -0.00214
Ba5 0.00124 0.00053 -0.00032
Ba6 -0.00008 -0.00070 0.00053
Ta1 0.00248 0.00005 0.00141
Ta2 -0.00178 0.00203 -0.00002
Ta3 0.00023 -0.00061 -0.00151
Ta4 -0.00254 -0.00012 -0.00173
Ta5 0.00148 -0.00019 -0.00249
Ta6 0.00023 0.00047 0.00020
Ta7 -0.00099 -0.00092 -0.00008
Ta8 0.00477 0.00021 0.00139

Ga26 moved by 0.01494 -0.00135 0.00003
Ga1 0.01718 -0.00006 -0.00059
Ga2 0.00067 0.00022 0.00005
Ga3 0.00033 0.00037 0.00146
Ga4 0.00001 0.00042 0.00001
Ga5 0.00118 0.00012 0.00007
Ga6 0.00130 -0.00041 0.00010
Ga7 0.00076 0.00042 0.00197
Ga8 -0.00169 -0.00005 -0.00085
Ga9 -0.00080 -0.00023 -0.00037
Ga10 -0.00239 -0.00028 0.00033
Ga11 0.00044 -0.00030 -0.00025
Ga12 0.00142 -0.00035 -0.00014
Ga13 0.00198 -0.00043 0.00082
Ga14 0.00038 0.00011 -0.00011
Ga15 -0.00164 0.00035 0.00016
Ga16 0.00418 -0.00012 -0.00458
Ga17 0.00133 0.00013 -0.00012
Ga18 0.00014 -0.00047 -0.00042
Ga19 0.00065 -0.00025 -0.00003
Ga20 0.00027 0.00023 0.00365
Ga21 0.00552 -0.00077 -0.00359
Ga22 -0.00102 0.00126 0.00079
Ga23 0.00160 -0.00059 -0.00051
Ga24 -0.00118 -0.00029 0.00041
Ga25 -0.00039 0.00019 -0.00008
Ga26 -0.13175 0.01264 -0.01501
Ba1 -0.00079 -0.00005 -0.00005
Ba2 0.00065 0.00019 -0.00017
Ba3 0.00066 0.00011 -0.00075
Ba4 -0.00009 -0.00004 -0.00015
Ba5 -0.00109 0.00053 -0.00014
Ba6 -0.00030 -0.00070 0.00061
Ta1 0.06138 0.00015 0.03172
Ta2 0.01647 -0.00220 -0.01671
Ta3 0.00009 -0.00054 -0.00139
Ta4 0.00074 -0.00461 0.01197
Ta5 0.00443 -0.00022 -0.01853
Ta6 -0.00186 0.00057 0.00226
Ta7 0.02335 -0.00518 0.01294
Ta8 -0.00212 0.00016 -0.00478

Ga26 moved by -0.01494 0.00135 -0.00003
Ga1 -0.01501 -0.00007 0.00625
Ga2 0.00043 0.00021 -0.00030
Ga3 0.00001 0.00034 0.00081
Ga4 -0.00045 0.00041 0.00227
Ga5 -0.00229 0.00014 -0.00251
Ga6 -0.00094 -0.00051 -0.00039
Ga7 -0.00264 0.00039 0.00185
Ga8 0.00056 -0.00025 0.00042
Ga9 -0.00089 -0.00022 -0.00026
Ga10 -0.00208 -0.00042 -0.00128
Ga11 0.00056 -0.00030 0.00006
Ga12 0.00051 -0.00032 0.00157
Ga13 -0.00033 -0.00066 -0.00143
Ga14 0.00329 -0.00002 0.00341
Ga15 -0.00218 0.00033 -0.00098
Ga16 -0.00511 0.00072 0.00254
Ga17 0.00136 0.00011 0.00004
Ga18 -0.00045 -0.00048 -0.00078
Ga19 0.00074 -0.00024 -0.00018
Ga20 -0.00347 0.00011 -0.00562
Ga21 -0.00503 -0.00046 0.00198
Ga22 -0.00069 0.00128 0.00038
Ga23 0.00181 -0.00061 -0.00073
Ga24 -0.00048 -0.00029 0.00081
Ga25 -0.00054 0.00017 0.00073
Ga26 0.13087 -0.01319 0.01849
Ba1 0.00063 -0.00009 0.00028
Ba2 0.00045 0.00019 0.00015
Ba3 0.00030 0.00011 -0.00177
Ba4 0.00014 -0.00003 -0.00015
Ba5 -0.00173 0.00055 -0.00113
Ba6 0.00017 -0.00066 0.00040
Ta1 -0.05922 -0.00010 -0.03120
Ta2 -0.01997 0.00651 0.01694
Ta3 0.00002 -0.00070 -0.00265
Ta4 -0.00628 0.00450 -0.01562
Ta5 -0.00046 -0.00012 0.01366
Ta6 0.00170 0.00038 -0.00206
Ta7 -0.02384 0.00303 -0.01227
Ta8 0.01056 0.00026 0.00827

Ga26 moved by -0.00224 0.00000 0.01483
Ga1 -0.00719 -0.00007 0.00163
Ga2 0.00049 0.00021 -0.00013
Ga3 0.00006 0.00035 0.00127
Ga4 0.00005 0.00041 0.00064
Ga5 0.00003 0.00013 -0.00171
Ga6 0.00002 -0.00046 -0.00040
Ga7 -0.00060 0.00040 0.00262
Ga8 -0.00148 -0.00015 0.00004
Ga9 -0.00084 -0.00023 -0.00030
Ga10 -0.00232 -0.00034 -0.00092
Ga11 0.00033 -0.00029 -0.00020
Ga12 -0.00055 -0.00033 0.00092
Ga13 -0.00016 -0.00054 -0.00162
Ga14 0.00301 0.00004 0.00397
Ga15 -0.00162 0.00034 -0.00026
Ga16 -0.00356 0.00031 0.00245
Ga17 0.00144 0.00012 0.00031
Ga18 -0.00002 -0.00047 -0.00049
Ga19 0.00084 -0.00025 -0.00002
Ga20 -0.00317 0.00017 0.00014
Ga21 -0.00289 -0.00061 -0.00014
Ga22 -0.00059 0.00126 0.00057
Ga23 0.00146 -0.00059 -0.00017
Ga24 -0.00094 -0.00029 0.00051
Ga25 -0.00063 0.00018 0.00015
Ga26 0.00219 -0.00024 -0.19428
Ba1 0.00048 -0.00007 0.00021
Ba2 0.00050 0.00019 -0.00009
Ba3 0.00072 0.00011 -0.00201
Ba4 0.00015 -0.00004 -0.00026
Ba5 -0.00113 0.00054 -0.00041
Ba6 0.00011 -0.00069 0.00043
Ta1 0.02162 0.00007 0.00778
Ta2 -0.01939 0.00200 0.01385
Ta3 0.00293 -0.00061 0.00377
Ta4 0.01277 -0.00014 0.02304
Ta5 -0.01895 -0.00017 0.05654
Ta6 0.00386 0.00046 0.00055
Ta7 0.01073 -0.00091 -0.00027
Ta8 0.00225 0.00021 0.08231

Ga26 moved by 0.00224 0.00000 -0.01483
Ga1 0.00849 -0.00007 0.00423
Ga2 0.00062 0.00021 -0.00011
Ga3 0.00027 0.00036 0.00100
Ga4 -0.00048 0.00042 0.00166
Ga5 -0.00112 0.00013 -0.00069
Ga6 0.00034 -0.00046 0.00009
Ga7 -0.00119 0.00040 0.00121
Ga8 0.00040 -0.00015 -0.00045
Ga9 -0.00085 -0.00022 -0.00033
Ga10 -0.00211 -0.00035 0.00000
Ga11 0.00066 -0.00031 0.00000
Ga12 0.00245 -0.00034 0.00049
Ga13 0.00183 -0.00055 0.00097
Ga14 0.00064 0.00005 -0.00066
Ga15 -0.00217 0.00033 -0.00056
Ga16 0.00260 0.00031 -0.00449
Ga17 0.00122 0.00012 -0.00040
Ga18 -0.00027 -0.00047 -0.00069
Ga19 0.00056 -0.00025 -0.00020
Ga20 -0.00003 0.00017 -0.00219
Ga21 0.00340 -0.00062 -0.00148
Ga22 -0.00112 0.00128 0.00061
Ga23 0.00196 -0.00060 -0.00107
Ga24 -0.00072 -0.00029 0.00070
Ga25 -0.00029 0.00018 0.00050
Ga26 -0.00484 -0.00024 0.19543
Ba1 -0.00063 -0.00007 0.00003
Ba2 0.00059 0.00018 0.00007
Ba3 0.00024 0.00011 -0.00052
Ba4 -0.00011 -0.00004 -0.00004
Ba5 -0.00168 0.00054 -0.00085
Ba6 -0.00025 -0.00068 0.00058
Ta1 -0.01654 0.00004 -0.00522
Ta2 0.01528 0.00203 -0.01403
Ta3 -0.00268 -0.00062 -0.00775
Ta4 -0.01903 -0.00013 -0.02704
Ta5 0.02433 -0.00019 -0.06489
Ta6 -0.00417 0.00049 -0.00047
Ta7 -0.01164 -0.00091 0.00046
Ta8 0.00604 0.00020 -0.07387

Ba1 moved by 0.01494 -0.00135 0.00003
Ga1 0.00139 -0.00005 0.00464
Ga2 0.00077 0.00021 0.00006
Ga3 0.01218 -0.00090 -0.00322
Ga4 0.00901 -0.00015 0.00587
Ga5 -0.00049 0.00013 -0.00128
Ga6 0.00021 -0.00046 -0.00010
Ga7 -0.00107 0.00040 0.00207
Ga8 0.02594 -0.00024 0.00257
Ga9 0.00685 -0.00011 -0.01240
Ga10 0.01141 -0.00117 -0.00478
Ga11 0.00077 -0.00031 -0.00016
Ga12 0.00095 -0.00035 0.00074
Ga13 0.00044 -0.00061 -0.00257
Ga14 0.00202 0.00004 0.00159
Ga15 -0.00183 0.00034 -0.00059
Ga16 -0.00024 0.00030 -0.00115
Ga17 -0.00153 -0.00034 -0.00247
Ga18 -0.00047 -0.00048 -0.00059
Ga19 0.00337 -0.00015 0.00834
Ga20 -0.00196 0.00020 -0.00097
Ga21 0.00055 -0.00062 -0.00078
Ga22 -0.00091 0.00128 0.00069
Ga23 -0.00036 -0.00131 -0.00277
Ga24 -0.00126 -0.00029 0.00047
Ga25 0.00789 -0.00104 0.00751
Ga26 -0.00200 -0.00022 0.00128
Ba1 -0.09152 0.00536 0.00178
Ba2 0.00305 0.00007 0.00021
Ba3 0.00046 0.00011 -0.00141
Ba4 0.00561 -0.00012 0.00038
Ba5 0.00142 0.00040 -0.00143
Ba6 -0.00024 -0.00068 0.00051
Ta1 0.00256 0.00008 0.00160
Ta2 -0.00397 0.00212 0.00019
Ta3 0.00047 -0.00065 -0.00131
Ta4 -0.00250 -0.00019 -0.00159
Ta5 0.00338 -0.00024 -0.00212
Ta6 -0.00047 0.00048 0.00001
Ta7 0.00604 -0.00108 0.00009
Ta8 0.00408 0.00023 0.00106

Ba1 moved by -0.01494 0.00135 -0.00003
Ga1 -0.00025 -0.00010 0.00108
Ga2 0.00033 0.00022 -0.00030
Ga3 -0.01159 0.00153 0.00528
Ga4 -0.00965 0.00103 -0.00384
Ga5 -0.00060 0.00013 -0.00113
Ga6 0.00015 -0.00047 -0.00020
Ga7 -0.00074 0.00041 0.00177
Ga8 -0.02830 -0.00007 -0.00317
Ga9 -0.00841 -0.00033 0.01148
Ga10 -0.01626 0.00054 0.00405
Ga11 0.00022 -0.00029 -0.00004
Ga12 0.00096 -0.00032 0.00066
Ga13 0.00119 -0.00048 0.00192
Ga14 0.00169 0.00005 0.00171
Ga15 -0.00196 0.00034 -0.00024
Ga16 -0.00076 0.00032 -0.00086
Ga17 0.00422 0.00058 0.00232
Ga18 0.00016 -0.00047 -0.00061
Ga19 -0.00201 -0.00034 -0.00844
Ga20 -0.00140 0.00014 -0.00103
Ga21 -0.00004 -0.00061 -0.00085
Ga22 -0.00079 0.00126 0.00049
Ga23 0.00374 0.00011 0.00161
Ga24 -0.00043 -0.00029 0.00075
Ga25 -0.00873 0.00133 -0.00664
Ga26 -0.00057 -0.00025 0.00038
Ba1 0.09305 -0.00548 -0.00119
Ba2 -0.00194 0.00030 -0.00024
Ba3 0.00050 0.00010 -0.00111
Ba4 -0.00541 0.00004 -0.00065
Ba5 -0.00423 0.00068 0.00021
Ba6 0.00010 -0.00069 0.00050
Ta1 0.00263 0.00004 0.00077
Ta2 0.00026 0.00191 -0.00043
Ta3 -0.00028 -0.00058 -0.00267
Ta4 -0.00326 -0.00008 -0.00209
Ta5 0.00068 -0.00011 -0.00243
Ta6 0.00022 0.00047 0.00016
Ta7 -0.00687 -0.00074 0.00024
Ta8 0.00435 0.00018 0.00279

Ba1 moved by -0.00224 0.00000 0.01483
Ga1 0.00124 -0.00008 0.00294
Ga2 0.00048 0.00021 -0.00007
Ga3 -0.00559 0.00036 0.00100
Ga4 0.00831 0.00042 0.00420
Ga5 -0.00044 0.00013 -0.00113
Ga6 0.00020 -0.00046 -0.00016
Ga7 -0.00090 0.00041 0.00181
Ga8 -0.00137 -0.00015 0.00075
Ga9 -0.00789 -0.00023 0.01421
Ga10 -0.01156 -0.00035 0.00000
Ga11 0.00057 -0.00030 -0.00018
Ga12 0.00096 -0.00033 0.00072
Ga13 0.00014 -0.00055 -0.00065
Ga14 0.00188 0.00004 0.00169
Ga15 -0.00180 0.00033 -0.00056
Ga16 -0.00069 0.00031 -0.00089
Ga17 0.00107 0.00012 0.01253
Ga18 0.00014 -0.00047 -0.00049
Ga19 0.00376 -0.00024 0.01510
Ga20 -0.00150 0.00018 -0.00121
Ga21 0.00030 -0.00062 -0.00086
Ga22 -0.00095 0.00126 0.00057
Ga23 -0.00196 -0.00059 0.01354
Ga24 -0.00090 -0.00028 0.00064
Ga25 0.00428 0.00017 0.00262
Ga26 -0.00134 -0.00023 0.00083
Ba1 0.01509 -0.00008 -0.07380
Ba2 -0.00019 0.00019 0.00127
Ba3 0.00032 0.00011 -0.00120
Ba4 0.00025 -0.00004 0.00016
Ba5 -0.00295 0.00054 0.00845
Ba6 -0.00005 -0.00068 0.00056
Ta1 0.00263 0.00005 0.00128
Ta2 -0.00143 0.00201 -0.00003
Ta3 0.00120 -0.00062 -0.00219
Ta4 -0.00332 -0.00013 -0.00208
Ta5 0.00246 -0.00018 -0.00134
Ta6 -0.00020 0.00047 -0.00042
Ta7 -0.00357 -0.00091 0.00047
Ta8 0.00333 0.00021 0.00189

Ba1 moved by 0.00224 0.00000 -0.01483
Ga1 0.00003 -0.00007 0.00285
Ga2 0.00062 0.00021 -0.00018
Ga3 0.00590 0.00035 0.00130
Ga4 -0.00884 0.00042 -0.00192
Ga5 -0.00065 0.00013 -0.00129
Ga6 0.00016 -0.00046 -0.00014
Ga7 -0.00089 0.00040 0.00203
Ga8 0.00042 -0.00015 -0.00119
Ga9 0.00659 -0.00022 -0.01523
Ga10 0.00699 -0.00035 -0.00099
Ga11 0.00042 -0.00030 -0.00002
Ga12 0.00095 -0.00034 0.00069
Ga13 0.00149 -0.00055 -0.00003
Ga14 0.00183 0.00005 0.00160
Ga15 -0.00200 0.00034 -0.00026
Ga16 -0.00030 0.00031 -0.00114
Ga17 0.00163 0.00011 -0.01221
Ga18 -0.00045 -0.00047 -0.00070
Ga19 -0.00212 -0.00025 -0.01491
Ga20 -0.00177 0.00017 -0.00079
Ga21 0.00022 -0.00061 -0.00076
Ga22 -0.00076 0.00128 0.00060
Ga23 0.00554 -0.00061 -0.01523
Ga24 -0.00076 -0.00030 0.00057
Ga25 -0.00518 0.00019 -0.00199
Ga26 -0.00123 -0.00024 0.00083
Ba1 -0.01586 -0.00007 0.07414
Ba2 0.00131 0.00019 -0.00131
Ba3 0.00064 0.00011 -0.00132
Ba4 -0.00022 -0.00004 -0.00045
Ba5 0.00010 0.00054 -0.00970
Ba6 -0.00009 -0.00069 0.00045
Ta1 0.00256 0.00006 0.00109
Ta2 -0.00229 0.00202 -0.00022
Ta3 -0.00105 -0.00061 -0.00179
Ta4 -0.00245 -0.00014 -0.00159
Ta5 0.00165 -0.00018 -0.00317
Ta6 -0.00004 0.00048 0.00059
Ta7 0.00281 -0.00091 -0.00017
Ta8 0.00507 0.00020 0.00195

Ba2 moved by 0.01494 -0.00135 0.00003
Ga1 0.00132 -0.00009 0.00251
Ga2 0.00347 0.00009 0.00007
Ga3 0.00427 0.00037 -0.00728
Ga4 0.00036 0.00045 0.00074
Ga5 -0.00075 0.00012 -0.00126
Ga6 0.00014 -0.00047 -0.00046
Ga7 -0.00112 0.00038 0.00190
Ga8 -0.00111 -0.00016 -0.00077
Ga9 0.00922 -0.00088 -0.00479
Ga10 -0.00204 -0.00032 -0.00056
Ga11 0.00340 -0.00041 0.00021
Ga12 0.00084 -0.00035 0.00020
Ga13 0.00105 -0.00054 0.00000
Ga14 0.00175 0.00004 0.00147
Ga15 0.00050 0.00040 -0.00185
Ga16 -0.00028 0.00031 -0.00083
Ga17 0.00252 0.00014 -0.00150
Ga18 0.00673 -0.00137 0.00853
Ga19 0.00775 -0.00101 0.00669
Ga20 -0.00193 0.00017 -0.00084
Ga21 0.00021 -0.00060 -0.00063
Ga22 0.00075 0.00134 0.00243
Ga23 0.00173 -0.00057 0.00136
Ga24 0.00869 -0.00106 -0.00660
Ga25 -0.00036 0.00022 0.00626
Ga26 -0.00118 -0.00024 0.00079
Ba1 0.00239 -0.00018 -0.00027
Ba2 -0.05294 0.00377 -0.00128
Ba3 -0.00090 0.00000 -0.00181
Ba4 -0.00064 -0.00026 -0.00184
Ba5 -0.00093 0.00054 -0.00035
Ba6 0.00435 -0.00078 0.00170
Ta1 0.00168 0.00005 0.00123
Ta2 -0.00118 0.00201 0.00014
Ta3 -0.00002 -0.00061 -0.00183
Ta4 -0.00292 -0.00013 -0.00188
Ta5 0.00153 -0.00018 -0.00216
Ta6 0.00033 0.00049 0.00012
Ta7 -0.00126 -0.00090 0.00054
Ta8 0.00457 0.00019 0.00190

Ba2 moved by -0.01494 0.00135 -0.00003
Ga1 -0.00002 -0.00006 0.00328
Ga2 -0.00226 0.00033 -0.00036
Ga3 -0.00409 0.00033 0.00982
Ga4 -0.00078 0.00038 0.00157
Ga5 -0.00035 0.00014 -0.00115
Ga6 0.00022 -0.00045 0.00016
Ga7 -0.00068 0.00042 0.00194
Ga8 0.00003 -0.00015 0.00034
Ga9 -0.01123 0.00049 0.00424
Ga10 -0.00238 -0.00038 -0.00037
Ga11 -0.00235 -0.00019 -0.00037
Ga12 0.00108 -0.00032 0.00121
Ga13 0.00062 -0.00055 -0.00064
Ga14 0.00196 0.00005 0.00182
Ga15 -0.00423 0.00028 0.00098
Ga16 -0.00072 0.00030 -0.00119
Ga17 0.00010 0.00009 0.00143
Ga18 -0.00688 0.00037 -0.00947
Ga19 -0.00654 0.00057 -0.00706
Ga20 -0.00127 0.00018 -0.00118
Ga21 0.00030 -0.00063 -0.00099
Ga22 -0.00242 0.00119 -0.00120
Ga23 0.00164 -0.00063 -0.00265
Ga24 -0.01002 0.00042 0.00760
Ga25 -0.00059 0.00013 -0.00568
Ga26 -0.00138 -0.00023 0.00086
Ba1 -0.00260 0.00004 0.00049
Ba2 0.05396 -0.00337 0.00112
Ba3 0.00184 0.00021 -0.00071
Ba4 0.00068 0.00018 0.00154
Ba5 -0.00190 0.00054 -0.00092
Ba6 -0.00438 -0.00059 -0.00068
Ta1 0.00352 0.00006 0.00114
Ta2 -0.00251 0.00202 -0.00038
Ta3 0.00013 -0.00062 -0.00216
Ta4 -0.00284 -0.00014 -0.00178
Ta5 0.00259 -0.00018 -0.00234
Ta6 -0.00057 0.00046 0.00004
Ta7 0.00045 -0.00092 -0.00024
Ta8 0.00387 0.00022 0.00194

Ba2 moved by -0.00224 0.00000 0.01483
Ga1 0.00012 -0.00007 0.00319
Ga2 -0.00042 0.00021 0.00115
Ga3 -0.00444 0.00037 0.01133
Ga4 -0.00005 0.00041 0.00122
Ga5 -0.00047 0.00013 -0.00138
Ga6 -0.00007 -0.00046 0.00010
Ga7 -0.00086 0.00040 0.00202
Ga8 -0.00038 -0.00015 -0.00009
Ga9 -0.00554 -0.00023 -0.00006
Ga10 -0.00227 -0.00035 -0.00018
Ga11 0.00138 -0.00031 0.00102
Ga12 0.00127 -0.00035 0.00127
Ga13 0.00114 -0.00054 -0.00060
Ga14 0.00191 0.00005 0.00161
Ga15 -0.00197 0.00034 0.00029
Ga16 -0.00062 0.00031 -0.00108
Ga17 0.00132 0.00011 0.00073
Ga18 0.00372 -0.00047 0.00342
Ga19 0.00499 -0.00026 0.00160
Ga20 -0.00184 0.00017 -0.00098
Ga21 0.00000 -0.00062 -0.00075
Ga22 -0.00133 0.00127 0.00081
Ga23 0.00133 -0.00061 -0.00014
Ga24 -0.00522 -0.00029 0.00306
Ga25 0.00045 0.00020 0.01146
Ga26 -0.00145 -0.00024 0.00073
Ba1 -0.00023 -0.00007 0.00149
Ba2 0.00766 0.00018 -0.04719
Ba3 0.00050 0.00011 -0.00117
Ba4 -0.00132 -0.00004 0.00941
Ba5 -0.00155 0.00055 -0.00066
Ba6 -0.00038 -0.00069 0.00051
Ta1 0.00305 0.00006 0.00164
Ta2 -0.00181 0.00200 -0.00028
Ta3 0.00012 -0.00061 -0.00197
Ta4 -0.00285 -0.00014 -0.00181
Ta5 0.00212 -0.00019 -0.00218
Ta6 -0.00043 0.00049 0.00025
Ta7 -0.00023 -0.00092 0.00027
Ta8 0.00466 0.00023 0.00192

Ba2 moved by 0.00224 0.00000 -0.01483
Ga1 0.00119 -0.00007 0.00260
Ga2 0.00158 0.00021 -0.00144
Ga3 0.00442 0.00034 -0.00876
Ga4 -0.00037 0.00042 0.00108
Ga5 -0.00063 0.00013 -0.00103
Ga6 0.00042 -0.00046 -0.00040
Ga7 -0.00094 0.00040 0.00181
Ga8 -0.00071 -0.00015 -0.00035
Ga9 0.00381 -0.00022 -0.00062
Ga10 -0.00217 -0.00035 -0.00076
Ga11 -0.00035 -0.00029 -0.00116
Ga12 0.00065 -0.00032 0.00014
Ga13 0.00054 -0.00056 -0.00004
Ga14 0.00180 0.00004 0.00169
Ga15 -0.00180 0.00033 -0.00112
Ga16 -0.00038 0.00031 -0.00095
Ga17 0.00135 0.00012 -0.00080
Ga18 -0.00394 -0.00048 -0.00458
Ga19 -0.00367 -0.00023 -0.00178
Ga20 -0.00138 0.00017 -0.00103
Ga21 0.00053 -0.00062 -0.00087
Ga22 -0.00034 0.00127 0.00038
Ga23 0.00207 -0.00059 -0.00111
Ga24 0.00362 -0.00029 -0.00185
Ga25 -0.00161 0.00016 -0.01120
Ga26 -0.00111 -0.00023 0.00092
Ba1 0.00008 -0.00008 -0.00126
Ba2 -0.00619 0.00020 0.04721
Ba3 0.00044 0.00011 -0.00135
Ba4 0.00137 -0.00004 -0.00969
Ba5 -0.00123 0.00054 -0.00059
Ba6 0.00022 -0.00068 0.00049
Ta1 0.00217 0.00006 0.00072
Ta2 -0.00189 0.00203 0.00004
Ta3 -0.00001 -0.00063 -0.00202
Ta4 -0.00291 -0.00013 -0.00185
Ta5 0.00199 -0.00017 -0.00234
Ta6 0.00019 0.00046 -0.00008
Ta7 -0.00058 -0.00090 0.00003
Ta8 0.00378 0.00018 0.00191

Ba3 moved by 0.01494 -0.00135 0.00003
Ga1 0.00073 -0.00006 0.00280
Ga2 -0.00034 0.00021 0.00003
Ga3 0.00056 0.00036 0.00116
Ga4 -0.00001 0.00044 0.00115
Ga5 0.00334 0.00001 0.00997
Ga6 -0.00067 -0.00105 -0.00260
Ga7 0.01181 0.00065 -0.01638
Ga8 -0.00040 -0.00015 -0.00006
Ga9 -0.00104 -0.00023 -0.00020
Ga10 -0.00229 -0.00034 -0.00045
Ga11 -0.00047 -0.00028 0.00001
Ga12 -0.00136 -0.00099 0.00027
Ga13 0.00049 -0.00057 0.00003
Ga14 0.00204 0.00002 0.00134
Ga15 0.01676 -0.00079 -0.00863
Ga16 -0.00104 0.00031 -0.00088
Ga17 0.00133 0.00012 0.00022
Ga18 0.00087 -0.00053 0.00186
Ga19 0.00064 -0.00023 -0.00031
Ga20 -0.00135 0.00019 -0.00112
Ga21 0.01414 -0.00164 -0.00115
Ga22 0.00971 0.00014 0.01132
Ga23 0.00156 -0.00059 -0.00071
Ga24 0.00125 -0.00036 -0.00180
Ga25 -0.00005 0.00017 0.00042
Ga26 -0.00111 -0.00023 0.00111
Ba1 -0.00010 -0.00007 -0.00005
Ba2 -0.00083 0.00011 -0.00019
Ba3 -0.06167 0.00553 0.00413
Ba4 0.00038 -0.00008 -0.00022
Ba5 -0.00110 0.00052 -0.00076
Ba6 0.00165 -0.00082 -0.00127
Ta1 -0.00033 -0.00018 0.00226
Ta2 -0.00387 0.00200 -0.00073
Ta3 0.00012 -0.00059 -0.00321
Ta4 -0.00179 -0.00021 -0.00102
Ta5 0.00255 -0.00023 -0.00166
Ta6 0.00468 0.00026 0.00229
Ta7 -0.00048 -0.00091 0.00099
Ta8 0.00568 0.00008 0.00203

Ba3 moved by -0.01494 0.00135 -0.00003
Ga1 0.00058 -0.00009 0.00300
Ga2 0.00135 0.00022 -0.00029
Ga3 -0.00024 0.00035 0.00111
Ga4 -0.00042 0.00040 0.00115
Ga5 -0.00447 0.00026 -0.01227
Ga6 0.00103 0.00011 0.00242
Ga7 -0.01343 0.00016 0.01985
Ga8 -0.00068 -0.00015 -0.00038
Ga9 -0.00066 -0.00022 -0.00043
Ga10 -0.00216 -0.00036 -0.00048
Ga11 0.00139 -0.00032 -0.00024
Ga12 0.00330 0.00032 0.00101
Ga13 0.00118 -0.00052 -0.00067
Ga14 0.00163 0.00007 0.00194
Ga15 -0.02102 0.00156 0.00800
Ga16 0.00004 0.00031 -0.00114
Ga17 0.00134 0.00011 -0.00031
Ga18 -0.00119 -0.00042 -0.00308
Ga19 0.00076 -0.00027 0.00010
Ga20 -0.00184 0.00016 -0.00089
Ga21 -0.01316 0.00033 -0.00063
Ga22 -0.01161 0.00247 -0.01037
Ga23 0.00184 -0.00061 -0.00053
Ga24 -0.00292 -0.00022 0.00307
Ga25 -0.00088 0.00019 0.00023
Ga26 -0.00148 -0.00024 0.00057
Ba1 -0.00006 -0.00007 0.00028
Ba2 0.00191 0.00027 0.00017
Ba3 0.06264 -0.00541 -0.00631
Ba4 -0.00034 0.00000 -0.00009
Ba5 -0.00171 0.00056 -0.00050
Ba6 -0.00177 -0.00055 0.00230
Ta1 0.00545 0.00030 0.00019
Ta2 0.00026 0.00203 0.00044
Ta3 -0.00002 -0.00063 -0.00080
Ta4 -0.00393 -0.00006 -0.00266
Ta5 0.00152 -0.00013 -0.00287
Ta6 -0.00472 0.00067 -0.00200
Ta7 -0.00035 -0.00090 -0.00070
Ta8 0.00282 0.00033 0.00181

Ba3 moved by -0.00224 0.00000 0.01483
Ga1 0.00061 -0.00008 0.00318
Ga2 0.00143 0.00022 0.00016
Ga3 0.00006 0.00035 0.00110
Ga4 -0.00023 0.00042 0.00131
Ga5 0.00570 0.00014 0.02163
Ga6 -0.00309 -0.00046 0.01381
Ga7 -0.01836 0.00040 0.02555
Ga8 -0.00061 -0.00016 -0.00030
Ga9 -0.00082 -0.00022 -0.00028
Ga10 -0.00211 -0.00035 -0.00060
Ga11 -0.00047 -0.00030 -0.00038
Ga12 0.00499 -0.00033 0.01764
Ga13 0.00086 -0.00054 -0.00024
Ga14 0.00317 0.00004 0.00048
Ga15 -0.01500 0.00033 -0.00021
Ga16 -0.00041 0.00031 -0.00082
Ga17 0.00130 0.00011 -0.00008
Ga18 -0.00058 -0.00047 0.00030
Ga19 0.00085 -0.00025 -0.00007
Ga20 -0.00173 0.00017 -0.00122
Ga21 -0.00540 -0.00062 -0.00132
Ga22 0.00919 0.00127 0.00601
Ga23 0.00172 -0.00060 -0.00063
Ga24 -0.00038 -0.00030 0.00194
Ga25 -0.00035 0.00018 0.00035
Ga26 -0.00080 -0.00023 0.00012
Ba1 -0.00023 -0.00007 0.00018
Ba2 0.00019 0.00019 0.00002
Ba3 0.01472 0.00011 -0.10712
Ba4 0.00027 -0.00003 -0.00010
Ba5 -0.00154 0.00055 -0.00063
Ba6 -0.00176 -0.00068 0.01243
Ta1 0.00562 0.00006 0.00647
Ta2 0.00074 0.00203 -0.00012
Ta3 0.00032 -0.00061 -0.00220
Ta4 -0.00324 -0.00014 -0.00084
Ta5 0.00275 -0.00017 -0.00228
Ta6 -0.00033 0.00046 0.00313
Ta7 -0.00028 -0.00092 0.00079
Ta8 0.00322 0.00020 0.00287

Ba3 moved by 0.00224 0.00000 -0.01483
Ga1 0.00069 -0.00007 0.00262
Ga2 -0.00034 0.00021 -0.00040
Ga3 0.00026 0.00036 0.00118
Ga4 -0.00019 0.00041 0.00099
Ga5 -0.00642 0.00012 -0.02332
Ga6 0.00362 -0.00046 -0.01453
Ga7 0.01734 0.00041 -0.02237
Ga8 -0.00047 -0.00015 -0.00013
Ga9 -0.00087 -0.00023 -0.00034
Ga10 -0.00234 -0.00034 -0.00032
Ga11 0.00145 -0.00030 0.00016
Ga12 -0.00295 -0.00033 -0.01569
Ga13 0.00081 -0.00055 -0.00040
Ga14 0.00055 0.00005 0.00281
Ga15 0.01114 0.00034 -0.00076
Ga16 -0.00059 0.00031 -0.00121
Ga17 0.00137 0.00012 -0.00001
Ga18 0.00024 -0.00048 -0.00150
Ga19 0.00055 -0.00024 -0.00015
Ga20 -0.00147 0.00018 -0.00079
Ga21 0.00585 -0.00061 -0.00032
Ga22 -0.01102 0.00126 -0.00479
Ga23 0.00168 -0.00060 -0.00060
Ga24 -0.00130 -0.00028 -0.00072
Ga25 -0.00057 0.00018 0.00030
Ga26 -0.00177 -0.00024 0.00153
Ba1 0.00007 -0.00007 0.00006
Ba2 0.00088 0.00018 -0.00005
Ba3 -0.01474 0.00011 0.10448
Ba4 -0.00022 -0.00004 -0.00020
Ba5 -0.00128 0.00054 -0.00063
Ba6 0.00156 -0.00068 -0.01144
Ta1 -0.00046 0.00006 -0.00401
Ta2 -0.00452 0.00200 -0.00015
Ta3 -0.00021 -0.00062 -0.00178
Ta4 -0.00245 -0.00013 -0.00278
Ta5 0.00133 -0.00019 -0.00223
Ta6 0.00006 0.00048 -0.00292
Ta7 -0.00051 -0.00090 -0.00052
Ta8 0.00523 0.00021 0.00095

Ba4 moved by 0.01494 -0.00135 0.00003
Ga1 0.00013 -0.00009 0.00297
Ga2 0.00763 -0.00048 0.00711
Ga3 0.00656 -0.00039 0.01003
Ga4 -0.00006 0.00040 0.00105
Ga5 -0.00077 0.00013 -0.00111
Ga6 0.00054 -0.00042 -0.00058
Ga7 -0.00089 0.00041 0.00202
Ga8 -0.00070 -0.00014 -0.00005
Ga9 0.00158 -0.00032 0.00014
Ga10 -0.00203 -0.00036 -0.00163
Ga11 0.01064 -0.00091 -0.00474
Ga12 0.00101 -0.00030 0.00095
Ga13 0.00113 -0.00054 -0.00082
Ga14 0.00196 0.00004 0.00132
Ga15 -0.00041 0.00035 -0.00155
Ga16 -0.00080 0.00031 -0.00123
Ga17 0.00349 0.00018 -0.00099
Ga18 0.00355 -0.00048 -0.01011
Ga19 0.00358 -0.00033 0.00016
Ga20 -0.00255 0.00017 -0.00073
Ga21 0.00012 -0.00062 -0.00060
Ga22 -0.00039 0.00132 0.00230
Ga23 0.00312 -0.00056 0.00089
Ga24 -0.00004 -0.00028 0.00668
Ga25 0.00791 -0.00059 -0.00774
Ga26 -0.00140 -0.00024 0.00094
Ba1 0.00537 -0.00016 0.00117
Ba2 -0.00012 -0.00004 -0.00144
Ba3 0.00084 0.00007 -0.00095
Ba4 -0.05243 0.00327 -0.00116
Ba5 -0.00256 0.00048 -0.00043
Ba6 0.00195 -0.00078 0.00045
Ta1 0.00326 0.00006 0.00163
Ta2 -0.00261 0.00203 -0.00056
Ta3 0.00018 -0.00061 -0.00195
Ta4 -0.00264 -0.00012 -0.00172
Ta5 0.00212 -0.00019 -0.00187
Ta6 -0.00082 0.00048 -0.00018
Ta7 -0.00012 -0.00094 0.00060
Ta8 0.00465 0.00021 0.00171

Ba4 moved by -0.01494 0.00135 -0.00003
Ga1 0.00119 -0.00006 0.00282
Ga2 -0.00636 0.00085 -0.00721
Ga3 -0.00637 0.00115 -0.00800
Ga4 -0.00036 0.00043 0.00125
Ga5 -0.00033 0.00013 -0.00131
Ga6 -0.00019 -0.00050 0.00028
Ga7 -0.00090 0.00039 0.00181
Ga8 -0.00038 -0.00016 -0.00039
Ga9 -0.00333 -0.00013 -0.00081
Ga10 -0.00241 -0.00033 0.00071
Ga11 -0.00936 0.00026 0.00446
Ga12 0.00090 -0.00036 0.00046
Ga13 0.00054 -0.00055 0.00018
Ga14 0.00174 0.00005 0.00197
Ga15 -0.00334 0.00033 0.00070
Ga16 -0.00020 0.00031 -0.00080
Ga17 -0.00090 0.00006 0.00096
Ga18 -0.00370 -0.00046 0.00865
Ga19 -0.00230 -0.00016 -0.00033
Ga20 -0.00066 0.00018 -0.00128
Ga21 0.00040 -0.00061 -0.00102
Ga22 -0.00128 0.00122 -0.00108
Ga23 0.00024 -0.00064 -0.00219
Ga24 -0.00157 -0.00029 -0.00539
Ga25 -0.00917 0.00101 0.00861
Ga26 -0.00117 -0.00023 0.00071
Ba1 -0.00565 0.00002 -0.00097
Ba2 0.00121 0.00042 0.00143
Ba3 0.00012 0.00015 -0.00156
Ba4 0.05259 -0.00338 0.00097
Ba5 -0.00024 0.00061 -0.00084
Ba6 -0.00206 -0.00059 0.00054
Ta1 0.00195 0.00006 0.00076
Ta2 -0.00109 0.00200 0.00032
Ta3 -0.00008 -0.00062 -0.00204
Ta4 -0.00313 -0.00015 -0.00194
Ta5 0.00199 -0.00017 -0.00264
Ta6 0.00056 0.00047 0.00034
Ta7 -0.00069 -0.00088 -0.00030
Ta8 0.00377 0.00020 0.00213

Ba4 moved by -0.00224 0.00000 0.01483
Ga1 0.00141 -0.00008 0.00251
Ga2 0.00481 0.00021 0.00137
Ga3 0.00312 0.00036 0.00479
Ga4 -0.00071 0.00042 0.00177
Ga5 -0.00071 0.00012 -0.00111
Ga6 0.00012 -0.00046 0.00037
Ga7 -0.00086 0.00040 0.00178
Ga8 -0.00077 -0.00015 -0.00045
Ga9 -0.00017 -0.00022 0.00088
Ga10 -0.00204 -0.00034 0.00017
Ga11 -0.00398 -0.00029 0.00014
Ga12 0.00110 -0.00032 0.00099
Ga13 0.00042 -0.00055 0.00019
Ga14 0.00186 0.00004 0.00168
Ga15 -0.00179 0.00033 0.00018
Ga16 -0.00032 0.00031 -0.00085
Ga17 0.00108 0.00013 0.00023
Ga18 -0.00445 -0.00048 0.01015
Ga19 -0.00025 -0.00024 0.00120
Ga20 -0.00077 0.00018 -0.00122
Ga21 0.00035 -0.00062 -0.00101
Ga22 -0.00071 0.00126 0.00062
Ga23 0.00163 -0.00060 -0.00036
Ga24 0.00052 -0.00028 0.01185
Ga25 -0.00404 0.00017 0.00321
Ga26 -0.00126 -0.00023 0.00070
Ba1 -0.00039 -0.00008 0.00034
Ba2 -0.00105 0.00019 0.00949
Ba3 0.00034 0.00010 -0.00126
Ba4 0.00675 -0.00005 -0.04722
Ba5 -0.00113 0.00054 -0.00104
Ba6 -0.00021 -0.00068 0.00248
Ta1 0.00265 0.00006 0.00103
Ta2 -0.00165 0.00202 0.00017
Ta3 -0.00040 -0.00062 -0.00184
Ta4 -0.00299 -0.00014 -0.00190
Ta5 0.00196 -0.00018 -0.00221
Ta6 -0.00034 0.00047 0.00001
Ta7 -0.00111 -0.00089 0.00006
Ta8 0.00394 0.00019 0.00216

Ba4 moved by 0.00224 0.00000 -0.01483
Ga1 -0.00010 -0.00007 0.00328
Ga2 -0.00366 0.00021 -0.00166
Ga3 -0.00286 0.00035 -0.00254
Ga4 0.00029 0.00041 0.00054
Ga5 -0.00038 0.00014 -0.00130
Ga6 0.00024 -0.00046 -0.00067
Ga7 -0.00094 0.00041 0.00205
Ga8 -0.00032 -0.00015 0.00002
Ga9 -0.00158 -0.00023 -0.00157
Ga10 -0.00240 -0.00035 -0.00111
Ga11 0.00499 -0.00031 -0.00027
Ga12 0.00082 -0.00035 0.00043
Ga13 0.00125 -0.00054 -0.00082
Ga14 0.00184 0.00005 0.00161
Ga15 -0.00201 0.00035 -0.00101
Ga16 -0.00068 0.00031 -0.00118
Ga17 0.00155 0.00010 -0.00030
Ga18 0.00452 -0.00047 -0.01167
Ga19 0.00157 -0.00025 -0.00137
Ga20 -0.00245 0.00017 -0.00079
Ga21 0.00017 -0.00061 -0.00061
Ga22 -0.00099 0.00127 0.00057
Ga23 0.00173 -0.00060 -0.00090
Ga24 -0.00193 -0.00030 -0.01025
Ga25 0.00305 0.00019 -0.00255
Ga26 -0.00130 -0.00024 0.00095
Ba1 0.00024 -0.00006 -0.00011
Ba2 0.00215 0.00019 -0.00953
Ba3 0.00058 0.00011 -0.00126
Ba4 -0.00709 -0.00002 0.04691
Ba5 -0.00167 0.00055 -0.00022
Ba6 0.00006 -0.00069 -0.00148
Ta1 0.00255 0.00005 0.00135
Ta2 -0.00205 0.00201 -0.00041
Ta3 0.00051 -0.00061 -0.00214
Ta4 -0.00277 -0.00013 -0.00175
Ta5 0.00215 -0.00018 -0.00230
Ta6 0.00010 0.00048 0.00015
Ta7 0.00030 -0.00093 0.00024
Ta8 0.00450 0.00022 0.00167

Ba5 moved by 0.01494 -0.00135 0.00003
Ga1 0.00158 -0.00013 0.00248
Ga2 0.00041 0.00022 -0.00030
Ga3 0.00070 0.00029 0.00350
Ga4 -0.00225 -0.00003 -0.00148
Ga5 -0.00073 0.00013 -0.00119
Ga6 0.00031 -0.00045 -0.00028
Ga7 -0.00094 0.00041 0.00183
Ga8 0.00136 -0.00016 0.00111
Ga9 -0.00227 -0.00015 -0.00059
Ga10 -0.00318 -0.00121 -0.00573
Ga11 0.00053 -0.00031 0.00001
Ga12 0.00102 -0.00032 0.00066
Ga13 0.01704 -0.00110 -0.00192
Ga14 0.00162 0.00002 0.00212
Ga15 -0.00199 0.00034 -0.00026
Ga16 -0.00231 0.00031 -0.00157
Ga17 0.01634 -0.00079 -0.00618
Ga18 0.00003 -0.00047 -0.00066
Ga19 -0.00166 -0.00012 0.00005
Ga20 0.00332 -0.00026 0.00278
Ga21 0.00040 -0.00063 -0.00074
Ga22 -0.00093 0.00127 0.00041
Ga23 0.00999 -0.00144 0.00924
Ga24 -0.00068 -0.00030 0.00075
Ga25 0.00146 0.00011 -0.00205
Ga26 -0.00096 -0.00024 0.00116
Ba1 0.00276 -0.00021 -0.00098
Ba2 0.00104 0.00018 -0.00010
Ba3 0.00079 0.00011 -0.00134
Ba4 -0.00113 -0.00012 -0.00005
Ba5 -0.06057 0.00519 0.00280
Ba6 -0.00011 -0.00069 0.00066
Ta1 0.00208 0.00006 0.00162
Ta2 -0.00252 0.00194 0.00048
Ta3 0.01525 -0.00086 -0.00271
Ta4 -0.00274 -0.00017 -0.00176
Ta5 0.00285 -0.00023 -0.00243
Ta6 -0.00009 0.00047 -0.00010
Ta7 -0.00119 -0.00087 -0.00100
Ta8 0.00537 0.00020 0.00180

Ba5 moved by -0.01494 0.00135 -0.00003
Ga1 -0.00030 -0.00002 0.00335
Ga2 0.00069 0.00020 0.00005
Ga3 -0.00036 0.00041 -0.00117
Ga4 0.00185 0.00088 0.00367
Ga5 -0.00037 0.00013 -0.00122
Ga6 0.00005 -0.00047 -0.00002
Ga7 -0.00086 0.00039 0.00202
Ga8 -0.00249 -0.00015 -0.00151
Ga9 0.00060 -0.00030 -0.00003
Ga10 -0.00137 0.00050 0.00494
Ga11 0.00047 -0.00029 -0.00020
Ga12 0.00088 -0.00035 0.00075
Ga13 -0.01582 0.00008 0.00139
Ga14 0.00209 0.00007 0.00118
Ga15 -0.00181 0.00033 -0.00056
Ga16 0.00134 0.00031 -0.00043
Ga17 -0.01326 0.00095 0.00595
Ga18 -0.00033 -0.00048 -0.00053
Ga19 0.00310 -0.00038 -0.00025
Ga20 -0.00666 0.00065 -0.00497
Ga21 0.00013 -0.00060 -0.00088
Ga22 -0.00079 0.00127 0.00077
Ga23 -0.00645 0.00019 -0.01033
Ga24 -0.00098 -0.00028 0.00046
Ga25 -0.00237 0.00025 0.00266
Ga26 -0.00160 -0.00023 0.00051
Ba1 -0.00290 0.00006 0.00120
Ba2 0.00007 0.00019 0.00008
Ba3 0.00017 0.00011 -0.00117
Ba4 0.00119 0.00004 -0.00025
Ba5 0.05831 -0.00408 -0.00404
Ba6 -0.00002 -0.00068 0.00035
Ta1 0.00311 0.00005 0.00074
Ta2 -0.00118 0.00210 -0.00075
Ta3 -0.01555 -0.00037 -0.00137
Ta4 -0.00300 -0.00010 -0.00192
Ta5 0.00114 -0.00013 -0.00206
Ta6 -0.00010 0.00048 0.00028
Ta7 0.00038 -0.00095 0.00131
Ta8 0.00298 0.00021 0.00203

Ba5 moved by -0.00224 0.00000 0.01483
Ga1 -0.00178 -0.00007 0.00560
Ga2 0.00067 0.00021 -0.00009
Ga3 0.00005 0.00035 0.00196
Ga4 -0.00438 0.00043 0.01499
Ga5 -0.00045 0.00013 -0.00093
Ga6 0.00021 -0.00046 -0.00033
Ga7 -0.00087 0.00040 0.00170
Ga8 -0.00010 -0.00015 -0.00147
Ga9 -0.00179 -0.00022 -0.00021
Ga10 -0.00173 -0.00036 0.01412
Ga11 0.00054 -0.00030 -0.00007
Ga12 0.00095 -0.00033 0.00063
Ga13 -0.00652 -0.00055 -0.00242
Ga14 0.00152 0.00004 0.00162
Ga15 -0.00178 0.00034 -0.00057
Ga16 0.00004 0.00031 -0.00158
Ga17 -0.00718 0.00011 0.00012
Ga18 -0.00041 -0.00048 -0.00082
Ga19 0.00085 -0.00025 0.00061
Ga20 -0.00170 0.00018 0.00141
Ga21 0.00030 -0.00061 -0.00059
Ga22 -0.00085 0.00127 0.00078
Ga23 0.01112 -0.00061 0.00287
Ga24 -0.00122 -0.00030 0.00077
Ga25 -0.00144 0.00019 0.00028
Ga26 -0.00084 -0.00023 0.00107
Ba1 -0.00130 -0.00007 0.00925
Ba2 0.00076 0.00018 0.00001
Ba3 0.00030 0.00011 -0.00126
Ba4 0.00041 -0.00002 -0.00054
Ba5 0.01089 0.00054 -0.04453
Ba6 -0.00003 -0.00068 0.00055
Ta1 0.00184 0.00007 0.00074
Ta2 -0.00110 0.00203 0.00041
Ta3 0.00068 -0.00062 -0.00183
Ta4 -0.00130 -0.00014 -0.00150
Ta5 0.00147 -0.00016 -0.00384
Ta6 0.00014 0.00045 0.00053
Ta7 -0.00030 -0.00092 0.00148
Ta8 0.00435 0.00020 0.00107

Ba5 moved by 0.00224 0.00000 -0.01483
Ga1 0.00304 -0.00007 0.00022
Ga2 0.00043 0.00021 -0.00016
Ga3 0.00028 0.00036 0.00032
Ga4 0.00379 0.00041 -0.01236
Ga5 -0.00065 0.00013 -0.00148
Ga6 0.00015 -0.00046 0.00003
Ga7 -0.00092 0.00041 0.00214
Ga8 -0.00098 -0.00015 0.00096
Ga9 0.00011 -0.00023 -0.00042
Ga10 -0.00278 -0.00034 -0.01550
Ga11 0.00045 -0.00030 -0.00013
Ga12 0.00097 -0.00034 0.00078
Ga13 0.00820 -0.00054 0.00167
Ga14 0.00217 0.00005 0.00169
Ga15 -0.00202 0.00034 -0.00025
Ga16 -0.00099 0.00031 -0.00041
Ga17 0.00990 0.00013 -0.00014
Ga18 0.00011 -0.00047 -0.00038
Ga19 0.00057 -0.00024 -0.00083
Ga20 -0.00154 0.00017 -0.00344
Ga21 0.00023 -0.00062 -0.00103
Ga22 -0.00085 0.00127 0.00040
Ga23 -0.00763 -0.00059 -0.00417
Ga24 -0.00043 -0.00028 0.00045
Ga25 0.00055 0.00017 0.00040
Ga26 -0.00172 -0.00024 0.00058
Ba1 0.00121 -0.00008 -0.00899
Ba2 0.00034 0.00019 -0.00004
Ba3 0.00066 0.00010 -0.00125
Ba4 -0.00035 -0.00005 0.00025
Ba5 -0.01392 0.00054 0.04346
Ba6 -0.00011 -0.00069 0.00046
Ta1 0.00337 0.00005 0.00163
Ta2 -0.00258 0.00200 -0.00063
Ta3 -0.00036 -0.00061 -0.00221
Ta4 -0.00446 -0.00013 -0.00218
Ta5 0.00261 -0.00020 -0.00065
Ta6 -0.00037 0.00049 -0.00035
Ta7 -0.00051 -0.00090 -0.00118
Ta8 0.00405 0.00022 0.00277

Ba6 moved by 0.01494 -0.00135 0.00003
Ga1 0.00090 -0.00010 0.00294
Ga2 0.00321 0.00031 0.00757
Ga3 0.00010 0.00034 0.00114
Ga4 -0.00016 0.00043 0.00115
Ga5 0.00113 0.00027 -0.00061
Ga6 0.01169 -0.00266 0.01418
Ga7 0.00046 0.00063 0.00264
Ga8 -0.00052 -0.00014 -0.00019
Ga9 -0.00082 -0.00022 -0.00025
Ga10 -0.00228 -0.00037 -0.00037
Ga11 0.00769 -0.00028 -0.01001
Ga12 0.01828 -0.00170 -0.00640
Ga13 0.00087 -0.00055 -0.00031
Ga14 0.00244 0.00002 0.00170
Ga15 -0.00417 -0.00020 -0.00293
Ga16 -0.00058 0.00030 -0.00110
Ga17 0.00127 0.00011 -0.00003
Ga18 0.01044 -0.00123 -0.00385
Ga19 0.00083 -0.00025 -0.00015
Ga20 -0.00144 0.00016 -0.00091
Ga21 0.00047 -0.00065 -0.00046
Ga22 -0.00268 0.00064 -0.00117
Ga23 0.00162 -0.00059 -0.00063
Ga24 0.00774 -0.00124 0.00685
Ga25 -0.00037 0.00018 0.00035
Ga26 -0.00151 -0.00025 0.00097
Ba1 -0.00025 -0.00007 0.00011
Ba2 0.00485 0.00009 0.00034
Ba3 0.00218 -0.00002 -0.00266
Ba4 0.00203 -0.00013 0.00003
Ba5 -0.00145 0.00055 -0.00060
Ba6 -0.06699 0.00589 -0.00017
Ta1 0.00253 -0.00003 -0.00232
Ta2 -0.00289 0.00206 -0.00144
Ta3 0.00009 -0.00057 -0.00234
Ta4 -0.00101 -0.00014 -0.00110
Ta5 0.00044 -0.00017 -0.00340
Ta6 0.00242 0.00032 0.00200
Ta7 -0.00068 -0.00093 0.00021
Ta8 0.00413 0.00018 0.00123

Ba6 moved by -0.01494 0.00135 -0.00003
Ga1 0.00039 -0.00005 0.00286
Ga2 -0.00214 0.00011 -0.00794
Ga3 0.00023 0.00037 0.00114
Ga4 -0.00025 0.00040 0.00116
Ga5 -0.00202 -0.00001 -0.00181
Ga6 -0.01122 0.00163 -0.01417
Ga7 -0.00211 0.00017 0.00127
Ga8 -0.00056 -0.00017 -0.00023
Ga9 -0.00087 -0.00023 -0.00038
Ga10 -0.00216 -0.00033 -0.00055
Ga11 -0.00688 -0.00033 0.01012
Ga12 -0.01593 0.00093 0.00758
Ga13 0.00081 -0.00054 -0.00033
Ga14 0.00127 0.00007 0.00159
Ga15 0.00034 0.00088 0.00223
Ga16 -0.00043 0.00032 -0.00094
Ga17 0.00139 0.00012 -0.00006
Ga18 -0.01097 0.00035 0.00282
Ga19 0.00058 -0.00025 -0.00007
Ga20 -0.00176 0.00019 -0.00110
Ga21 0.00004 -0.00058 -0.00115
Ga22 0.00100 0.00191 0.00225
Ga23 0.00178 -0.00061 -0.00060
Ga24 -0.00952 0.00073 -0.00585
Ga25 -0.00055 0.00017 0.00030
Ga26 -0.00105 -0.00023 0.00068
Ba1 0.00009 -0.00008 0.00012
Ba2 -0.00389 0.00028 -0.00038
Ba3 -0.00123 0.00023 0.00011
Ba4 -0.00198 0.00005 -0.00032
Ba5 -0.00136 0.00054 -0.00067
Ba6 0.06661 -0.00716 0.00097
Ta1 0.00259 0.00014 0.00465
Ta2 -0.00077 0.00197 0.00119
Ta3 0.00002 -0.00066 -0.00165
Ta4 -0.00473 -0.00013 -0.00255
Ta5 0.00367 -0.00019 -0.00113
Ta6 -0.00260 0.00062 -0.00182
Ta7 -0.00013 -0.00089 0.00008
Ta8 0.00430 0.00023 0.00259

Ba6 moved by -0.00224 0.00000 0.01483
Ga1 0.00067 -0.00007 0.00285
Ga2 0.00442 0.00020 0.01483
Ga3 0.00024 0.00036 0.00133
Ga4 -0.00021 0.00041 0.00108
Ga5 -0.00100 0.00012 -0.00097
Ga6 0.01363 -0.00045 0.00592
Ga7 -0.00178 0.00039 0.00283
Ga8 -0.00066 -0.00016 -0.00019
Ga9 -0.00085 -0.00023 -0.00037
Ga10 -0.00219 -0.00033 -0.00055
Ga11 -0.00598 -0.00030 0.01252
Ga12 -0.01058 -0.00033 0.00040
Ga13 0.00095 -0.00055 -0.00029
Ga14 0.00163 0.00005 0.00183
Ga15 -0.00178 0.00035 0.01502
Ga16 -0.00043 0.00032 -0.00102
Ga17 0.00134 0.00011 -0.00006
Ga18 -0.00391 -0.00048 -0.00062
Ga19 0.00063 -0.00023 -0.00015
Ga20 -0.00168 0.00017 -0.00100
Ga21 0.00029 -0.00062 -0.00035
Ga22 -0.00589 0.00127 0.01499
Ga23 0.00168 -0.00060 -0.00067
Ga24 0.00259 -0.00028 0.00187
Ga25 -0.00079 0.00017 0.00025
Ga26 -0.00115 -0.00024 0.00074
Ba1 -0.00005 -0.00007 0.00018
Ba2 0.00108 0.00019 0.00013
Ba3 -0.00155 0.00010 0.01062
Ba4 -0.00033 -0.00004 0.00180
Ba5 -0.00125 0.00054 -0.00056
Ba6 0.00975 -0.00068 -0.07956
Ta1 0.00297 0.00006 0.00051
Ta2 -0.00242 0.00202 0.00013
Ta3 0.00003 -0.00062 -0.00194
Ta4 -0.00200 -0.00014 -0.00194
Ta5 0.00231 -0.00019 -0.00178
Ta6 -0.00125 0.00048 0.00051
Ta7 -0.00055 -0.00090 0.00005
Ta8 0.00407 0.00021 0.00165

Ba6 moved by 0.00224 0.00000 -0.01483
Ga1 0.00063 -0.00007 0.00295
Ga2 -0.00359 0.00022 -0.01550
Ga3 0.00009 0.00035 0.00094
Ga4 -0.00021 0.00042 0.00123
Ga5 -0.00006 0.00014 -0.00144
Ga6 -0.01312 -0.00048 -0.00625
Ga7 0.00000 0.00041 0.00107
Ga8 -0.00042 -0.00015 -0.00024
Ga9 -0.00085 -0.00022 -0.00027
Ga10 -0.00225 -0.00036 -0.00037
Ga11 0.00663 -0.00030 -0.01235
Ga12 0.01261 -0.00033 0.00111
Ga13 0.00072 -0.00054 -0.00036
Ga14 0.00207 0.00004 0.00147
Ga15 -0.00209 0.00033 -0.01634
Ga16 -0.00057 0.00030 -0.00101
Ga17 0.00133 0.00012 -0.00003
Ga18 0.00366 -0.00047 -0.00059
Ga19 0.00077 -0.00026 -0.00007
Ga20 -0.00153 0.00017 -0.00102
Ga21 0.00025 -0.00061 -0.00126
Ga22 0.00400 0.00127 -0.01338
Ga23 0.00173 -0.00060 -0.00057
Ga24 -0.00423 -0.00030 -0.00064
Ga25 -0.00014 0.00019 0.00041
Ga26 -0.00142 -0.00024 0.00091
Ba1 -0.00011 -0.00007 0.00006
Ba2 0.00003 0.00019 -0.00015
Ba3 0.00256 0.00012 -0.01314
Ba4 0.00037 -0.00003 -0.00209
Ba5 -0.00157 0.00054 -0.00070
Ba6 -0.00950 -0.00068 0.08057
Ta1 0.00224 0.00006 0.00190
Ta2 -0.00126 0.00201 -0.00037
Ta3 0.00009 -0.00061 -0.00205
Ta4 -0.00379 -0.00012 -0.00174
Ta5 0.00181 -0.00017 -0.00273
Ta6 0.00101 0.00046 -0.00036
Ta7 -0.00025 -0.00092 0.00025
Ta8 0.00437 0.00020 0.00218

Ta1 moved by 0.01494 -0.00135 0.00003
Ga1 -0.00091 0.00010 0.00257
Ga2 -0.00017 0.00024 -0.00163
Ga3 0.00027 0.00037 0.00113
Ga4 -0.00015 0.00038 0.00143
Ga5 -0.00414 -0.00296 0.00741
Ga6 0.04580 0.00045 -0.01351
Ga7 0.01923 -0.00923 -0.01709
Ga8 -0.00035 -0.00014 0.00101
Ga9 -0.00061 -0.00023 -0.00055
Ga10 -0.00099 -0.00032 -0.00101
Ga11 0.00081 -0.00038 0.00116
Ga12 0.01109 -0.00024 0.01633
Ga13 0.00165 -0.00064 -0.00017
Ga14 0.00248 0.00012 0.00059
Ga15 -0.00416 0.00026 -0.00247
Ga16 -0.00175 0.00058 0.00056
Ga17 0.00120 0.00012 -0.00006
Ga18 0.00073 -0.00047 -0.00097
Ga19 0.00102 -0.00024 0.00002
Ga20 -0.00144 0.00023 -0.00213
Ga21 -0.00283 0.00000 -0.01020
Ga22 -0.00491 0.00121 0.00228
Ga23 0.00154 -0.00062 -0.00063
Ga24 0.00049 -0.00033 0.00082
Ga25 -0.00060 0.00018 0.00042
Ga26 0.06059 -0.00008 0.03009
Ba1 -0.00011 -0.00007 0.00014
Ba2 -0.00038 0.00018 0.00028
Ba3 -0.00239 -0.00013 0.00143
Ba4 0.00068 -0.00005 0.00000
Ba5 -0.00192 0.00056 -0.00149
Ba6 -0.00014 -0.00076 0.00084
Ta1 -0.22342 0.02011 0.00692
Ta2 0.00972 0.00099 0.00121
Ta3 0.00273 -0.00081 -0.00340
Ta4 0.05852 -0.00594 -0.01372
Ta5 0.01297 -0.00156 -0.00756
Ta6 0.01031 0.00026 -0.01022
Ta7 0.00989 -0.00100 0.00567
Ta8 -0.00031 -0.00009 0.00451

Ta1 moved by -0.01494 0.00135 -0.00003
Ga1 0.00218 -0.00023 0.00331
Ga2 0.00130 0.00019 0.00140
Ga3 0.00005 0.00034 0.00116
Ga4 -0.00025 0.00045 0.00086
Ga5 0.00295 0.00333 -0.00971
Ga6 -0.04779 -0.00141 0.01405
Ga7 -0.02076 0.01051 0.02128
Ga8 -0.00076 -0.00016 -0.00145
Ga9 -0.00108 -0.00022 -0.00007
Ga10 -0.00348 -0.00037 0.00012
Ga11 0.00016 -0.00021 -0.00135
Ga12 -0.00948 -0.00042 -0.01570
Ga13 0.00001 -0.00045 -0.00048
Ga14 0.00134 -0.00003 0.00263
Ga15 0.00040 0.00042 0.00178
Ga16 0.00081 0.00004 -0.00245
Ga17 0.00147 0.00011 -0.00006
Ga18 -0.00099 -0.00048 -0.00020
Ga19 0.00040 -0.00025 -0.00026
Ga20 -0.00173 0.00012 0.00007
Ga21 0.00333 -0.00121 0.00865
Ga22 0.00313 0.00132 -0.00116
Ga23 0.00185 -0.00058 -0.00059
Ga24 -0.00217 -0.00024 0.00041
Ga25 -0.00032 0.00018 0.00024
Ga26 -0.06003 -0.00034 -0.02663
Ba1 -0.00004 -0.00007 0.00008
Ba2 0.00146 0.00020 -0.00033
Ba3 0.00339 0.00035 -0.00384
Ba4 -0.00063 -0.00003 -0.00029
Ba5 -0.00090 0.00053 0.00022
Ba6 -0.00006 -0.00062 0.00012
Ta1 0.22474 -0.02011 -0.00598
Ta2 -0.01361 0.00308 -0.00194
Ta3 -0.00256 -0.00043 -0.00068
Ta4 -0.06134 0.00517 0.00942
Ta5 -0.00873 0.00121 0.00309
Ta6 -0.01054 0.00068 0.01034
Ta7 -0.01050 -0.00084 -0.00527
Ta8 0.00876 0.00050 -0.00076

Ta1 moved by -0.00224 0.00000 0.01483
Ga1 0.00083 -0.00008 0.00345
Ga2 0.00032 0.00021 -0.00025
Ga3 -0.00038 0.00038 0.00136
Ga4 -0.00036 0.00041 0.00116
Ga5 0.00002 0.00013 0.01225
Ga6 -0.01717 -0.00046 -0.00224
Ga7 -0.01933 0.00042 0.00704
Ga8 0.00084 -0.00015 0.00029
Ga9 -0.00078 -0.00023 -0.00036
Ga10 -0.00291 -0.00035 0.00012
Ga11 0.00030 -0.00031 0.00017
Ga12 0.01120 -0.00033 0.01042
Ga13 0.00107 -0.00053 -0.00179
Ga14 -0.00157 0.00005 0.00320
Ga15 -0.00349 0.00034 -0.00080
Ga16 -0.00071 0.00030 -0.00177
Ga17 0.00109 0.00011 0.00024
Ga18 -0.00105 -0.00047 0.00004
Ga19 0.00054 -0.00025 -0.00030
Ga20 -0.00051 0.00019 -0.00067
Ga21 -0.00510 -0.00062 0.04775
Ga22 0.00073 0.00128 -0.00013
Ga23 0.00168 -0.00061 -0.00090
Ga24 0.00003 -0.00029 0.00007
Ga25 -0.00047 0.00020 0.00010
Ga26 0.02100 -0.00025 0.00767
Ba1 0.00033 -0.00006 0.00027
Ba2 0.00072 0.00017 0.00040
Ba3 0.00194 0.00011 0.00367
Ba4 0.00036 -0.00004 -0.00026
Ba5 -0.00091 0.00053 -0.00087
Ba6 -0.00354 -0.00068 -0.00077
Ta1 0.04255 0.00006 -0.16487
Ta2 0.00225 0.00198 0.00428
Ta3 -0.00234 -0.00061 0.00166
Ta4 -0.02240 -0.00013 0.02979
Ta5 -0.00019 -0.00018 -0.00354
Ta6 -0.00985 0.00046 0.04462
Ta7 0.00134 -0.00092 -0.00207
Ta8 0.00390 0.00025 0.00156

Ta1 moved by 0.00224 0.00000 -0.01483
Ga1 0.00047 -0.00007 0.00237
Ga2 0.00077 0.00021 -0.00003
Ga3 0.00071 0.00033 0.00091
Ga4 -0.00003 0.00042 0.00113
Ga5 -0.00141 0.00013 -0.01471
Ga6 0.01769 -0.00047 0.00192
Ga7 0.01711 0.00038 -0.00324
Ga8 -0.00190 -0.00015 -0.00072
Ga9 -0.00091 -0.00022 -0.00026
Ga10 -0.00150 -0.00035 -0.00104
Ga11 0.00067 -0.00029 -0.00037
Ga12 -0.00971 -0.00034 -0.00942
Ga13 0.00059 -0.00056 0.00115
Ga14 0.00536 0.00004 0.00012
Ga15 -0.00026 0.00034 0.00004
Ga16 -0.00031 0.00032 -0.00033
Ga17 0.00157 0.00013 -0.00037
Ga18 0.00074 -0.00047 -0.00119
Ga19 0.00087 -0.00024 0.00007
Ga20 -0.00264 0.00016 -0.00133
Ga21 0.00522 -0.00061 -0.04680
Ga22 -0.00254 0.00125 0.00128
Ga23 0.00172 -0.00059 -0.00033
Ga24 -0.00166 -0.00028 0.00112
Ga25 -0.00045 0.00016 0.00057
Ga26 -0.02333 -0.00022 -0.00625
Ba1 -0.00050 -0.00008 -0.00004
Ba2 0.00037 0.00021 -0.00044
Ba3 -0.00097 0.00010 -0.00633
Ba4 -0.00031 -0.00003 -0.00003
Ba5 -0.00193 0.00055 -0.00038
Ba6 0.00336 -0.00069 0.00176
Ta1 -0.03826 0.00006 0.16969
Ta2 -0.00592 0.00205 -0.00435
Ta3 0.00244 -0.00062 -0.00557
Ta4 0.01714 -0.00013 -0.03371
Ta5 0.00442 -0.00018 -0.00082
Ta6 0.01135 0.00048 -0.04844
Ta7 -0.00218 -0.00090 0.00229
Ta8 0.00416 0.00016 0.00207

Ta2 moved by 0.01494 -0.00135 0.00003
Ga1 0.00163 0.00033 -0.00050
Ga2 0.00154 0.00022 0.00031
Ga3 0.00132 0.00033 0.00076
Ga4 -0.00136 0.00024 0.00090
Ga5 -0.00119 0.00023 -0.00282
Ga6 0.00253 -0.00034 0.00474
Ga7 0.03746 0.00071 0.01824
Ga8 0.00161 -0.00001 -0.00177
Ga9 -0.00092 -0.00020 -0.00017
Ga10 -0.00259 -0.00047 -0.00249
Ga11 0.00156 -0.00029 -0.00040
Ga12 0.00251 -0.00033 0.00118
Ga13 0.00310 -0.00038 -0.00126
Ga14 0.00121 0.00019 0.00386
Ga15 -0.00235 0.00032 -0.00015
Ga16 0.00189 0.00030 -0.00389
Ga17 0.00239 0.00013 0.00046
Ga18 -0.00058 -0.00046 -0.00202
Ga19 -0.00042 -0.00025 0.00008
Ga20 -0.00123 0.00025 0.00046
Ga21 0.01757 -0.00458 -0.00384
Ga22 -0.00074 0.00114 0.00290
Ga23 0.00197 -0.00065 -0.00093
Ga24 -0.00184 -0.00029 0.00176
Ga25 0.00010 0.00021 0.00037
Ga26 0.01695 -0.00473 -0.01389
Ba1 -0.00219 0.00004 0.00026
Ba2 0.00122 0.00019 0.00012
Ba3 -0.00176 0.00011 0.00110
Ba4 -0.00076 -0.00002 -0.00005
Ba5 -0.00211 0.00048 -0.00005
Ba6 -0.00118 -0.00062 -0.00026
Ta1 0.01415 -0.00098 0.00676
Ta2 -0.17055 0.01811 -0.02282
Ta3 0.00304 -0.00181 0.00307
Ta4 0.01083 -0.00164 -0.02096
Ta5 0.00677 -0.00002 -0.00060
Ta6 -0.00392 -0.00013 0.00922
Ta7 0.03290 -0.00041 0.00739
Ta8 0.03141 -0.00490 0.01494

Ta2 moved by -0.01494 0.00135 -0.00003
Ga1 -0.00020 -0.00046 0.00621
Ga2 -0.00040 0.00021 -0.00055
Ga3 -0.00107 0.00037 0.00148
Ga4 0.00086 0.00058 0.00138
Ga5 0.00015 0.00002 0.00042
Ga6 -0.00222 -0.00057 -0.00506
Ga7 -0.04097 0.00005 -0.01572
Ga8 -0.00257 -0.00029 0.00141
Ga9 -0.00074 -0.00025 -0.00048
Ga10 -0.00189 -0.00022 0.00164
Ga11 -0.00055 -0.00030 0.00021
Ga12 -0.00061 -0.00033 0.00027
Ga13 -0.00145 -0.00071 0.00057
Ga14 0.00225 -0.00012 -0.00046
Ga15 -0.00145 0.00036 -0.00069
Ga16 -0.00281 0.00031 0.00179
Ga17 0.00029 0.00011 -0.00062
Ga18 0.00029 -0.00048 0.00082
Ga19 0.00180 -0.00024 -0.00028
Ga20 -0.00173 0.00012 -0.00248
Ga21 -0.01771 0.00375 0.00239
Ga22 -0.00100 0.00139 -0.00175
Ga23 0.00153 -0.00055 -0.00036
Ga24 0.00014 -0.00028 -0.00055
Ga25 -0.00094 0.00015 0.00036
Ga26 -0.01947 0.00398 0.01546
Ba1 0.00205 -0.00019 0.00003
Ba2 -0.00012 0.00018 -0.00017
Ba3 0.00238 0.00011 -0.00356
Ba4 0.00077 -0.00005 -0.00022
Ba5 -0.00078 0.00060 -0.00134
Ba6 0.00094 -0.00074 0.00123
Ta1 -0.00916 0.00111 -0.00502
Ta2 0.16630 -0.01395 0.02446
Ta3 -0.00258 0.00058 -0.00690
Ta4 -0.01662 0.00138 0.01723
Ta5 -0.00256 -0.00032 -0.00398
Ta6 0.00379 0.00111 -0.00907
Ta7 -0.03103 -0.00144 -0.00764
Ta8 -0.02292 0.00508 -0.01047

Ta2 moved by -0.00224 0.00000 0.01483
Ga1 0.00262 -0.00007 0.00392
Ga2 0.00061 0.00023 0.00042
Ga3 -0.00033 0.00034 0.00152
Ga4 -0.00032 0.00042 0.00106
Ga5 0.00247 0.00013 0.00389
Ga6 -0.00066 -0.00045 -0.00091
Ga7 0.01338 0.00041 0.00845
Ga8 -0.00242 -0.00015 -0.00155
Ga9 -0.00120 -0.00022 -0.00038
Ga10 -0.00220 -0.00036 0.00087
Ga11 0.00053 -0.00029 0.00006
Ga12 0.00270 -0.00031 0.00042
Ga13 0.00237 -0.00055 0.00055
Ga14 -0.00157 0.00004 0.07097
Ga15 -0.00217 0.00034 -0.00050
Ga16 -0.00034 0.00030 -0.00208
Ga17 0.00100 0.00013 -0.00027
Ga18 0.00057 -0.00048 -0.00084
Ga19 0.00072 -0.00026 -0.00023
Ga20 -0.00071 0.00017 -0.00148
Ga21 -0.00433 -0.00062 -0.00370
Ga22 -0.00008 0.00126 0.00026
Ga23 0.00214 -0.00061 -0.00085
Ga24 -0.00133 -0.00030 0.00085
Ga25 -0.00027 0.00018 0.00028
Ga26 -0.02037 -0.00025 0.01435
Ba1 0.00056 -0.00007 0.00024
Ba2 0.00070 0.00019 -0.00016
Ba3 0.00011 0.00010 -0.00163
Ba4 -0.00032 -0.00004 0.00007
Ba5 -0.00070 0.00055 -0.00013
Ba6 -0.00123 -0.00068 0.00067
Ta1 0.00238 0.00005 0.00474
Ta2 -0.00083 0.00201 -0.19944
Ta3 -0.00112 -0.00064 -0.00173
Ta4 -0.01288 -0.00012 0.04928
Ta5 -0.00209 -0.00016 0.01181
Ta6 0.00917 0.00047 -0.00570
Ta7 -0.00683 -0.00090 0.00987
Ta8 0.02228 0.00020 0.03702

Ta2 moved by 0.00224 0.00000 -0.01483
Ga1 -0.00118 -0.00007 0.00193
Ga2 0.00052 0.00020 -0.00065
Ga3 0.00063 0.00037 0.00076
Ga4 -0.00011 0.00041 0.00125
Ga5 -0.00373 0.00013 -0.00643
Ga6 0.00101 -0.00047 0.00061
Ga7 -0.01552 0.00040 -0.00463
Ga8 0.00132 -0.00016 0.00119
Ga9 -0.00049 -0.00023 -0.00026
Ga10 -0.00225 -0.00033 -0.00173
Ga11 0.00050 -0.00031 -0.00026
Ga12 -0.00078 -0.00035 0.00092
Ga13 -0.00065 -0.00055 -0.00119
Ga14 0.00510 0.00005 -0.06358
Ga15 -0.00162 0.00033 -0.00031
Ga16 -0.00057 0.00031 0.00000
Ga17 0.00166 0.00011 0.00014
Ga18 -0.00086 -0.00047 -0.00035
Ga19 0.00069 -0.00024 0.00000
Ga20 -0.00234 0.00017 -0.00053
Ga21 0.00505 -0.00061 0.00202
Ga22 -0.00165 0.00128 0.00093
Ga23 0.00129 -0.00059 -0.00039
Ga24 -0.00034 -0.00028 0.00036
Ga25 -0.00062 0.00017 0.00040
Ga26 0.01857 -0.00023 -0.01288
Ba1 -0.00070 -0.00008 -0.00001
Ba2 0.00039 0.00019 0.00012
Ba3 0.00065 0.00011 -0.00078
Ba4 0.00033 -0.00003 -0.00036
Ba5 -0.00213 0.00054 -0.00117
Ba6 0.00105 -0.00068 0.00034
Ta1 0.00277 0.00006 -0.00261
Ta2 -0.00529 0.00202 0.19872
Ta3 0.00106 -0.00059 -0.00257
Ta4 0.00807 -0.00015 -0.05629
Ta5 0.00650 -0.00020 -0.01640
Ta6 -0.00923 0.00048 0.00591
Ta7 0.00649 -0.00092 -0.01014
Ta8 -0.01361 0.00020 -0.03211

Ta3 moved by 0.01494 -0.00135 0.00003
Ga1 0.00048 -0.00001 0.00297
Ga2 0.00092 0.00022 0.00001
Ga3 -0.00006 0.00035 0.00079
Ga4 -0.00171 0.00034 0.00115
Ga5 0.00018 0.00019 -0.00264
Ga6 0.00061 -0.00043 0.00070
Ga7 -0.00078 0.00031 0.00384
Ga8 0.00319 -0.00041 -0.00026
Ga9 -0.00080 -0.00024 -0.00037
Ga10 0.00159 -0.00038 -0.00454
Ga11 0.00067 -0.00030 -0.00024
Ga12 0.00098 -0.00038 0.00035
Ga13 0.01802 -0.00550 0.01133
Ga14 0.07096 -0.00027 -0.00492
Ga15 -0.00179 0.00034 -0.00070
Ga16 -0.00239 0.00092 -0.01246
Ga17 0.00135 0.00003 0.00151
Ga18 -0.00057 -0.00048 -0.00048
Ga19 0.00098 -0.00026 0.00043
Ga20 0.00985 -0.00287 -0.01388
Ga21 0.00008 -0.00036 -0.00372
Ga22 -0.00073 0.00127 0.00057
Ga23 0.00201 -0.00063 -0.00033
Ga24 -0.00121 -0.00029 0.00058
Ga25 -0.00100 0.00020 0.00006
Ga26 -0.00125 -0.00016 0.00367
Ba1 0.00032 -0.00011 0.00129
Ba2 0.00048 0.00019 0.00003
Ba3 0.00056 0.00011 -0.00099
Ba4 0.00015 -0.00002 -0.00057
Ba5 0.01417 0.00030 0.00222
Ba6 -0.00005 -0.00067 0.00048
Ta1 0.00536 -0.00007 -0.00090
Ta2 0.00108 0.00078 -0.00075
Ta3 -0.21101 0.01586 -0.01070
Ta4 -0.00635 -0.00023 -0.00374
Ta5 0.01242 -0.00071 0.00607
Ta6 0.01104 0.00037 0.00276
Ta7 0.01131 -0.00141 -0.00335
Ta8 0.06094 -0.00558 0.02471

Ta3 moved by -0.01494 0.00135 -0.00003
Ga1 0.00073 -0.00013 0.00275
Ga2 0.00020 0.00021 -0.00025
Ga3 0.00037 0.00036 0.00151
Ga4 0.00129 0.00049 0.00105
Ga5 -0.00135 0.00007 0.00015
Ga6 -0.00026 -0.00049 -0.00095
Ga7 -0.00106 0.00050 0.00008
Ga8 -0.00439 0.00011 -0.00024
Ga9 -0.00093 -0.00022 -0.00025
Ga10 -0.00612 -0.00031 0.00381
Ga11 0.00034 -0.00030 0.00004
Ga12 0.00094 -0.00028 0.00105
Ga13 -0.01620 0.00413 -0.01143
Ga14 -0.07150 0.00029 0.00882
Ga15 -0.00202 0.00033 -0.00011
Ga16 0.00170 -0.00032 0.01045
Ga17 0.00128 0.00020 -0.00164
Ga18 0.00027 -0.00047 -0.00072
Ga19 0.00037 -0.00024 -0.00068
Ga20 -0.01251 0.00297 0.01145
Ga21 0.00041 -0.00088 0.00205
Ga22 -0.00100 0.00126 0.00060
Ga23 0.00139 -0.00057 -0.00096
Ga24 -0.00045 -0.00029 0.00064
Ga25 0.00016 0.00016 0.00058
Ga26 -0.00132 -0.00033 -0.00201
Ba1 -0.00043 -0.00004 -0.00108
Ba2 0.00063 0.00019 -0.00008
Ba3 0.00043 0.00011 -0.00154
Ba4 -0.00012 -0.00006 0.00030
Ba5 -0.01661 0.00080 -0.00349
Ba6 -0.00011 -0.00070 0.00054
Ta1 0.00006 0.00020 0.00309
Ta2 -0.00457 0.00322 0.00058
Ta3 0.21627 -0.01692 0.00701
Ta4 0.00061 -0.00004 0.00002
Ta5 -0.00850 0.00036 -0.01058
Ta6 -0.01135 0.00059 -0.00249
Ta7 -0.01241 -0.00044 0.00384
Ta8 -0.05426 0.00647 -0.02191

Ta3 moved by -0.00224 0.00000 0.01483
Ga1 0.00249 -0.00008 0.00842
Ga2 0.00067 0.00022 -0.00007
Ga3 -0.00049 0.00037 0.00191
Ga4 -0.00368 0.00042 0.00482
Ga5 -0.00074 0.00012 -0.00095
Ga6 0.00036 -0.00046 0.00007
Ga7 -0.00076 0.00043 0.00086
Ga8 -0.00438 -0.00015 0.00112
Ga9 -0.00077 -0.00023 -0.00031
Ga10 -0.00432 -0.00035 0.00347
Ga11 0.00075 -0.00031 -0.00022
Ga12 0.00112 -0.00032 0.00072
Ga13 0.01488 -0.00053 0.01434
Ga14 -0.01792 0.00004 0.00322
Ga15 -0.00207 0.00033 0.00005
Ga16 -0.00368 0.00032 0.07585
Ga17 -0.00009 0.00011 0.00007
Ga18 -0.00004 -0.00047 -0.00062
Ga19 0.00098 -0.00024 -0.00033
Ga20 -0.01198 0.00019 0.01180
Ga21 0.00158 -0.00063 -0.00089
Ga22 -0.00118 0.00128 0.00035
Ga23 0.00255 -0.00060 -0.00050
Ga24 -0.00081 -0.00029 0.00062
Ga25 0.00022 0.00018 -0.00002
Ga26 -0.00070 -0.00025 0.00625
Ba1 0.00056 -0.00007 -0.00015
Ba2 0.00072 0.00018 0.00002
Ba3 -0.00070 0.00011 -0.00168
Ba4 0.00005 -0.00006 0.00008
Ba5 -0.00437 0.00053 -0.00093
Ba6 -0.00042 -0.00068 0.00052
Ta1 0.00089 0.00004 0.00487
Ta2 0.00264 0.00201 0.00114
Ta3 0.02383 -0.00061 -0.21504
Ta4 0.00278 -0.00014 -0.00353
Ta5 -0.00561 -0.00018 -0.00355
Ta6 0.00069 0.00050 -0.00135
Ta7 -0.00961 -0.00092 0.05367
Ta8 0.01655 0.00021 0.03592

Ta3 moved by 0.00224 0.00000 -0.01483
Ga1 -0.00104 -0.00006 -0.00280
Ga2 0.00042 0.00020 -0.00016
Ga3 0.00079 0.00034 0.00037
Ga4 0.00323 0.00041 -0.00254
Ga5 -0.00041 0.00015 -0.00153
Ga6 -0.00001 -0.00046 -0.00033
Ga7 -0.00105 0.00038 0.00306
Ga8 0.00328 -0.00015 -0.00152
Ga9 -0.00091 -0.00022 -0.00034
Ga10 -0.00010 -0.00035 -0.00429
Ga11 0.00025 -0.00029 0.00000
Ga12 0.00078 -0.00035 0.00069
Ga13 -0.01277 -0.00057 -0.01426
Ga14 0.02140 0.00005 -0.00004
Ga15 -0.00173 0.00034 -0.00085
Ga16 0.00206 0.00030 -0.07302
Ga17 0.00271 0.00013 -0.00017
Ga18 -0.00025 -0.00048 -0.00056
Ga19 0.00043 -0.00026 0.00009
Ga20 0.00912 0.00016 -0.01404
Ga21 -0.00116 -0.00060 -0.00084
Ga22 -0.00053 0.00126 0.00081
Ga23 0.00085 -0.00060 -0.00075
Ga24 -0.00084 -0.00028 0.00059
Ga25 -0.00115 0.00017 0.00068
Ga26 -0.00190 -0.00022 -0.00461
Ba1 -0.00068 -0.00008 0.00040
Ba2 0.00037 0.00019 -0.00006
Ba3 0.00171 0.00011 -0.00082
Ba4 0.00001 -0.00001 -0.00036
Ba5 0.00159 0.00056 -0.00026
Ba6 0.00028 -0.00068 0.00051
Ta1 0.00441 0.00007 -0.00255
Ta2 -0.00640 0.00202 -0.00140
Ta3 -0.02358 -0.00062 0.20978
Ta4 -0.00832 -0.00013 -0.00021
Ta5 0.00995 -0.00018 -0.00084
Ta6 -0.00083 0.00045 0.00147
Ta7 0.00873 -0.00090 -0.05683
Ta8 -0.00868 0.00020 -0.03248

Ta4 moved by 0.01494 -0.00135 0.00003
Ga1 0.00825 -0.00053 0.00665
Ga2 0.00047 0.00022 -0.00007
Ga3 0.00003 0.00034 0.00122
Ga4 0.00173 0.00049 0.00079
Ga5 0.05168 0.00013 0.02793
Ga6 0.00053 -0.00047 -0.00047
Ga7 0.00254 0.00033 -0.00309
Ga8 -0.00172 -0.00010 -0.00360
Ga9 -0.00066 -0.00022 -0.00053
Ga10 -0.00318 -0.00036 -0.00058
Ga11 0.00050 -0.00027 -0.00049
Ga12 0.00320 -0.00027 0.00362
Ga13 -0.00026 -0.00030 0.00203
Ga14 -0.00267 0.00001 -0.01529
Ga15 -0.00243 0.00035 -0.00088
Ga16 0.01932 -0.00025 -0.00376
Ga17 0.00160 0.00017 0.00078
Ga18 0.00004 -0.00049 -0.00077
Ga19 0.00068 -0.00024 0.00008
Ga20 -0.00254 0.00015 -0.00007
Ga21 0.00397 -0.00095 -0.00456
Ga22 -0.00130 0.00130 0.00029
Ga23 0.00159 -0.00058 -0.00018
Ga24 -0.00080 -0.00030 0.00100
Ga25 -0.00062 0.00017 -0.00005
Ga26 0.00216 -0.00491 0.01747
Ba1 0.00031 -0.00012 -0.00026
Ba2 0.00051 0.00020 0.00001
Ba3 0.00151 0.00004 -0.00149
Ba4 0.00028 -0.00003 -0.00022
Ba5 -0.00128 0.00050 0.00100
Ba6 0.00176 -0.00068 0.00169
Ta1 0.06127 -0.00524 -0.00931
Ta2 0.01165 0.00054 -0.00858
Ta3 -0.00352 -0.00069 0.00314
Ta4 -0.21755 0.01890 -0.00128
Ta5 0.04387 -0.00481 -0.02186
Ta6 0.01020 -0.00200 0.00972
Ta7 0.00467 -0.00092 0.00874
Ta8 0.00421 0.00091 -0.00877

Ta4 moved by -0.01494 0.00135 -0.00003
Ga1 -0.00674 0.00037 -0.00078
Ga2 0.00062 0.00021 -0.00018
Ga3 0.00027 0.00037 0.00106
Ga4 -0.00213 0.00034 0.00150
Ga5 -0.05503 0.00013 -0.03167
Ga6 -0.00011 -0.00045 0.00022
Ga7 -0.00464 0.00053 0.00707
Ga8 0.00062 -0.00020 0.00312
Ga9 -0.00104 -0.00023 -0.00011
Ga10 -0.00125 -0.00034 -0.00035
Ga11 0.00049 -0.00033 0.00029
Ga12 -0.00146 -0.00038 -0.00237
Ga13 0.00201 -0.00081 -0.00263
Ga14 0.00629 0.00008 0.01836
Ga15 -0.00136 0.00033 0.00010
Ga16 -0.01857 0.00086 0.00164
Ga17 0.00106 0.00006 -0.00089
Ga18 -0.00033 -0.00046 -0.00041
Ga19 0.00072 -0.00025 -0.00031
Ga20 -0.00057 0.00021 -0.00192
Ga21 -0.00343 -0.00026 0.00296
Ga22 -0.00041 0.00124 0.00085
Ga23 0.00183 -0.00062 -0.00105
Ga24 -0.00083 -0.00028 0.00023
Ga25 -0.00029 0.00019 0.00070
Ga26 -0.00484 0.00426 -0.01572
Ba1 -0.00046 -0.00003 0.00051
Ba2 0.00059 0.00018 -0.00004
Ba3 -0.00062 0.00018 -0.00102
Ba4 -0.00022 -0.00004 -0.00007
Ba5 -0.00153 0.00058 -0.00222
Ba6 -0.00196 -0.00068 -0.00068
Ta1 -0.05858 0.00590 0.01227
Ta2 -0.01576 0.00348 0.00813
Ta3 0.00345 -0.00051 -0.00697
Ta4 0.21431 -0.01920 -0.00022
Ta5 -0.03863 0.00413 0.01575
Ta6 -0.01048 0.00290 -0.00933
Ta7 -0.00519 -0.00092 -0.00824
Ta8 0.00419 -0.00053 0.01246

Ta4 moved by -0.00224 0.00000 0.01483
Ga1 0.00268 -0.00007 0.00456
Ga2 0.00044 0.00019 -0.00017
Ga3 -0.00011 0.00037 0.00144
Ga4 -0.00015 0.00042 0.00201
Ga5 0.02449 0.00013 0.00581
Ga6 -0.00024 -0.00047 -0.00055
Ga7 -0.00301 0.00038 0.00530
Ga8 -0.00170 -0.00017 -0.00067
Ga9 -0.00085 -0.00024 -0.00037
Ga10 -0.00198 -0.00033 0.00022
Ga11 0.00066 -0.00030 0.00022
Ga12 -0.00259 -0.00034 0.00220
Ga13 0.00240 -0.00057 -0.00156
Ga14 -0.01302 0.00003 0.07100
Ga15 -0.00202 0.00033 -0.00051
Ga16 -0.00530 0.00032 -0.00246
Ga17 0.00114 0.00012 -0.00040
Ga18 -0.00030 -0.00047 -0.00035
Ga19 0.00094 -0.00025 -0.00025
Ga20 -0.00075 0.00017 0.00004
Ga21 -0.00021 -0.00060 0.00207
Ga22 -0.00068 0.00126 0.00119
Ga23 0.00191 -0.00060 -0.00072
Ga24 -0.00039 -0.00027 0.00029
Ga25 -0.00016 0.00018 0.00034
Ga26 0.01201 -0.00024 0.02561
Ba1 0.00011 -0.00008 -0.00003
Ba2 0.00050 0.00018 -0.00001
Ba3 0.00109 0.00011 -0.00013
Ba4 0.00010 -0.00004 -0.00020
Ba5 -0.00136 0.00053 -0.00050
Ba6 0.00038 -0.00067 0.00033
Ta1 -0.01805 0.00006 0.03277
Ta2 -0.02353 0.00203 0.05258
Ta3 -0.00154 -0.00060 -0.00463
Ta4 0.02925 -0.00014 -0.26833
Ta5 -0.01633 -0.00016 0.02409
Ta6 0.00644 0.00050 0.02048
Ta7 0.00266 -0.00092 0.00410
Ta8 0.00708 0.00019 0.02517

Ta4 moved by 0.00224 0.00000 -0.01483
Ga1 -0.00135 -0.00007 0.00123
Ga2 0.00064 0.00023 -0.00009
Ga3 0.00044 0.00034 0.00084
Ga4 -0.00027 0.00042 0.00027
Ga5 -0.02615 0.00013 -0.00815
Ga6 0.00065 -0.00046 0.00027
Ga7 0.00105 0.00042 -0.00145
Ga8 0.00063 -0.00013 0.00020
Ga9 -0.00084 -0.00021 -0.00025
Ga10 -0.00250 -0.00037 -0.00111
Ga11 0.00033 -0.00030 -0.00041
Ga12 0.00444 -0.00033 -0.00082
Ga13 -0.00068 -0.00053 0.00097
Ga14 0.01758 0.00006 -0.07191
Ga15 -0.00178 0.00035 -0.00030
Ga16 0.00460 0.00029 0.00042
Ga17 0.00154 0.00011 0.00026
Ga18 -0.00001 -0.00048 -0.00083
Ga19 0.00047 -0.00025 0.00002
Ga20 -0.00236 0.00017 -0.00202
Ga21 0.00071 -0.00063 -0.00368
Ga22 -0.00103 0.00127 -0.00001
Ga23 0.00150 -0.00060 -0.00050
Ga24 -0.00123 -0.00031 0.00092
Ga25 -0.00076 0.00018 0.00034
Ga26 -0.01424 -0.00023 -0.02363
Ba1 -0.00027 -0.00006 0.00027
Ba2 0.00058 0.00020 -0.00002
Ba3 -0.00021 0.00010 -0.00238
Ba4 -0.00005 -0.00003 -0.00010
Ba5 -0.00147 0.00055 -0.00072
Ba6 -0.00051 -0.00069 0.00066
Ta1 0.02302 0.00006 -0.03050
Ta2 0.01876 0.00199 -0.04976
Ta3 0.00114 -0.00063 0.00077
Ta4 -0.03566 -0.00013 0.26719
Ta5 0.02175 -0.00020 -0.03004
Ta6 -0.00692 0.00044 -0.02079
Ta7 -0.00324 -0.00090 -0.00379
Ta8 0.00171 0.00022 -0.02135

Ta5 moved by 0.01494 -0.00135 0.00003
Ga1 0.01427 0.00050 0.01115
Ga2 0.00026 0.00023 -0.00034
Ga3 0.00094 0.00034 0.00043
Ga4 -0.00059 0.00025 -0.00058
Ga5 0.00374 0.00016 -0.00168
Ga6 0.00053 -0.00057 0.00064
Ga7 -0.00126 0.00031 0.00273
Ga8 0.00017 -0.00015 0.00034
Ga9 -0.00047 -0.00024 -0.00044
Ga10 -0.00199 -0.00048 -0.00324
Ga11 0.00028 -0.00031 0.00020
Ga12 0.00486 -0.00023 -0.00307
Ga13 0.04383 0.00035 -0.00822
Ga14 0.00896 -0.00324 0.01367
Ga15 -0.00243 0.00035 -0.00009
Ga16 0.01796 -0.00702 0.01099
Ga17 0.00237 0.00014 0.00079
Ga18 0.00047 -0.00047 -0.00095
Ga19 0.00111 -0.00025 0.00021
Ga20 -0.00027 0.00011 -0.00181
Ga21 -0.00140 -0.00053 0.00398
Ga22 -0.00121 0.00129 0.00026
Ga23 0.00082 -0.00064 0.00066
Ga24 -0.00102 -0.00029 0.00076
Ga25 -0.00127 0.00019 0.00078
Ga26 0.00131 -0.00026 -0.02013
Ba1 0.00131 -0.00012 0.00074
Ba2 0.00001 0.00020 -0.00003
Ba3 0.00101 0.00008 -0.00047
Ba4 0.00009 -0.00005 -0.00023
Ba5 -0.00051 0.00049 -0.00110
Ba6 -0.00170 -0.00069 0.00051
Ta1 0.01327 -0.00130 0.00065
Ta2 0.00282 0.00214 -0.00367
Ta3 0.01066 -0.00115 -0.00836
Ta4 0.03780 -0.00443 -0.01427
Ta5 -0.20682 0.01738 0.00775
Ta6 0.04289 0.00046 0.01332
Ta7 -0.00009 -0.00125 -0.00291
Ta8 0.00930 -0.00128 0.00101

Ta5 moved by -0.01494 0.00135 -0.00003
Ga1 -0.01270 -0.00062 -0.00479
Ga2 0.00084 0.00020 0.00011
Ga3 -0.00059 0.00037 0.00186
Ga4 0.00030 0.00058 0.00275
Ga5 -0.00508 0.00009 -0.00086
Ga6 -0.00014 -0.00035 -0.00097
Ga7 -0.00052 0.00049 0.00105
Ga8 -0.00122 -0.00017 -0.00059
Ga9 -0.00122 -0.00021 -0.00020
Ga10 -0.00246 -0.00023 0.00222
Ga11 0.00072 -0.00029 -0.00041
Ga12 -0.00313 -0.00044 0.00460
Ga13 -0.04007 -0.00138 0.00724
Ga14 -0.00517 0.00348 -0.01014
Ga15 -0.00134 0.00033 -0.00070
Ga16 -0.01859 0.00712 -0.01243
Ga17 0.00032 0.00010 -0.00085
Ga18 -0.00076 -0.00047 -0.00024
Ga19 0.00031 -0.00024 -0.00042
Ga20 -0.00281 0.00024 -0.00029
Ga21 0.00201 -0.00070 -0.00580
Ga22 -0.00050 0.00124 0.00091
Ga23 0.00259 -0.00056 -0.00187
Ga24 -0.00061 -0.00029 0.00046
Ga25 0.00032 0.00017 -0.00014
Ga26 -0.00361 -0.00021 0.02242
Ba1 -0.00139 -0.00003 -0.00049
Ba2 0.00107 0.00018 0.00000
Ba3 -0.00002 0.00014 -0.00205
Ba4 -0.00004 -0.00002 -0.00007
Ba5 -0.00222 0.00059 -0.00019
Ba6 0.00153 -0.00068 0.00049
Ta1 -0.00840 0.00143 0.00203
Ta2 -0.00654 0.00189 0.00350
Ta3 -0.01031 -0.00008 0.00416
Ta4 -0.04469 0.00453 0.01151
Ta5 0.21175 -0.01777 -0.01262
Ta6 -0.04585 0.00051 -0.01468
Ta7 -0.00072 -0.00056 0.00289
Ta8 -0.00103 0.00164 0.00262

Ta5 moved by -0.00224 0.00000 0.01483
Ga1 0.00526 -0.00007 0.00394
Ga2 0.00068 0.00021 -0.00015
Ga3 0.00020 0.00037 0.00096
Ga4 -0.00080 0.00042 0.00134
Ga5 0.00073 0.00014 -0.00333
Ga6 0.00108 -0.00047 0.00014
Ga7 0.00228 0.00041 0.00188
Ga8 0.00104 -0.00015 0.00123
Ga9 -0.00088 -0.00023 -0.00010
Ga10 -0.00204 -0.00034 -0.00030
Ga11 0.00045 -0.00031 -0.00015
Ga12 0.00067 -0.00035 -0.00010
Ga13 -0.01319 -0.00053 0.00196
Ga14 0.01481 0.00005 0.01763
Ga15 -0.00192 0.00035 -0.00048
Ga16 0.00572 0.00030 -0.00632
Ga17 0.00101 0.00013 -0.00012
Ga18 -0.00037 -0.00047 -0.00074
Ga19 0.00070 -0.00024 -0.00021
Ga20 -0.00693 0.00017 -0.00277
Ga21 -0.00371 -0.00062 -0.00021
Ga22 -0.00103 0.00128 0.00044
Ga23 0.00152 -0.00060 -0.00092
Ga24 -0.00091 -0.00028 0.00079
Ga25 -0.00062 0.00018 0.00046
Ga26 -0.01826 -0.00024 0.06406
Ba1 -0.00013 -0.00008 0.00095
Ba2 0.00072 0.00018 0.00008
Ba3 0.00101 0.00011 -0.00131
Ba4 0.00039 -0.00004 -0.00003
Ba5 -0.00174 0.00054 -0.00220
Ba6 -0.00098 -0.00069 0.00080
Ta1 -0.00424 0.00005 -0.00090
Ta2 -0.00093 0.00201 0.01473
Ta3 0.00679 -0.00062 -0.00120
Ta4 -0.02825 -0.00011 0.02482
Ta5 0.04555 -0.00022 -0.17883
Ta6 0.01069 0.00046 0.01582
Ta7 -0.01087 -0.00091 0.00072
Ta8 -0.00349 0.00023 0.04760

Ta5 moved by 0.00224 0.00000 -0.01483
Ga1 -0.00373 -0.00008 0.00231
Ga2 0.00043 0.00022 -0.00009
Ga3 0.00015 0.00034 0.00130
Ga4 0.00044 0.00041 0.00095
Ga5 -0.00185 0.00012 0.00091
Ga6 -0.00070 -0.00046 -0.00041
Ga7 -0.00405 0.00040 0.00197
Ga8 -0.00211 -0.00015 -0.00159
Ga9 -0.00081 -0.00022 -0.00054
Ga10 -0.00239 -0.00035 -0.00068
Ga11 0.00055 -0.00029 -0.00005
Ga12 0.00127 -0.00032 0.00145
Ga13 0.01493 -0.00057 -0.00231
Ga14 -0.01172 0.00004 -0.01472
Ga15 -0.00187 0.00033 -0.00031
Ga16 -0.00691 0.00032 0.00438
Ga17 0.00167 0.00011 0.00002
Ga18 0.00008 -0.00048 -0.00044
Ga19 0.00072 -0.00025 0.00000
Ga20 0.00388 0.00017 0.00056
Ga21 0.00416 -0.00061 -0.00145
Ga22 -0.00069 0.00125 0.00073
Ga23 0.00187 -0.00060 -0.00031
Ga24 -0.00074 -0.00029 0.00042
Ga25 -0.00032 0.00018 0.00021
Ga26 0.01472 -0.00024 -0.05892
Ba1 -0.00002 -0.00007 -0.00073
Ba2 0.00038 0.00020 -0.00011
Ba3 -0.00004 0.00010 -0.00119
Ba4 -0.00035 -0.00004 -0.00026
Ba5 -0.00112 0.00054 0.00091
Ba6 0.00079 -0.00067 0.00020
Ta1 0.00959 0.00006 0.00322
Ta2 -0.00282 0.00202 -0.01505
Ta3 -0.00660 -0.00061 -0.00287
Ta4 0.02156 -0.00016 -0.02755
Ta5 -0.03826 -0.00014 0.17336
Ta6 -0.01163 0.00049 -0.01617
Ta7 0.00979 -0.00091 -0.00051
Ta8 0.01173 0.00018 -0.04664

Ta6 moved by 0.01494 -0.00135 0.00003
Ga1 -0.00054 -0.00015 0.00329
Ga2 0.00156 0.00015 0.00018
Ga3 0.00017 0.00035 0.00145
Ga4 -0.00030 0.00040 0.00124
Ga5 0.00949 -0.00545 -0.01227
Ga6 0.00145 -0.00065 -0.00053
Ga7 -0.00104 0.00065 0.00095
Ga8 0.00052 -0.00022 0.00000
Ga9 -0.00075 -0.00022 -0.00028
Ga10 -0.00284 -0.00038 0.00015
Ga11 0.00152 -0.00029 -0.00125
Ga12 0.02429 -0.00017 0.00287
Ga13 -0.00134 -0.00061 -0.00295
Ga14 0.03798 -0.00604 -0.00565
Ga15 0.00115 0.00029 -0.00232
Ga16 0.00360 0.00045 -0.00157
Ga17 0.00133 0.00009 -0.00040
Ga18 -0.00142 -0.00046 -0.00028
Ga19 0.00074 -0.00024 0.00000
Ga20 -0.00367 0.00024 0.00049
Ga21 0.00336 -0.00077 -0.01085
Ga22 -0.00127 0.00120 0.00001
Ga23 0.00183 -0.00058 -0.00084
Ga24 0.00023 -0.00028 0.00140
Ga25 0.00003 0.00017 0.00005
Ga26 -0.00302 -0.00016 0.00465
Ba1 -0.00043 -0.00008 -0.00002
Ba2 0.00099 0.00018 -0.00026
Ba3 0.00503 -0.00009 -0.00078
Ba4 -0.00067 -0.00002 -0.00047
Ba5 -0.00141 0.00053 -0.00036
Ba6 0.00243 -0.00081 -0.00025
Ta1 0.01289 -0.00018 -0.00796
Ta2 -0.00576 0.00143 0.00858
Ta3 0.01149 -0.00071 0.00046
Ta4 0.00750 -0.00263 0.00634
Ta5 0.04780 -0.00016 0.01659
Ta6 -0.16521 0.01589 0.00821
Ta7 -0.00019 -0.00095 -0.00564
Ta8 0.01250 0.00027 -0.00198

Ta6 moved by -0.01494 0.00135 -0.00003
Ga1 0.00174 0.00001 0.00255
Ga2 -0.00046 0.00028 -0.00043
Ga3 0.00014 0.00036 0.00081
Ga4 -0.00012 0.00043 0.00105
Ga5 -0.01083 0.00605 0.01051
Ga6 -0.00118 -0.00027 0.00037
Ga7 -0.00079 0.00016 0.00303
Ga8 -0.00157 -0.00009 -0.00042
Ga9 -0.00094 -0.00023 -0.00035
Ga10 -0.00159 -0.00032 -0.00106
Ga11 -0.00052 -0.00031 0.00105
Ga12 -0.02437 -0.00051 -0.00099
Ga13 0.00301 -0.00048 0.00225
Ga14 -0.03353 0.00568 0.00881
Ga15 -0.00503 0.00039 0.00149
Ga16 -0.00451 0.00017 -0.00037
Ga17 0.00135 0.00015 0.00029
Ga18 0.00110 -0.00049 -0.00091
Ga19 0.00067 -0.00025 -0.00021
Ga20 0.00050 0.00011 -0.00251
Ga21 -0.00280 -0.00046 0.00924
Ga22 -0.00042 0.00133 0.00117
Ga23 0.00159 -0.00061 -0.00038
Ga24 -0.00192 -0.00030 -0.00017
Ga25 -0.00096 0.00018 0.00061
Ga26 0.00055 -0.00032 -0.00290
Ba1 0.00026 -0.00006 0.00025
Ba2 0.00010 0.00020 0.00024
Ba3 -0.00437 0.00033 -0.00182
Ba4 0.00071 -0.00005 0.00018
Ba5 -0.00141 0.00055 -0.00089
Ba6 -0.00262 -0.00055 0.00125
Ta1 -0.00796 0.00028 0.01001
Ta2 0.00193 0.00259 -0.00878
Ta3 -0.01091 -0.00054 -0.00444
Ta4 -0.01317 0.00233 -0.01032
Ta5 -0.04092 -0.00016 -0.01940
Ta6 0.16411 -0.01482 -0.01016
Ta7 -0.00069 -0.00088 0.00585
Ta8 -0.00417 0.00012 0.00550

Ta6 moved by -0.00224 0.00000 0.01483
Ga1 0.00107 -0.00007 0.00334
Ga2 0.00065 0.00021 -0.00009
Ga3 0.00048 0.00035 0.00117
Ga4 -0.00004 0.00042 0.00077
Ga5 -0.01986 0.00014 0.01689
Ga6 -0.00483 -0.00047 0.00473
Ga7 -0.00651 0.00039 0.00749
Ga8 -0.00095 -0.00016 -0.00076
Ga9 -0.00089 -0.00023 -0.00020
Ga10 -0.00268 -0.00034 -0.00048
Ga11 0.00057 -0.00028 0.00003
Ga12 -0.00375 -0.00034 0.00560
Ga13 0.00148 -0.00055 0.00111
Ga14 -0.00737 0.00004 0.00044
Ga15 -0.00291 0.00034 -0.00100
Ga16 -0.00153 0.00031 -0.00043
Ga17 0.00160 0.00012 -0.00019
Ga18 -0.00025 -0.00048 -0.00024
Ga19 0.00072 -0.00025 -0.00018
Ga20 -0.00083 0.00015 -0.00185
Ga21 0.00466 -0.00061 0.07147
Ga22 0.00036 0.00126 0.00057
Ga23 0.00161 -0.00060 -0.00028
Ga24 -0.00079 -0.00028 0.00035
Ga25 -0.00048 0.00017 0.00027
Ga26 0.00112 -0.00022 0.00116
Ba1 -0.00010 -0.00008 -0.00038
Ba2 0.00052 0.00019 0.00020
Ba3 0.00185 0.00010 0.00194
Ba4 -0.00014 -0.00004 -0.00021
Ba5 -0.00160 0.00056 -0.00025
Ba6 0.00143 -0.00068 0.00136
Ta1 -0.00983 0.00007 0.04974
Ta2 0.00763 0.00201 -0.00587
Ta3 0.00116 -0.00060 -0.00339
Ta4 0.00512 -0.00015 0.01906
Ta5 0.00966 -0.00017 0.01350
Ta6 0.03467 0.00048 -0.19501
Ta7 0.00149 -0.00090 0.00261
Ta8 -0.01252 0.00018 0.00703

Ta6 moved by 0.00224 0.00000 -0.01483
Ga1 0.00021 -0.00007 0.00250
Ga2 0.00047 0.00021 -0.00013
Ga3 -0.00016 0.00036 0.00110
Ga4 -0.00036 0.00041 0.00150
Ga5 0.01813 0.00012 -0.01943
Ga6 0.00532 -0.00045 -0.00500
Ga7 0.00443 0.00041 -0.00342
Ga8 -0.00012 -0.00014 0.00035
Ga9 -0.00081 -0.00022 -0.00043
Ga10 -0.00173 -0.00035 -0.00045
Ga11 0.00045 -0.00032 -0.00025
Ga12 0.00578 -0.00033 -0.00428
Ga13 0.00017 -0.00054 -0.00184
Ga14 0.01107 0.00005 0.00298
Ga15 -0.00091 0.00034 0.00017
Ga16 0.00054 0.00030 -0.00156
Ga17 0.00105 0.00011 0.00008
Ga18 -0.00008 -0.00047 -0.00093
Ga19 0.00068 -0.00024 -0.00004
Ga20 -0.00235 0.00020 -0.00016
Ga21 -0.00407 -0.00063 -0.07783
Ga22 -0.00209 0.00127 0.00056
Ga23 0.00179 -0.00060 -0.00095
Ga24 -0.00084 -0.00030 0.00087
Ga25 -0.00043 0.00019 0.00040
Ga26 -0.00370 -0.00025 0.00062
Ba1 -0.00006 -0.00006 0.00062
Ba2 0.00058 0.00018 -0.00022
Ba3 -0.00099 0.00012 -0.00460
Ba4 0.00017 -0.00003 -0.00008
Ba5 -0.00122 0.00053 -0.00100
Ba6 -0.00161 -0.00068 -0.00031
Ta1 0.01394 0.00004 -0.04294
Ta2 -0.01170 0.00202 0.00561
Ta3 -0.00070 -0.00063 -0.00062
Ta4 -0.01059 -0.00011 -0.02256
Ta5 -0.00473 -0.00019 -0.01729
Ta6 -0.03383 0.00046 0.19452
Ta7 -0.00232 -0.00092 -0.00229
Ta8 0.02061 0.00022 -0.00324

Ta7 moved by 0.01494 -0.00135 0.00003
Ga1 0.01390 -0.00511 -0.00898
Ga2 0.00070 0.00022 -0.00017
Ga3 -0.00026 0.00039 0.00053
Ga4 0.00327 0.00084 0.00232
Ga5 -0.00232 0.00008 -0.00189
Ga6 0.00048 -0.00047 -0.00003
Ga7 -0.00167 0.00047 0.00407
Ga8 0.01676 0.00006 -0.00286
Ga9 -0.00043 -0.00024 -0.00044
Ga10 0.00168 -0.00036 0.00114
Ga11 0.00025 -0.00029 -0.00020
Ga12 0.00014 -0.00030 -0.00012
Ga13 -0.00268 -0.00036 0.00146
Ga14 0.00146 0.00020 -0.00190
Ga15 -0.00115 0.00032 -0.00066
Ga16 0.00132 0.00098 -0.00685
Ga17 0.00223 0.00014 0.00092
Ga18 0.00007 -0.00049 0.00031
Ga19 0.00146 -0.00030 0.00013
Ga20 0.00586 -0.00313 0.01039
Ga21 0.00173 -0.00076 -0.00137
Ga22 -0.00162 0.00130 0.00031
Ga23 0.00012 -0.00058 0.00059
Ga24 -0.00071 -0.00029 -0.00008
Ga25 -0.00212 0.00022 0.00062
Ga26 0.02212 -0.00418 0.01557
Ba1 0.00651 -0.00024 -0.00212
Ba2 -0.00030 0.00018 0.00003
Ba3 0.00040 0.00009 -0.00112
Ba4 0.00033 -0.00004 -0.00082
Ba5 -0.00215 0.00059 -0.00055
Ba6 -0.00035 -0.00071 0.00032
Ta1 0.01267 -0.00002 0.00436
Ta2 0.02883 0.00246 -0.00162
Ta3 0.01220 -0.00113 -0.00922
Ta4 0.00210 -0.00011 0.00188
Ta5 0.00244 -0.00055 -0.01262
Ta6 0.00013 0.00047 0.00203
Ta7 -0.13950 0.01199 0.01413
Ta8 0.01609 -0.00132 -0.00748

Ta7 moved by -0.01494 0.00135 -0.00003
Ga1 -0.01247 0.00470 0.01425
Ga2 0.00043 0.00021 -0.00007
Ga3 0.00058 0.00032 0.00177
Ga4 -0.00353 0.00001 -0.00006
Ga5 0.00125 0.00017 -0.00056
Ga6 -0.00008 -0.00045 -0.00022
Ga7 -0.00016 0.00033 -0.00033
Ga8 -0.01656 -0.00036 0.00200
Ga9 -0.00125 -0.00021 -0.00019
Ga10 -0.00613 -0.00031 -0.00221
Ga11 0.00075 -0.00031 -0.00002
Ga12 0.00180 -0.00037 0.00152
Ga13 0.00430 -0.00074 -0.00225
Ga14 0.00218 -0.00012 0.00532
Ga15 -0.00266 0.00036 -0.00016
Ga16 -0.00211 -0.00036 0.00481
Ga17 0.00049 0.00010 -0.00090
Ga18 -0.00038 -0.00046 -0.00153
Ga19 -0.00013 -0.00020 -0.00032
Ga20 -0.00911 0.00334 -0.01202
Ga21 -0.00127 -0.00046 -0.00019
Ga22 -0.00008 0.00124 0.00090
Ga23 0.00326 -0.00062 -0.00188
Ga24 -0.00100 -0.00029 0.00133
Ga25 0.00115 0.00013 -0.00005
Ga26 -0.02506 0.00403 -0.01410
Ba1 -0.00641 0.00010 0.00235
Ba2 0.00141 0.00019 -0.00006
Ba3 0.00053 0.00013 -0.00134
Ba4 -0.00026 -0.00003 0.00052
Ba5 -0.00058 0.00048 -0.00053
Ba6 0.00020 -0.00065 0.00072
Ta1 -0.00772 0.00014 -0.00227
Ta2 -0.03510 0.00148 0.00212
Ta3 -0.01154 -0.00009 0.00542
Ta4 -0.00778 -0.00016 -0.00557
Ta5 0.00178 0.00020 0.00808
Ta6 -0.00034 0.00049 -0.00189
Ta7 0.13962 -0.01375 -0.01366
Ta8 -0.00802 0.00179 0.01128

Ta7 moved by -0.00224 0.00000 0.01483
Ga1 -0.01378 -0.00005 0.01024
Ga2 0.00058 0.00021 -0.00009
Ga3 0.00114 0.00035 0.00054
Ga4 -0.00201 0.00041 0.00203
Ga5 -0.00210 0.00014 -0.00302
Ga6 0.00006 -0.00047 0.00023
Ga7 -0.00162 0.00038 0.00238
Ga8 -0.00648 -0.00015 0.00283
Ga9 -0.00113 -0.00022 0.00022
Ga10 -0.00158 -0.00035 -0.00222
Ga11 0.00065 -0.00030 -0.00029
Ga12 0.00068 -0.00035 0.00055
Ga13 0.00303 -0.00058 0.00289
Ga14 0.00046 0.00005 0.00092
Ga15 -0.00203 0.00034 -0.00036
Ga16 -0.01454 0.00032 0.04854
Ga17 0.00165 0.00012 0.00089
Ga18 -0.00065 -0.00047 -0.00065
Ga19 -0.00004 -0.00024 0.00005
Ga20 0.00947 0.00018 0.01570
Ga21 -0.00297 -0.00059 0.00088
Ga22 -0.00078 0.00125 0.00096
Ga23 0.00273 -0.00059 -0.00034
Ga24 -0.00114 -0.00029 0.00061
Ga25 -0.00085 0.00018 0.00044
Ga26 0.00780 -0.00021 0.00018
Ba1 -0.00109 -0.00007 0.00077
Ba2 0.00103 0.00020 0.00015
Ba3 0.00136 0.00012 -0.00048
Ba4 0.00042 -0.00003 -0.00007
Ba5 -0.00245 0.00053 0.00049
Ba6 0.00005 -0.00068 0.00045
Ta1 0.00656 0.00005 -0.00069
Ta2 0.00053 0.00203 0.01136
Ta3 -0.00532 -0.00061 0.05543
Ta4 0.00474 -0.00015 0.00280
Ta5 -0.00071 -0.00018 -0.00039
Ta6 -0.00599 0.00046 0.00135
Ta7 0.03427 -0.00092 -0.17346
Ta8 -0.00994 0.00019 0.01818

Ta7 moved by 0.00224 0.00000 -0.01483
Ga1 0.01550 -0.00009 -0.00481
Ga2 0.00051 0.00022 -0.00014
Ga3 -0.00083 0.00036 0.00171
Ga4 0.00167 0.00042 0.00025
Ga5 0.00099 0.00013 0.00052
Ga6 0.00029 -0.00045 -0.00050
Ga7 -0.00015 0.00042 0.00155
Ga8 0.00555 -0.00016 -0.00334
Ga9 -0.00054 -0.00023 -0.00088
Ga10 -0.00290 -0.00034 0.00128
Ga11 0.00033 -0.00030 0.00008
Ga12 0.00122 -0.00032 0.00087
Ga13 -0.00141 -0.00052 -0.00348
Ga14 0.00311 0.00004 0.00250
Ga15 -0.00179 0.00034 -0.00045
Ga16 0.01425 0.00030 -0.05346
Ga17 0.00101 0.00011 -0.00101
Ga18 0.00038 -0.00048 -0.00051
Ga19 0.00150 -0.00025 -0.00027
Ga20 -0.01227 0.00017 -0.01727
Ga21 0.00340 -0.00063 -0.00253
Ga22 -0.00093 0.00129 0.00021
Ga23 0.00067 -0.00061 -0.00092
Ga24 -0.00049 -0.00029 0.00058
Ga25 -0.00008 0.00018 0.00027
Ga26 -0.01015 -0.00027 0.00157
Ba1 0.00100 -0.00007 -0.00052
Ba2 0.00000 0.00017 -0.00019
Ba3 -0.00033 0.00010 -0.00201
Ba4 -0.00039 -0.00005 -0.00022
Ba5 -0.00039 0.00055 -0.00182
Ba6 -0.00016 -0.00069 0.00057
Ta1 -0.00126 0.00006 0.00302
Ta2 -0.00480 0.00199 -0.01146
Ta3 0.00562 -0.00062 -0.05616
Ta4 -0.01062 -0.00012 -0.00652
Ta5 0.00514 -0.00018 -0.00387
Ta6 0.00551 0.00048 -0.00123
Ta7 -0.03593 -0.00089 0.17279
Ta8 0.01778 0.00022 -0.01421

Ta8 moved by 0.01494 -0.00135 0.00003
Ga1 -0.00058 -0.00007 -0.00083
Ga2 0.00065 0.00023 -0.00026
Ga3 0.00127 0.00036 0.00158
Ga4 0.00175 0.00041 -0.00032
Ga5 -0.00078 -0.00002 -0.00025
Ga6 0.00064 -0.00049 -0.00248
Ga7 -0.00194 0.00055 0.00127
Ga8 -0.00281 -0.00005 0.00011
Ga9 -0.00138 -0.00024 0.00060
Ga10 -0.00597 -0.00038 0.00150
Ga11 0.00026 -0.00032 0.00001
Ga12 0.00210 -0.00032 0.00227
Ga13 -0.00100 -0.00102 0.00139
Ga14 0.01694 -0.00415 -0.02132
Ga15 -0.00136 0.00036 -0.00115
Ga16 0.00022 0.00011 0.00150
Ga17 0.00151 0.00011 0.00017
Ga18 -0.00069 -0.00046 -0.00046
Ga19 0.00023 -0.00026 -0.00074
Ga20 0.05481 0.00014 -0.00560
Ga21 0.02039 -0.00114 0.00657
Ga22 -0.00031 0.00129 0.00048
Ga23 0.00056 -0.00059 -0.00115
Ga24 -0.00105 -0.00029 0.00059
Ga25 -0.00145 0.00019 -0.00038
Ga26 -0.00760 -0.00030 -0.00170
Ba1 -0.00019 -0.00007 -0.00078
Ba2 0.00090 0.00017 0.00047
Ba3 0.00184 -0.00002 -0.00204
Ba4 0.00046 -0.00004 -0.00035
Ba5 -0.00019 0.00052 -0.00034
Ba6 -0.00017 -0.00068 0.00035
Ta1 -0.00188 -0.00025 0.00043
Ta2 0.02552 -0.00281 0.02174
Ta3 0.05872 -0.00698 0.02009
Ta4 -0.00281 0.00057 0.00088
Ta5 0.00740 -0.00158 -0.00913
Ta6 0.00818 0.00054 -0.01523
Ta7 0.01160 -0.00250 -0.01206
Ta8 -0.18378 0.01947 0.01458

Ta8 moved by -0.01494 0.00135 -0.00003
Ga1 0.00179 -0.00007 0.00656
Ga2 0.00047 0.00020 0.00003
Ga3 -0.00102 0.00035 0.00072
Ga4 -0.00217 0.00043 0.00247
Ga5 -0.00040 0.00027 -0.00225
Ga6 -0.00029 -0.00043 0.00238
Ga7 0.00005 0.00025 0.00263
Ga8 0.00172 -0.00027 -0.00049
Ga9 -0.00029 -0.00021 -0.00125
Ga10 0.00138 -0.00030 -0.00224
Ga11 0.00076 -0.00028 -0.00022
Ga12 -0.00023 -0.00034 -0.00079
Ga13 0.00270 -0.00006 -0.00194
Ga14 -0.01355 0.00452 0.02523
Ga15 -0.00248 0.00031 0.00035
Ga16 -0.00106 0.00050 -0.00346
Ga17 0.00114 0.00011 -0.00034
Ga18 0.00039 -0.00049 -0.00074
Ga19 0.00115 -0.00023 0.00050
Ga20 -0.05488 0.00024 0.00306
Ga21 -0.02106 -0.00007 -0.00896
Ga22 -0.00144 0.00125 0.00069
Ga23 0.00284 -0.00061 -0.00010
Ga24 -0.00060 -0.00028 0.00064
Ga25 0.00061 0.00016 0.00105
Ga26 0.00510 -0.00020 0.00369
Ba1 0.00009 -0.00008 0.00102
Ba2 0.00020 0.00020 -0.00052
Ba3 -0.00103 0.00023 -0.00044
Ba4 -0.00042 -0.00003 0.00007
Ba5 -0.00258 0.00055 -0.00101
Ba6 -0.00001 -0.00068 0.00069
Ta1 0.00717 0.00038 0.00205
Ta2 -0.02873 0.00708 -0.02275
Ta3 -0.05644 0.00516 -0.02285
Ta4 -0.00278 -0.00087 -0.00461
Ta5 -0.00296 0.00127 0.00443
Ta6 -0.00854 0.00042 0.01560
Ta7 -0.01253 0.00065 0.01212
Ta8 0.18791 -0.01899 -0.01101

Ta8 moved by -0.00224 0.00000 0.01483
Ga1 0.00052 -0.00006 0.00530
Ga2 0.00040 0.00021 -0.00038
Ga3 0.00053 0.00034 0.00056
Ga4 -0.00123 0.00042 0.00190
Ga5 -0.00091 0.00014 -0.00131
Ga6 0.00147 -0.00046 -0.00054
Ga7 -0.00161 0.00039 0.00272
Ga8 0.00239 -0.00015 0.00077
Ga9 -0.00097 -0.00022 -0.00049
Ga10 -0.00060 -0.00036 -0.00016
Ga11 0.00058 -0.00030 0.00028
Ga12 -0.00028 -0.00035 -0.00025
Ga13 -0.00144 -0.00055 -0.00071
Ga14 -0.01916 0.00005 0.01980
Ga15 -0.00182 0.00034 -0.00041
Ga16 0.00274 0.00031 0.00509
Ga17 0.00156 0.00011 -0.00044
Ga18 -0.00026 -0.00049 -0.00098
Ga19 0.00067 -0.00025 -0.00002
Ga20 -0.01725 0.00016 -0.00403
Ga21 0.00215 -0.00062 -0.00297
Ga22 -0.00118 0.00128 0.00059
Ga23 0.00240 -0.00060 -0.00115
Ga24 -0.00108 -0.00028 0.00071
Ga25 -0.00061 0.00017 0.00095
Ga26 -0.00682 -0.00023 0.07596
Ba1 -0.00090 -0.00007 0.00009
Ba2 0.00047 0.00020 -0.00009
Ba3 0.00038 0.00011 -0.00015
Ba4 -0.00026 -0.00002 0.00010
Ba5 -0.00172 0.00055 -0.00159
Ba6 -0.00075 -0.00069 0.00017
Ta1 0.00606 0.00006 0.00158
Ta2 0.00630 0.00205 0.03214
Ta3 0.01450 -0.00060 0.03235
Ta4 -0.01370 -0.00014 0.01943
Ta5 0.00042 -0.00021 0.04709
Ta6 -0.00524 0.00048 0.00682
Ta7 -0.01139 -0.00090 0.01654
Ta8 0.04566 0.00020 -0.25526

Ta8 moved by 0.00224 0.00000 -0.01483
Ga1 0.00086 -0.00008 0.00046
Ga2 0.00070 0.00021 0.00014
Ga3 -0.00022 0.00037 0.00169
Ga4 0.00085 0.00042 0.00042
Ga5 -0.00029 0.00013 -0.00109
Ga6 -0.00109 -0.00046 0.00025
Ga7 -0.00015 0.00041 0.00121
Ga8 -0.00349 -0.00015 -0.00112
Ga9 -0.00073 -0.00023 -0.00015
Ga10 -0.00387 -0.00034 -0.00072
Ga11 0.00041 -0.00030 -0.00047
Ga12 0.00221 -0.00032 0.00167
Ga13 0.00318 -0.00054 0.00002
Ga14 0.02237 0.00004 -0.01637
Ga15 -0.00199 0.00033 -0.00042
Ga16 -0.00361 0.00031 -0.00691
Ga17 0.00112 0.00012 0.00031
Ga18 -0.00003 -0.00046 -0.00021
Ga19 0.00074 -0.00025 -0.00020
Ga20 0.01431 0.00019 0.00222
Ga21 -0.00193 -0.00061 0.00127
Ga22 -0.00054 0.00126 0.00058
Ga23 0.00102 -0.00059 -0.00011
Ga24 -0.00056 -0.00030 0.00050
Ga25 -0.00029 0.00019 -0.00024
Ga26 0.00457 -0.00024 -0.07907
Ba1 0.00077 -0.00008 0.00014
Ba2 0.00061 0.00017 0.00005
Ba3 0.00060 0.00011 -0.00234
Ba4 0.00029 -0.00005 -0.00038
Ba5 -0.00114 0.00053 0.00025
Ba6 0.00057 -0.00067 0.00085
Ta1 -0.00054 0.00005 0.00105
Ta2 -0.01065 0.00198 -0.03412
Ta3 -0.01435 -0.00062 -0.03660
Ta4 0.00749 -0.00013 -0.02307
Ta5 0.00378 -0.00016 -0.04894
Ta6 0.00471 0.00047 -0.00696
Ta7 0.01093 -0.00092 -0.01667
Ta8 -0.03663 0.00021 0.26309
```

### The modes' shifts

Each relaxed mode's eigenvector was applied to the two cells' dynamical matrices, which gives its frequency in each to first order and keeps the modes paired. The bulk modulus from the two cells is 1.5618/0.02400 = 65.1 GPa. For the highest mode the slope is (256.25 − 249.76)/1.5618 = 4.16 cm⁻¹ per GPa, and its Grüneisen parameter, the modulus times the slope over the frequency, is 65.1 × 4.16/253.0 = 1.07. An error bar is half the difference between the slopes from squeezing and from stretching, so it holds both the noise and the curvature.

| cm⁻¹ | Symmetry | Squeezed | Stretched | Slope (cm⁻¹ per GPa) | Grüneisen parameter | Kinetic energy and motion |
| --- | --- | --- | --- | --- | --- | --- |
| 25.19 | A′ | 25.92 | 24.51 | 0.90 ± 0.02 | 2.33 | Ga 42%, Ta 36%, Ba 22% |
| 29.96 | A″ | 30.77 | 29.16 | 1.03 ± 0.02 | 2.23 | Ga 48%, Ta 27%, Ba 25% |
| 31.33 | A′ | 31.98 | 30.71 | 0.81 ± 0.01 | 1.69 | Ga 62%, Ba 30% |
| 38.08 | A″ | 39.11 | 37.06 | 1.31 ± 0.04 | 2.24 | Ga 61%, Ba 31% |
| 41.92 | A′ | 43.88 | 40.09 | 2.43 ± 0.02 | 3.77 | Ga 57%, Ba 21%, Ta 21% |
| 44.39 | A′ | 45.32 | 43.52 | 1.15 ± 0.01 | 1.69 | Ga 43%, Ta 43% |
| 51.34 | A′ | 52.47 | 50.29 | 1.40 ± 0.01 | 1.77 | Ga 52%, Ta 29%, Ba 20% |
| 52.58 | A′ | 53.69 | 51.54 | 1.38 ± 0.01 | 1.70 | Ga 60%, Ta 22%, Ba 19% |
| 55.03 | A″ | 57.06 | 53.02 | 2.59 ± 0.07 | 3.06 | Ga 86% |
| 57.72 | A′ | 58.80 | 56.69 | 1.35 ± 0.02 | 1.52 | Ga 90% |
| 58.79 | A′ | 60.30 | 57.34 | 1.89 ± 0.02 | 2.09 | Ga 63%, Ba 25% |
| 63.33 | A″ | 65.16 | 61.54 | 2.32 ± 0.04 | 2.38 | Ga 56%, Ba 38% |
| 65.97 | A′ | 67.51 | 64.51 | 1.92 ± 0.01 | 1.89 | Ga 80%, Ba 18% |
| 66.95 | A″ | 68.52 | 65.41 | 1.99 ± 0.05 | 1.93 | Ga 47%, Ta 30%, Ba 22% |
| 67.96 | A′ | 69.80 | 66.19 | 2.32 ± 0.03 | 2.22 | Ba 49%, Ga 42% |
| 69.87 | A′ | 71.60 | 68.15 | 2.21 ± 0.06 | 2.06 | Ga 53%, Ba 44% |
| 71.33 | A″ | 73.39 | 69.32 | 2.61 ± 0.05 | 2.38 | Ba 71%, Ga 21% |
| 72.18 | A′ | 74.31 | 70.06 | 2.72 ± 0.07 | 2.45 | Ba 58%, Ga 36% |
| 72.44 | A′ | 74.50 | 70.46 | 2.59 ± 0.04 | 2.32 | Ba 61%, Ga 35% |
| 74.87 | A″ | 76.41 | 73.37 | 1.94 ± 0.02 | 1.69 | Ga 74%, Ta 20% |
| 75.15 | A″ | 76.81 | 73.52 | 2.10 ± 0.06 | 1.82 | Ga 72%, Ba 17% |
| 76.40 | A′ | 77.55 | 75.28 | 1.46 ± 0.02 | 1.24 | Ba 46%, Ga 38%, Ta 16% |
| 78.87 | A′ | 80.27 | 77.54 | 1.74 ± 0.02 | 1.44 | Ba 37%, Ga 37%, Ta 25% |
| 80.05 | A″ | 81.75 | 78.37 | 2.16 ± 0.05 | 1.76 | Ga 98% |
| 80.76 | A′ | 81.99 | 79.56 | 1.55 ± 0.03 | 1.25 | Ba 52%, Ga 32%, Ta 16% |
| 80.98 | A″ | 83.01 | 78.99 | 2.57 ± 0.05 | 2.07 | Ba 49%, Ga 35%, Ta 17% |
| 83.77 | A′ | 85.74 | 81.84 | 2.50 ± 0.06 | 1.94 | Ga 55%, Ba 35% |
| 84.29 | A″ | 85.91 | 82.70 | 2.05 ± 0.04 | 1.59 | Ga 42%, Ba 38%, Ta 21% |
| 85.05 | A′ | 86.87 | 83.25 | 2.31 ± 0.06 | 1.77 | Ga 49%, Ba 43% |
| 87.28 | A″ | 89.04 | 85.56 | 2.23 ± 0.05 | 1.66 | Ba 46%, Ga 33%, Ta 20% |
| 89.07 | A′ | 90.94 | 87.23 | 2.37 ± 0.06 | 1.73 | Ga 76%, Ba 18% |
| 89.89 | A′ | 91.33 | 88.47 | 1.83 ± 0.04 | 1.33 | Ga 49%, Ta 29%, Ba 23% |
| 91.43 | A″ | 94.10 | 88.81 | 3.38 ± 0.07 | 2.41 | Ga 51%, Ba 41% |
| 92.35 | A′ | 94.57 | 90.18 | 2.81 ± 0.06 | 1.98 | Ga 64%, Ba 29% |
| 94.33 | A′ | 96.34 | 92.36 | 2.55 ± 0.05 | 1.76 | Ga 77%, Ba 16% |
| 95.94 | A″ | 97.16 | 94.75 | 1.55 ± 0.04 | 1.05 | Ga 46%, Ta 41% |
| 98.15 | A′ | 100.57 | 95.69 | 3.13 ± 0.13 | 2.07 | Ga 53%, Ba 44% |
| 99.48 | A″ | 101.74 | 97.26 | 2.87 ± 0.06 | 1.88 | Ba 43%, Ga 41%, Ta 15% |
| 100.18 | A″ | 101.84 | 98.57 | 2.09 ± 0.03 | 1.36 | Ga 47%, Ta 39% |
| 100.36 | A′ | 102.20 | 98.55 | 2.34 ± 0.06 | 1.51 | Ga 75%, Ba 23% |
| 102.10 | A′ | 102.87 | 101.41 | 0.94 ± 0.03 | 0.60 | Ga 62%, Ta 30% |
| 103.60 | A″ | 105.83 | 101.41 | 2.83 ± 0.07 | 1.78 | Ga 78% |
| 104.76 | A″ | 106.95 | 102.60 | 2.78 ± 0.07 | 1.73 | Ga 51%, Ta 29%, Ba 20% |
| 105.71 | A′ | 107.61 | 103.83 | 2.41 ± 0.06 | 1.49 | Ga 72%, Ba 21% |
| 105.79 | A′ | 108.27 | 103.33 | 3.16 ± 0.08 | 1.95 | Ga 68%, Ba 27% |
| 107.05 | A′ | 108.96 | 105.19 | 2.41 ± 0.05 | 1.47 | Ga 73%, Ba 16% |
| 108.24 | A″ | 110.53 | 105.97 | 2.92 ± 0.08 | 1.75 | Ga 93% |
| 108.64 | A″ | 111.83 | 105.49 | 4.06 ± 0.10 | 2.43 | Ga 72%, Ba 27% |
| 110.33 | A′ | 112.46 | 108.24 | 2.70 ± 0.06 | 1.59 | Ga 75% |
| 111.22 | A′ | 113.27 | 109.19 | 2.62 ± 0.06 | 1.53 | Ga 72%, Ta 16% |
| 112.56 | A′ | 114.50 | 110.65 | 2.47 ± 0.06 | 1.43 | Ga 68%, Ba 21% |
| 113.46 | A′ | 115.45 | 111.51 | 2.53 ± 0.05 | 1.45 | Ga 57%, Ba 23%, Ta 20% |
| 114.53 | A′ | 116.90 | 112.20 | 3.01 ± 0.06 | 1.71 | Ga 47%, Ba 43% |
| 115.16 | A″ | 118.11 | 112.23 | 3.77 ± 0.09 | 2.13 | Ga 71%, Ba 27% |
| 116.89 | A′ | 118.95 | 114.88 | 2.60 ± 0.05 | 1.45 | Ga 66%, Ba 19%, Ta 15% |
| 118.55 | A′ | 120.62 | 116.53 | 2.62 ± 0.05 | 1.44 | Ga 59%, Ba 29% |
| 120.14 | A′ | 121.74 | 118.60 | 2.01 ± 0.02 | 1.09 | Ga 68%, Ta 25% |
| 122.04 | A′ | 124.46 | 119.65 | 3.08 ± 0.07 | 1.64 | Ga 87% |
| 122.52 | A′ | 124.33 | 120.76 | 2.29 ± 0.03 | 1.22 | Ga 58%, Ta 34% |
| 124.70 | A′ | 126.15 | 123.30 | 1.82 ± 0.03 | 0.95 | Ta 51%, Ga 45% |
| 125.27 | A″ | 127.11 | 123.43 | 2.36 ± 0.07 | 1.23 | Ga 73%, Ta 24% |
| 128.86 | A′ | 130.68 | 127.08 | 2.30 ± 0.05 | 1.16 | Ga 66%, Ta 27% |
| 129.53 | A′ | 131.42 | 127.72 | 2.37 ± 0.02 | 1.19 | Ga 72%, Ta 18% |
| 132.23 | A′ | 134.79 | 129.75 | 3.23 ± 0.05 | 1.59 | Ga 53%, Ta 29%, Ba 17% |
| 133.97 | A″ | 136.14 | 131.84 | 2.75 ± 0.07 | 1.34 | Ga 72%, Ta 16% |
| 135.72 | A″ | 137.60 | 133.86 | 2.40 ± 0.06 | 1.15 | Ga 54%, Ta 42% |
| 137.31 | A′ | 139.00 | 135.68 | 2.13 ± 0.03 | 1.01 | Ga 49%, Ta 44% |
| 139.48 | A′ | 141.18 | 137.85 | 2.13 ± 0.02 | 1.00 | Ga 55%, Ta 41% |
| 142.61 | A′ | 144.60 | 140.69 | 2.51 ± 0.03 | 1.14 | Ga 66%, Ta 29% |
| 143.45 | A′ | 145.16 | 141.78 | 2.17 ± 0.04 | 0.98 | Ga 71%, Ta 24% |
| 144.76 | A″ | 147.11 | 142.43 | 3.00 ± 0.08 | 1.35 | Ga 54%, Ta 43% |
| 144.85 | A′ | 146.53 | 143.23 | 2.11 ± 0.03 | 0.95 | Ga 63%, Ta 33% |
| 145.70 | A″ | 148.03 | 143.40 | 2.96 ± 0.07 | 1.32 | Ga 74%, Ta 23% |
| 146.67 | A′ | 148.98 | 144.40 | 2.93 ± 0.06 | 1.30 | Ga 68%, Ta 30% |
| 149.81 | A′ | 152.14 | 147.55 | 2.94 ± 0.05 | 1.28 | Ga 69%, Ta 25% |
| 151.97 | A′ | 155.39 | 148.68 | 4.30 ± 0.04 | 1.84 | Ga 68%, Ta 20% |
| 153.49 | A′ | 156.23 | 150.78 | 3.49 ± 0.08 | 1.48 | Ta 49%, Ga 46% |
| 153.54 | A″ | 156.12 | 151.00 | 3.28 ± 0.07 | 1.39 | Ga 64%, Ta 35% |
| 157.03 | A′ | 159.27 | 154.84 | 2.84 ± 0.06 | 1.18 | Ga 58%, Ta 29% |
| 157.99 | A′ | 160.66 | 155.38 | 3.38 ± 0.07 | 1.39 | Ga 73%, Ta 20% |
| 161.57 | A′ | 164.77 | 158.44 | 4.05 ± 0.08 | 1.63 | Ga 76%, Ta 16% |
| 163.41 | A′ | 166.02 | 160.85 | 3.32 ± 0.07 | 1.32 | Ga 73%, Ta 25% |
| 164.82 | A′ | 167.93 | 161.77 | 3.94 ± 0.08 | 1.56 | Ga 74%, Ta 25% |
| 165.83 | A″ | 167.89 | 163.79 | 2.63 ± 0.07 | 1.03 | Ta 61%, Ga 39% |
| 169.08 | A′ | 171.68 | 166.55 | 3.29 ± 0.06 | 1.27 | Ga 66%, Ta 30% |
| 170.71 | A′ | 172.98 | 168.48 | 2.88 ± 0.06 | 1.10 | Ta 68%, Ga 31% |
| 171.52 | A′ | 174.13 | 168.97 | 3.31 ± 0.07 | 1.25 | Ga 54%, Ta 44% |
| 172.32 | A′ | 175.22 | 169.52 | 3.65 ± 0.04 | 1.38 | Ga 64%, Ta 32% |
| 174.60 | A″ | 178.31 | 170.95 | 4.71 ± 0.10 | 1.76 | Ga 98% |
| 175.06 | A″ | 178.02 | 172.13 | 3.77 ± 0.09 | 1.40 | Ga 72%, Ta 28% |
| 175.56 | A″ | 178.96 | 172.21 | 4.32 ± 0.10 | 1.60 | Ga 88% |
| 178.20 | A″ | 181.04 | 175.39 | 3.62 ± 0.09 | 1.32 | Ta 64%, Ga 36% |
| 179.61 | A′ | 181.61 | 177.65 | 2.54 ± 0.05 | 0.92 | Ga 56%, Ta 43% |
| 181.29 | A″ | 184.57 | 178.05 | 4.18 ± 0.10 | 1.50 | Ga 100% |
| 181.88 | A′ | 184.86 | 178.95 | 3.79 ± 0.08 | 1.35 | Ga 74%, Ta 25% |
| 182.09 | A″ | 185.40 | 178.82 | 4.21 ± 0.10 | 1.50 | Ga 100% |
| 183.87 | A′ | 186.55 | 181.14 | 3.46 ± 0.14 | 1.22 | Ga 98% |
| 186.45 | A′ | 189.20 | 183.67 | 3.54 ± 0.13 | 1.23 | Ga 97% |
| 189.88 | A′ | 192.41 | 187.39 | 3.22 ± 0.07 | 1.10 | Ga 79%, Ta 19% |
| 190.62 | A′ | 193.74 | 187.55 | 3.96 ± 0.08 | 1.35 | Ga 98% |
| 192.63 | A′ | 195.54 | 189.75 | 3.71 ± 0.09 | 1.25 | Ga 91% |
| 198.46 | A′ | 201.10 | 195.87 | 3.35 ± 0.07 | 1.10 | Ga 79%, Ta 21% |
| 200.00 | A′ | 202.53 | 197.53 | 3.20 ± 0.06 | 1.04 | Ga 85%, Ta 15% |
| 203.97 | A′ | 206.59 | 201.39 | 3.33 ± 0.07 | 1.06 | Ga 76%, Ta 24% |
| 206.33 | A′ | 208.38 | 204.31 | 2.61 ± 0.06 | 0.82 | Ga 79%, Ta 21% |
| 210.40 | A″ | 213.17 | 207.64 | 3.54 ± 0.10 | 1.10 | Ga 82%, Ta 18% |
| 211.05 | A″ | 214.29 | 207.82 | 4.14 ± 0.12 | 1.28 | Ga 93% |
| 212.80 | A′ | 215.69 | 209.93 | 3.69 ± 0.10 | 1.13 | Ga 84%, Ta 15% |
| 214.18 | A′ | 217.52 | 210.85 | 4.27 ± 0.12 | 1.30 | Ga 87% |
| 214.67 | A′ | 218.13 | 211.23 | 4.41 ± 0.12 | 1.34 | Ga 93% |
| 215.53 | A′ | 219.16 | 211.95 | 4.62 ± 0.11 | 1.40 | Ga 82%, Ta 18% |
| 222.26 | A″ | 225.48 | 219.06 | 4.11 ± 0.11 | 1.20 | Ga 85%, Ta 15% |
| 222.27 | A′ | 225.91 | 218.67 | 4.63 ± 0.12 | 1.36 | Ga 78%, Ta 22% |
| 227.37 | A″ | 230.61 | 224.15 | 4.13 ± 0.11 | 1.18 | Ga 76%, Ta 24% |
| 235.51 | A″ | 238.90 | 232.15 | 4.32 ± 0.11 | 1.19 | Ga 72%, Ta 28% |
| 246.64 | A′ | 249.73 | 243.60 | 3.93 ± 0.08 | 1.04 | Ga 85%, Ta 15% |
| 252.98 | A′ | 256.25 | 249.76 | 4.16 ± 0.09 | 1.07 | Ga 81%, Ta 19% |

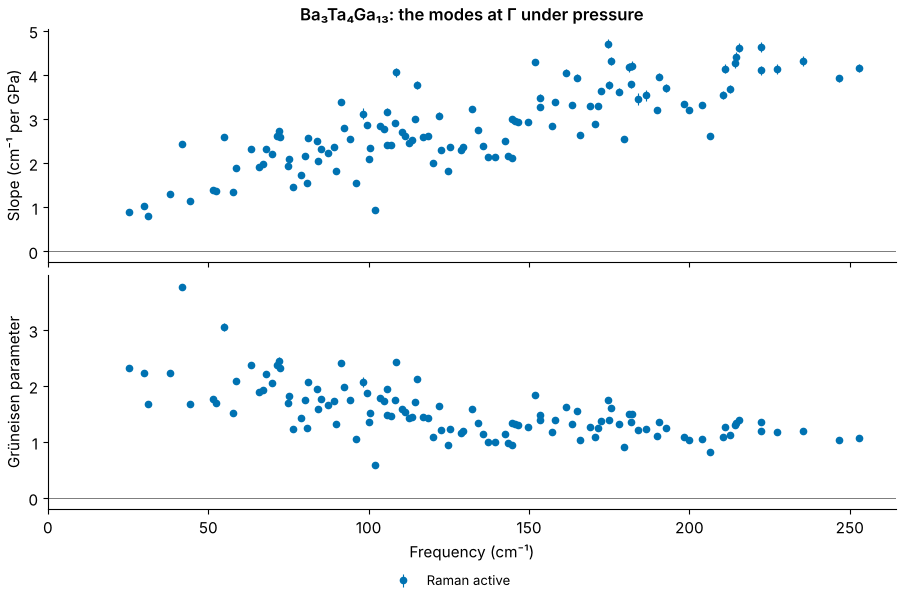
The slope with pressure (top) and the Grüneisen parameter (bottom) of each mode at Γ of polymorph F1-6 of Ba3Ta4Ga13. An error bar is half the difference between the slopes from squeezing and from stretching.

The error bars are numerical, and rounded up. They leave out the functional's own error, which is usually the larger, and all effects of temperature.


```
Our DFT code, r²SCAN+rVV10, the stress and forces of a strained cell: 40 atoms (Cm at rest), 9×5×2 k-points, 500 eV, 16 s (median of 12 runs) on one NVIDIA H100 GPU
Our DFT code, r²SCAN+rVV10, the forces in the squeezed cell: 40 atoms (Cm at rest), 8×5×2 k-points, 500 eV, 7 s (median of 161 runs) on one NVIDIA H100 GPU
Our DFT code, r²SCAN+rVV10, the forces in the stretched cell: 40 atoms (Cm at rest), 8×5×2 k-points, 500 eV, 7 s (median of 161 runs) on one NVIDIA H100 GPU
```

## Thermal expansion and heat capacity of polymorph F1-6

The phonons here are calculated in the learned interatomic potential that was used for the structure search.

A harmonic crystal doesn't expand. A real one does because its frequencies change with strain, so that straining it can lower the phonons' free energy at the cost of some elastic energy. Two routes are taken. The first expands to first order about the static structure, which gives every direction. The second finds the least of the free energy over several volumes, which also gives the bulk modulus against temperature, but it keeps the static shape of the cell at each volume. Neither includes the change of frequency that the phonons' own amplitudes bring.

### Polymorph F1-6

The structure (Cm, 40 atoms) was taken from DFT and relaxed again in the learned potential, since phonons need a structure at rest in the forces that are used. Its volume went from 21.400 to 21.701 Å³ per atom, a change of 1.4%, and the furthest that an atom moved within the cell was 0.130 Å. The conventional cell is then a = 48.487, b = 4.421 and c = 8.185 Å, with α = 90.0°, β = 98.4° and γ = 90.0°.

The force constants come from moving each of the 40 atoms of the primitive cell by ±0.02 Å along three axes, in a supercell of 2160 atoms whose shortest repeat is 36.3 Å. On a mesh of 16×8×2 wave vectors, which avoids Γ, the frequencies reach 7.59 THz and average 3.76 THz. The lowest is 0.27 THz, so none is imaginary.

The mesh's modes are spread as follows, per atom of the crystal. Each mode is divided among the elements by their shares of its kinetic energy.

| Frequency (THz) | All | Ga | Ba | Ta |
| --- | --- | --- | --- | --- |
| 0.25 to 0.51 | 0.0025 | 0.0011 | 0.0005 | 0.0010 |
| 0.51 to 0.76 | 0.0068 | 0.0029 | 0.0012 | 0.0028 |
| 0.76 to 1.01 | 0.0150 | 0.0069 | 0.0030 | 0.0052 |
| 1.01 to 1.26 | 0.0385 | 0.0214 | 0.0080 | 0.0091 |
| 1.26 to 1.52 | 0.0912 | 0.0563 | 0.0165 | 0.0185 |
| 1.52 to 1.77 | 0.1156 | 0.0729 | 0.0262 | 0.0165 |
| 1.77 to 2.02 | 0.1250 | 0.0631 | 0.0422 | 0.0197 |
| 2.02 to 2.28 | 0.1797 | 0.0858 | 0.0702 | 0.0237 |
| 2.28 to 2.53 | 0.1689 | 0.0890 | 0.0537 | 0.0263 |
| 2.53 to 2.78 | 0.1844 | 0.1029 | 0.0538 | 0.0277 |
| 2.78 to 3.03 | 0.2055 | 0.1266 | 0.0474 | 0.0315 |
| 3.03 to 3.29 | 0.1867 | 0.1185 | 0.0355 | 0.0327 |
| 3.29 to 3.54 | 0.1746 | 0.1076 | 0.0300 | 0.0370 |
| 3.54 to 3.79 | 0.1627 | 0.1043 | 0.0180 | 0.0404 |
| 3.79 to 4.05 | 0.1275 | 0.0811 | 0.0104 | 0.0361 |
| 4.05 to 4.30 | 0.1492 | 0.1004 | 0.0086 | 0.0402 |
| 4.30 to 4.55 | 0.1469 | 0.1018 | 0.0085 | 0.0366 |
| 4.55 to 4.80 | 0.1215 | 0.0833 | 0.0062 | 0.0320 |
| 4.80 to 5.06 | 0.1436 | 0.0944 | 0.0038 | 0.0454 |
| 5.06 to 5.31 | 0.1025 | 0.0726 | 0.0015 | 0.0284 |
| 5.31 to 5.56 | 0.0893 | 0.0772 | 0.0016 | 0.0105 |
| 5.56 to 5.82 | 0.0738 | 0.0663 | 0.0016 | 0.0060 |
| 5.82 to 6.07 | 0.1033 | 0.0881 | 0.0010 | 0.0142 |
| 6.07 to 6.32 | 0.0914 | 0.0761 | 0.0008 | 0.0146 |
| 6.32 to 6.58 | 0.0570 | 0.0442 | 0.0000 | 0.0128 |
| 6.58 to 6.83 | 0.0484 | 0.0373 | 0.0000 | 0.0111 |
| 6.83 to 7.08 | 0.0383 | 0.0290 | 0.0000 | 0.0092 |
| 7.08 to 7.33 | 0.0047 | 0.0039 | 0.0000 | 0.0008 |
| 7.33 to 7.59 | 0.0453 | 0.0351 | 0.0000 | 0.0102 |

#### Heat capacity and entropy

With x = hν/kT, a mode adds k·x²eˣ/(eˣ − 1)² to the heat capacity, k[x/(eˣ − 1) − ln(1 − e⁻ˣ)] to the entropy, and hν/2 + kT ln(1 − e⁻ˣ) to the free energy. These are averaged over the mesh, and given per atom. The mean square frequency is 16.55 THz², which corresponds to a Debye temperature of (h/k)·√(5⟨ν²⟩/3) = 252 K.

| T (K) | Free energy (meV) | Energy (meV) | Entropy (k) | Cv (k) | Cv (J/(g K)) |
| --- | --- | --- | --- | --- | --- |
| 0 | 23.32 | 23.32 | 0.0000 | 0.0000 | 0.0000 |
| 30 | 23.17 | 23.75 | 0.2245 | 0.5659 | 0.0461 |
| 40 | 22.89 | 24.40 | 0.4383 | 0.9361 | 0.0762 |
| 50 | 22.41 | 25.36 | 0.6844 | 1.2746 | 0.1038 |
| 75 | 20.24 | 28.83 | 1.3298 | 1.8996 | 0.1547 |
| 100 | 16.71 | 33.36 | 1.9317 | 2.2693 | 0.1848 |
| 125 | 11.96 | 38.50 | 2.4637 | 2.4896 | 0.2027 |
| 150 | 6.14 | 44.02 | 2.9307 | 2.6270 | 0.2139 |
| 200 | −8.23 | 55.71 | 3.7099 | 2.7786 | 0.2263 |
| 250 | −25.61 | 67.86 | 4.3390 | 2.8546 | 0.2324 |
| 300 | −45.47 | 80.26 | 4.8636 | 2.8976 | 0.2359 |
| 350 | −67.42 | 92.81 | 5.3124 | 2.9241 | 0.2381 |
| 400 | −91.17 | 105.45 | 5.7041 | 2.9415 | 0.2395 |
| 450 | −116.51 | 118.15 | 6.0513 | 2.9536 | 0.2405 |
| 500 | −143.26 | 130.90 | 6.3629 | 2.9623 | 0.2412 |
| 600 | −200.49 | 156.48 | 6.9041 | 2.9737 | 0.2421 |
| 700 | −262.02 | 182.13 | 7.3631 | 2.9807 | 0.2427 |
| 800 | −327.22 | 207.84 | 7.7614 | 2.9852 | 0.2431 |
| 900 | −395.65 | 233.58 | 8.1132 | 2.9883 | 0.2433 |
| 1000 | −466.94 | 259.34 | 8.4282 | 2.9905 | 0.2435 |

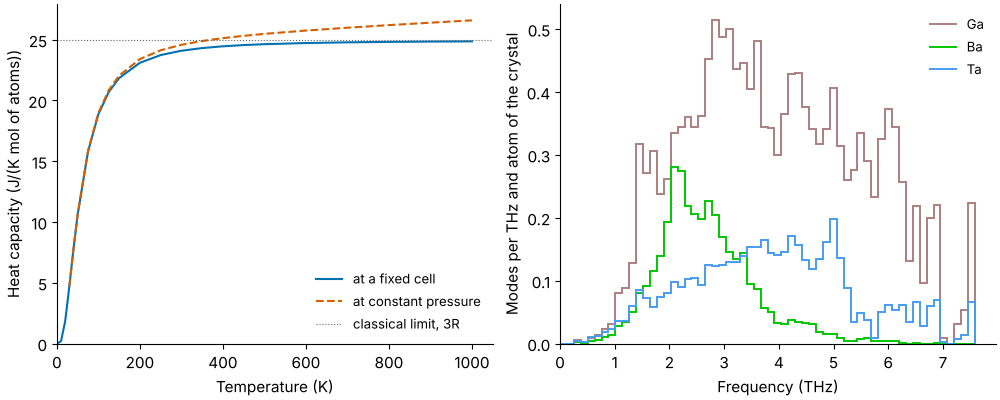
The lattice's heat capacity in F1-6 (left), and the density of the phonons from which it comes, divided among the elements by their shares of each mode's kinetic energy (right).

#### Stiffness

The cell was strained by ±0.6% in each of the six Voigt directions, with shears as engineering strains, and its atoms were relaxed each time. x, y and z are the Cartesian axes in which the conventional cell's unit vectors are a = (−1.000, 0.000, −0.002), b = (0.000, 1.000, 0.000), c = (0.148, 0.000, −0.989). Stresses are in GPa, and positive in tension.

| Strain | xx | yy | zz | yz | xz | xy | Energy (meV/atom) | Largest shift (Å) |
| --- | --- | --- | --- | --- | --- | --- | --- | --- |
| +xx | 0.548 | 0.259 | 0.162 | 0.000 | −0.021 | 0.000 | 0.225 | 0.016 |
| −xx | −0.579 | −0.273 | −0.170 | 0.000 | 0.024 | 0.000 | 0.233 | 0.016 |
| +yy | 0.258 | 0.608 | 0.256 | 0.000 | 0.007 | 0.000 | 0.248 | 0.016 |
| −yy | −0.275 | −0.621 | −0.265 | 0.000 | −0.010 | 0.000 | 0.252 | 0.016 |
| +zz | 0.162 | 0.255 | 0.817 | 0.000 | −0.030 | 0.000 | 0.335 | 0.019 |
| −zz | −0.171 | −0.265 | −0.860 | 0.000 | 0.030 | 0.000 | 0.346 | 0.022 |
| +yz | −0.001 | −0.005 | 0.000 | 0.256 | −0.002 | 0.002 | 0.104 | 0.010 |
| −yz | −0.001 | −0.005 | 0.000 | −0.256 | −0.002 | −0.002 | 0.104 | 0.010 |
| +xz | −0.026 | 0.006 | −0.031 | 0.000 | 0.202 | 0.000 | 0.082 | 0.011 |
| −xz | 0.018 | −0.011 | 0.030 | 0.000 | −0.203 | 0.000 | 0.083 | 0.009 |
| +xy | −0.004 | −0.005 | −0.001 | 0.002 | 0.000 | 0.249 | 0.101 | 0.015 |
| −xy | −0.004 | −0.004 | −0.001 | −0.002 | 0.000 | −0.249 | 0.101 | 0.015 |

Each column of the stiffness is the difference between two such stresses over 0.012. So C₁₁ = (0.548 − (−0.579))/0.012 = 93.9 GPa. Making the matrix symmetric and giving it the relaxed structure's symmetry changes no entry by more than 0.1 GPa.

| C (GPa) | xx | yy | zz | yz | xz | xy |
| --- | --- | --- | --- | --- | --- | --- |
| xx | 93.9 | 44.4 | 27.7 | 0.0 | −3.7 | 0.0 |
| yy | 44.4 | 102.4 | 43.3 | 0.0 | 1.4 | 0.0 |
| zz | 27.7 | 43.3 | 139.7 | 0.0 | −5.0 | 0.0 |
| yz | 0.0 | 0.0 | 0.0 | 42.7 | 0.0 | 0.4 |
| xz | −3.7 | 1.4 | −5.0 | 0.0 | 33.7 | 0.0 |
| xy | 0.0 | 0.0 | 0.0 | 0.4 | 0.0 | 41.5 |

Its least eigenvalue is 32.6 GPa, so it resists every strain. Its inverse is the compliance S, and one over the sum of S's upper left nine entries is the static bulk modulus under even pressure, 61.5 GPa.

#### Grüneisen parameters

The force constants were calculated again in each of the twelve strained cells. A mode with eigenvector e and angular frequency ω then has γᵢ = −⟨e|∂D/∂εᵢ|e⟩/(2ω²) = −∂ln ω/∂εᵢ, where D is the dynamical matrix, and its volume parameter is the mean of γ along x, y and z. The optical modes at Γ are these. Each tensor is given the relaxed structure's symmetry, since a supercell can have less. Modes within 0.005 THz share their mean.

| Mode | THz | Mostly | γ xx | γ yy | γ zz | γ volume |
| --- | --- | --- | --- | --- | --- | --- |
| 4 | 0.77 | Ga 41% | 2.92 | 1.11 | 1.55 | 1.86 |
| 5 | 0.91 | Ga 47% | 2.35 | 2.60 | 1.26 | 2.07 |
| 6 | 0.92 | Ga 61% | 2.52 | 1.17 | 1.87 | 1.85 |
| 7 | 1.11 | Ga 63% | 2.67 | 2.97 | 0.94 | 2.19 |
| 8 | 1.25 | Ta 52% | 1.57 | 0.49 | −1.06 | 0.33 |
| 9 | 1.28 | Ga 52% | 5.47 | 1.03 | 1.29 | 2.60 |
| 10 | 1.45 | Ga 89% | 3.13 | 2.95 | 0.46 | 2.18 |
| 11 | 1.51 | Ga 57% | 2.11 | 1.87 | 0.51 | 1.50 |
| 12 | 1.57 | Ga 70% | 2.93 | 1.35 | 0.71 | 1.66 |
| 13 | 1.65 | Ga 84% | 3.44 | 1.65 | 0.12 | 1.74 |
| 14 | 1.74 | Ga 78% | 1.58 | 4.02 | 1.92 | 2.50 |
| 15 | 1.75 | Ga 73% | 2.64 | 1.28 | 1.20 | 1.71 |
| 16 | 1.91 | Ga 72% | 1.62 | 4.71 | 1.18 | 2.50 |
| 17 | 1.95 | Ga 51% | 1.76 | 3.05 | 1.07 | 1.96 |
| 18 | 1.97 | Ga 50% | 0.66 | 1.72 | 1.73 | 1.37 |
| 19 | 2.04 | Ba 50% | 3.52 | 1.45 | 1.92 | 2.30 |
| 20 | 2.06 | Ba 64% | 3.98 | 2.28 | 1.70 | 2.65 |
| 21 | 2.12 | Ba 69% | 2.66 | 2.86 | 2.05 | 2.52 |
| 22 | 2.14 | Ga 81% | 2.09 | 2.64 | 1.35 | 2.02 |
| 23 | 2.19 | Ba 52% | 1.31 | 1.31 | 1.85 | 1.49 |
| 24 | 2.20 | Ba 42% | 2.35 | 1.44 | 0.79 | 1.53 |
| 25 | 2.22 | Ga 96% | 2.53 | 1.74 | 1.64 | 1.97 |
| 26 | 2.28 | Ga 65% | 1.02 | 2.72 | 1.52 | 1.75 |
| 27 | 2.34 | Ba 39% | 2.02 | 1.05 | 0.51 | 1.19 |
| 28 | 2.35 | Ga 39% | 2.00 | 1.02 | 0.94 | 1.32 |
| 29 | 2.42 | Ba 64% | 1.47 | 2.41 | 1.90 | 1.93 |
| 30 | 2.45 | Ga 60% | 2.15 | 1.66 | 1.03 | 1.61 |
| 31 | 2.49 | Ga 40% | 1.51 | 2.74 | 1.04 | 1.76 |
| 32 | 2.50 | Ga 53% | 3.19 | 2.27 | 1.63 | 2.36 |
| 33 | 2.58 | Ga 76% | 2.00 | 2.16 | 1.02 | 1.73 |
| 34 | 2.61 | Ga 82% | 3.14 | 2.19 | 1.17 | 2.17 |
| 35 | 2.63 | Ga 37% | 0.79 | 2.61 | 1.79 | 1.73 |
| 36 | 2.69 | Ba 52% | 3.24 | 2.86 | 1.18 | 2.43 |
| 37 | 2.72 | Ga 44% | 2.55 | 1.11 | 0.90 | 1.52 |
| 38 | 2.74 | Ga 50% | 1.93 | 1.61 | 0.87 | 1.47 |
| 39 | 2.81 | Ga 49% | 0.85 | 2.87 | −0.85 | 0.96 |
| 40 | 2.83 | Ba 49% | 3.19 | 2.11 | 1.22 | 2.17 |
| 41 | 2.87 | Ga 46% | 1.79 | 2.76 | 1.27 | 1.94 |
| 42 | 2.89 | Ga 74% | 1.05 | 1.80 | 2.14 | 1.66 |
| 43 | 2.93 | Ga 53% | 1.25 | 2.85 | 0.71 | 1.60 |
| 44 | 2.95 | Ga 64% | 1.58 | 0.20 | −0.24 | 0.51 |
| 45 | 2.99 | Ga 83% | 2.00 | 3.48 | −0.11 | 1.79 |
| 46 | 3.06 | Ga 70% | 1.06 | 1.83 | 2.35 | 1.75 |
| 47 | 3.07 | Ga 60% | 1.47 | 3.17 | 0.64 | 1.76 |
| 48 | 3.08 | Ga 75% | 1.41 | 3.23 | 0.20 | 1.61 |
| 49 | 3.11 | Ga 64% | 2.57 | 2.17 | 1.46 | 2.07 |
| 50 | 3.12 | Ga 78% | 1.32 | 1.62 | 1.30 | 1.41 |
| 51 | 3.15 | Ga 68% | 2.88 | 3.49 | 0.40 | 2.26 |
| 52 | 3.18 | Ga 78% | 1.98 | 2.06 | 0.89 | 1.64 |
| 53 | 3.21 | Ga 65% | 1.21 | 1.87 | 1.53 | 1.53 |
| 54 | 3.27 | Ga 69% | 1.56 | 1.65 | 1.52 | 1.58 |
| 55 | 3.33 | Ga 46% | 1.81 | 1.04 | 1.84 | 1.56 |
| 56 | 3.34 | Ga 64% | 2.26 | 3.03 | 1.20 | 2.16 |
| 57 | 3.35 | Ga 51% | 2.02 | 1.46 | 1.76 | 1.75 |
| 58 | 3.42 | Ga 75% | 1.27 | 1.49 | 2.32 | 1.69 |
| 59 | 3.47 | Ga 50% | 1.55 | 0.77 | 0.57 | 0.96 |
| 60 | 3.54 | Ga 78% | 1.71 | 1.75 | 1.72 | 1.73 |
| 61 | 3.58 | Ga 61% | 1.34 | 1.73 | 1.46 | 1.51 |
| 62 | 3.62 | Ga 69% | 1.14 | 2.71 | 0.35 | 1.40 |
| 63 | 3.64 | Ga 65% | 1.21 | 1.62 | 1.13 | 1.32 |
| 64 | 3.70 | Ga 55% | 1.21 | 1.78 | 0.30 | 1.09 |
| 65 | 3.77 | Ga 55% | 1.14 | 1.96 | 0.62 | 1.24 |
| 66 | 3.82 | Ga 60% | 1.14 | 1.01 | 0.62 | 0.92 |
| 67 | 3.85 | Ga 73% | 1.27 | 2.36 | 0.69 | 1.44 |
| 68 | 3.95 | Ga 71% | 1.70 | 1.76 | 1.25 | 1.57 |
| 69 | 4.01 | Ga 56% | 1.17 | 0.90 | 1.39 | 1.15 |
| 70 | 4.03 | Ga 57% | 1.10 | 2.40 | 0.45 | 1.32 |
| 71 | 4.13 | Ga 68% | 1.02 | 1.32 | 1.16 | 1.17 |
| 72 | 4.16 | Ga 72% | 1.20 | 0.81 | 1.70 | 1.24 |
| 73 | 4.19 | Ga 50% | 0.62 | 2.73 | 0.36 | 1.24 |
| 74 | 4.23 | Ga 66% | 0.45 | 1.26 | 1.81 | 1.18 |
| 75 | 4.25 | Ga 72% | 1.16 | 1.66 | 1.41 | 1.41 |
| 76 | 4.29 | Ga 49% | 1.36 | 1.19 | 1.77 | 1.44 |
| 77 | 4.33 | Ga 69% | 0.70 | 2.80 | 0.86 | 1.45 |
| 78 | 4.40 | Ga 56% | 1.11 | 1.42 | 1.39 | 1.31 |
| 79 | 4.52 | Ta 48% | 1.01 | 0.53 | 3.06 | 1.54 |
| 80 | 4.56 | Ga 69% | 2.12 | 1.12 | 1.75 | 1.66 |
| 81 | 4.57 | Ga 66% | 0.79 | 2.83 | 0.88 | 1.50 |
| 82 | 4.60 | Ga 49% | 0.98 | 0.68 | 2.45 | 1.37 |
| 83 | 4.66 | Ga 85% | 1.06 | 0.64 | 3.53 | 1.75 |
| 84 | 4.73 | Ga 80% | 1.27 | 0.87 | 3.45 | 1.86 |
| 85 | 4.83 | Ga 67% | 1.26 | 0.50 | 2.22 | 1.33 |
| 86 | 4.84 | Ta 54% | 0.93 | 2.19 | 0.38 | 1.17 |
| 87 | 4.90 | Ga 60% | 0.98 | 1.03 | 2.23 | 1.41 |
| 88 | 4.95 | Ta 57% | 0.87 | 0.52 | 2.20 | 1.19 |
| 89 | 5.02 | Ta 58% | 0.65 | 0.84 | 2.65 | 1.38 |
| 90 | 5.03 | Ta 62% | 0.73 | 2.30 | 1.20 | 1.41 |
| 91 | 5.06 | Ga 79% | 1.50 | 1.12 | 2.35 | 1.66 |
| 92 | 5.09 | Ga 86% | 1.38 | 1.90 | 1.47 | 1.58 |
| 93 | 5.09 | Ga 80% | 1.38 | 1.90 | 1.47 | 1.58 |
| 94 | 5.11 | Ga 97% | 0.70 | 3.54 | 1.48 | 1.91 |
| 95 | 5.21 | Ga 62% | 0.99 | 1.64 | 1.01 | 1.21 |
| 96 | 5.21 | Ga 62% | 0.99 | 1.64 | 1.01 | 1.21 |
| 97 | 5.26 | Ga 99% | 0.75 | 3.15 | 1.38 | 1.76 |
| 98 | 5.28 | Ga 64% | 0.80 | 0.86 | 2.07 | 1.24 |
| 99 | 5.29 | Ga 100% | 0.62 | 3.22 | 1.27 | 1.70 |
| 100 | 5.34 | Ga 97% | 1.01 | 0.60 | 3.15 | 1.59 |
| 101 | 5.39 | Ga 96% | 1.02 | 0.70 | 3.09 | 1.60 |
| 102 | 5.45 | Ga 98% | 1.90 | 1.26 | 1.62 | 1.59 |
| 103 | 5.49 | Ga 84% | 1.31 | 1.04 | 1.74 | 1.36 |
| 104 | 5.57 | Ga 86% | 1.42 | 1.36 | 1.55 | 1.44 |
| 105 | 5.76 | Ga 88% | 1.81 | 0.28 | 1.27 | 1.12 |
| 106 | 5.82 | Ga 78% | 0.90 | 1.22 | 1.73 | 1.29 |
| 107 | 5.98 | Ga 78% | 1.38 | 1.23 | 0.81 | 1.14 |
| 108 | 6.02 | Ga 77% | 0.97 | 0.38 | 1.05 | 0.80 |
| 109 | 6.18 | Ga 84% | 0.48 | 2.34 | 1.07 | 1.30 |
| 110 | 6.21 | Ga 96% | 0.98 | 0.91 | 2.75 | 1.55 |
| 111 | 6.23 | Ga 92% | 1.03 | 0.88 | 2.60 | 1.50 |
| 112 | 6.25 | Ga 95% | 0.60 | 2.95 | 0.42 | 1.32 |
| 113 | 6.29 | Ga 82% | 1.17 | 0.84 | 2.28 | 1.43 |
| 114 | 6.42 | Ga 79% | 0.60 | 1.70 | 2.65 | 1.65 |
| 115 | 6.55 | Ga 84% | 0.63 | 2.41 | 0.95 | 1.33 |
| 116 | 6.59 | Ga 79% | 0.39 | 0.85 | 3.71 | 1.65 |
| 117 | 6.72 | Ga 77% | 0.83 | 2.21 | 0.84 | 1.29 |
| 118 | 6.92 | Ga 73% | 0.86 | 2.11 | 0.84 | 1.27 |
| 119 | 7.24 | Ga 84% | 0.41 | 0.52 | 3.11 | 1.35 |
| 120 | 7.46 | Ga 81% | 0.37 | 0.68 | 3.04 | 1.36 |

Over the whole mesh, with the branches numbered by frequency at each wave vector:

| Branch | Range (THz) | Mean γ | Its standard deviation | Heat capacity at 300 K (k) | Mostly |
| --- | --- | --- | --- | --- | --- |
| 1 | 0.27 to 1.33 | 0.56 | 0.73 | 0.998 | Ga 54% |
| 2 | 0.32 to 1.43 | 0.37 | 1.20 | 0.997 | Ga 47% |
| 3 | 0.50 to 1.49 | 1.33 | 0.45 | 0.996 | Ga 63% |
| 4 | 0.68 to 1.58 | 1.00 | 0.92 | 0.996 | Ga 58% |
| 5 | 0.77 to 1.63 | 1.41 | 0.40 | 0.996 | Ga 63% |
| 6 | 0.99 to 1.68 | 1.42 | 0.38 | 0.995 | Ga 62% |
| 7 | 1.13 to 1.72 | 1.40 | 0.42 | 0.995 | Ga 60% |
| 8 | 1.25 to 1.89 | 1.46 | 0.40 | 0.995 | Ga 59% |
| 9 | 1.30 to 1.92 | 1.45 | 0.42 | 0.994 | Ga 57% |
| 10 | 1.42 to 1.93 | 1.44 | 0.45 | 0.994 | Ga 57% |
| 11 | 1.47 to 1.96 | 1.55 | 0.36 | 0.993 | Ga 56% |
| 12 | 1.55 to 1.99 | 1.47 | 0.44 | 0.993 | Ga 58% |
| 13 | 1.65 to 2.01 | 1.33 | 0.61 | 0.993 | Ga 56% |
| 14 | 1.69 to 2.04 | 1.57 | 0.35 | 0.992 | Ga 54% |
| 15 | 1.74 to 2.06 | 1.64 | 0.31 | 0.992 | Ga 51% |
| 16 | 1.83 to 2.09 | 1.67 | 0.45 | 0.992 | Ga 49% |
| 17 | 1.89 to 2.16 | 1.78 | 0.39 | 0.991 | Ga 49% |
| 18 | 1.92 to 2.17 | 1.78 | 0.44 | 0.991 | Ga 47% |
| 19 | 2.00 to 2.22 | 1.75 | 0.37 | 0.991 | Ga 47% |
| 20 | 2.03 to 2.25 | 1.86 | 0.38 | 0.990 | Ga 46% |
| 21 | 2.09 to 2.29 | 1.73 | 0.29 | 0.990 | Ga 48% |
| 22 | 2.13 to 2.31 | 1.70 | 0.35 | 0.989 | Ga 49% |
| 23 | 2.16 to 2.36 | 1.75 | 0.36 | 0.989 | Ga 50% |
| 24 | 2.20 to 2.40 | 1.74 | 0.28 | 0.989 | Ga 52% |
| 25 | 2.22 to 2.44 | 1.69 | 0.31 | 0.988 | Ga 53% |
| 26 | 2.26 to 2.49 | 1.69 | 0.27 | 0.988 | Ga 54% |
| 27 | 2.29 to 2.54 | 1.70 | 0.22 | 0.988 | Ga 54% |
| 28 | 2.34 to 2.58 | 1.69 | 0.22 | 0.987 | Ga 54% |
| 29 | 2.37 to 2.59 | 1.72 | 0.19 | 0.987 | Ga 52% |
| 30 | 2.41 to 2.61 | 1.65 | 0.20 | 0.987 | Ga 54% |
| 31 | 2.46 to 2.64 | 1.64 | 0.14 | 0.986 | Ga 53% |
| 32 | 2.48 to 2.67 | 1.63 | 0.18 | 0.986 | Ga 53% |
| 33 | 2.56 to 2.72 | 1.66 | 0.22 | 0.985 | Ga 57% |
| 34 | 2.61 to 2.76 | 1.67 | 0.19 | 0.985 | Ga 57% |
| 35 | 2.63 to 2.79 | 1.69 | 0.14 | 0.985 | Ga 57% |
| 36 | 2.68 to 2.80 | 1.65 | 0.23 | 0.984 | Ga 55% |
| 37 | 2.70 to 2.84 | 1.69 | 0.12 | 0.984 | Ga 59% |
| 38 | 2.72 to 2.86 | 1.68 | 0.13 | 0.984 | Ga 59% |
| 39 | 2.77 to 2.90 | 1.64 | 0.18 | 0.983 | Ga 60% |
| 40 | 2.81 to 2.92 | 1.62 | 0.18 | 0.983 | Ga 61% |
| 41 | 2.85 to 2.96 | 1.66 | 0.13 | 0.982 | Ga 61% |
| 42 | 2.87 to 2.99 | 1.72 | 0.15 | 0.982 | Ga 62% |
| 43 | 2.89 to 3.01 | 1.66 | 0.18 | 0.982 | Ga 61% |
| 44 | 2.92 to 3.03 | 1.57 | 0.17 | 0.981 | Ga 60% |
| 45 | 2.96 to 3.06 | 1.62 | 0.14 | 0.981 | Ga 63% |
| 46 | 2.98 to 3.10 | 1.69 | 0.15 | 0.981 | Ga 67% |
| 47 | 3.01 to 3.13 | 1.63 | 0.18 | 0.980 | Ga 64% |
| 48 | 3.07 to 3.16 | 1.67 | 0.16 | 0.980 | Ga 65% |
| 49 | 3.09 to 3.21 | 1.68 | 0.15 | 0.979 | Ga 64% |
| 50 | 3.12 to 3.23 | 1.63 | 0.21 | 0.979 | Ga 63% |
| 51 | 3.14 to 3.26 | 1.69 | 0.23 | 0.978 | Ga 63% |
| 52 | 3.16 to 3.31 | 1.60 | 0.19 | 0.978 | Ga 61% |
| 53 | 3.19 to 3.35 | 1.61 | 0.13 | 0.977 | Ga 63% |
| 54 | 3.24 to 3.37 | 1.59 | 0.10 | 0.977 | Ga 62% |
| 55 | 3.27 to 3.41 | 1.60 | 0.15 | 0.977 | Ga 60% |
| 56 | 3.31 to 3.44 | 1.64 | 0.20 | 0.976 | Ga 62% |
| 57 | 3.35 to 3.48 | 1.59 | 0.15 | 0.976 | Ga 60% |
| 58 | 3.37 to 3.51 | 1.56 | 0.21 | 0.975 | Ga 64% |
| 59 | 3.44 to 3.57 | 1.48 | 0.23 | 0.974 | Ga 61% |
| 60 | 3.46 to 3.60 | 1.61 | 0.26 | 0.974 | Ga 67% |
| 61 | 3.49 to 3.61 | 1.63 | 0.19 | 0.973 | Ga 66% |
| 62 | 3.53 to 3.65 | 1.56 | 0.17 | 0.973 | Ga 68% |
| 63 | 3.58 to 3.67 | 1.46 | 0.18 | 0.972 | Ga 66% |
| 64 | 3.64 to 3.70 | 1.44 | 0.26 | 0.972 | Ga 64% |
| 65 | 3.66 to 3.77 | 1.27 | 0.15 | 0.971 | Ga 57% |
| 66 | 3.69 to 3.83 | 1.40 | 0.21 | 0.970 | Ga 63% |
| 67 | 3.76 to 3.87 | 1.38 | 0.15 | 0.970 | Ga 64% |
| 68 | 3.80 to 3.94 | 1.42 | 0.14 | 0.969 | Ga 65% |
| 69 | 3.84 to 3.99 | 1.35 | 0.15 | 0.968 | Ga 62% |
| 70 | 3.89 to 4.04 | 1.25 | 0.14 | 0.967 | Ga 62% |
| 71 | 3.95 to 4.13 | 1.24 | 0.13 | 0.967 | Ga 63% |
| 72 | 3.99 to 4.15 | 1.29 | 0.15 | 0.966 | Ga 65% |
| 73 | 4.02 to 4.18 | 1.31 | 0.18 | 0.965 | Ga 65% |
| 74 | 4.07 to 4.22 | 1.32 | 0.20 | 0.964 | Ga 66% |
| 75 | 4.11 to 4.25 | 1.34 | 0.17 | 0.964 | Ga 67% |
| 76 | 4.15 to 4.30 | 1.39 | 0.14 | 0.963 | Ga 67% |
| 77 | 4.19 to 4.34 | 1.42 | 0.18 | 0.962 | Ga 67% |
| 78 | 4.23 to 4.40 | 1.47 | 0.20 | 0.961 | Ga 68% |
| 79 | 4.25 to 4.51 | 1.50 | 0.16 | 0.960 | Ga 70% |
| 80 | 4.29 to 4.54 | 1.51 | 0.18 | 0.960 | Ga 68% |
| 81 | 4.31 to 4.58 | 1.57 | 0.17 | 0.959 | Ga 71% |
| 82 | 4.36 to 4.63 | 1.62 | 0.20 | 0.958 | Ga 72% |
| 83 | 4.40 to 4.69 | 1.55 | 0.15 | 0.957 | Ga 70% |
| 84 | 4.43 to 4.74 | 1.64 | 0.13 | 0.957 | Ga 74% |
| 85 | 4.45 to 4.81 | 1.51 | 0.13 | 0.956 | Ga 69% |
| 86 | 4.51 to 4.84 | 1.41 | 0.16 | 0.955 | Ga 65% |
| 87 | 4.57 to 4.88 | 1.47 | 0.19 | 0.954 | Ga 68% |
| 88 | 4.66 to 4.94 | 1.37 | 0.16 | 0.953 | Ga 60% |
| 89 | 4.69 to 5.00 | 1.37 | 0.24 | 0.952 | Ga 65% |
| 90 | 4.75 to 5.02 | 1.44 | 0.15 | 0.951 | Ga 65% |
| 91 | 4.78 to 5.05 | 1.50 | 0.14 | 0.950 | Ga 72% |
| 92 | 4.81 to 5.09 | 1.59 | 0.19 | 0.949 | Ga 78% |
| 93 | 4.87 to 5.10 | 1.50 | 0.18 | 0.949 | Ga 72% |
| 94 | 4.94 to 5.12 | 1.33 | 0.21 | 0.948 | Ga 64% |
| 95 | 5.02 to 5.19 | 1.33 | 0.23 | 0.947 | Ga 66% |
| 96 | 5.09 to 5.23 | 1.29 | 0.20 | 0.946 | Ga 64% |
| 97 | 5.14 to 5.25 | 1.28 | 0.17 | 0.944 | Ga 65% |
| 98 | 5.23 to 5.37 | 1.47 | 0.11 | 0.942 | Ga 79% |
| 99 | 5.27 to 5.47 | 1.56 | 0.12 | 0.940 | Ga 89% |
| 100 | 5.30 to 5.52 | 1.54 | 0.15 | 0.939 | Ga 88% |
| 101 | 5.35 to 5.56 | 1.44 | 0.16 | 0.938 | Ga 83% |
| 102 | 5.47 to 5.64 | 1.37 | 0.16 | 0.936 | Ga 80% |
| 103 | 5.50 to 5.81 | 1.55 | 0.13 | 0.935 | Ga 92% |
| 104 | 5.57 to 5.83 | 1.60 | 0.14 | 0.933 | Ga 94% |
| 105 | 5.76 to 5.89 | 1.46 | 0.26 | 0.931 | Ga 90% |
| 106 | 5.81 to 5.96 | 1.33 | 0.11 | 0.929 | Ga 85% |
| 107 | 5.87 to 5.98 | 1.37 | 0.16 | 0.928 | Ga 85% |
| 108 | 5.98 to 6.06 | 1.21 | 0.27 | 0.926 | Ga 83% |
| 109 | 6.01 to 6.18 | 1.41 | 0.18 | 0.925 | Ga 85% |
| 110 | 6.06 to 6.20 | 1.62 | 0.22 | 0.924 | Ga 93% |
| 111 | 6.15 to 6.25 | 1.28 | 0.12 | 0.922 | Ga 76% |
| 112 | 6.23 to 6.29 | 1.32 | 0.09 | 0.920 | Ga 82% |
| 113 | 6.29 to 6.42 | 1.26 | 0.06 | 0.918 | Ga 79% |
| 114 | 6.39 to 6.57 | 1.33 | 0.16 | 0.915 | Ga 75% |
| 115 | 6.52 to 6.70 | 1.32 | 0.07 | 0.912 | Ga 79% |
| 116 | 6.61 to 6.87 | 1.37 | 0.13 | 0.908 | Ga 77% |
| 117 | 6.72 to 6.94 | 1.57 | 0.14 | 0.906 | Ga 77% |
| 118 | 6.90 to 6.96 | 1.38 | 0.10 | 0.904 | Ga 75% |
| 119 | 7.26 to 7.58 | 1.36 | 0.01 | 0.890 | Ga 78% |
| 120 | 7.47 to 7.59 | 1.37 | 0.01 | 0.888 | Ga 77% |

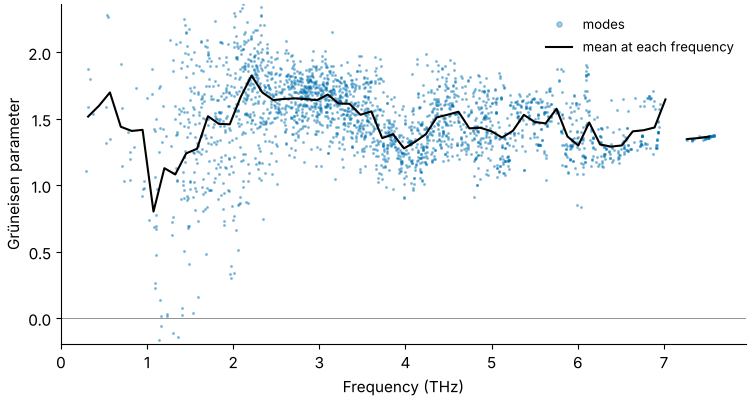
The volume Grüneisen parameters of 2,500 modes of F1-6 picked at random from the mesh, of which 19 lie outside the plot. A positive one softens as the crystal swells. Modes with a negative one hold 0.7% of the heat capacity at 300 K.

#### Expansion to first order

Warming at a fixed cell builds up a thermal pressure, positive in compression, whose slope with temperature is Σ c·γᵢ/V over the modes, where c is a mode's heat capacity. Letting the cell yield turns that into α = S·Σ c·γ/V. At 300 K, Cv = 2.8976 k per atom and V = 21.701 Å³ per atom, so Cv/V = 1.8435 MPa/K.

| Direction | γ, weighted by heat capacity | Thermal pressure's slope (MPa/K) | α (10⁻⁶/K) |
| --- | --- | --- | --- |
| xx | 1.452 | 2.678 | 17.90 |
| yy | 1.588 | 2.927 | 16.18 |
| zz | 1.452 | 2.677 | 10.79 |
| yz | 0.000 | 0.000 | 0.00 |
| xz | 0.050 | 0.093 | 5.67 |
| xy | 0.000 | 0.000 | 0.00 |

The first three add up to a volume coefficient of 44.9×10⁻⁶/K, and the shears are engineering strains. The tensor's principal values are 9.8, 16.2, 18.9×10⁻⁶/K. Zero-point motion alone swells the static cell by 0.41% in volume. The heat capacity at constant pressure adds T·V·α·C·α, which is 0.0588 k per atom at 300 K.

| T (K) | γ = αBV/Cv | α along a (10⁻⁶/K) | along b | along c | α volume | Volume over the static one (%) | Cp (J/(K mol of atoms)) |
| --- | --- | --- | --- | --- | --- | --- | --- |
| 30 | 1.562 | 5.75 | 1.56 | 1.53 | 9.15 | 0.413 | 4.707 |
| 40 | 1.564 | 8.48 | 3.76 | 2.49 | 15.15 | 0.425 | 7.791 |
| 50 | 1.554 | 10.60 | 5.90 | 3.50 | 20.50 | 0.443 | 10.615 |
| 75 | 1.531 | 13.87 | 9.90 | 5.73 | 30.10 | 0.507 | 15.849 |
| 100 | 1.518 | 15.51 | 12.25 | 7.25 | 35.64 | 0.590 | 18.971 |
| 125 | 1.510 | 16.40 | 13.64 | 8.21 | 38.90 | 0.684 | 20.853 |
| 150 | 1.505 | 16.93 | 14.50 | 8.84 | 40.92 | 0.784 | 22.045 |
| 200 | 1.500 | 17.49 | 15.45 | 9.55 | 43.14 | 0.995 | 23.404 |
| 250 | 1.498 | 17.76 | 15.92 | 9.91 | 44.24 | 1.213 | 24.131 |
| 300 | 1.496 | 17.91 | 16.18 | 10.11 | 44.87 | 1.436 | 24.581 |
| 350 | 1.496 | 18.00 | 16.35 | 10.24 | 45.25 | 1.662 | 24.892 |
| 400 | 1.495 | 18.06 | 16.45 | 10.33 | 45.51 | 1.889 | 25.128 |
| 450 | 1.495 | 18.11 | 16.53 | 10.39 | 45.68 | 2.117 | 25.318 |
| 500 | 1.494 | 18.14 | 16.58 | 10.43 | 45.81 | 2.345 | 25.480 |
| 600 | 1.494 | 18.17 | 16.65 | 10.48 | 45.97 | 2.804 | 25.752 |
| 700 | 1.494 | 18.20 | 16.70 | 10.52 | 46.08 | 3.265 | 25.986 |
| 800 | 1.494 | 18.21 | 16.72 | 10.54 | 46.14 | 3.726 | 26.199 |
| 900 | 1.494 | 18.22 | 16.74 | 10.56 | 46.19 | 4.187 | 26.400 |
| 1000 | 1.493 | 18.23 | 16.76 | 10.57 | 46.22 | 4.649 | 26.594 |

Under 30 K the mesh is too coarse for the few modes that count.

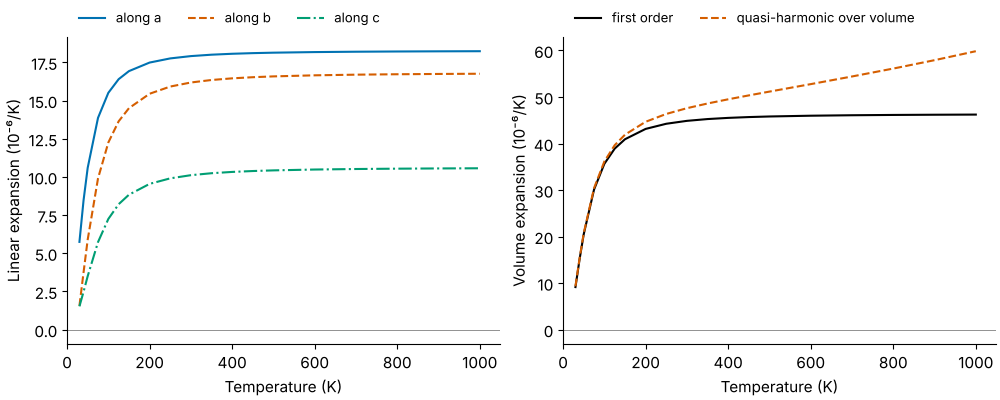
The coefficients of thermal expansion of F1-6, along the conventional cell's axes to first order (left) and of its volume (right). The quasi-harmonic curve ends where its least free energy leaves the volumes in the fit, or at 1,000 K.

#### The quasi-harmonic approximation over volume

At each of these volumes the cell's shape and the atoms were relaxed in the static potential, and the phonons were calculated again. Energies are in meV per atom, the static one being measured from the static minimum.

| Change (%) | Volume (Å³/atom) | Static energy | Static pressure (GPa) | Lowest mode (THz) | Mean (THz) | Phonons' free energy at 0 K | 300 K | 600 K | 900 K | In the fit |
| --- | --- | --- | --- | --- | --- | --- | --- | --- | --- | --- |
| −3.5 | 20.941 | 5.48 | 2.393 | 0.28 | 3.951 | 24.51 | −41.45 | −192.66 | −383.96 | yes |
| −2.0 | 21.267 | 1.74 | 1.310 | 0.27 | 3.867 | 23.99 | −43.20 | −196.06 | −389.03 | yes |
| −1.0 | 21.484 | 0.43 | 0.635 | 0.27 | 3.814 | 23.66 | −44.29 | −198.19 | −392.21 | yes |
| 0.0 | 21.701 | 0.00 | 0.000 | 0.27 | 3.759 | 23.32 | −45.47 | −200.49 | −395.65 | yes |
| 1.0 | 21.918 | 0.41 | −0.595 | 0.27 | 3.706 | 22.99 | −46.65 | −202.80 | −399.09 | yes |
| 2.0 | 22.135 | 1.59 | −1.153 | 0.26 | 3.654 | 22.67 | −47.84 | −205.12 | −402.56 | yes |
| 3.5 | 22.460 | 4.74 | −1.927 | 0.26 | 3.577 | 22.19 | −49.64 | −208.66 | −407.84 | yes |
| 5.0 | 22.786 | 9.38 | −2.630 | 0.25 | 3.504 | 21.74 | −51.40 | −212.10 | −412.99 | yes |
| 7.0 | 23.220 | 17.65 | −3.463 | 0.24 | 3.409 | 21.15 | −53.80 | −216.82 | −420.03 | yes |
| 9.5 | 23.762 | 30.91 | −4.343 | 0.22 | 3.305 | 20.50 | −56.45 | −222.01 | −427.81 | yes |

The static energy is fitted by a third-order Birch–Murnaghan curve, which gives the calculated pressures within 0.02 GPa, and the phonons' free energy by a parabola, which misses it at 300 K by at most 0.132 meV per atom. Their sum F is least at the equilibrium volume. There B = V·∂²F/∂V², α = (∂s/∂V)/B with s the entropy, and Cp = Cv + T·V·B·α².

| T (K) | Volume (Å³/atom) | B (GPa) | α volume (10⁻⁶/K) | The same to first order | Cp (J/(K mol of atoms)) |
| --- | --- | --- | --- | --- | --- |
| 0 | 21.7869 | 60.6 | 0.0 | 0.0 | 0.000 |
| 50 | 21.7953 | 60.4 | 20.7 | 20.5 | 10.708 |
| 75 | 21.8094 | 60.1 | 30.4 | 30.1 | 15.940 |
| 100 | 21.8278 | 59.8 | 36.1 | 35.6 | 19.050 |
| 125 | 21.8489 | 59.5 | 39.6 | 38.9 | 20.922 |
| 150 | 21.8708 | 59.1 | 41.9 | 40.9 | 22.107 |
| 200 | 21.9187 | 58.4 | 44.7 | 43.1 | 23.458 |
| 250 | 21.9681 | 57.7 | 46.4 | 44.2 | 24.183 |
| 300 | 22.0203 | 56.9 | 47.6 | 44.9 | 24.638 |
| 350 | 22.0732 | 56.2 | 48.6 | 45.3 | 24.958 |
| 400 | 22.1275 | 55.4 | 49.5 | 45.5 | 25.206 |
| 450 | 22.1825 | 54.7 | 50.3 | 45.7 | 25.413 |
| 500 | 22.2389 | 53.9 | 51.2 | 45.8 | 25.596 |
| 600 | 22.3546 | 52.4 | 52.8 | 46.0 | 25.921 |
| 700 | 22.4752 | 50.9 | 54.4 | 46.1 | 26.225 |
| 800 | 22.5993 | 49.4 | 56.1 | 46.1 | 26.525 |
| 900 | 22.7284 | 47.8 | 57.9 | 46.2 | 26.833 |
| 1000 | 22.8631 | 46.3 | 59.8 | 46.2 | 27.156 |

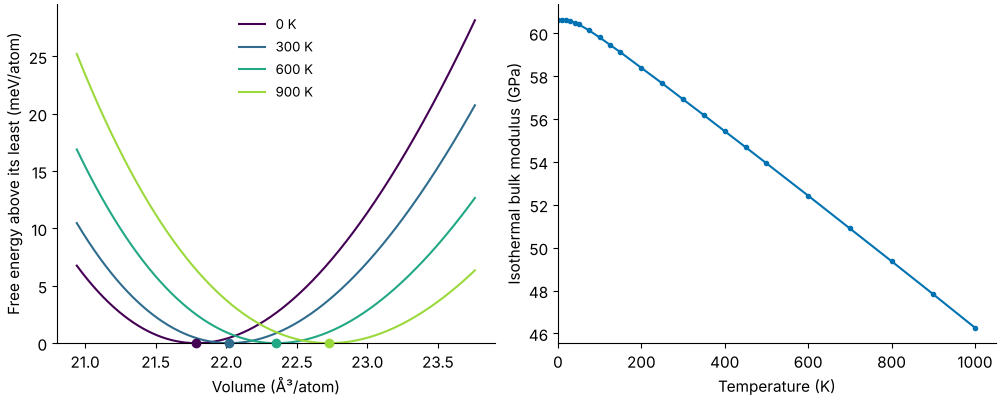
The fitted quasi-harmonic free energy of F1-6 against volume, each curve measured from its own lowest value, with a dot on each minimum that lies inside the range (left). The bulk modulus is the curvature at the minimum (right).

#### Error bars

The first-order calculation was repeated with a supercell of 840 atoms, a mesh of 12×6×2 and strains of ±1.0%. Its lowest mode is 0.32 THz. At 300 K the two runs give the following.

| Run | α along a (10⁻⁶/K) | along b | along c | α volume | γ = αBV/Cv | Static B (GPa) | Cp (J/(K mol of atoms)) | Entropy (J/(K mol of atoms)) |
| --- | --- | --- | --- | --- | --- | --- | --- | --- |
| Main | 17.91 | 16.18 | 10.11 | 44.87 | 1.50 | 61.48 | 24.58 | 40.44 |
| Repeated | 16.80 | 15.69 | 11.69 | 44.71 | 1.49 | 61.47 | 24.58 | 40.44 |

The fit over volume was repeated without an outer volume.

| Fit | B (GPa) | α volume (10⁻⁶/K) |
| --- | --- | --- |
| All volumes | 56.92 | 47.59 |
| Without the smallest | 57.25 | 47.76 |
| Without the largest | 56.17 | 48.46 |

| Value | Source | Arithmetic | Change |
| --- | --- | --- | --- |
| Volume expansion, first order (10⁻⁶/K) | supercell, mesh and strain | 44.71 − 44.87 | −0.16 |
| Volume expansion, first order (10⁻⁶/K) | the two theories | 47.59 − 44.87 | 2.72 |
| Volume expansion, quasi-harmonic over volume (10⁻⁶/K) | the two theories | 44.87 − 47.59 | −2.72 |
| Volume expansion, quasi-harmonic over volume (10⁻⁶/K) | the fit's range | 48.46 − 47.59 | 0.87 |
| Grüneisen parameter, αBV/Cv | supercell, mesh and strain | 1.49 − 1.50 | −0.01 |
| Grüneisen parameter, αBV/Cv | the two theories | 2.72 × 0.0333, which is BV/Cv in 10⁶ K | 0.09 |
| Cp (J/(K mol of atoms)) | supercell, mesh and strain | 24.58 − 24.58 | 0.00 |
| Cp (J/(K mol of atoms)) | the expansion's bar | 2 × 2.72/44.87 × 0.49, which is Cp − Cv | 0.06 |
| Vibrational entropy (J/(K mol of atoms)) | supercell, mesh and strain | 40.44 − 40.44 | 0.00 |
| Static bulk modulus (GPa) | supercell, mesh and strain | 61.47 − 61.48 | −0.01 |
| Bulk modulus, quasi-harmonic over volume (GPa) | the fit's range | 56.17 − 56.92 | −0.75 |

A value's bar is the root of the sum of the squares of its changes, and at least one in the last place that is printed.

### The polymorph's values

| At 300 K | Value | Error bar | The bar covers |
| --- | --- | --- | --- |
| Volume expansion, first order (10⁻⁶/K) | 44.9 | ±2.7 | supercell, mesh and strain; the two theories |
| Volume expansion, quasi-harmonic over volume (10⁻⁶/K) | 47.6 | ±2.9 | the two theories; the fit's range |
| Grüneisen parameter, αBV/Cv | 1.50 | ±0.09 | supercell, mesh and strain; the two theories |
| Cp (J/(K mol of atoms)) | 24.58 | ±0.06 | supercell, mesh and strain; the expansion's bar |
| Vibrational entropy (J/(K mol of atoms)) | 40.44 | ±0.01 | supercell, mesh and strain |
| Static bulk modulus (GPa) | 61.5 | ±0.1 | supercell, mesh and strain |
| Bulk modulus, quasi-harmonic over volume (GPa) | 56.9 | ±0.8 | the fit's range |
| Cp (J/(g K)) | 0.241 | ±0.001 | supercell, mesh and strain; the expansion's bar |
| Debye temperature of the hot limit, from the mean square frequency (K) | 252 | not calculated | nothing |

The linear expansion of F1-6 at 300 K, to first order and in 10⁻⁶/K, is:

| Run | Along a | Along b | Along c | Least principal value | Middle | Greatest |
| --- | --- | --- | --- | --- | --- | --- |
| Main | 17.9 | 16.2 | 10.1 | 9.8 | 16.2 | 18.9 |
| Repeated with other settings | 16.8 | 15.7 | 11.7 | 11.4 | 15.7 | 17.6 |

No bar covers anharmonicity beyond the quasi-harmonic level or the functional's error. Values above room temperature assume that the phase survives. The electrons' heat capacity is left out.

## Powder patterns and thermal motion of polymorph F1-6

DFT here is VASP in r²SCAN+rVV10.

The phonons here are calculated in the learned interatomic potential that was used for the structure search.

A powder pattern is how a laboratory would recognise the phase. The lines' places follow from the cell by Bragg's law, λ = 2d sin θ, and their strengths from the structure factor F = Σ f·exp(−2π² g·U·g)·exp(2πi g·r), summed over the atoms. Here g is the reciprocal vector of length 1/d, r an atom's place, U its tensor of mean square displacements, and f its scattering strength. For X-rays f starts at the atomic number and falls with sin θ/λ, and for neutrons it's a fixed length, which doesn't grow with the atomic number. Both come from standard tables for neutral, natural atoms. The wavelength is set to λ = 1.5406 Å (copper Kα₁) throughout.

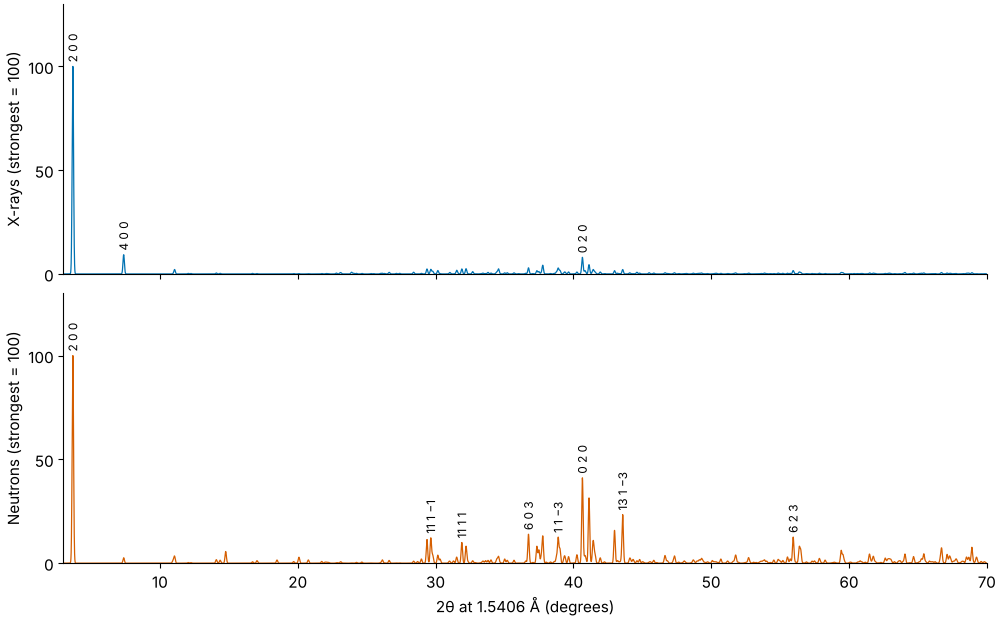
The calculated powder pattern of F1-6, for X-rays (top) and neutrons (bottom). Lines are given a full width of 0.12°, and some strong peaks are labelled, in the conventional cell of F1-6, by the reflection that adds the most at their top.

### Polymorph F1-6

DFT's static cell, in Cm, has a = 48.204, b = 4.411 and c = 8.144 Å, with α = 90.0°, β = 98.7° and γ = 90.0°. The thermal strain comes from the learned potential's phonons in twelve strained cells. To first order it is the elastic compliance times Σ E·γ/V, where E is a mode's energy with its zero-point part, γ its Grüneisen tensor and V the volume. At 300 K that gives 0.56%, 0.52% and 0.33% along a, b and c. The cell then has a = 48.473, b = 4.435 and c = 8.171 Å, with α = 90.0°, β = 98.6° and γ = 90.0°, which is 1.4% larger in volume. The fractional coordinates are left as DFT's.

#### Thermal motion

An atom of mass m has U = Σ E·e·e*/(m·ω²), averaged over the mesh's wave vectors and summed over the branches, where E is a mode's energy with its zero-point part and e the atom's part of its eigenvector. These come from the learned potential's harmonic phonons, on a mesh of 16×8×2. A finite mesh misses a little of the longest waves' motion. At 300 K the distinct sites have the following, in Å², with B = 8π²U for the mean.

| Element and Wyckoff letter | x | y | z | Least U | Middle | Greatest | Mean U | B |
| --- | --- | --- | --- | --- | --- | --- | --- | --- |
| Ga a | 0.8118 | 0.0000 | 0.5679 | 0.0084 | 0.0085 | 0.0136 | 0.0102 | 0.80 |
| Ga a | 0.5646 | 0.5000 | 0.9699 | 0.0101 | 0.0102 | 0.0251 | 0.0151 | 1.20 |
| Ga a | 0.9631 | 0.0000 | 0.5591 | 0.0094 | 0.0113 | 0.0140 | 0.0116 | 0.91 |
| Ga a | 0.8646 | 0.0000 | 0.4644 | 0.0092 | 0.0103 | 0.0244 | 0.0146 | 1.16 |
| Ga a | 0.6822 | 0.5000 | 0.2580 | 0.0064 | 0.0067 | 0.0119 | 0.0083 | 0.66 |
| Ga a | 0.6478 | 0.0000 | 0.5510 | 0.0065 | 0.0111 | 0.0121 | 0.0099 | 0.78 |
| Ga a | 0.6803 | 0.5000 | 0.5889 | 0.0071 | 0.0079 | 0.0113 | 0.0088 | 0.69 |
| Ga a | 0.8470 | 0.5000 | 0.6280 | 0.0086 | 0.0120 | 0.0335 | 0.0180 | 1.42 |
| Ga a | 0.9526 | 0.5000 | 0.3682 | 0.0101 | 0.0110 | 0.0309 | 0.0173 | 1.37 |
| Ga a | 0.8672 | 0.0000 | 0.8052 | 0.0095 | 0.0131 | 0.0160 | 0.0129 | 1.02 |
| Ga a | 0.5658 | 0.5000 | 0.6532 | 0.0100 | 0.0102 | 0.0240 | 0.0148 | 1.17 |
| Ga a | 0.6521 | 0.0000 | 0.2172 | 0.0072 | 0.0090 | 0.0108 | 0.0090 | 0.71 |
| Ga a | 0.8191 | 0.0000 | 0.2313 | 0.0077 | 0.0093 | 0.0109 | 0.0093 | 0.73 |
| Ga a | 0.7397 | 0.5000 | 0.1037 | 0.0043 | 0.0052 | 0.0096 | 0.0064 | 0.50 |
| Ga a | 0.6003 | 0.0000 | 0.0041 | 0.0083 | 0.0146 | 0.0153 | 0.0127 | 1.00 |
| Ga a | 0.7953 | 0.5000 | 0.3859 | 0.0058 | 0.0066 | 0.0160 | 0.0094 | 0.75 |
| Ga a | 0.9183 | 0.0000 | 0.0244 | 0.0091 | 0.0129 | 0.0184 | 0.0135 | 1.06 |
| Ga a | 0.5546 | 0.0000 | 0.4617 | 0.0090 | 0.0115 | 0.0136 | 0.0114 | 0.90 |
| Ga a | 0.9546 | 0.5000 | 0.0539 | 0.0102 | 0.0105 | 0.0287 | 0.0165 | 1.30 |
| Ga a | 0.8174 | 0.0000 | 0.9087 | 0.0074 | 0.0088 | 0.0101 | 0.0088 | 0.69 |
| Ga a | 0.6995 | 0.0000 | 0.8184 | 0.0056 | 0.0083 | 0.0107 | 0.0082 | 0.65 |
| Ga a | 0.6006 | 0.0000 | 0.6793 | 0.0088 | 0.0116 | 0.0146 | 0.0117 | 0.92 |
| Ga a | 0.9166 | 0.0000 | 0.3484 | 0.0090 | 0.0154 | 0.0168 | 0.0138 | 1.09 |
| Ga a | 0.5550 | 0.0000 | 0.1422 | 0.0088 | 0.0113 | 0.0144 | 0.0115 | 0.91 |
| Ga a | 0.9630 | 0.0000 | 0.8810 | 0.0093 | 0.0113 | 0.0151 | 0.0119 | 0.94 |
| Ga a | 0.7551 | 0.0000 | 0.6214 | 0.0044 | 0.0054 | 0.0084 | 0.0061 | 0.48 |
| Ba a | 0.9136 | 0.5000 | 0.6759 | 0.0071 | 0.0083 | 0.0087 | 0.0080 | 0.63 |
| Ba a | 0.5062 | 0.5000 | 0.2597 | 0.0103 | 0.0108 | 0.0113 | 0.0108 | 0.85 |
| Ba a | 0.6459 | 0.5000 | 0.8887 | 0.0062 | 0.0086 | 0.0106 | 0.0085 | 0.67 |
| Ba a | 0.5120 | 0.0000 | 0.7632 | 0.0104 | 0.0113 | 0.0114 | 0.0110 | 0.87 |
| Ba a | 0.8697 | 0.5000 | 0.1301 | 0.0092 | 0.0093 | 0.0151 | 0.0112 | 0.89 |
| Ba a | 0.6066 | 0.5000 | 0.3453 | 0.0079 | 0.0080 | 0.0102 | 0.0087 | 0.69 |
| Ta a | 0.7019 | 0.0000 | 0.4755 | 0.0051 | 0.0054 | 0.0062 | 0.0056 | 0.44 |
| Ta a | 0.7337 | 0.5000 | 0.7734 | 0.0045 | 0.0051 | 0.0060 | 0.0052 | 0.41 |
| Ta a | 0.7934 | 0.5000 | 0.0595 | 0.0044 | 0.0055 | 0.0055 | 0.0051 | 0.41 |
| Ta a | 0.7349 | 0.5000 | 0.4263 | 0.0034 | 0.0037 | 0.0059 | 0.0043 | 0.34 |
| Ta a | 0.7627 | 0.0000 | 0.3021 | 0.0048 | 0.0048 | 0.0054 | 0.0050 | 0.39 |
| Ta a | 0.7080 | 0.0000 | 0.1457 | 0.0049 | 0.0056 | 0.0076 | 0.0060 | 0.48 |
| Ta a | 0.7899 | 0.5000 | 0.7169 | 0.0051 | 0.0063 | 0.0088 | 0.0067 | 0.53 |
| Ta a | 0.7611 | 0.0000 | 0.9492 | 0.0035 | 0.0038 | 0.0062 | 0.0045 | 0.35 |

| T (K) | Mean U of Ga | Mean U of Ba | Mean U of Ta |
| --- | --- | --- | --- |
| 0 | 0.0022 | 0.0016 | 0.0009 |
| 100 | 0.0043 | 0.0035 | 0.0020 |
| 200 | 0.0079 | 0.0066 | 0.0036 |
| 300 | 0.0116 | 0.0097 | 0.0053 |
| 400 | 0.0153 | 0.0129 | 0.0070 |
| 600 | 0.0229 | 0.0193 | 0.0105 |
| 900 | 0.0343 | 0.0289 | 0.0157 |

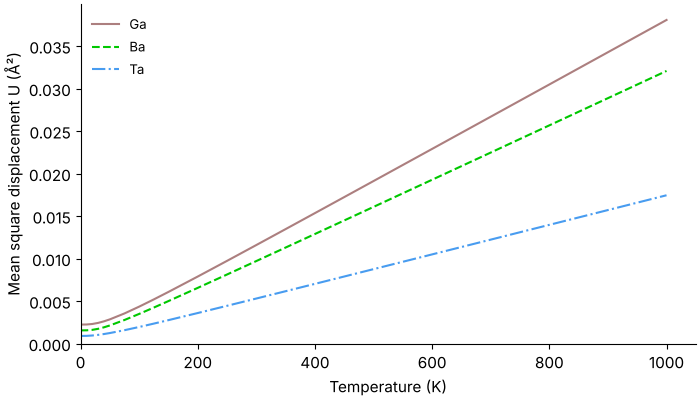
The harmonic mean square displacement along one direction in F1-6, averaged over directions and over each element's atoms. What remains at 0 K is zero-point motion.

#### The strongest X-ray line, worked through

For 2 0 0, d = 23.9648 Å, so 2θ = 3.68° and sin θ/λ = 0.0209 per Å. Each element's sum is over its atoms in the calculated cell of 40, and holds their phases and thermal factors.

| Element | f (electrons) | Sum, real part | Imaginary part |
| --- | --- | --- | --- |
| Ga | 30.86 | −0.158 | −0.676 |
| Ba | 55.67 | 2.354 | 0.284 |
| Ta | 72.74 | −7.356 | 0.166 |

Adding f times each sum gives |F| = 408.9 electrons. The line's strength is |F|² times the number of equivalent reflections, 2, times the Lorentz and polarisation factor (1 + cos²2θ)/(sin²θ·cos θ) = 1932.8. Neutrons have the same form without the factor 1 + cos²2θ.

#### Lines

From 2θ = 3.1° to 70°, 113 distinct reflections reach 1% of the strongest for X-rays or for neutrons. Reflections that overlap are listed apart.

| h k l | d (Å) | 2θ (°) | Equivalents | X-ray F (electrons) | X-ray strength (strongest = 100) | Neutron F (fm) | Neutron strength (strongest = 100) |
| --- | --- | --- | --- | --- | --- | --- | --- |
| 2 0 0 | 23.9648 | 3.68 | 2 | 408.9 | 100.0 | 40.1 | 100.0 |
| 4 0 0 | 11.9824 | 7.37 | 2 | 249.7 | 9.3 | 12.9 | 2.6 |
| 6 0 0 | 7.9883 | 11.07 | 2 | 176.4 | 2.0 | 20.4 | 2.9 |
| 4 0 1 | 6.2784 | 14.09 | 2 | 106.0 | 0.5 | 19.7 | 1.7 |
| 6 0 −1 | 6.1587 | 14.37 | 2 | 85.9 | 0.3 | 18.6 | 1.4 |
| 8 0 0 | 5.9912 | 14.77 | 2 | 10.2 | 0.0 | 37.8 | 5.6 |
| 8 0 −1 | 5.1980 | 17.04 | 2 | 82.5 | 0.2 | 20.2 | 1.2 |
| 10 0 0 | 4.7930 | 18.50 | 2 | 33.0 | 0.0 | 24.5 | 1.5 |
| 1 1 0 | 4.4157 | 20.09 | 4 | 24.8 | 0.0 | 23.9 | 2.4 |
| 3 1 0 | 4.2730 | 20.77 | 4 | 55.3 | 0.1 | 19.6 | 1.5 |
| 6 0 2 | 3.4060 | 26.14 | 2 | 169.6 | 0.3 | 33.2 | 1.4 |
| 10 0 −2 | 3.3447 | 26.63 | 2 | 261.1 | 0.7 | 32.0 | 1.3 |
| 12 0 −2 | 3.0794 | 28.97 | 2 | 175.4 | 0.3 | 43.6 | 2.0 |
| 9 1 1 | 3.0377 | 29.38 | 4 | 369.2 | 2.4 | 74.3 | 11.4 |
| 11 1 −1 | 3.0102 | 29.65 | 4 | 353.8 | 2.1 | 76.7 | 11.9 |
| 1 1 −2 | 3.0012 | 29.74 | 4 | 130.1 | 0.3 | 24.2 | 1.2 |
| 3 1 −2 | 2.9958 | 29.80 | 4 | 241.6 | 1.0 | 34.6 | 2.4 |
| 1 1 2 | 2.9604 | 30.16 | 4 | 314.7 | 1.6 | 44.0 | 3.8 |
| 5 1 −2 | 2.9450 | 30.33 | 4 | 103.5 | 0.2 | 31.7 | 1.9 |
| 7 1 −2 | 2.8552 | 31.30 | 4 | 36.2 | 0.0 | 24.0 | 1.1 |
| 13 1 0 | 2.8350 | 31.53 | 4 | 333.4 | 1.7 | 39.8 | 2.9 |
| 11 1 1 | 2.8025 | 31.91 | 4 | 405.4 | 2.4 | 75.1 | 10.0 |
| 13 1 −1 | 2.7766 | 32.21 | 4 | 419.2 | 2.5 | 68.5 | 8.1 |
| 9 1 −2 | 2.7368 | 32.69 | 4 | 282.6 | 1.1 | 26.1 | 1.2 |
| 18 0 0 | 2.6628 | 33.63 | 2 | 173.4 | 0.2 | 38.9 | 1.2 |
| 18 0 −1 | 2.6493 | 33.81 | 2 | 279.9 | 0.5 | 38.2 | 1.2 |
| 2 0 3 | 2.6330 | 34.02 | 2 | 245.3 | 0.4 | 37.9 | 1.1 |
| 11 1 −2 | 2.6008 | 34.46 | 4 | 239.6 | 0.7 | 33.6 | 1.7 |
| 15 1 0 | 2.5924 | 34.57 | 4 | 441.1 | 2.4 | 45.2 | 3.1 |
| 15 1 −1 | 2.5603 | 35.02 | 4 | 208.5 | 0.5 | 36.5 | 2.0 |
| 4 0 3 | 2.5475 | 35.20 | 2 | 315.4 | 0.6 | 43.1 | 1.4 |
| 10 0 −3 | 2.5136 | 35.69 | 2 | 302.1 | 0.5 | 44.3 | 1.4 |
| 13 1 −2 | 2.4570 | 36.54 | 4 | 174.1 | 0.3 | 27.4 | 1.0 |
| 6 0 3 | 2.4439 | 36.74 | 2 | 739.0 | 2.9 | 143.0 | 13.9 |
| 12 0 −3 | 2.4056 | 37.35 | 2 | 549.9 | 1.6 | 110.5 | 8.1 |
| 20 0 0 | 2.3965 | 37.50 | 2 | 454.2 | 1.1 | 97.5 | 6.2 |
| 15 1 1 | 2.3858 | 37.67 | 4 | 217.6 | 0.5 | 49.0 | 3.1 |
| 17 1 0 | 2.3792 | 37.78 | 4 | 640.6 | 4.2 | 99.5 | 12.8 |
| 3 1 −3 | 2.3205 | 38.77 | 4 | 319.4 | 1.0 | 47.9 | 2.8 |
| 1 1 −3 | 2.3134 | 38.90 | 4 | 532.8 | 2.7 | 98.2 | 11.8 |
| 5 1 −3 | 2.3061 | 39.03 | 4 | 422.3 | 1.7 | 73.8 | 6.6 |
| 14 0 −3 | 2.2893 | 39.33 | 2 | 320.0 | 0.5 | 59.9 | 2.2 |
| 1 1 3 | 2.2853 | 39.40 | 4 | 286.1 | 0.8 | 44.4 | 2.4 |
| 7 1 −3 | 2.2712 | 39.65 | 4 | 325.2 | 1.0 | 51.4 | 3.1 |
| 3 1 3 | 2.2384 | 40.26 | 4 | 324.3 | 0.9 | 59.2 | 4.0 |
| 9 1 −3 | 2.2186 | 40.63 | 4 | 269.4 | 0.6 | 37.3 | 1.6 |
| 0 2 0 | 2.2173 | 40.66 | 2 | 1314.0 | 7.4 | 264.6 | 39.7 |
| 2 2 0 | 2.2079 | 40.84 | 4 | 340.4 | 1.0 | 40.4 | 1.8 |
| 13 1 2 | 2.2046 | 40.90 | 4 | 182.4 | 0.3 | 35.0 | 1.4 |
| 19 1 0 | 2.1927 | 41.13 | 4 | 725.6 | 4.4 | 167.9 | 31.3 |
| 22 0 0 | 2.1786 | 41.41 | 2 | 458.9 | 0.9 | 100.2 | 5.5 |
| 5 1 3 | 2.1761 | 41.46 | 4 | 391.5 | 1.3 | 75.8 | 6.3 |
| 16 0 −3 | 2.1703 | 41.58 | 2 | 463.0 | 0.9 | 83.4 | 3.8 |
| 11 1 −3 | 2.1519 | 41.95 | 4 | 339.5 | 0.9 | 48.9 | 2.6 |
| 7 1 3 | 2.1024 | 42.99 | 4 | 454.7 | 1.6 | 124.0 | 15.8 |
| 8 2 0 | 2.0794 | 43.48 | 4 | 9.2 | 0.0 | 36.4 | 1.3 |
| 13 1 −3 | 2.0751 | 43.58 | 4 | 535.7 | 2.1 | 151.8 | 23.1 |
| 18 0 −3 | 2.0529 | 44.08 | 2 | 372.4 | 0.5 | 58.1 | 1.7 |
| 19 1 1 | 2.0500 | 44.14 | 4 | 104.2 | 0.1 | 35.9 | 1.3 |
| 9 1 3 | 2.0211 | 44.81 | 4 | 238.5 | 0.4 | 42.0 | 1.7 |
| 14 0 3 | 1.9781 | 45.84 | 2 | 356.8 | 0.4 | 54.2 | 1.3 |
| 17 1 2 | 1.9457 | 46.64 | 4 | 266.5 | 0.4 | 55.4 | 2.7 |
| 21 1 −2 | 1.9184 | 47.35 | 4 | 280.6 | 0.5 | 59.5 | 3.1 |
| 16 0 3 | 1.8688 | 48.68 | 2 | 350.3 | 0.4 | 56.9 | 1.3 |
| 5 1 −4 | 1.8524 | 49.14 | 4 | 192.8 | 0.2 | 41.3 | 1.4 |
| 1 1 −4 | 1.8464 | 49.31 | 4 | 187.0 | 0.2 | 42.4 | 1.5 |
| 19 1 −3 | 1.8199 | 50.08 | 4 | 131.1 | 0.1 | 39.8 | 1.3 |
| 12 2 −2 | 1.7994 | 50.69 | 4 | 143.3 | 0.1 | 41.9 | 1.4 |
| 18 0 3 | 1.7662 | 51.71 | 2 | 273.6 | 0.2 | 53.8 | 1.1 |
| 15 1 3 | 1.7640 | 51.78 | 4 | 285.4 | 0.4 | 67.0 | 3.4 |
| 21 1 −3 | 1.7352 | 52.71 | 4 | 277.2 | 0.4 | 58.6 | 2.5 |
| 17 1 3 | 1.6811 | 54.54 | 4 | 206.3 | 0.2 | 46.6 | 1.5 |
| 4 2 3 | 1.6725 | 54.85 | 4 | 274.4 | 0.3 | 42.7 | 1.2 |
| 10 2 −3 | 1.6628 | 55.19 | 4 | 260.8 | 0.3 | 42.9 | 1.2 |
| 23 1 −3 | 1.6534 | 55.54 | 4 | 290.0 | 0.4 | 66.7 | 3.0 |
| 27 1 0 | 1.6480 | 55.73 | 4 | 261.0 | 0.3 | 54.7 | 2.0 |
| 6 2 3 | 1.6422 | 55.95 | 4 | 621.4 | 1.6 | 137.1 | 12.4 |
| 12 2 −3 | 1.6304 | 56.39 | 4 | 462.4 | 0.9 | 105.8 | 7.3 |
| 20 2 0 | 1.6275 | 56.50 | 4 | 377.7 | 0.6 | 93.0 | 5.6 |
| 19 1 3 | 1.6017 | 57.49 | 4 | 213.0 | 0.2 | 41.2 | 1.1 |
| 14 2 −3 | 1.5927 | 57.85 | 4 | 273.4 | 0.3 | 57.6 | 2.1 |
| 22 0 3 | 1.5822 | 58.27 | 2 | 319.4 | 0.2 | 62.8 | 1.2 |
| 22 2 0 | 1.5540 | 59.43 | 4 | 383.0 | 0.5 | 95.3 | 5.5 |
| 16 2 −3 | 1.5510 | 59.56 | 4 | 393.9 | 0.6 | 79.7 | 3.8 |
| 29 1 0 | 1.5487 | 59.66 | 4 | 140.0 | 0.1 | 41.4 | 1.0 |
| 12 2 3 | 1.5219 | 60.81 | 4 | 250.2 | 0.2 | 42.3 | 1.0 |
| 15 1 4 | 1.5073 | 61.47 | 4 | 181.6 | 0.1 | 69.5 | 2.8 |
| 18 2 −3 | 1.5064 | 61.51 | 4 | 323.6 | 0.4 | 56.5 | 1.8 |
| 4 2 −4 | 1.5022 | 61.70 | 4 | 93.4 | 0.0 | 42.6 | 1.0 |
| 24 0 3 | 1.5005 | 61.77 | 2 | 419.3 | 0.3 | 95.1 | 2.6 |
| 23 1 −4 | 1.4820 | 62.63 | 4 | 217.7 | 0.2 | 61.8 | 2.1 |
| 32 0 −2 | 1.4781 | 62.82 | 2 | 325.7 | 0.2 | 70.6 | 1.4 |
| 14 2 3 | 1.4761 | 62.91 | 4 | 311.8 | 0.3 | 52.7 | 1.5 |
| 30 0 −3 | 1.4740 | 63.01 | 2 | 318.1 | 0.2 | 63.8 | 1.1 |
| 15 1 −5 | 1.4526 | 64.05 | 4 | 360.9 | 0.4 | 65.4 | 2.3 |
| 12 2 −4 | 1.4522 | 64.07 | 4 | 199.6 | 0.1 | 44.4 | 1.1 |
| 17 1 4 | 1.4522 | 64.07 | 4 | 229.2 | 0.2 | 43.8 | 1.0 |
| 7 1 5 | 1.4401 | 64.67 | 4 | 291.0 | 0.3 | 65.5 | 2.3 |
| 6 2 4 | 1.4393 | 64.71 | 4 | 190.9 | 0.1 | 45.1 | 1.1 |
| 16 2 3 | 1.4290 | 65.24 | 4 | 307.7 | 0.3 | 55.7 | 1.6 |
| 26 0 3 | 1.4253 | 65.43 | 2 | 523.2 | 0.4 | 124.4 | 4.0 |
| 31 1 1 | 1.4025 | 66.63 | 4 | 213.2 | 0.1 | 62.6 | 2.0 |
| 32 0 −3 | 1.4008 | 66.72 | 2 | 640.7 | 0.6 | 161.5 | 6.6 |
| 33 1 −1 | 1.3938 | 67.10 | 4 | 312.5 | 0.3 | 65.0 | 2.1 |
| 9 3 1 | 1.3932 | 67.13 | 4 | 248.8 | 0.2 | 67.0 | 2.3 |
| 11 3 −1 | 1.3905 | 67.28 | 4 | 237.3 | 0.2 | 69.7 | 2.4 |
| 25 1 3 | 1.3886 | 67.38 | 4 | 222.8 | 0.1 | 46.8 | 1.1 |
| 18 2 3 | 1.3815 | 67.78 | 4 | 241.0 | 0.2 | 52.5 | 1.4 |
| 11 3 1 | 1.3683 | 68.52 | 4 | 288.3 | 0.2 | 69.0 | 2.3 |
| 13 3 −1 | 1.3652 | 68.70 | 4 | 299.3 | 0.2 | 62.4 | 1.9 |
| 6 0 −6 | 1.3616 | 68.91 | 2 | 596.5 | 0.5 | 164.5 | 6.6 |
| 4 0 −6 | 1.3609 | 68.95 | 2 | 232.9 | 0.1 | 69.4 | 1.2 |
| 28 0 3 | 1.3559 | 69.24 | 2 | 234.6 | 0.1 | 90.7 | 2.0 |

### Limits

Texture, absorption, anomalous scattering and diffuse scattering are left out.

DFT did not finish relaxing F1-6, so its peaks' angles, and their shifts in the learned potential's cell, are for a cell that isn't at DFT's minimum.

## Local structure and the atoms' vibrations of polymorph F1-6

The phonons here are calculated in the learned interatomic potential that was used for the structure search.

Total scattering and X-ray absorption fine structure see distances between atoms, blurred by vibration. Neighbours tend to move together, so the blur is less than their separate motions would give. For two atoms joined by the unit vector d, the mean square relative displacement is σ² = d·U₁·d + d·U₂·d − 2⟨(d·u₁)(d·u₂)⟩, where U is an atom's own mean square displacement and the last term is summed over all the phonons with their phases.

### Polymorph F1-6

The phonons are the learned potential's, from a supercell of 2160 atoms and a mesh of 16×8×2 wave vectors. Distances are those of its static structure, with no thermal expansion.

#### Near contacts

Each row is a set of contacts that symmetry makes equal, in the first shell of its two elements. Two elements are listed if their shortest distance is within 1.25 times the larger of their nearest-neighbour distances. A shell ends at the widest gap in their distances that begins within 1.35 times the shortest. σ² is in Å². The last column is the share of the two atoms' separate motion at 300 K that their moving together removes.

| Pair | Length (Å) | In the primitive cell | σ² at 20 K | σ² at 100 K | σ² at 200 K | σ² at 300 K | σ² at 450 K | σ² at 600 K | Correlation |
| --- | --- | --- | --- | --- | --- | --- | --- | --- | --- |
| Ga–Ga | 2.593 | 1 | 0.0027 | 0.0033 | 0.0051 | 0.0071 | 0.0104 | 0.0137 | 72% |
| Ga–Ga | 2.615 | 1 | 0.0028 | 0.0034 | 0.0054 | 0.0076 | 0.0110 | 0.0146 | 68% |
| Ga–Ga | 2.636 | 1 | 0.0030 | 0.0040 | 0.0064 | 0.0092 | 0.0135 | 0.0178 | 51% |
| Ga–Ga | 2.644 | 1 | 0.0030 | 0.0040 | 0.0064 | 0.0092 | 0.0134 | 0.0178 | 53% |
| Ga–Ga | 2.646 | 1 | 0.0030 | 0.0041 | 0.0066 | 0.0094 | 0.0138 | 0.0182 | 48% |
| Ga–Ga | 2.649 | 1 | 0.0029 | 0.0038 | 0.0060 | 0.0085 | 0.0124 | 0.0165 | 53% |
| Ga–Ga | 2.654 | 2 | 0.0028 | 0.0036 | 0.0057 | 0.0080 | 0.0117 | 0.0155 | 48% |
| Ga–Ga | 2.658 | 1 | 0.0031 | 0.0041 | 0.0066 | 0.0094 | 0.0138 | 0.0182 | 52% |
| Ga–Ga | 2.660 | 1 | 0.0032 | 0.0043 | 0.0070 | 0.0100 | 0.0147 | 0.0195 | 48% |
| Ga–Ga | 2.660 | 1 | 0.0030 | 0.0039 | 0.0063 | 0.0089 | 0.0130 | 0.0172 | 63% |
| Ga–Ga | 2.662 | 1 | 0.0031 | 0.0042 | 0.0068 | 0.0098 | 0.0144 | 0.0190 | 54% |
| Ga–Ga | 2.667 | 1 | 0.0031 | 0.0042 | 0.0069 | 0.0099 | 0.0146 | 0.0193 | 53% |
| Ga–Ga | 2.674 | 1 | 0.0031 | 0.0039 | 0.0063 | 0.0090 | 0.0132 | 0.0174 | 60% |
| Ga–Ga | 2.684 | 1 | 0.0031 | 0.0042 | 0.0068 | 0.0097 | 0.0142 | 0.0188 | 46% |
| Ga–Ga | 2.688 | 2 | 0.0034 | 0.0049 | 0.0082 | 0.0119 | 0.0175 | 0.0231 | 49% |
| Ga–Ga | 2.692 | 2 | 0.0034 | 0.0048 | 0.0080 | 0.0115 | 0.0169 | 0.0224 | 49% |
| Ga–Ga | 2.697 | 2 | 0.0035 | 0.0051 | 0.0086 | 0.0124 | 0.0183 | 0.0243 | 49% |
| Ga–Ga | 2.701 | 2 | 0.0034 | 0.0049 | 0.0082 | 0.0119 | 0.0175 | 0.0232 | 48% |
| Ga–Ga | 2.706 | 2 | 0.0032 | 0.0045 | 0.0075 | 0.0108 | 0.0160 | 0.0211 | 40% |
| Ga–Ga | 2.712 | 2 | 0.0028 | 0.0036 | 0.0058 | 0.0082 | 0.0120 | 0.0158 | 46% |
| Ga–Ga | 2.728 | 1 | 0.0035 | 0.0050 | 0.0085 | 0.0123 | 0.0181 | 0.0240 | 41% |
| Ga–Ga | 2.737 | 1 | 0.0034 | 0.0051 | 0.0086 | 0.0125 | 0.0184 | 0.0244 | 32% |
| Ga–Ga | 2.738 | 1 | 0.0038 | 0.0060 | 0.0104 | 0.0152 | 0.0225 | 0.0298 | 39% |
| Ga–Ga | 2.754 | 2 | 0.0036 | 0.0053 | 0.0091 | 0.0131 | 0.0194 | 0.0257 | 56% |
| Ga–Ga | 2.755 | 1 | 0.0032 | 0.0044 | 0.0072 | 0.0103 | 0.0152 | 0.0201 | 44% |
| Ga–Ga | 2.769 | 1 | 0.0038 | 0.0056 | 0.0095 | 0.0138 | 0.0204 | 0.0271 | 38% |
| Ga–Ga | 2.806 | 2 | 0.0034 | 0.0050 | 0.0084 | 0.0122 | 0.0180 | 0.0238 | 40% |
| Ga–Ga | 2.811 | 2 | 0.0041 | 0.0065 | 0.0114 | 0.0166 | 0.0246 | 0.0326 | 39% |
| Ga–Ga | 2.814 | 1 | 0.0040 | 0.0064 | 0.0113 | 0.0164 | 0.0243 | 0.0323 | 32% |
| Ga–Ga | 2.820 | 1 | 0.0037 | 0.0054 | 0.0092 | 0.0133 | 0.0197 | 0.0261 | 37% |
| Ga–Ga | 2.822 | 1 | 0.0040 | 0.0066 | 0.0117 | 0.0170 | 0.0253 | 0.0335 | 24% |
| Ga–Ga | 2.826 | 1 | 0.0040 | 0.0063 | 0.0110 | 0.0161 | 0.0238 | 0.0316 | 29% |
| Ga–Ga | 2.826 | 2 | 0.0042 | 0.0067 | 0.0118 | 0.0173 | 0.0256 | 0.0340 | 40% |
| Ga–Ga | 2.833 | 2 | 0.0043 | 0.0072 | 0.0129 | 0.0188 | 0.0279 | 0.0371 | 41% |
| Ga–Ga | 2.840 | 1 | 0.0034 | 0.0049 | 0.0082 | 0.0118 | 0.0174 | 0.0230 | 39% |
| Ga–Ga | 2.842 | 2 | 0.0047 | 0.0083 | 0.0150 | 0.0220 | 0.0327 | 0.0434 | 41% |
| Ga–Ga | 2.849 | 1 | 0.0038 | 0.0068 | 0.0119 | 0.0174 | 0.0259 | 0.0343 | 20% |
| Ga–Ga | 2.852 | 2 | 0.0045 | 0.0076 | 0.0136 | 0.0200 | 0.0296 | 0.0393 | 39% |
| Ga–Ga | 2.859 | 2 | 0.0033 | 0.0048 | 0.0080 | 0.0115 | 0.0170 | 0.0225 | 32% |
| Ga–Ga | 2.961 | 2 | 0.0035 | 0.0054 | 0.0093 | 0.0135 | 0.0199 | 0.0263 | 17% |
| Ga–Ga | 2.997 | 1 | 0.0045 | 0.0089 | 0.0161 | 0.0237 | 0.0352 | 0.0468 | 11% |
| Ga–Ga | 3.076 | 1 | 0.0040 | 0.0064 | 0.0112 | 0.0164 | 0.0242 | 0.0322 | 13% |
| Ga–Ga | 3.178 | 1 | 0.0038 | 0.0068 | 0.0120 | 0.0176 | 0.0260 | 0.0346 | 3% |
| Ga–Ga | 3.189 | 1 | 0.0042 | 0.0071 | 0.0127 | 0.0185 | 0.0275 | 0.0365 | 18% |
| Ga–Ga | 3.282 | 1 | 0.0039 | 0.0068 | 0.0120 | 0.0175 | 0.0260 | 0.0345 | 14% |
| Ga–Ga | 3.322 | 1 | 0.0036 | 0.0056 | 0.0097 | 0.0140 | 0.0207 | 0.0275 | 15% |
| Ba–Ga | 3.145 | 1 | 0.0024 | 0.0032 | 0.0052 | 0.0075 | 0.0110 | 0.0145 | 52% |
| Ba–Ga | 3.239 | 1 | 0.0026 | 0.0037 | 0.0062 | 0.0089 | 0.0131 | 0.0174 | 45% |
| Ba–Ga | 3.247 | 1 | 0.0024 | 0.0033 | 0.0054 | 0.0078 | 0.0115 | 0.0152 | 45% |
| Ba–Ga | 3.274 | 2 | 0.0028 | 0.0040 | 0.0069 | 0.0099 | 0.0147 | 0.0195 | 48% |
| Ba–Ga | 3.365 | 2 | 0.0030 | 0.0047 | 0.0082 | 0.0119 | 0.0176 | 0.0233 | 42% |
| Ba–Ga | 3.388 | 1 | 0.0030 | 0.0047 | 0.0082 | 0.0119 | 0.0176 | 0.0234 | 35% |
| Ba–Ga | 3.404 | 2 | 0.0034 | 0.0056 | 0.0100 | 0.0146 | 0.0217 | 0.0288 | 43% |
| Ba–Ga | 3.409 | 2 | 0.0031 | 0.0048 | 0.0084 | 0.0122 | 0.0181 | 0.0240 | 39% |
| Ba–Ga | 3.418 | 1 | 0.0031 | 0.0050 | 0.0087 | 0.0127 | 0.0188 | 0.0249 | 35% |
| Ba–Ga | 3.419 | 2 | 0.0033 | 0.0053 | 0.0094 | 0.0138 | 0.0204 | 0.0271 | 32% |
| Ba–Ga | 3.421 | 2 | 0.0030 | 0.0046 | 0.0079 | 0.0115 | 0.0170 | 0.0226 | 35% |
| Ba–Ga | 3.429 | 1 | 0.0032 | 0.0051 | 0.0089 | 0.0130 | 0.0193 | 0.0257 | 36% |
| Ba–Ga | 3.430 | 2 | 0.0033 | 0.0054 | 0.0096 | 0.0141 | 0.0209 | 0.0278 | 36% |
| Ba–Ga | 3.434 | 1 | 0.0034 | 0.0057 | 0.0102 | 0.0149 | 0.0221 | 0.0294 | 37% |
| Ba–Ga | 3.437 | 1 | 0.0034 | 0.0055 | 0.0099 | 0.0144 | 0.0214 | 0.0284 | 37% |
| Ba–Ga | 3.439 | 2 | 0.0034 | 0.0057 | 0.0101 | 0.0148 | 0.0220 | 0.0293 | 35% |
| Ba–Ga | 3.441 | 1 | 0.0032 | 0.0050 | 0.0089 | 0.0130 | 0.0192 | 0.0255 | 33% |
| Ba–Ga | 3.449 | 1 | 0.0034 | 0.0057 | 0.0102 | 0.0149 | 0.0221 | 0.0293 | 35% |
| Ba–Ga | 3.450 | 2 | 0.0030 | 0.0046 | 0.0079 | 0.0116 | 0.0171 | 0.0227 | 33% |
| Ba–Ga | 3.451 | 2 | 0.0034 | 0.0056 | 0.0100 | 0.0147 | 0.0218 | 0.0289 | 34% |
| Ba–Ga | 3.452 | 1 | 0.0034 | 0.0057 | 0.0103 | 0.0150 | 0.0223 | 0.0296 | 36% |
| Ba–Ga | 3.455 | 2 | 0.0030 | 0.0047 | 0.0082 | 0.0120 | 0.0177 | 0.0236 | 34% |
| Ba–Ga | 3.463 | 2 | 0.0033 | 0.0055 | 0.0098 | 0.0143 | 0.0212 | 0.0282 | 36% |
| Ba–Ga | 3.465 | 2 | 0.0034 | 0.0058 | 0.0103 | 0.0152 | 0.0225 | 0.0299 | 33% |
| Ba–Ga | 3.483 | 2 | 0.0031 | 0.0049 | 0.0085 | 0.0124 | 0.0184 | 0.0244 | 34% |
| Ba–Ga | 3.484 | 2 | 0.0034 | 0.0056 | 0.0099 | 0.0145 | 0.0216 | 0.0287 | 38% |
| Ba–Ga | 3.505 | 2 | 0.0034 | 0.0055 | 0.0098 | 0.0143 | 0.0212 | 0.0281 | 30% |
| Ba–Ga | 3.509 | 2 | 0.0035 | 0.0059 | 0.0105 | 0.0154 | 0.0228 | 0.0304 | 31% |
| Ba–Ga | 3.516 | 2 | 0.0037 | 0.0067 | 0.0122 | 0.0180 | 0.0268 | 0.0356 | 24% |
| Ba–Ga | 3.531 | 2 | 0.0034 | 0.0058 | 0.0103 | 0.0151 | 0.0224 | 0.0298 | 29% |
| Ba–Ga | 3.540 | 2 | 0.0035 | 0.0058 | 0.0104 | 0.0152 | 0.0226 | 0.0300 | 30% |
| Ba–Ga | 3.554 | 2 | 0.0034 | 0.0057 | 0.0101 | 0.0148 | 0.0219 | 0.0291 | 27% |
| Ba–Ga | 3.560 | 2 | 0.0039 | 0.0071 | 0.0130 | 0.0191 | 0.0284 | 0.0378 | 32% |
| Ba–Ga | 3.562 | 2 | 0.0033 | 0.0054 | 0.0096 | 0.0140 | 0.0208 | 0.0276 | 25% |
| Ba–Ga | 3.570 | 2 | 0.0036 | 0.0061 | 0.0109 | 0.0160 | 0.0237 | 0.0315 | 28% |
| Ba–Ga | 3.571 | 2 | 0.0037 | 0.0068 | 0.0123 | 0.0181 | 0.0269 | 0.0357 | 30% |
| Ba–Ga | 3.575 | 2 | 0.0037 | 0.0066 | 0.0119 | 0.0175 | 0.0260 | 0.0346 | 23% |
| Ba–Ga | 3.591 | 2 | 0.0037 | 0.0067 | 0.0121 | 0.0178 | 0.0265 | 0.0352 | 30% |
| Ba–Ga | 3.592 | 2 | 0.0036 | 0.0060 | 0.0109 | 0.0159 | 0.0236 | 0.0314 | 26% |
| Ba–Ga | 3.604 | 2 | 0.0038 | 0.0071 | 0.0129 | 0.0190 | 0.0283 | 0.0376 | 28% |
| Ba–Ga | 3.606 | 2 | 0.0037 | 0.0067 | 0.0121 | 0.0178 | 0.0265 | 0.0352 | 27% |
| Ba–Ga | 3.621 | 2 | 0.0034 | 0.0060 | 0.0107 | 0.0157 | 0.0233 | 0.0309 | 24% |
| Ta–Ga | 2.630 | 1 | 0.0017 | 0.0019 | 0.0028 | 0.0039 | 0.0057 | 0.0074 | 64% |
| Ta–Ga | 2.650 | 1 | 0.0015 | 0.0017 | 0.0025 | 0.0035 | 0.0050 | 0.0065 | 57% |
| Ta–Ga | 2.659 | 1 | 0.0017 | 0.0020 | 0.0030 | 0.0041 | 0.0059 | 0.0078 | 60% |
| Ta–Ga | 2.666 | 1 | 0.0017 | 0.0020 | 0.0029 | 0.0040 | 0.0058 | 0.0077 | 70% |
| Ta–Ga | 2.669 | 2 | 0.0018 | 0.0021 | 0.0032 | 0.0045 | 0.0065 | 0.0086 | 65% |
| Ta–Ga | 2.678 | 1 | 0.0017 | 0.0021 | 0.0031 | 0.0043 | 0.0063 | 0.0083 | 68% |
| Ta–Ga | 2.682 | 1 | 0.0015 | 0.0018 | 0.0026 | 0.0036 | 0.0052 | 0.0068 | 55% |
| Ta–Ga | 2.691 | 1 | 0.0017 | 0.0020 | 0.0030 | 0.0041 | 0.0060 | 0.0078 | 58% |
| Ta–Ga | 2.716 | 1 | 0.0018 | 0.0022 | 0.0034 | 0.0047 | 0.0069 | 0.0091 | 62% |
| Ta–Ga | 2.723 | 1 | 0.0017 | 0.0021 | 0.0032 | 0.0045 | 0.0065 | 0.0086 | 55% |
| Ta–Ga | 2.737 | 2 | 0.0018 | 0.0023 | 0.0035 | 0.0050 | 0.0072 | 0.0095 | 62% |
| Ta–Ga | 2.747 | 2 | 0.0020 | 0.0026 | 0.0040 | 0.0058 | 0.0084 | 0.0111 | 62% |
| Ta–Ga | 2.756 | 2 | 0.0021 | 0.0028 | 0.0045 | 0.0064 | 0.0094 | 0.0125 | 55% |
| Ta–Ga | 2.766 | 1 | 0.0019 | 0.0024 | 0.0039 | 0.0055 | 0.0080 | 0.0105 | 52% |
| Ta–Ga | 2.781 | 1 | 0.0020 | 0.0028 | 0.0045 | 0.0064 | 0.0094 | 0.0125 | 48% |
| Ta–Ga | 2.794 | 1 | 0.0023 | 0.0031 | 0.0051 | 0.0074 | 0.0109 | 0.0144 | 55% |
| Ta–Ga | 2.803 | 2 | 0.0023 | 0.0031 | 0.0052 | 0.0075 | 0.0110 | 0.0145 | 58% |
| Ta–Ga | 2.805 | 2 | 0.0023 | 0.0032 | 0.0053 | 0.0076 | 0.0113 | 0.0149 | 49% |
| Ta–Ga | 2.805 | 2 | 0.0019 | 0.0025 | 0.0040 | 0.0056 | 0.0082 | 0.0109 | 50% |
| Ta–Ga | 2.811 | 2 | 0.0018 | 0.0022 | 0.0034 | 0.0047 | 0.0069 | 0.0091 | 47% |
| Ta–Ga | 2.814 | 2 | 0.0023 | 0.0031 | 0.0051 | 0.0073 | 0.0107 | 0.0142 | 49% |
| Ta–Ga | 2.814 | 2 | 0.0018 | 0.0022 | 0.0033 | 0.0047 | 0.0068 | 0.0090 | 47% |
| Ta–Ga | 2.818 | 2 | 0.0020 | 0.0028 | 0.0046 | 0.0065 | 0.0096 | 0.0126 | 53% |
| Ta–Ga | 2.824 | 1 | 0.0020 | 0.0026 | 0.0041 | 0.0059 | 0.0086 | 0.0114 | 45% |
| Ta–Ga | 2.825 | 1 | 0.0021 | 0.0028 | 0.0044 | 0.0064 | 0.0093 | 0.0123 | 55% |
| Ta–Ga | 2.853 | 1 | 0.0025 | 0.0036 | 0.0060 | 0.0087 | 0.0128 | 0.0170 | 36% |
| Ta–Ga | 2.856 | 2 | 0.0020 | 0.0027 | 0.0043 | 0.0062 | 0.0091 | 0.0120 | 45% |
| Ta–Ga | 2.860 | 1 | 0.0022 | 0.0029 | 0.0047 | 0.0067 | 0.0098 | 0.0130 | 49% |
| Ta–Ga | 2.871 | 2 | 0.0024 | 0.0034 | 0.0058 | 0.0084 | 0.0123 | 0.0163 | 39% |
| Ta–Ga | 2.918 | 1 | 0.0028 | 0.0047 | 0.0082 | 0.0120 | 0.0178 | 0.0237 | 36% |
| Ta–Ga | 2.925 | 2 | 0.0022 | 0.0031 | 0.0051 | 0.0074 | 0.0108 | 0.0143 | 40% |
| Ta–Ga | 2.925 | 2 | 0.0025 | 0.0036 | 0.0061 | 0.0088 | 0.0130 | 0.0172 | 48% |
| Ta–Ga | 2.969 | 1 | 0.0028 | 0.0044 | 0.0077 | 0.0112 | 0.0166 | 0.0220 | 23% |
| Ta–Ga | 2.975 | 1 | 0.0024 | 0.0036 | 0.0061 | 0.0088 | 0.0129 | 0.0171 | 37% |
| Ta–Ga | 3.022 | 1 | 0.0033 | 0.0059 | 0.0107 | 0.0157 | 0.0233 | 0.0309 | 27% |
| Ta–Ga | 3.045 | 1 | 0.0028 | 0.0046 | 0.0080 | 0.0117 | 0.0173 | 0.0230 | 30% |
| Ta–Ga | 3.122 | 1 | 0.0028 | 0.0047 | 0.0083 | 0.0121 | 0.0179 | 0.0238 | 13% |
| Ta–Ga | 3.366 | 1 | 0.0032 | 0.0058 | 0.0105 | 0.0154 | 0.0229 | 0.0304 | 6% |
| Ba–Ta | 3.604 | 1 | 0.0022 | 0.0038 | 0.0069 | 0.0102 | 0.0151 | 0.0201 | 32% |
| Ta–Ta | 2.785 | 1 | 0.0013 | 0.0019 | 0.0031 | 0.0045 | 0.0066 | 0.0087 | 58% |
| Ta–Ta | 2.787 | 2 | 0.0012 | 0.0017 | 0.0028 | 0.0040 | 0.0059 | 0.0078 | 60% |
| Ta–Ta | 2.787 | 1 | 0.0013 | 0.0018 | 0.0030 | 0.0043 | 0.0063 | 0.0083 | 56% |
| Ta–Ta | 2.788 | 1 | 0.0014 | 0.0019 | 0.0032 | 0.0045 | 0.0067 | 0.0089 | 55% |
| Ta–Ta | 2.792 | 2 | 0.0013 | 0.0017 | 0.0028 | 0.0040 | 0.0059 | 0.0078 | 60% |
| Ta–Ta | 2.838 | 1 | 0.0015 | 0.0021 | 0.0036 | 0.0052 | 0.0077 | 0.0102 | 56% |
| Ta–Ta | 2.846 | 1 | 0.0012 | 0.0017 | 0.0028 | 0.0040 | 0.0059 | 0.0078 | 51% |
| Ta–Ta | 2.860 | 1 | 0.0013 | 0.0018 | 0.0030 | 0.0043 | 0.0063 | 0.0083 | 50% |
| Ta–Ta | 2.865 | 2 | 0.0013 | 0.0018 | 0.0030 | 0.0043 | 0.0064 | 0.0084 | 52% |
| Ta–Ta | 2.869 | 2 | 0.0013 | 0.0019 | 0.0032 | 0.0046 | 0.0068 | 0.0090 | 51% |
| Ta–Ta | 3.185 | 1 | 0.0016 | 0.0027 | 0.0048 | 0.0070 | 0.0104 | 0.0138 | 33% |
| Ta–Ta | 3.280 | 1 | 0.0016 | 0.0028 | 0.0049 | 0.0072 | 0.0107 | 0.0142 | 33% |
| Ta–Ta | 3.345 | 2 | 0.0016 | 0.0026 | 0.0046 | 0.0067 | 0.0099 | 0.0131 | 32% |
| Ta–Ta | 3.352 | 2 | 0.0017 | 0.0029 | 0.0053 | 0.0077 | 0.0115 | 0.0153 | 28% |
| Ta–Ta | 3.446 | 2 | 0.0017 | 0.0031 | 0.0056 | 0.0082 | 0.0122 | 0.0162 | 18% |
| Ta–Ta | 3.458 | 1 | 0.0015 | 0.0024 | 0.0042 | 0.0061 | 0.0091 | 0.0120 | 42% |
| Ta–Ta | 3.478 | 2 | 0.0017 | 0.0030 | 0.0055 | 0.0080 | 0.0119 | 0.0159 | 22% |
| Ta–Ta | 3.478 | 1 | 0.0015 | 0.0024 | 0.0042 | 0.0061 | 0.0090 | 0.0120 | 38% |

Where a shell is narrow, a measurement sees its thermal σ² and the static variance of its lengths added together. By kind, and split at any gap of over 0.2 Å, these are:

| Pair | Contacts in the primitive cell | Mean length (Å) | Static variance (Å²) | Thermal σ² at 20 K (Å²) | At 300 K | Range of lengths (Å) | Range of σ² at 300 K |
| --- | --- | --- | --- | --- | --- | --- | --- |
| Ga–Ga | 62 | 2.790 | 0.0237 | 0.0035 | 0.0132 | 2.593 to 3.322 | 0.0071 to 0.0237 |
| Ba–Ga | 73 | 3.478 | 0.0091 | 0.0033 | 0.0145 | 3.145 to 3.621 | 0.0075 to 0.0191 |
| Ta–Ga from 2.63 Å | 52 | 2.811 | 0.0109 | 0.0021 | 0.0067 | 2.630 to 3.122 | 0.0035 to 0.0157 |
| Ta–Ga from 3.37 Å | 1 | 3.366 | 0.0000 | 0.0032 | 0.0154 | 3.366 to 3.366 | 0.0154 to 0.0154 |
| Ba–Ta | 1 | 3.604 | 0.0000 | 0.0022 | 0.0102 | 3.604 to 3.604 | 0.0102 to 0.0102 |
| Ta–Ta from 2.79 Å | 14 | 2.824 | 0.0013 | 0.0013 | 0.0043 | 2.785 to 2.869 | 0.0040 to 0.0052 |
| Ta–Ta from 3.19 Å | 12 | 3.387 | 0.0079 | 0.0016 | 0.0073 | 3.185 to 3.478 | 0.0061 to 0.0082 |

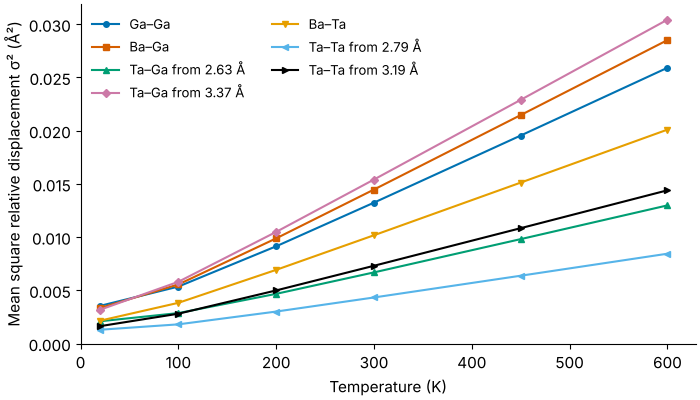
The mean σ² of each kind of near contact in F1-6. A stiff bond has a small value that rises slowly.

#### Pair distribution

Every pair within 13.5 Å adds a Gaussian of variance σ² at its distance. With ρᵢⱼ(r) the pairs of two elements per Å and per atom, each counted from both of its atoms, ρ the atoms per Å³ and w an element's weight, G(r) = Σ wᵢ·wⱼ·ρᵢⱼ(r)/(⟨w⟩²·r) − 4πr·ρ. Here ρ = 1/21.701. For X-rays w is taken as the atomic number, and for neutrons it is the natural element's scattering length in pymatgen's table. At 300 K, in 1/Å²:

| r (Å) | X-rays | neutrons |
| --- | --- | --- |
| 1.20 | −0.69 | −0.69 |
| 1.30 | −0.75 | −0.75 |
| 1.40 | −0.81 | −0.81 |
| 1.50 | −0.87 | −0.87 |
| 1.60 | −0.93 | −0.93 |
| 1.70 | −0.98 | −0.98 |
| 1.80 | −1.04 | −1.04 |
| 1.90 | −1.10 | −1.10 |
| 2.00 | −1.16 | −1.16 |
| 2.10 | −1.22 | −1.22 |
| 2.20 | −1.27 | −1.27 |
| 2.30 | −1.33 | −1.33 |
| 2.40 | −1.35 | −1.31 |
| 2.50 | −1.06 | −0.70 |
| 2.60 | 0.62 | 1.70 |
| 2.70 | 3.93 | 4.67 |
| 2.80 | 6.81 | 5.48 |
| 2.90 | 3.51 | 2.69 |
| 3.00 | −0.18 | −0.03 |
| 3.10 | −0.93 | −0.89 |
| 3.20 | −0.50 | −0.80 |
| 3.30 | 0.76 | −0.09 |
| 3.40 | 2.10 | 0.79 |
| 3.50 | 1.97 | 0.88 |
| 3.60 | 0.41 | 0.05 |
| 3.70 | −0.85 | −0.77 |
| 3.80 | −1.44 | −1.22 |
| 3.90 | −1.51 | −1.39 |
| 4.00 | −1.28 | −1.46 |
| 4.10 | −1.20 | −1.49 |
| 4.20 | −1.14 | −1.24 |
| 4.30 | −0.19 | −0.35 |
| 4.40 | 1.21 | 0.61 |
| 4.50 | 0.74 | 0.46 |
| 4.60 | 0.01 | 0.38 |
| 4.70 | 0.18 | 0.71 |
| 4.80 | 0.93 | 0.77 |
| 4.90 | 0.48 | 0.28 |
| 5.00 | −0.13 | 0.17 |
| 5.10 | 0.80 | 1.12 |
| 5.20 | 2.15 | 1.96 |
| 5.30 | 1.80 | 1.40 |
| 5.40 | 0.84 | 0.57 |
| 5.50 | 0.88 | 0.36 |
| 5.60 | 0.99 | 0.10 |
| 5.70 | 0.07 | −0.61 |
| 5.80 | −0.78 | −1.17 |
| 5.90 | −0.99 | −1.31 |
| 6.00 | −0.99 | −1.24 |
| 6.10 | −0.95 | −1.03 |
| 6.20 | −0.76 | −0.69 |
| 6.30 | −0.36 | −0.31 |
| 6.40 | −0.10 | −0.12 |
| 6.50 | −0.17 | −0.31 |
| 6.60 | −0.67 | −0.66 |
| 6.70 | −0.67 | −0.33 |
| 6.80 | 0.71 | 0.97 |
| 6.90 | 1.90 | 1.90 |
| 7.00 | 2.00 | 2.08 |
| 7.10 | 2.12 | 2.24 |
| 7.20 | 1.53 | 1.79 |
| 7.30 | 0.74 | 0.96 |
| 7.40 | 0.59 | 0.40 |
| 7.50 | 0.36 | 0.01 |
| 7.60 | −0.15 | −0.38 |
| 7.70 | −0.73 | −0.82 |
| 7.80 | −0.69 | −0.95 |
| 7.90 | −0.07 | −0.76 |
| 8.00 | 0.09 | −0.59 |

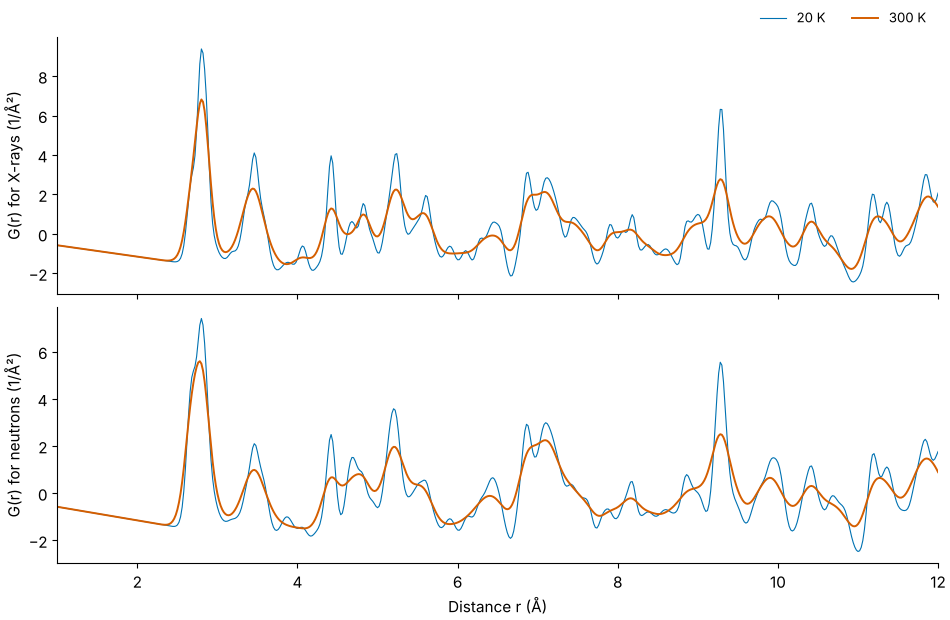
The reduced pair distribution function of F1-6 at 20 and 300 K, weighted for X-rays and for neutrons. The peaks' widths come from harmonic vibration alone, with no instrument's blur.

#### Kinetic energies and isotopes

An atom's kinetic energy K is half of its share of every mode's energy, and its mean force constant is its mass times its mean square angular frequency. K exceeds the classical 3kT/2 by an amount that, when hot, goes as the force constant over the mass, so among one element's sites the stiffest draws the heavy isotopes most. Modes too soft to count elsewhere are given their classical energy here. For a nominal isotope one unit heavier than the element's mean mass m, whether or not it has one, ln β = (K/kT − 3/2)/(m + 1), to first order in the mass. For the first site below at 300 K that is (40.319/25.852 − 1.5)/(69.72 + 1) = 0.84×10⁻³. Between two phases at equilibrium the difference of their 1000 ln β is the vibrational part of the fractionation, per thousand. In the heaviest elements the nucleus's size matters more.

| Element | Atoms | Nearest neighbour (Å) | K at 20 K (meV) | K at 300 K | K at 600 K | Force constant (N/m) | 1000 ln β at 300 K | At 600 K |
| --- | --- | --- | --- | --- | --- | --- | --- | --- |
| Ga | 1 | 2.712 | 12.771 | 40.319 | 78.333 | 86 | 0.84 | 0.21 |
| Ga | 1 | 2.615 | 10.753 | 39.939 | 78.141 | 65 | 0.64 | 0.16 |
| Ga | 1 | 2.660 | 11.356 | 40.001 | 78.171 | 68 | 0.67 | 0.17 |
| Ga | 1 | 2.728 | 10.310 | 39.783 | 78.061 | 56 | 0.55 | 0.14 |
| Ga | 1 | 2.654 | 15.050 | 40.898 | 78.627 | 119 | 1.16 | 0.29 |
| Ga | 1 | 2.646 | 12.569 | 40.279 | 78.313 | 84 | 0.82 | 0.21 |
| Ga | 1 | 2.669 | 14.344 | 40.733 | 78.544 | 110 | 1.07 | 0.27 |
| Ga | 1 | 2.754 | 10.400 | 39.858 | 78.100 | 60 | 0.59 | 0.15 |
| Ga | 1 | 2.593 | 10.523 | 39.914 | 78.128 | 63 | 0.62 | 0.16 |
| Ga | 1 | 2.684 | 11.081 | 39.935 | 78.138 | 64 | 0.63 | 0.16 |
| Ga | 1 | 2.615 | 10.710 | 39.925 | 78.133 | 64 | 0.63 | 0.16 |
| Ga | 1 | 2.654 | 12.391 | 40.186 | 78.265 | 79 | 0.77 | 0.19 |
| Ga | 1 | 2.649 | 12.739 | 40.277 | 78.311 | 84 | 0.82 | 0.21 |
| Ga | 1 | 2.678 | 18.150 | 41.782 | 79.079 | 169 | 1.64 | 0.42 |
| Ga | 1 | 2.644 | 11.086 | 39.969 | 78.155 | 66 | 0.65 | 0.16 |
| Ga | 1 | 2.659 | 14.503 | 40.823 | 78.590 | 115 | 1.12 | 0.28 |
| Ga | 1 | 2.660 | 10.828 | 39.918 | 78.130 | 64 | 0.62 | 0.16 |
| Ga | 1 | 2.636 | 11.395 | 40.013 | 78.178 | 69 | 0.68 | 0.17 |
| Ga | 1 | 2.593 | 10.710 | 39.945 | 78.144 | 65 | 0.64 | 0.16 |
| Ga | 1 | 2.649 | 13.227 | 40.388 | 78.368 | 90 | 0.88 | 0.22 |
| Ga | 1 | 2.630 | 13.810 | 40.558 | 78.454 | 100 | 0.97 | 0.25 |
| Ga | 1 | 2.646 | 11.522 | 40.057 | 78.200 | 71 | 0.70 | 0.18 |
| Ga | 1 | 2.660 | 10.707 | 39.893 | 78.117 | 62 | 0.61 | 0.15 |
| Ga | 1 | 2.636 | 11.425 | 40.025 | 78.184 | 70 | 0.68 | 0.17 |
| Ga | 1 | 2.660 | 11.256 | 39.986 | 78.164 | 67 | 0.66 | 0.17 |
| Ga | 1 | 2.650 | 18.151 | 41.762 | 79.068 | 168 | 1.63 | 0.41 |
| Ba | 1 | 3.239 | 9.140 | 39.544 | 77.940 | 84 | 0.21 | 0.05 |
| Ba | 1 | 3.430 | 7.565 | 39.299 | 77.817 | 57 | 0.15 | 0.04 |
| Ba | 1 | 3.145 | 9.202 | 39.578 | 77.958 | 88 | 0.22 | 0.06 |
| Ba | 1 | 3.437 | 7.454 | 39.282 | 77.809 | 55 | 0.14 | 0.04 |
| Ba | 1 | 3.404 | 7.834 | 39.347 | 77.841 | 62 | 0.16 | 0.04 |
| Ba | 1 | 3.274 | 8.801 | 39.495 | 77.916 | 79 | 0.20 | 0.05 |
| Ta | 1 | 2.666 | 12.055 | 40.233 | 78.290 | 211 | 0.31 | 0.08 |
| Ta | 1 | 2.691 | 11.851 | 40.126 | 78.235 | 195 | 0.29 | 0.07 |
| Ta | 1 | 2.659 | 12.262 | 40.232 | 78.289 | 211 | 0.31 | 0.08 |
| Ta | 1 | 2.682 | 13.585 | 40.513 | 78.431 | 252 | 0.37 | 0.09 |
| Ta | 1 | 2.723 | 12.103 | 40.177 | 78.261 | 203 | 0.30 | 0.07 |
| Ta | 1 | 2.630 | 11.248 | 40.040 | 78.192 | 183 | 0.27 | 0.07 |
| Ta | 1 | 2.766 | 10.526 | 39.870 | 78.106 | 158 | 0.23 | 0.06 |
| Ta | 1 | 2.650 | 12.953 | 40.366 | 78.357 | 230 | 0.34 | 0.09 |

### Limits

The motion is harmonic, so the peaks are symmetric. These values have no error bar of their own.

## Optical properties of Ba3Ta4Ga13 in polymorph F1-6

It is one ordered structure, in space group Cm.

#### Set-up

The cell has 40 atoms, and these vectors in Å, which fix the axes x, y and z and all fractional coordinates: a₁ = (0.0000, 4.4115, 0.0000); a₂ = (-1.2242, 0.0000, 8.0512); a₃ = (24.1018, -2.2057, -0.0072). The ground state is that of r²SCAN+rVV10 in VASP, at 600 eV on an 8×4×2 mesh, with 502 valence electrons.

```
       N       E                     dE             d eps       ncg     rms          rms(c)
DAV:   1    -0.868540698850E+03   -0.86854E+03   -0.39331E-04 23055   0.474E-02    0.111E-01
DAV:   2    -0.868541198409E+03   -0.49956E-03   -0.39723E-03 20220   0.358E-01    0.121E-01
DAV:   3    -0.868540648743E+03    0.54967E-03   -0.31361E-03 20250   0.313E-01    0.116E-01
DAV:   4    -0.868540700392E+03   -0.51650E-04   -0.70949E-05 18210   0.419E-02    0.128E-01
DAV:   5    -0.868540797722E+03   -0.97330E-04   -0.16743E-04 16875   0.646E-02    0.119E-01
DAV:   6    -0.868540692707E+03    0.10501E-03   -0.93619E-04 17820   0.161E-01    0.708E-02
DAV:   7    -0.868540702562E+03   -0.98550E-05   -0.91049E-05 16695   0.679E-02
   1 F= -.86854070E+03 E0= -.86850062E+03  d E =-.801613E-01
```

Its density was then held while many empty bands were found on other meshes. ε₂ is the sum of the squared dipoles of all the vertical transitions at each energy, broadened by Gaussians of 0.2 eV, and ε₁ follows from it by the Kramers–Kronig relation. This treats electrons and holes as independent, so it has no excitons, no local fields and no transitions that need a phonon. These are the optical run's main settings.

```
ENCUT = 600
NBANDS = 494
ISMEAR = 0
SIGMA = 0.2
METAGGA = R2SCAN
LUSE_VDW = True
BPARAM = 11.95
CPARAM = 0.0093
ICHARG = 11
LOPTICS = True
OMEGAMAX = 120
NEDOS = 12001
CSHIFT = 0.01
```

#### Convergence

Bands cross the Fermi level, so there is no gap, and the free electrons screen light with a plasma energy ωp, which their velocities at the Fermi level set. The run has no spin. Magnetic order or a larger cell, which it doesn't allow, could open a gap. A run is complete up to its top band's lowest level, measured from the Fermi level, and VASP rounds the number of bands up to suit its processors.

On the 2×2×2 mesh VASP gives this tensor of ωp², in eV²:

```
 plasma frequency squared (from intraband transitions)
       0.000      -0.000       0.000
      -0.000       0.000      -0.000
       0.000      -0.000       0.000
```

On the 3×2×2 mesh VASP gives this tensor of ωp², in eV²:

```
 plasma frequency squared (from intraband transitions)
       0.511      -0.000       0.149
      -0.000       4.638      -0.000
       0.149      -0.000       0.244
```

On the 4×2×2 mesh VASP gives this tensor of ωp², in eV²:

```
 plasma frequency squared (from intraband transitions)
       0.243       0.000      -0.151
       0.000       8.234      -0.000
      -0.151      -0.000       0.534
```

| Mesh | Distinct points | Bands | Complete to (eV) | ωp² along x (eV²) | Along y | Along z |
| --- | --- | --- | --- | --- | --- | --- |
| 2×2×2 | 6 | 500 | 15.52 | 0.00 | 0.00 | 0.00 |
| 3×2×2 | 8 | 510 | 16.24 | 0.51 | 4.64 | 0.24 |
| 4×2×2 | 10 | 540 | 18.07 | 0.24 | 8.23 | 0.53 |

A metal's sums are rough, so the meshes are averaged. Symmetry cancels the velocity at every point of the 2×2×2 mesh, so its ωp² is left out of the mean, and it takes the others'. The free electrons add −ωp² / (ω (ω + iγ)) to the tensor, with an assumed damping γ of 0.1 eV. VASP's mean ωp² is 2.401 eV², whose root is 1.55 eV. That is rough, and its filling is smeared by 0.2 eV. The calculation of the carriers, which interpolates the bands to a far denser mesh, gave principal plasma energies of 0.662, 1.253 and 2.409 eV. Those are used from here on, along their own axes: 0.662 eV along (0.99, 0.00, 0.16), 1.253 eV along (-0.16, 0.00, 0.99) and 2.409 eV along (0.00, 1.00, 0.00).

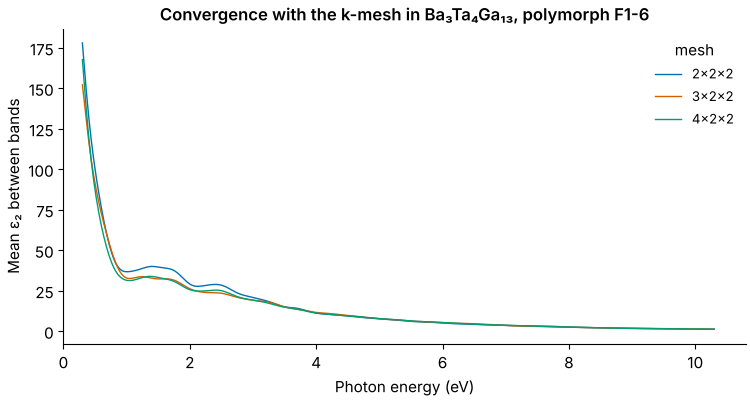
The mean ε₂ of transitions between bands on each k-mesh, as calculated, with no shift and no further smoothing.

#### The spectrum

 These are rows of VASP's imaginary part, every 0.1 eV and then every 0.5, on the 4×2×2 mesh, which has only the transitions between bands.

```
  frequency dependent IMAGINARY DIELECTRIC FUNCTION (independent particle, no local field effects) density-density
     E(ev)      X         Y         Z
    0.100000   72.300523  172.970043  218.097311
    0.200000   97.664911  231.594175  279.906494
    0.300000   85.734405  195.786975  221.681447
    0.400000   67.231282  141.067526  151.947182
    0.500000   53.835574   98.672454  109.042790
    0.600000   44.422387   68.710132   82.514634
    0.700000   37.392552   49.593354   61.524563
    0.800000   32.738476   39.355777   44.991587
    0.900000   30.359728   34.297979   35.715506
    1.000000   29.054849   31.744298   33.520162
    1.100000   28.153198   31.537429   34.749345
    1.200000   27.680036   33.852807   36.041341
    1.300000   26.932664   37.337589   36.499063
    1.400000   25.274283   39.715036   36.469507
    1.500000   23.440575   39.888079   36.246459
    1.600000   22.727440   38.666552   35.810180
    1.700000   23.291724   36.501814   34.632422
    1.800000   23.946656   32.959411   32.475409
    1.900000   23.714333   28.657336   30.137139
    2.000000   23.013736   25.231618   28.658433
    2.100000   22.742518   23.612339   28.147582
    2.200000   23.131058   23.305929   27.952870
    2.300000   23.878280   23.403422   27.974184
    2.400000   24.333773   23.533770   28.205200
    2.500000   23.993453   23.370984   27.699271
    2.600000   23.055667   22.263122   26.019986
    2.700000   22.048177   20.178185   24.168457
    2.800000   21.335842   18.013068   22.984022
    2.900000   21.088456   16.476680   22.053776
    3.000000   21.176859   15.574107   20.813950
    3.100000   20.988826   15.180092   19.434668
    3.200000   20.012006   15.200605   18.007970
    3.300000   18.544092   15.217057   16.381266
    3.400000   17.224210   14.755460   14.954771
    3.500000   16.227474   13.996579   14.262604
    3.600000   15.317595   13.394813   14.079804
    3.700000   14.319478   12.870820   13.696395
    3.800000   13.289922   12.241695   12.768359
    3.900000   12.396187   11.641227   11.627482
    4.000000   11.712164   11.104394   10.828027
    4.100000   11.158969   10.553918   10.578949
    4.200000   10.623621   10.070339   10.572261
    4.300000   10.121102    9.733771   10.377361
    4.400000    9.809279    9.464606    9.951471
    4.500000    9.737305    9.149108    9.527988
    4.600000    9.719546    8.753810    9.186805
    4.700000    9.587028    8.316952    8.812850
    4.800000    9.315595    7.923140    8.345647
    4.900000    8.899266    7.626433    7.862935
    5.000000    8.395232    7.405429    7.490977
    5.100000    7.953850    7.242763    7.276564
    5.200000    7.610591    7.097829    7.114529
    5.300000    7.269058    6.856028    6.846676
    5.400000    6.930344    6.477804    6.455335
    5.500000    6.729942    6.040407    6.103518
    5.600000    6.719114    5.620573    5.918224
    5.700000    6.757039    5.284078    5.818293
    5.800000    6.674491    5.069797    5.668736
    5.900000    6.442640    4.914260    5.466724
    6.000000    6.139375    4.726622    5.272129
    6.100000    5.844863    4.518439    5.113724
    6.200000    5.586850    4.340722    4.976120
    6.300000    5.321381    4.192819    4.798516
    6.400000    4.995153    4.072317    4.556482
    6.500000    4.649720    3.995287    4.301297
    6.600000    4.386023    3.938300    4.087126
    6.700000    4.229731    3.839960    3.952622
    6.800000    4.114095    3.683337    3.898738
    6.900000    3.977581    3.532288    3.841204
    7.000000    3.817050    3.453441    3.703830
    7.100000    3.647905    3.443781    3.518617
    7.200000    3.455157    3.443767    3.347716
    7.300000    3.232784    3.398299    3.189472
    7.400000    3.028636    3.309079    3.023252
    7.500000    2.881267    3.222032    2.873256
    7.600000    2.771830    3.162017    2.770333
    7.700000    2.668251    3.103519    2.697612
    7.800000    2.566555    3.015632    2.609834
    7.900000    2.482597    2.899162    2.487777
    8.000000    2.419869    2.785811    2.362540
    8.100000    2.368407    2.698541    2.279479
    8.200000    2.315448    2.587528    2.248382
    8.300000    2.249704    2.400837    2.238848
    8.400000    2.175751    2.198085    2.198530
    8.500000    2.108596    2.061234    2.095731
    8.600000    2.055695    1.982445    1.951630
    8.700000    2.009153    1.906672    1.816096
    8.800000    1.950258    1.815652    1.728526
    8.900000    1.875418    1.736292    1.689622
    9.000000    1.805310    1.682089    1.667061
    9.100000    1.754152    1.636516    1.637077
    9.200000    1.718576    1.588007    1.602837
    9.300000    1.687035    1.541545    1.568817
    9.400000    1.643825    1.503349    1.524855
    9.500000    1.584167    1.470937    1.467122
    9.600000    1.521190    1.438195    1.412874
    9.700000    1.469529    1.403263    1.378062
    9.800000    1.427263    1.369028    1.354088
    9.900000    1.380419    1.342711    1.323910
   10.000000    1.328863    1.325945    1.285637
   10.100000    1.289026    1.308682    1.245087
   10.200000    1.270577    1.282723    1.203606
   10.300000    1.263956    1.246042    1.164310
   10.500000    1.214182    1.154643    1.104066
   11.000000    0.961029    1.090063    0.891427
   11.500000    0.914819    0.931727    0.769084
   12.000000    0.737098    0.796164    0.678109
   12.500000    0.613108    0.629122    0.619828
   13.000000    0.564540    0.593610    0.620219
   13.500000    0.633469    0.739324    0.637177
   14.000000    0.771726    0.710027    0.668863
   14.500000    0.731854    0.658809    0.687004
   15.000000    0.769871    0.804583    0.737211
   15.500000    0.751065    0.796937    0.741894
```

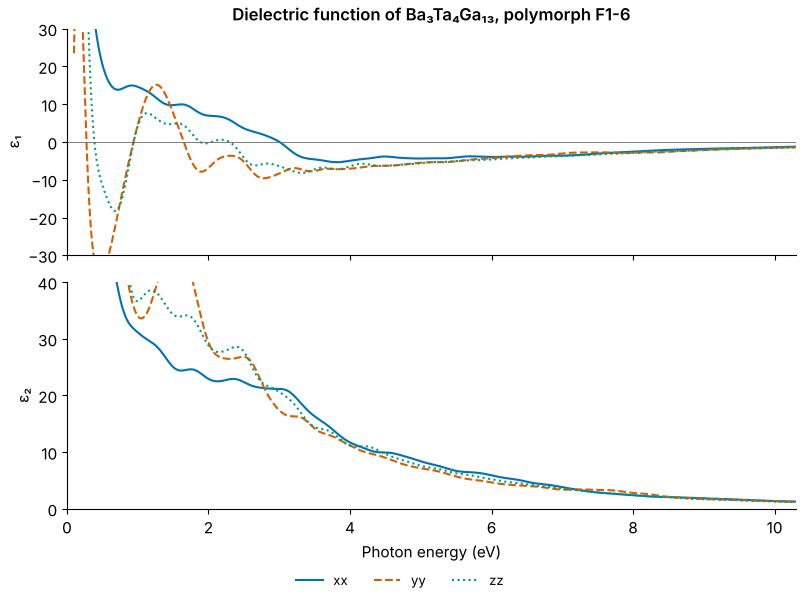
The real (top) and imaginary (bottom) diagonal parts of the dielectric tensor from independent transitions in r²SCAN+rVV10, with the free electrons' term. It is drawn from 0.1 eV, with the scales cut.

The table gives the tensor that results, in the axes above, each value as a mean over 0.02 eV. The complex index is n + ik = √ε, the absorption coefficient is α = 4πk/λ, and the reflectance face on is |(√ε − 1)/(√ε + 1)|². In the table n, k and α are those of the mean of the tensor's diagonal, and R is the mean over its three principal polarisations.

| Energy (eV) | ε₁ xx | ε₁ yy | ε₁ zz | ε₂ xx | ε₂ yy | ε₂ zz | n | k | α (1/µm) | R (%) |
| --- | --- | --- | --- | --- | --- | --- | --- | --- | --- | --- |
| 0.2 | 84.39 | 42.81 | 128.15 | 91.54 | 302.55 | 270.98 | 12.700 | 8.728 | 17.69 | 79.5 |
| 0.3 | 50.54 | -10.68 | 32.21 | 85.04 | 224.99 | 213.85 | 10.007 | 8.725 | 26.53 | 78.4 |
| 0.4 | 30.70 | -32.45 | -2.08 | 71.15 | 156.88 | 153.59 | 7.935 | 8.015 | 32.50 | 76.7 |
| 0.5 | 20.58 | -34.21 | -11.40 | 58.41 | 110.61 | 115.74 | 6.593 | 7.198 | 36.48 | 74.8 |
| 0.6 | 15.61 | -29.16 | -16.43 | 48.15 | 79.29 | 90.39 | 5.626 | 6.453 | 39.24 | 72.8 |
| 0.7 | 13.87 | -20.71 | -18.19 | 40.15 | 58.31 | 68.34 | 4.893 | 5.682 | 40.31 | 70.2 |
| 0.8 | 14.27 | -11.58 | -13.40 | 34.84 | 45.28 | 49.83 | 4.466 | 4.849 | 39.32 | 66.6 |
| 0.9 | 14.94 | -3.14 | -3.97 | 32.33 | 37.63 | 39.15 | 4.420 | 4.114 | 37.53 | 62.4 |
| 1.0 | 14.60 | 4.46 | 4.14 | 31.13 | 34.02 | 36.63 | 4.612 | 3.679 | 37.28 | 59.3 |
| 1.1 | 13.75 | 10.66 | 7.47 | 30.14 | 33.97 | 37.85 | 4.808 | 3.535 | 39.41 | 58.4 |
| 1.2 | 12.59 | 14.42 | 7.12 | 29.33 | 36.74 | 38.59 | 4.903 | 3.558 | 43.27 | 58.7 |
| 1.3 | 11.09 | 14.92 | 5.70 | 28.23 | 40.85 | 37.69 | 4.884 | 3.644 | 48.01 | 59.1 |
| 1.4 | 9.97 | 12.24 | 4.78 | 26.57 | 44.39 | 35.85 | 4.781 | 3.723 | 52.83 | 59.2 |
| 1.5 | 9.75 | 7.70 | 4.79 | 25.03 | 46.00 | 34.29 | 4.653 | 3.773 | 57.35 | 59.1 |
| 1.6 | 9.96 | 2.59 | 4.84 | 24.39 | 45.66 | 33.93 | 4.524 | 3.830 | 62.12 | 59.2 |
| 1.7 | 9.65 | -2.53 | 3.64 | 24.54 | 43.36 | 34.11 | 4.346 | 3.912 | 67.40 | 59.8 |
| 1.8 | 8.55 | -6.47 | 1.43 | 24.52 | 38.95 | 33.27 | 4.089 | 3.943 | 71.94 | 60.1 |
| 1.9 | 7.44 | -7.87 | -0.17 | 23.80 | 33.62 | 31.04 | 3.827 | 3.853 | 74.19 | 59.7 |
| 2.0 | 6.96 | -6.86 | -0.25 | 22.92 | 29.38 | 28.80 | 3.673 | 3.680 | 74.60 | 58.6 |
| 2.1 | 6.84 | -5.09 | 0.36 | 22.50 | 27.26 | 27.75 | 3.643 | 3.546 | 75.47 | 57.5 |
| 2.2 | 6.57 | -3.98 | 0.57 | 22.59 | 26.61 | 27.74 | 3.655 | 3.508 | 78.22 | 57.1 |
| 2.3 | 5.83 | -3.65 | -0.03 | 22.86 | 26.44 | 28.22 | 3.645 | 3.545 | 82.64 | 57.4 |
| 2.4 | 4.68 | -3.92 | -1.74 | 22.84 | 26.61 | 28.58 | 3.583 | 3.629 | 88.28 | 58.1 |
| 2.5 | 3.60 | -5.22 | -4.21 | 22.35 | 26.82 | 27.74 | 3.447 | 3.718 | 94.22 | 58.9 |
| 2.6 | 2.91 | -7.43 | -5.97 | 21.77 | 26.01 | 25.44 | 3.253 | 3.751 | 98.86 | 59.5 |
| 2.7 | 2.39 | -9.20 | -6.15 | 21.43 | 23.71 | 23.09 | 3.068 | 3.706 | 101.42 | 59.7 |
| 2.8 | 1.77 | -9.61 | -5.74 | 21.26 | 20.99 | 21.87 | 2.943 | 3.632 | 103.07 | 59.5 |
| 2.9 | 1.02 | -9.12 | -5.86 | 21.18 | 18.87 | 21.32 | 2.857 | 3.580 | 105.22 | 59.3 |
| 3.0 | 0.04 | -8.34 | -6.41 | 21.16 | 17.39 | 20.62 | 2.777 | 3.552 | 108.00 | 59.3 |
| 3.1 | -1.36 | -7.47 | -7.03 | 20.92 | 16.52 | 19.75 | 2.692 | 3.540 | 111.24 | 59.3 |
| 3.2 | -2.84 | -6.95 | -7.75 | 20.06 | 16.31 | 18.62 | 2.588 | 3.541 | 114.86 | 59.6 |
| 3.3 | -3.89 | -7.19 | -8.21 | 18.72 | 16.15 | 17.04 | 2.453 | 3.527 | 117.98 | 59.9 |
| 3.4 | -4.39 | -7.71 | -7.95 | 17.38 | 15.33 | 15.41 | 2.313 | 3.469 | 119.53 | 60.0 |
| 3.5 | -4.62 | -7.68 | -7.23 | 16.31 | 14.16 | 14.42 | 2.214 | 3.378 | 119.84 | 59.5 |
| 3.6 | -4.86 | -7.26 | -6.79 | 15.45 | 13.42 | 14.08 | 2.161 | 3.312 | 120.86 | 58.9 |
| 3.7 | -5.17 | -7.10 | -6.94 | 14.55 | 13.03 | 13.75 | 2.096 | 3.286 | 123.23 | 59.0 |
| 3.8 | -5.36 | -7.19 | -7.21 | 13.50 | 12.49 | 12.93 | 1.995 | 3.251 | 125.20 | 59.2 |
| 3.9 | -5.25 | -7.17 | -7.03 | 12.48 | 11.82 | 11.86 | 1.898 | 3.176 | 125.54 | 59.0 |
| 4.0 | -4.95 | -7.07 | -6.42 | 11.70 | 11.17 | 11.14 | 1.837 | 3.086 | 125.10 | 58.2 |
| 4.1 | -4.69 | -6.89 | -5.87 | 11.16 | 10.56 | 10.97 | 1.808 | 3.014 | 125.23 | 57.4 |
| 4.2 | -4.50 | -6.62 | -5.79 | 10.68 | 10.05 | 11.03 | 1.783 | 2.969 | 126.39 | 57.0 |
| 4.3 | -4.27 | -6.41 | -6.06 | 10.23 | 9.71 | 10.84 | 1.746 | 2.937 | 128.01 | 56.8 |
| 4.4 | -3.97 | -6.33 | -6.30 | 9.97 | 9.40 | 10.32 | 1.703 | 2.905 | 129.53 | 56.7 |
| 4.5 | -3.85 | -6.32 | -6.32 | 9.92 | 9.00 | 9.70 | 1.660 | 2.873 | 131.03 | 56.8 |
| 4.6 | -4.00 | -6.25 | -6.19 | 9.81 | 8.54 | 9.15 | 1.612 | 2.843 | 132.53 | 56.9 |
| 4.7 | -4.18 | -6.10 | -6.03 | 9.51 | 8.07 | 8.73 | 1.562 | 2.807 | 133.72 | 56.9 |
| 4.8 | -4.29 | -5.88 | -5.92 | 9.15 | 7.68 | 8.36 | 1.517 | 2.768 | 134.67 | 56.8 |
| 4.9 | -4.37 | -5.67 | -5.81 | 8.77 | 7.38 | 7.96 | 1.473 | 2.730 | 135.57 | 56.7 |
| 5.0 | -4.39 | -5.50 | -5.63 | 8.37 | 7.14 | 7.58 | 1.432 | 2.688 | 136.21 | 56.5 |
| 5.1 | -4.34 | -5.39 | -5.42 | 8.02 | 6.93 | 7.31 | 1.401 | 2.648 | 136.89 | 56.3 |
| 5.2 | -4.32 | -5.35 | -5.31 | 7.72 | 6.72 | 7.13 | 1.371 | 2.622 | 138.17 | 56.2 |
| 5.3 | -4.33 | -5.35 | -5.30 | 7.39 | 6.42 | 6.88 | 1.327 | 2.598 | 139.58 | 56.5 |
| 5.4 | -4.27 | -5.29 | -5.22 | 7.00 | 6.05 | 6.54 | 1.275 | 2.560 | 140.10 | 56.6 |
| 5.5 | -4.09 | -5.13 | -5.05 | 6.68 | 5.68 | 6.25 | 1.237 | 2.507 | 139.74 | 56.3 |
| 5.6 | -3.89 | -4.91 | -4.90 | 6.51 | 5.38 | 6.08 | 1.218 | 2.459 | 139.59 | 55.7 |
| 5.7 | -3.81 | -4.68 | -4.86 | 6.44 | 5.18 | 5.91 | 1.203 | 2.428 | 140.29 | 55.4 |
| 5.8 | -3.85 | -4.52 | -4.82 | 6.34 | 5.03 | 5.66 | 1.180 | 2.406 | 141.44 | 55.4 |
| 5.9 | -3.94 | -4.42 | -4.73 | 6.16 | 4.86 | 5.41 | 1.149 | 2.383 | 142.53 | 55.6 |
| 6.0 | -3.98 | -4.30 | -4.63 | 5.90 | 4.64 | 5.19 | 1.113 | 2.355 | 143.20 | 55.7 |
| 6.1 | -3.96 | -4.13 | -4.53 | 5.63 | 4.43 | 4.97 | 1.081 | 2.318 | 143.31 | 55.6 |
| 6.2 | -3.89 | -3.94 | -4.40 | 5.41 | 4.29 | 4.77 | 1.058 | 2.280 | 143.27 | 55.3 |
| 6.3 | -3.87 | -3.79 | -4.28 | 5.25 | 4.19 | 4.62 | 1.041 | 2.250 | 143.70 | 55.0 |
| 6.4 | -3.91 | -3.66 | -4.20 | 5.04 | 4.10 | 4.48 | 1.019 | 2.227 | 144.49 | 55.0 |
| 6.5 | -3.89 | -3.56 | -4.14 | 4.77 | 4.02 | 4.32 | 0.992 | 2.202 | 145.06 | 55.0 |
| 6.6 | -3.80 | -3.49 | -4.06 | 4.52 | 3.94 | 4.13 | 0.967 | 2.172 | 145.30 | 55.0 |
| 6.7 | -3.70 | -3.46 | -3.94 | 4.36 | 3.83 | 3.97 | 0.945 | 2.143 | 145.55 | 54.9 |
| 6.8 | -3.67 | -3.40 | -3.84 | 4.22 | 3.66 | 3.86 | 0.923 | 2.119 | 146.02 | 54.9 |
| 6.9 | -3.67 | -3.26 | -3.79 | 4.03 | 3.47 | 3.76 | 0.897 | 2.093 | 146.39 | 55.0 |
| 7.0 | -3.64 | -3.07 | -3.77 | 3.80 | 3.37 | 3.59 | 0.870 | 2.061 | 146.22 | 55.0 |
| 7.1 | -3.56 | -2.89 | -3.70 | 3.58 | 3.36 | 3.40 | 0.851 | 2.026 | 145.79 | 54.7 |
| 7.2 | -3.47 | -2.81 | -3.58 | 3.38 | 3.40 | 3.24 | 0.837 | 1.997 | 145.70 | 54.5 |
| 7.3 | -3.37 | -2.80 | -3.47 | 3.18 | 3.40 | 3.12 | 0.820 | 1.971 | 145.84 | 54.4 |
| 7.4 | -3.23 | -2.78 | -3.38 | 2.99 | 3.35 | 3.00 | 0.802 | 1.943 | 145.70 | 54.4 |
| 7.5 | -3.08 | -2.75 | -3.28 | 2.86 | 3.32 | 2.88 | 0.789 | 1.913 | 145.43 | 54.1 |
| 7.6 | -2.95 | -2.76 | -3.18 | 2.76 | 3.30 | 2.79 | 0.780 | 1.890 | 145.62 | 53.9 |
| 7.7 | -2.85 | -2.83 | -3.11 | 2.66 | 3.25 | 2.71 | 0.767 | 1.875 | 146.35 | 53.9 |
| 7.8 | -2.75 | -2.90 | -3.05 | 2.57 | 3.12 | 2.62 | 0.745 | 1.859 | 146.97 | 54.3 |
| 7.9 | -2.66 | -2.91 | -2.99 | 2.48 | 2.94 | 2.51 | 0.719 | 1.836 | 147.02 | 54.6 |
| 8.0 | -2.58 | -2.85 | -2.92 | 2.39 | 2.79 | 2.38 | 0.697 | 1.807 | 146.55 | 54.7 |
| 8.1 | -2.49 | -2.79 | -2.81 | 2.29 | 2.70 | 2.26 | 0.680 | 1.778 | 145.94 | 54.6 |
| 8.2 | -2.39 | -2.80 | -2.68 | 2.19 | 2.60 | 2.18 | 0.664 | 1.751 | 145.51 | 54.5 |
| 8.3 | -2.27 | -2.81 | -2.58 | 2.13 | 2.43 | 2.14 | 0.648 | 1.724 | 145.03 | 54.4 |
| 8.4 | -2.17 | -2.73 | -2.52 | 2.09 | 2.23 | 2.11 | 0.633 | 1.695 | 144.29 | 54.2 |
| 8.5 | -2.10 | -2.59 | -2.49 | 2.06 | 2.10 | 2.06 | 0.622 | 1.667 | 143.59 | 53.9 |
| 8.6 | -2.03 | -2.48 | -2.46 | 2.02 | 2.03 | 1.96 | 0.610 | 1.642 | 143.08 | 53.8 |
| 8.7 | -1.98 | -2.40 | -2.38 | 1.98 | 1.96 | 1.85 | 0.597 | 1.616 | 142.50 | 53.7 |
| 8.8 | -1.93 | -2.33 | -2.27 | 1.94 | 1.87 | 1.76 | 0.584 | 1.587 | 141.57 | 53.5 |
| 8.9 | -1.89 | -2.23 | -2.16 | 1.89 | 1.79 | 1.71 | 0.576 | 1.557 | 140.48 | 53.1 |
| 9.0 | -1.84 | -2.14 | -2.07 | 1.83 | 1.73 | 1.69 | 0.571 | 1.530 | 139.59 | 52.5 |
| 9.1 | -1.78 | -2.05 | -2.01 | 1.79 | 1.68 | 1.67 | 0.568 | 1.507 | 138.98 | 52.0 |
| 9.2 | -1.73 | -1.98 | -1.97 | 1.75 | 1.63 | 1.64 | 0.564 | 1.486 | 138.58 | 51.6 |
| 9.3 | -1.69 | -1.91 | -1.93 | 1.71 | 1.60 | 1.60 | 0.558 | 1.468 | 138.38 | 51.3 |
| 9.4 | -1.67 | -1.84 | -1.90 | 1.67 | 1.56 | 1.55 | 0.549 | 1.450 | 138.19 | 51.3 |
| 9.5 | -1.63 | -1.79 | -1.85 | 1.61 | 1.52 | 1.48 | 0.538 | 1.430 | 137.69 | 51.2 |
| 9.6 | -1.58 | -1.73 | -1.78 | 1.55 | 1.49 | 1.43 | 0.528 | 1.407 | 136.91 | 51.0 |
| 9.7 | -1.54 | -1.68 | -1.72 | 1.50 | 1.45 | 1.39 | 0.522 | 1.385 | 136.15 | 50.7 |
| 9.8 | -1.49 | -1.64 | -1.66 | 1.46 | 1.40 | 1.36 | 0.516 | 1.365 | 135.56 | 50.4 |
| 9.9 | -1.46 | -1.58 | -1.62 | 1.41 | 1.36 | 1.33 | 0.508 | 1.346 | 135.01 | 50.2 |
| 10.0 | -1.41 | -1.52 | -1.58 | 1.35 | 1.32 | 1.30 | 0.500 | 1.325 | 134.30 | 50.1 |
| 10.1 | -1.35 | -1.47 | -1.55 | 1.30 | 1.29 | 1.25 | 0.492 | 1.303 | 133.39 | 49.8 |
| 10.2 | -1.28 | -1.43 | -1.51 | 1.28 | 1.26 | 1.21 | 0.487 | 1.282 | 132.54 | 49.4 |
| 10.5 | -1.21 | -1.27 | -1.36 | 1.21 | 1.14 | 1.08 | 0.468 | 1.225 | 130.36 | 48.9 |
| 11.0 | -0.98 | -1.10 | -1.13 | 0.97 | 1.08 | 0.89 | 0.436 | 1.123 | 125.22 | 47.6 |
| 11.5 | -0.77 | -0.93 | -0.90 | 0.89 | 0.91 | 0.76 | 0.416 | 1.020 | 118.91 | 45.4 |
| 12.0 | -0.63 | -0.73 | -0.64 | 0.73 | 0.75 | 0.66 | 0.392 | 0.906 | 110.25 | 43.2 |
| 12.5 | -0.39 | -0.50 | -0.42 | 0.60 | 0.64 | 0.62 | 0.402 | 0.773 | 97.91 | 37.3 |
| 13.0 | -0.15 | -0.23 | -0.25 | 0.57 | 0.60 | 0.63 | 0.460 | 0.651 | 85.81 | 28.0 |
| 13.5 | 0.08 | -0.05 | -0.07 | 0.63 | 0.80 | 0.63 | 0.581 | 0.592 | 80.95 | 18.6 |
| 14.0 | 0.20 | -0.15 | 0.04 | 0.77 | 0.73 | 0.66 | 0.614 | 0.586 | 83.18 | 17.2 |
| 14.5 | 0.16 | 0.05 | 0.16 | 0.76 | 0.66 | 0.71 | 0.651 | 0.546 | 80.30 | 14.0 |
| 15.0 | 0.22 | 0.11 | 0.12 | 0.78 | 0.80 | 0.74 | 0.686 | 0.565 | 85.97 | 13.3 |
| 15.5 | 0.27 | 0.19 | 0.27 | 0.73 | 0.70 | 0.75 | 0.711 | 0.511 | 80.31 | 10.9 |

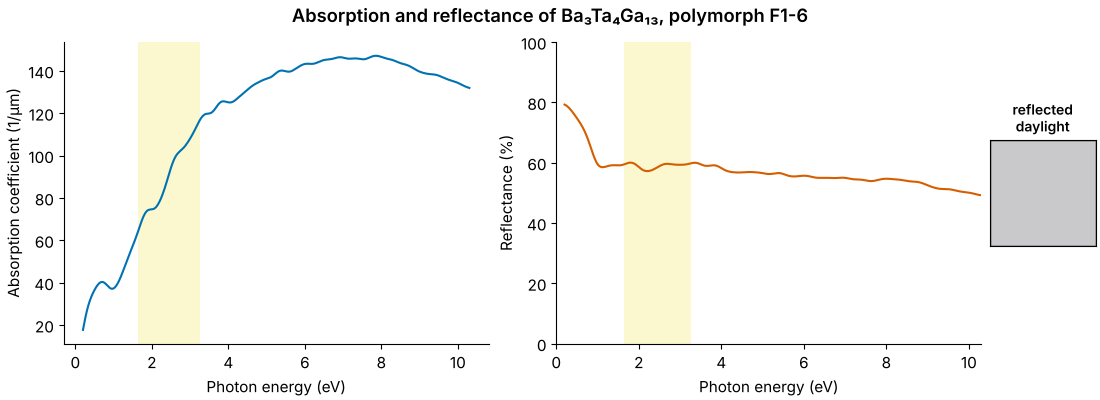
The absorption coefficient of the mean permittivity (left), and the reflectance face on as a mean over polarisations, smoothed by 0.05 eV (middle). Yellow marks the visible range. The square is the colour of reflected daylight.

Reflected daylight has the CIELAB coordinates L* 81, a* 1, b* -2, which is light grey.

#### Energy loss and films

A fast electron loses energy in proportion to −Im(1/ε), which peaks at a plasmon, where ε₁ passes through zero. A peak at which ε₁ stays far from zero comes from transitions between bands, and the main plasmon can lie above the range shown. Local fields, which are left out, move such peaks.

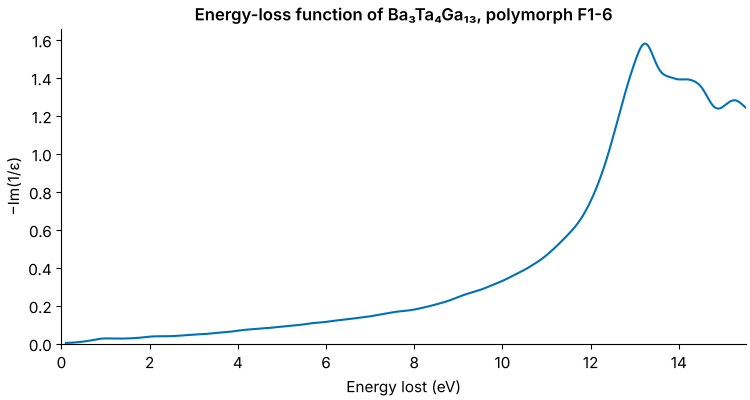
The loss function of the mean permittivity, as fast electrons would see it at small angles, smoothed by 0.1 eV.

| Peak (eV) | −Im(1/ε) | ε₁ there | ε₂ there |
| --- | --- | --- | --- |
| 13.24 | 1.58 | -0.10 | 0.61 |

A free-standing film of thickness d passes the share |(1 − r²) e^(iδ) / (1 − r² e^(2iδ))|² of the light, with r = (√ε − 1)/(√ε + 1) and δ = 2π √ε d/λ. The table gives it in %, for the mean permittivity.

| Wavelength (nm) | 5 nm | 20 nm | 50 nm |
| --- | --- | --- | --- |
| 193 | 48.3 | 6.2 | 0.1 |
| 248 | 41.4 | 5.3 | 0.1 |
| 355 | 34.2 | 4.6 | 0.1 |
| 405 | 31.8 | 4.6 | 0.2 |
| 486 | 30.2 | 4.8 | 0.3 |
| 589 | 35.1 | 6.8 | 0.8 |
| 656 | 34.0 | 6.5 | 0.8 |
| 1064 | 43.5 | 10.8 | 2.8 |
| 1550 | 48.2 | 13.0 | 3.0 |
| 2500 | 38.8 | 8.5 | 1.8 |

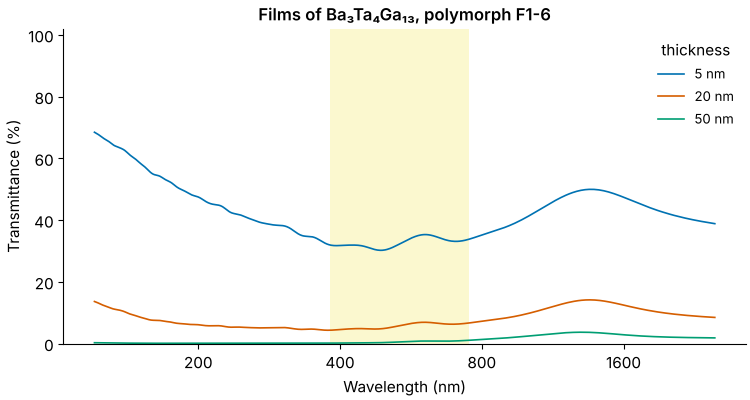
The transmittance of free-standing films of fine grains. Yellow marks the visible range.

#### Error bars

Each value was found again on each mesh alone. Its error bar is their standard deviation. The meshes are close to each other, and all have the same count along a₂ and a₃, so that covers only part of the sampling's error, and not the smearing, the functional or the assumed damping. Every mesh has the carriers' plasma energies, whose own error is left out.

|  | Value | 2×2×2 | 3×2×2 | 4×2×2 | ± |
| --- | --- | --- | --- | --- | --- |
| Reflectance at 193 nm (%) | 55.0 | 56.4 | 53.7 | 54.9 | 1.3 |
| Reflectance at 450 nm (%) | 59.6 | 61.8 | 57.7 | 58.8 | 2.1 |
| Reflectance at 589 nm (%) | 57.4 | 58.6 | 57.1 | 56.4 | 1.1 |
| Reflectance at 1550 nm (%) | 66.6 | 66.8 | 67.4 | 65.6 | 0.9 |

#### Limits

n, k, α, the loss function and the films use the plain mean of ε, which is rough wherever ε₁ has unlike signs along the axes.



## Fermi surface and conduction of Ba3Ta4Ga13 (F1-6)

The bands are VASP's, in r²SCAN, with a Hubbard U where the polymorph has one.

The values are those of state F1-6, which stands for the polymorph.

The cell, in Å, is the one relaxed in r²SCAN+rVV10, with 40 atoms. Tensors are in its Cartesian frame.

```
    0.0000     4.4115     0.0000
   -1.2242     0.0000     8.0512
   24.1018    -2.2057    -0.0072
```

The density was found in r²SCAN without spin polarisation or U, in VASP, with plane waves to 500 eV on a 7×4×2 mesh. The density didn't settle in the first tries, of 100 and 84 steps. The energy was then minimised directly in 83 steps, and the iterations shown are a restart from those orbitals. The last run stopped on the change in energy, with the density's residual still at 0.020. The levels were then calculated on a 16×8×4 mesh, at 260 distinct points, and BoltzTraP2's Fourier series carried them to a 125×63×21 one. These are the levels of the 8 bands that come nearest to the Fermi level, in eV from VASP's value of it, at the 120 points where one is nearest.

| k | Band 248 | Band 249 | Band 250 | Band 251 | Band 252 | Band 253 | Band 254 | Band 255 |
| --- | --- | --- | --- | --- | --- | --- | --- | --- |
| (−0.25, 0.375, 0) | −0.430 | −0.304 | −0.198 | −0.172 | 0.000 | 0.111 | 0.210 | 0.449 |
| (0.188, −0.375, 0.25) | −0.312 | −0.155 | −0.055 | 0.000 | 0.209 | 0.284 | 0.506 | 0.687 |
| (−0.25, −0.375, 0.25) | −0.430 | −0.303 | −0.198 | −0.173 | 0.000 | 0.110 | 0.210 | 0.448 |
| (0.375, 0.375, 0) | −0.572 | −0.530 | −0.456 | −0.355 | −0.248 | −0.147 | 0.001 | 0.070 |
| (0.5, 0.5, 0) | −0.688 | −0.660 | −0.634 | −0.412 | −0.399 | −0.116 | 0.001 | 0.073 |
| (−0.375, 0.375, 0.25) | −0.581 | −0.523 | −0.434 | −0.349 | −0.260 | −0.143 | 0.001 | 0.060 |
| (0.062, 0.5, 0.25) | −0.018 | −0.001 | 0.145 | 0.298 | 0.368 | 0.596 | 0.770 | 0.862 |
| (0.312, 0.25, 0.5) | −0.492 | −0.365 | −0.263 | −0.223 | −0.140 | 0.001 | 0.163 | 0.299 |
| (0.5, 0.5, 0.5) | −0.688 | −0.660 | −0.634 | −0.412 | −0.399 | −0.115 | 0.001 | 0.074 |
| (0.062, 0.125, 0.25) | 0.002 | 0.027 | 0.097 | 0.191 | 0.314 | 0.410 | 0.497 | 0.569 |
| (0.5, 0.5, 0.25) | −0.687 | −0.662 | −0.633 | −0.413 | −0.397 | −0.116 | 0.002 | 0.073 |
| (−0.062, 0.5, 0.25) | −0.021 | 0.002 | 0.145 | 0.315 | 0.385 | 0.573 | 0.767 | 0.865 |
| (0.062, 0.5, 0) | −0.028 | 0.003 | 0.153 | 0.363 | 0.420 | 0.526 | 0.733 | 0.854 |
| (0.188, 0.125, 0.25) | −0.276 | −0.239 | −0.148 | −0.003 | 0.119 | 0.419 | 0.618 | 0.712 |
| (0.062, 0, 0.5) | 0.003 | 0.090 | 0.107 | 0.147 | 0.185 | 0.264 | 0.425 | 0.451 |
| (−0.375, 0.375, 0.5) | −0.560 | −0.536 | −0.471 | −0.359 | −0.249 | −0.145 | 0.003 | 0.076 |
| (0.188, 0, 0) | −0.271 | −0.202 | −0.139 | 0.004 | 0.135 | 0.500 | 0.619 | 0.659 |
| (0.375, 0.375, 0.25) | −0.566 | −0.528 | −0.465 | −0.362 | −0.259 | −0.140 | 0.004 | 0.074 |
| (0.312, −0.25, 0.25) | −0.495 | −0.370 | −0.265 | −0.224 | −0.138 | 0.004 | 0.169 | 0.297 |
| (0.188, 0.375, 0.5) | −0.314 | −0.151 | −0.053 | −0.004 | 0.199 | 0.287 | 0.525 | 0.681 |
| (−0.188, 0.125, 0.25) | −0.276 | −0.240 | −0.140 | −0.005 | 0.123 | 0.423 | 0.616 | 0.694 |
| (0.438, 0.5, 0) | −0.672 | −0.630 | −0.584 | −0.424 | −0.396 | −0.117 | −0.006 | 0.048 |
| (0.438, 0.5, 0.25) | −0.674 | −0.615 | −0.602 | −0.420 | −0.401 | −0.121 | −0.006 | 0.059 |
| (−0.312, 0.5, 0.25) | −0.477 | −0.401 | −0.359 | −0.311 | −0.181 | −0.119 | −0.006 | 0.135 |
| (0.375, −0.375, 0.25) | −0.576 | −0.522 | −0.442 | −0.358 | −0.274 | −0.134 | 0.006 | 0.065 |
| (0.438, 0.5, 0.5) | −0.673 | −0.625 | −0.589 | −0.422 | −0.398 | −0.118 | −0.006 | 0.051 |
| (0.312, 0.5, 0) | −0.474 | −0.409 | −0.361 | −0.313 | −0.176 | −0.121 | −0.007 | 0.135 |
| (−0.188, 0, 0.25) | −0.271 | −0.202 | −0.143 | 0.007 | 0.133 | 0.503 | 0.616 | 0.660 |
| (−0.062, 0.25, 0.25) | −0.070 | 0.007 | 0.152 | 0.264 | 0.432 | 0.526 | 0.586 | 0.690 |
| (−0.438, 0.5, 0.25) | −0.670 | −0.640 | −0.574 | −0.427 | −0.393 | −0.115 | −0.007 | 0.041 |
| (−0.375, −0.375, 0.25) | −0.581 | −0.520 | −0.414 | −0.343 | −0.279 | −0.136 | 0.007 | 0.046 |
| (−0.188, 0.125, 0.5) | −0.270 | −0.238 | −0.154 | −0.007 | 0.123 | 0.422 | 0.621 | 0.711 |
| (0.25, 0.375, 0.5) | −0.426 | −0.297 | −0.220 | −0.175 | −0.007 | 0.093 | 0.243 | 0.417 |
| (0.062, 0.25, 0.25) | −0.068 | 0.008 | 0.156 | 0.265 | 0.433 | 0.523 | 0.595 | 0.693 |
| (0.25, −0.375, 0.25) | −0.426 | −0.297 | −0.220 | −0.174 | −0.008 | 0.094 | 0.243 | 0.418 |
| (0.375, 0.375, 0.5) | −0.579 | −0.520 | −0.418 | −0.350 | −0.288 | −0.130 | 0.008 | 0.051 |
| (0.125, 0, 0) | −0.178 | −0.056 | 0.009 | 0.097 | 0.148 | 0.486 | 0.620 | 0.752 |
| (−0.375, 0.5, 0.25) | −0.560 | −0.547 | −0.464 | −0.415 | −0.352 | −0.125 | −0.009 | 0.020 |
| (0.125, −0.25, 0.25) | −0.199 | 0.009 | 0.069 | 0.146 | 0.252 | 0.490 | 0.644 | 0.756 |
| (−0.188, 0.375, 0.5) | −0.306 | −0.141 | −0.066 | 0.009 | 0.186 | 0.280 | 0.548 | 0.709 |
| (0.312, 0.5, 0.5) | −0.473 | −0.443 | −0.360 | −0.317 | −0.168 | −0.123 | −0.009 | 0.133 |
| (0.188, 0.125, 0) | −0.271 | −0.240 | −0.141 | −0.010 | 0.126 | 0.425 | 0.617 | 0.686 |
| (0.312, 0.5, 0.25) | −0.483 | −0.447 | −0.359 | −0.318 | −0.168 | −0.122 | −0.010 | 0.133 |
| (−0.125, −0.375, 0.25) | −0.211 | 0.010 | 0.115 | 0.218 | 0.391 | 0.476 | 0.517 | 0.819 |
| (0.125, 0.25, 0.5) | −0.197 | 0.011 | 0.069 | 0.148 | 0.276 | 0.471 | 0.640 | 0.744 |
| (−0.375, 0.375, 0) | −0.578 | −0.519 | −0.408 | −0.340 | −0.294 | −0.131 | 0.012 | 0.042 |
| (−0.312, 0.375, 0.5) | −0.551 | −0.413 | −0.339 | −0.282 | −0.182 | −0.012 | 0.072 | 0.154 |
| (0.375, 0.5, 0) | −0.570 | −0.543 | −0.474 | −0.417 | −0.343 | −0.125 | −0.013 | 0.025 |
| (−0.062, 0.125, 0.25) | −0.013 | 0.036 | 0.093 | 0.198 | 0.313 | 0.402 | 0.505 | 0.561 |
| (0.062, 0.5, 0.5) | −0.017 | −0.013 | 0.160 | 0.266 | 0.335 | 0.657 | 0.741 | 0.851 |
| (0.438, 0, 0.25) | −0.545 | −0.440 | −0.324 | −0.166 | −0.117 | 0.014 | 0.218 | 0.370 |
| (−0.125, 0.25, 0.5) | −0.192 | −0.014 | 0.086 | 0.158 | 0.289 | 0.462 | 0.626 | 0.745 |
| (0.438, 0.375, 0.25) | −0.626 | −0.598 | −0.558 | −0.373 | −0.350 | −0.116 | 0.015 | 0.076 |
| (0.438, −0.375, 0.25) | −0.620 | −0.609 | −0.547 | −0.376 | −0.350 | −0.116 | 0.015 | 0.074 |
| (0.25, 0, 0) | −0.411 | −0.320 | −0.218 | −0.016 | 0.132 | 0.269 | 0.388 | 0.493 |
| (−0.125, 0.375, 0) | −0.194 | 0.016 | 0.109 | 0.247 | 0.370 | 0.461 | 0.533 | 0.802 |
| (−0.25, 0, 0.25) | −0.410 | −0.321 | −0.217 | −0.016 | 0.132 | 0.270 | 0.388 | 0.494 |
| (0.125, −0.375, 0.25) | −0.218 | 0.016 | 0.104 | 0.194 | 0.414 | 0.452 | 0.551 | 0.814 |
| (0.438, 0.375, 0.5) | −0.634 | −0.609 | −0.507 | −0.392 | −0.346 | −0.114 | 0.017 | 0.061 |
| (0.312, 0, 0) | −0.425 | −0.330 | −0.282 | −0.129 | −0.018 | 0.146 | 0.308 | 0.403 |
| (0.188, 0, 0.25) | −0.268 | −0.199 | −0.161 | 0.018 | 0.125 | 0.518 | 0.596 | 0.670 |
| (0.25, 0, 0.25) | −0.379 | −0.330 | −0.225 | −0.018 | 0.122 | 0.297 | 0.391 | 0.507 |
| (0.25, 0, 0.5) | −0.378 | −0.331 | −0.225 | −0.018 | 0.122 | 0.298 | 0.391 | 0.507 |
| (−0.438, 0.375, 0.5) | −0.643 | −0.597 | −0.543 | −0.379 | −0.347 | −0.117 | 0.018 | 0.076 |
| (0.375, 0.5, 0.5) | −0.594 | −0.532 | −0.486 | −0.421 | −0.334 | −0.125 | −0.018 | 0.032 |
| (0.438, 0.375, 0) | −0.647 | −0.601 | −0.529 | −0.384 | −0.345 | −0.117 | 0.019 | 0.072 |
| (0.5, 0.375, 0) | −0.658 | −0.621 | −0.571 | −0.380 | −0.347 | −0.096 | 0.019 | 0.081 |
| (0.312, 0.125, 0.25) | −0.474 | −0.370 | −0.277 | −0.190 | −0.019 | 0.153 | 0.272 | 0.390 |
| (0.188, 0.375, 0.25) | −0.300 | −0.140 | −0.075 | 0.019 | 0.186 | 0.275 | 0.541 | 0.728 |
| (0.5, 0.375, 0.25) | −0.669 | −0.612 | −0.574 | −0.381 | −0.346 | −0.096 | 0.019 | 0.081 |
| (0.5, −0.375, 0.25) | −0.669 | −0.611 | −0.574 | −0.381 | −0.346 | −0.096 | 0.019 | 0.081 |
| (−0.312, −0.375, 0.25) | −0.540 | −0.391 | −0.335 | −0.252 | −0.178 | −0.019 | 0.048 | 0.157 |
| (0.5, 0.375, 0.5) | −0.658 | −0.622 | −0.570 | −0.380 | −0.347 | −0.096 | 0.019 | 0.081 |
| (0, 0, 0) | −0.205 | −0.116 | −0.020 | 0.123 | 0.135 | 0.236 | 0.338 | 0.347 |
| (−0.438, 0.375, 0) | −0.639 | −0.607 | −0.495 | −0.399 | −0.343 | −0.114 | 0.020 | 0.056 |
| (0.438, 0, 0.5) | −0.545 | −0.448 | −0.307 | −0.187 | −0.089 | 0.020 | 0.193 | 0.374 |
| (0.312, 0.375, 0) | −0.557 | −0.412 | −0.341 | −0.276 | −0.179 | 0.021 | 0.057 | 0.147 |
| (−0.125, 0, 0.25) | −0.172 | −0.052 | 0.021 | 0.094 | 0.154 | 0.486 | 0.618 | 0.745 |
| (0.375, 0.5, 0.25) | −0.614 | −0.521 | −0.496 | −0.424 | −0.328 | −0.124 | −0.021 | 0.036 |
| (0.5, 0, 0) | −0.508 | −0.444 | −0.379 | −0.090 | −0.047 | 0.022 | 0.062 | 0.299 |
| (−0.125, −0.25, 0.25) | −0.199 | −0.022 | 0.088 | 0.160 | 0.223 | 0.511 | 0.628 | 0.776 |
| (0.188, 0, 0.5) | −0.267 | −0.197 | −0.167 | 0.022 | 0.123 | 0.525 | 0.587 | 0.673 |
| (0.5, 0, 0.5) | −0.509 | −0.443 | −0.379 | −0.089 | −0.048 | 0.022 | 0.061 | 0.299 |
| (0.188, 0.125, 0.5) | −0.255 | −0.233 | −0.171 | −0.022 | 0.133 | 0.433 | 0.622 | 0.700 |
| (−0.312, 0.125, 0.5) | −0.476 | −0.371 | −0.277 | −0.189 | −0.022 | 0.168 | 0.274 | 0.398 |
| (0.438, 0, 0) | −0.546 | −0.450 | −0.304 | −0.190 | −0.078 | 0.023 | 0.182 | 0.378 |
| (0, 0.5, 0) | −0.041 | 0.023 | 0.258 | 0.420 | 0.497 | 0.552 | 0.602 | 0.715 |
| (−0.188, 0.125, 0) | −0.259 | −0.238 | −0.153 | −0.024 | 0.138 | 0.435 | 0.628 | 0.670 |
| (−0.438, 0.375, 0.25) | −0.649 | −0.605 | −0.492 | −0.404 | −0.340 | −0.115 | 0.024 | 0.057 |
| (−0.312, 0.375, 0.25) | −0.557 | −0.406 | −0.340 | −0.271 | −0.178 | 0.024 | 0.046 | 0.150 |
| (−0.438, −0.375, 0.25) | −0.647 | −0.605 | −0.484 | −0.408 | −0.340 | −0.114 | 0.024 | 0.053 |
| (0, 0, 0.25) | −0.238 | −0.071 | 0.025 | 0.121 | 0.147 | 0.225 | 0.315 | 0.334 |
| (0.5, 0, 0.25) | −0.508 | −0.428 | −0.396 | −0.090 | −0.045 | 0.025 | 0.060 | 0.310 |
| (0.188, −0.125, 0.25) | −0.254 | −0.231 | −0.172 | −0.025 | 0.137 | 0.437 | 0.623 | 0.694 |
| (0.25, 0.25, 0) | −0.480 | −0.320 | −0.199 | −0.152 | 0.027 | 0.225 | 0.310 | 0.560 |
| (0.312, 0.375, 0.25) | −0.548 | −0.408 | −0.338 | −0.279 | −0.182 | −0.027 | 0.068 | 0.160 |
| (−0.188, −0.125, 0.25) | −0.256 | −0.235 | −0.159 | −0.027 | 0.138 | 0.436 | 0.629 | 0.672 |
| (0.188, 0.25, 0) | −0.295 | −0.211 | −0.114 | −0.028 | 0.139 | 0.358 | 0.528 | 0.723 |
| (−0.25, 0.25, 0.25) | −0.480 | −0.320 | −0.199 | −0.151 | 0.028 | 0.226 | 0.311 | 0.560 |
| (−0.188, −0.375, 0.25) | −0.295 | −0.159 | −0.077 | 0.028 | 0.229 | 0.276 | 0.452 | 0.732 |
| (0.5, 0.125, 0) | −0.546 | −0.469 | −0.395 | −0.166 | −0.104 | −0.029 | 0.108 | 0.243 |
| (−0.438, 0, 0.25) | −0.549 | −0.453 | −0.310 | −0.185 | −0.055 | 0.029 | 0.160 | 0.390 |
| (0.125, 0.375, 0.5) | −0.207 | 0.029 | 0.082 | 0.192 | 0.408 | 0.454 | 0.578 | 0.796 |
| (−0.312, 0.25, 0) | −0.498 | −0.361 | −0.253 | −0.227 | −0.147 | 0.030 | 0.160 | 0.302 |
| (−0.312, 0, 0.25) | −0.419 | −0.328 | −0.282 | −0.127 | −0.030 | 0.144 | 0.321 | 0.394 |
| (0, 0.5, 0.25) | −0.036 | 0.030 | 0.238 | 0.322 | 0.549 | 0.568 | 0.597 | 0.744 |
| (0.5, 0.125, 0.5) | −0.546 | −0.469 | −0.395 | −0.166 | −0.105 | −0.030 | 0.108 | 0.242 |
| (0.188, 0.5, 0.5) | −0.323 | −0.170 | −0.030 | 0.059 | 0.197 | 0.381 | 0.507 | 0.671 |
| (0.125, 0.25, 0.25) | −0.184 | −0.031 | 0.094 | 0.159 | 0.289 | 0.463 | 0.614 | 0.746 |
| (−0.125, 0.375, 0.5) | −0.200 | 0.031 | 0.071 | 0.203 | 0.388 | 0.472 | 0.592 | 0.778 |
| (0, 0.5, 0.5) | −0.034 | 0.031 | 0.220 | 0.274 | 0.545 | 0.561 | 0.639 | 0.769 |
| (0.062, 0.25, 0) | −0.106 | 0.032 | 0.164 | 0.280 | 0.432 | 0.487 | 0.581 | 0.710 |
| (0.125, 0.375, 0) | −0.186 | 0.032 | 0.093 | 0.247 | 0.361 | 0.455 | 0.565 | 0.772 |
| (0.25, 0.25, 0.25) | −0.466 | −0.313 | −0.222 | −0.163 | 0.032 | 0.211 | 0.347 | 0.523 |
| (−0.188, 0.25, 0.25) | −0.293 | −0.208 | −0.113 | −0.032 | 0.138 | 0.351 | 0.542 | 0.730 |
| (0.312, −0.125, 0.25) | −0.457 | −0.364 | −0.275 | −0.192 | −0.032 | 0.111 | 0.276 | 0.376 |
| (−0.25, 0.25, 0.5) | −0.466 | −0.313 | −0.223 | −0.162 | 0.032 | 0.211 | 0.348 | 0.524 |
| (−0.312, 0.375, 0) | −0.534 | −0.389 | −0.333 | −0.244 | −0.181 | −0.033 | 0.050 | 0.160 |
| (0.5, 0.125, 0.25) | −0.559 | −0.434 | −0.421 | −0.159 | −0.106 | −0.033 | 0.108 | 0.247 |
| (0.5, −0.125, 0.25) | −0.559 | −0.434 | −0.421 | −0.159 | −0.105 | −0.033 | 0.108 | 0.247 |

For the density VASP printed:

```
       N       E                     dE             d eps       ncg     rms          rms(c)
DAV:   1    -0.885683467955E+03   -0.88568E+03   -0.11266E-03 16635   0.820E-02    0.206E-01
DAV:   2    -0.885686414030E+03   -0.29461E-02   -0.22449E-02 16455   0.822E-01    0.271E-01
DAV:   3    -0.885683188505E+03    0.32255E-02   -0.14866E-02 15570   0.666E-01    0.204E-01
DAV:   4    -0.885683342708E+03   -0.15420E-03   -0.42279E-04 13980   0.102E-01    0.203E-01
DAV:   5    -0.885683347570E+03   -0.48614E-05   -0.11887E-04 12030   0.581E-02
   1 F= -.88568335E+03 E0= -.88564412E+03  d E =-.784524E-01
```

### The Fermi surface

Counting the electrons on the fine mesh at 300 K puts the Fermi level +8 meV from VASP's. The sheets are:

| Band | Share of the zone filled | States per eV and cell | Speed (10⁶ m/s) | Width (eV) |
| --- | --- | --- | --- | --- |
| 248 | 0.987 | 0.808 | 0.18 | 0.69 |
| 249 | 0.818 | 3.12 | 0.22 | 0.77 |
| 250 | 0.704 | 1.59 | 0.31 | 0.91 |
| 251 | 0.630 | 2.09 | 0.26 | 0.88 |
| 252 | 0.463 | 1.60 | 0.33 | 0.95 |
| 253 | 0.300 | 2.42 | 0.26 | 0.80 |
| 254 | 0.081 | 3.14 | 0.12 | 0.79 |
| 255 | 0.017 | 1.06 | 0.11 | 0.85 |

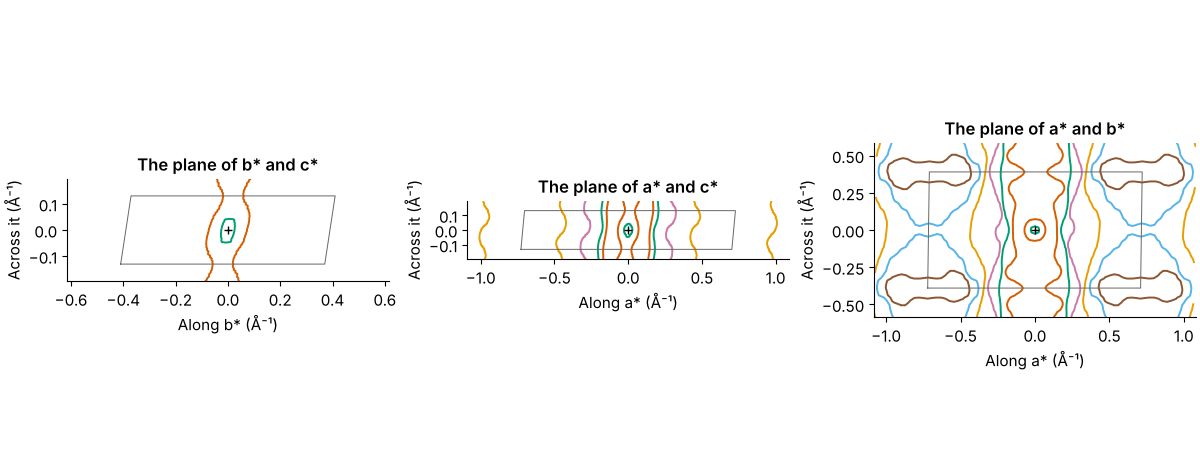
The Fermi surface of Ba3Ta4Ga13 (F1-6), cut by three planes through Γ, which the cross marks. The grey outline is one cell of the reciprocal lattice, whose a*, b* and c* lie along the Cartesian directions (0.09, 1.00, 0.01), (0.00, 0.00, 1.00) and (0.99, 0.00, 0.15). Colours tell the bands apart.

### Conduction

With one time τ between collisions, σ/τ = e² ∑ vv (−∂f/∂E) over a unit volume. At 300 K, in 10¹⁹ S/(m s), it is:

```
    0.955     0.000    -0.365
    0.000    11.859    -0.004
   -0.365    -0.004     3.151
```

Each principal value gives a plasma energy ħ√(σ/τε₀). With one free path λ instead, σ/λ is the same sum with each term over its speed. In 10¹⁴ S/m² it is:

```
    0.439     0.002    -0.182
    0.002     3.921    -0.001
   -0.182    -0.001     1.514
```

8 bands cross the Fermi level, with 0.40 states per eV and atom and a root mean square speed of 0.23×10⁶ m/s. The unscreened plasma energies along the principal axes are 0.66, 1.3 and 2.4 eV. The product of the resistivity and the free path is 51×10⁻¹⁶ Ω m², the inverse of the mean σ/λ, which is for grains side by side.

| T (K) | Fermi level (meV) | States per eV and atom | σ/τ (S/(m s)) | σ/τ on the coarser mesh | S (μV/K) | S on the coarser mesh |
| --- | --- | --- | --- | --- | --- | --- |
| 300 | +8 | 0.396 | 5.32×10¹⁹ | 3.74×10¹⁹ | −0.9 | −6.8 |
| 600 | +6 | 0.398 | 5.25×10¹⁹ | 3.77×10¹⁹ | −4.6 | −11.2 |
| 900 | +7 | 0.396 | 5.14×10¹⁹ | 3.78×10¹⁹ | −8.8 | −12.9 |

### Limits

With the bands that adjoin them, those at the Fermi level span at least 2.5 eV. A large cell folds its bands, so one band's width doesn't show that the electrons are localised. Two bands touch within 0.1 eV of the Fermi level. The Fourier series rounds that crossing, which tends to make the density of states too high and the speeds too low. Spin–orbit coupling, which is strong on Ta, may split bands and reshape the sheets. A mesh twice as coarse, on the same density, changes the mean σ/τ by 30%, and a Fourier series smooths the places where bands cross. Spin–orbit coupling is left out. The time between collisions wasn't calculated, since that needs the coupling to phonons, so no resistivity is predicted. One time for all carriers often gives a metal's Seebeck coefficient the wrong sign.

## Electron–phonon coupling and superconductivity of Ba3Ta4Ga13 in polymorph F1-6

Structure: F1-6 (Cm), 40 atoms

Phonons scatter a metal's electrons between states at the Fermi level, and the strength λ of that scattering sets their extra mass and whether they pair. It is λ = N Σ ⟨|∂H/∂q|²⟩/ω², summed over the modes of a supercell, where N is its density of states for one spin, q is a mode's mass-weighted amplitude, and the mean is over pairs of states at the Fermi level.

The modes are sorted by frequency into groups. A group's modes are displaced together, each by A/ω with a random sign, so that the mean square change ΔH of the Hamiltonian is A² times the group's sum, apart from cross terms that average out over patterns of signs. A is set so that no atom moves by more than 0.04 Å. VASP calculates each arrangement forward and reversed. Its Hamiltonian is rebuilt among the states at rest within 2 eV of the Fermi level, from its levels and the overlaps of the smooth orbitals, and ΔH is half the difference of the two.

Gaussians stand for the Fermi surface, and their width is their standard deviation. S is the weighted sum of |ΔH|² over pairs of different states, and P their weight. Pairs that lie too close in wave vector for the supercell to tell apart have the rest of the weight, n² − P, where n is the mesh's own density of states. They take D, the variance of the states' own shifts. So the mean square is [S + (n² − P) D]/n², or S/P where P exceeds n².

The modes are those of the learned potential PET-MAD. The same runs correct their stiffness: r is DFT's restoring work on a group, −Σ F·u over the atoms' forces and displacements, over the potential's, which is A² for each mode. A group's coupling is then λ = N × mean square/(A² r), and its frequency is the potential's times √r.

### The density of states

The electron density of the primitive cell of 40 atoms was converged on a mesh of 6×3×1, in r²SCAN+rVV10:

```
ENCUT = 500
EDIFF = 1.2e-05
NBANDS = 287
ISMEAR = 0
SIGMA = 0.15
METAGGA = R2SCAN
LUSE_VDW = True
BPARAM = 11.95
CPARAM = 0.0093
ISYM = -1
```

```
       N       E                     dE             d eps       ncg     rms          rms(c)
DAV:   1    -0.868561036061E+03   -0.86856E+03   -0.36023E-04  5805   0.983E-02    0.131E-01
DAV:   2    -0.868561710630E+03   -0.67457E-03   -0.49806E-03  5625   0.448E-01    0.142E-01
DAV:   3    -0.868560963575E+03    0.74706E-03   -0.36397E-03  5775   0.380E-01    0.131E-01
DAV:   4    -0.868561004971E+03   -0.41396E-04   -0.30802E-05  4905   0.136E-02    0.141E-01
DAV:   5    -0.868561065771E+03   -0.60800E-04   -0.33154E-04  4455   0.980E-02    0.143E-01
DAV:   6    -0.868561011942E+03    0.53829E-04   -0.23598E-04  4335   0.799E-02    0.143E-01
DAV:   7    -0.868561013695E+03   -0.17531E-05   -0.14628E-05  3870   0.175E-02    0.136E-01
DAV:   8    -0.868561009743E+03    0.39520E-05   -0.53986E-06  3405   0.206E-02
   1 F= -.86856101E+03 E0= -.86847464E+03  d E =-.172747E+00
 E-fermi :   7.3501
```

With that density and the kinetic-energy density held, the levels were found again on a mesh of 11×6×2, where the electrons fill them to 7.3327 eV. That mesh gives:

| Gaussians' width (eV) | States per eV, spin and cell at the Fermi level |
| --- | --- |
| 0.05 | 7.5714 |
| 0.1 | 7.9322 |
| 0.15 | 7.8934 |
| 0.2 | 7.7910 |
| 0.3 | 7.7385 |

With Gaussians of 0.1 eV, from −1 to +1 eV about the Fermi level in steps of 0.05 eV, it is:

```
11.399 11.347 11.249 11.002 10.659 10.358 10.167 10.034 9.855 9.561 9.182 8.846 8.668 8.644 8.673 8.659 8.564 8.394 8.186 8.014 7.932 7.885 7.724 7.344 6.800 6.262 5.874 5.696 5.748 6.021 6.436 6.869 7.235 7.508 7.676 7.747 7.813 8.017 8.435 8.999 9.555
```

λ and the Sommerfeld coefficient take the density of states at 0.05 eV, 0.379 per eV and atom, the narrowest width that agrees within a tenth with the 0.396 of the carriers' calculation, which interpolates the bands and smears them as at 300 K. Their difference is taken as its error, which that choice keeps under a tenth.

### The main supercell, of 40 atoms

Its vectors are 4.41, 8.14 and 24.20 Å long. The potential's phonons, in THz, are:

```
0.39 0.80 0.82 0.96 1.09 1.23 1.36 1.47 1.66 1.69 1.70 1.82 1.83 1.85 1.88 1.91
1.99 2.04 2.05 2.19 2.20 2.27 2.29 2.33 2.35 2.39 2.39 2.45 2.46 2.53 2.62 2.63
2.68 2.69 2.71 2.74 2.80 2.87 2.88 2.89 2.90 2.95 2.99 3.00 3.04 3.05 3.10 3.12
3.17 3.21 3.27 3.30 3.31 3.37 3.41 3.45 3.51 3.61 3.65 3.72 3.74 3.84 3.90 3.91
3.94 3.98 4.06 4.06 4.19 4.23 4.24 4.28 4.32 4.35 4.49 4.56 4.58 4.58 4.61 4.67
4.71 4.76 4.84 4.87 4.88 4.88 4.97 5.00 5.05 5.10 5.14 5.20 5.21 5.24 5.25 5.41
5.46 5.48 5.56 5.66 5.67 5.89 5.97 6.06 6.08 6.20 6.22 6.30 6.39 6.40 6.42 6.44
6.56 6.67 6.89 7.34 7.58
```

| Group | Modes | From (THz) | To (THz) | Geometric mean (THz) | Share on Ga | Share on Ba | Share on Ta |
| --- | --- | --- | --- | --- | --- | --- | --- |
| 1 | 5 | 0.39 | 1.09 | 0.77 | 0.51 | 0.23 | 0.26 |
| 2 | 14 | 1.23 | 2.05 | 1.73 | 0.57 | 0.31 | 0.12 |
| 3 | 32 | 2.19 | 3.27 | 2.70 | 0.61 | 0.25 | 0.13 |
| 4 | 31 | 3.30 | 4.76 | 4.02 | 0.64 | 0.11 | 0.25 |
| 5 | 35 | 4.84 | 7.58 | 5.74 | 0.77 | 0.01 | 0.22 |

At rest, on a 6×3×1 mesh of 9 distinct wave vectors, VASP gave the lines below. Each batch of displaced runs had its own run at rest, so n and P can differ in their last digits from those shown.

```
       N       E                     dE             d eps       ncg     rms          rms(c)
DAV:   1    -0.868561043767E+03   -0.86856E+03   -0.23591E-04  5730   0.633E-02    0.123E-01
DAV:   2    -0.868561406301E+03   -0.36253E-03   -0.27221E-03  5325   0.325E-01    0.140E-01
DAV:   3    -0.868561007484E+03    0.39882E-03   -0.15168E-03  5040   0.247E-01    0.118E-01
DAV:   4    -0.868561033763E+03   -0.26279E-04   -0.20737E-05  4695   0.158E-02    0.108E-01
DAV:   5    -0.868561150833E+03   -0.11707E-03   -0.55162E-04  4830   0.127E-01    0.784E-02
DAV:   6    -0.868561157206E+03   -0.63730E-05   -0.13629E-03  4965   0.183E-01    0.604E-02
DAV:   7    -0.868561123256E+03    0.33950E-04   -0.37801E-04  4425   0.105E-01    0.526E-03
DAV:   8    -0.868561127830E+03   -0.45738E-05   -0.72142E-06  4005   0.118E-02
   1 F= -.86856113E+03 E0= -.86847484E+03  d E =-.172585E+00
 E-fermi :   7.3496
```

The root mean square force is 0.044 eV/Å. The levels within 0.45 eV of the Fermi level, measured from it, are:

```
(0.083, −0.333, 0): −0.417 −0.280 −0.124 0.040 0.177 0.246 0.340
(0.083, 0, 0): −0.334 −0.185 −0.163 −0.004 0.009 0.186 0.297 0.324 0.409
(0.083, 0.333, 0): −0.407 −0.297 −0.117 0.043 0.161 0.245 0.340
(0.25, −0.333, 0): −0.347 −0.209 −0.187 −0.008 0.111 0.210
(0.25, 0, 0): −0.442 −0.334 −0.240 −0.023 0.120 0.238 0.376
(0.25, 0.333, 0): −0.344 −0.222 −0.197 −0.060 0.150 0.274
(0.417, −0.333, 0): −0.369 −0.321 −0.134 0.024 0.047
(0.417, 0, 0): −0.329 −0.236 −0.061 0.008 0.204 0.361
(0.417, 0.333, 0): −0.360 −0.317 −0.140 0.014 0.082
```

With Gaussians of 0.15 eV this mesh has n = 7.5631 states per eV and spin, and its pairs of different states have the weight P = 43.8385 per eV².

As an example of the elements, these are the sizes in meV of pattern 1's ΔH among the levels nearest the Fermi level at (0.083, 0, 0), which lie at −0.185, −0.163, −0.004, 0.009, 0.186 and 0.297 eV:

```
Group 1
   4.57    6.15    2.41    5.38    1.84    1.56
   6.15    6.92    3.40    3.74    2.79    6.74
   2.41    3.40    0.99    3.09    5.71    4.27
   5.38    3.74    3.09    4.59    3.07    1.30
   1.84    2.79    5.71    3.07    2.47    5.00
   1.56    6.74    4.27    1.30    5.00    1.48
Group 2
   1.73    4.81    6.06    3.39    1.47    4.40
   4.81    2.64    2.74    1.85    2.64    4.25
   6.06    2.74    2.77    4.23    3.40    4.25
   3.39    1.85    4.23    2.39    6.79    3.39
   1.47    2.64    3.40    6.79    0.67    2.22
   4.40    4.25    4.25    3.39    2.22    2.59
Group 3
   8.30    4.74    9.09    2.56    3.42    5.77
   4.74    2.16    6.75    3.44    6.88    5.61
   9.09    6.75    2.26    4.57    1.37   10.51
   2.56    3.44    4.57    0.52    5.02   11.37
   3.42    6.88    1.37    5.02    5.15    5.07
   5.77    5.61   10.51   11.37    5.07    2.82
Group 4
   8.00   15.33    2.18    4.53    2.03    6.05
  15.33    1.83    1.63    1.96    5.74    3.18
   2.18    1.63    4.56    2.01    6.86   11.27
   4.53    1.96    2.01    1.33    2.10    1.27
   2.03    5.74    6.86    2.10    1.65    7.19
   6.05    3.18   11.27    1.27    7.19    2.52
Group 5
   3.95    5.77    6.15    5.06    4.91    6.30
   5.77   11.59    6.87    2.10    8.46    3.29
   6.15    6.87   11.24    7.43    2.96    5.61
   5.06    2.10    7.43    6.79    4.83    3.00
   4.91    8.46    2.96    4.83    9.23    7.78
   6.30    3.29    5.61    3.00    7.78    1.56
```

Pattern 1. VASP's last line for each group, forward and then reversed:

```
   1 F= -.86855418E+03 E0= -.86846750E+03  d E =-.173349E+00
   1 F= -.86855696E+03 E0= -.86847099E+03  d E =-.171957E+00
   1 F= -.86854588E+03 E0= -.86845934E+03  d E =-.173079E+00
   1 F= -.86855626E+03 E0= -.86847016E+03  d E =-.172188E+00
   1 F= -.86854054E+03 E0= -.86845458E+03  d E =-.171923E+00
   1 F= -.86853956E+03 E0= -.86845305E+03  d E =-.173013E+00
   1 F= -.86852996E+03 E0= -.86844455E+03  d E =-.170814E+00
   1 F= -.86852131E+03 E0= -.86843400E+03  d E =-.174621E+00
   1 F= -.86851016E+03 E0= -.86842334E+03  d E =-.173637E+00
   1 F= -.86850376E+03 E0= -.86841799E+03  d E =-.171551E+00
```

| Group | A² (meV) | DFT's work (meV) | S (meV²/eV²) | D (meV²) | Mean square (meV²) | Its λ |
| --- | --- | --- | --- | --- | --- | --- |
| 1 | 0.7086 | 10.80 | 785.870 | 16.919 | 17.691 | 0.0542 |
| 2 | 1.0468 | 22.64 | 626.454 | 9.456 | 13.161 | 0.0619 |
| 3 | 1.1612 | 41.27 | 1357.193 | 30.636 | 30.886 | 0.1712 |
| 4 | 2.1766 | 68.50 | 1166.713 | 41.059 | 29.992 | 0.0984 |
| 5 | 2.9942 | 108.13 | 1052.266 | 52.321 | 30.617 | 0.0741 |

Pattern 2. VASP's last line for each group, forward and then reversed:

```
   1 F= -.86855493E+03 E0= -.86846816E+03  d E =-.173536E+00
   1 F= -.86855641E+03 E0= -.86847045E+03  d E =-.171925E+00
   1 F= -.86854965E+03 E0= -.86846434E+03  d E =-.170631E+00
   1 F= -.86855310E+03 E0= -.86846593E+03  d E =-.174327E+00
   1 F= -.86854448E+03 E0= -.86845831E+03  d E =-.172332E+00
   1 F= -.86853340E+03 E0= -.86844704E+03  d E =-.172718E+00
   1 F= -.86851464E+03 E0= -.86842847E+03  d E =-.172336E+00
   1 F= -.86849366E+03 E0= -.86840722E+03  d E =-.172877E+00
   1 F= -.86850108E+03 E0= -.86841495E+03  d E =-.172249E+00
   1 F= -.86851541E+03 E0= -.86842872E+03  d E =-.173364E+00
```

| Group | A² (meV) | DFT's work (meV) | S (meV²/eV²) | D (meV²) | Mean square (meV²) | Its λ |
| --- | --- | --- | --- | --- | --- | --- |
| 1 | 0.6790 | 12.62 | 694.515 | 18.827 | 16.536 | 0.0529 |
| 2 | 1.0412 | 21.58 | 1141.028 | 20.308 | 24.686 | 0.1168 |
| 3 | 1.1680 | 47.46 | 860.559 | 17.637 | 19.165 | 0.1056 |
| 4 | 3.5092 | 117.07 | 2834.807 | 59.515 | 63.464 | 0.1291 |
| 5 | 2.8985 | 110.04 | 1076.277 | 35.077 | 27.012 | 0.0675 |

Pattern 3. VASP's last line for each group, forward and then reversed:

```
   1 F= -.86855262E+03 E0= -.86846622E+03  d E =-.172794E+00
   1 F= -.86855623E+03 E0= -.86847000E+03  d E =-.172474E+00
   1 F= -.86855855E+03 E0= -.86847232E+03  d E =-.172453E+00
   1 F= -.86854957E+03 E0= -.86846305E+03  d E =-.173024E+00
   1 F= -.86854106E+03 E0= -.86845433E+03  d E =-.173454E+00
   1 F= -.86854737E+03 E0= -.86846144E+03  d E =-.171871E+00
   1 F= -.86849779E+03 E0= -.86841016E+03  d E =-.175258E+00
   1 F= -.86849684E+03 E0= -.86841188E+03  d E =-.169917E+00
   1 F= -.86849222E+03 E0= -.86840450E+03  d E =-.175428E+00
   1 F= -.86848443E+03 E0= -.86839971E+03  d E =-.169440E+00
```

| Group | A² (meV) | DFT's work (meV) | S (meV²/eV²) | D (meV²) | Mean square (meV²) | Its λ |
| --- | --- | --- | --- | --- | --- | --- |
| 1 | 0.7846 | 14.50 | 673.709 | 13.904 | 15.028 | 0.0416 |
| 2 | 0.7699 | 17.09 | 500.819 | 8.033 | 10.633 | 0.0680 |
| 3 | 0.9071 | 33.33 | 1028.559 | 27.196 | 24.337 | 0.1727 |
| 4 | 3.9343 | 132.92 | 1982.777 | 58.392 | 48.308 | 0.0877 |
| 5 | 4.0358 | 144.01 | 2376.483 | 50.870 | 53.435 | 0.0959 |

Here N = 1 × 7.5714 = 7.5714 per eV, which is kept at every width. Averaged over the patterns:

| Group | r | Frequency times √r (THz) | λ at 0.05 eV | λ at 0.1 eV | λ at 0.15 eV | λ at 0.2 eV | λ at 0.3 eV |
| --- | --- | --- | --- | --- | --- | --- | --- |
| 1 | 3.487 | 1.44 | 0.0518 | 0.0512 | 0.0496 | 0.0526 | 0.0606 |
| 2 | 1.537 | 2.15 | 0.0702 | 0.0730 | 0.0823 | 0.0871 | 0.0895 |
| 3 | 1.176 | 2.93 | 0.1251 | 0.1384 | 0.1498 | 0.1541 | 0.1518 |
| 4 | 1.060 | 4.14 | 0.1143 | 0.1082 | 0.1051 | 0.1041 | 0.1050 |
| 5 | 1.045 | 5.86 | 0.0884 | 0.0837 | 0.0792 | 0.0757 | 0.0732 |
| Sum |  |  | 0.4498 | 0.4545 | 0.4659 | 0.4735 | 0.4801 |

### The coupling and the temperature

| Gaussians' width (eV) | States per eV and atom at the Fermi level | λ in 40 atoms, at a fixed density of states |
| --- | --- | --- |
| 0.05 | 0.3786 | 0.450 |
| 0.1 | 0.3966 | 0.454 |
| 0.15 | 0.3947 | 0.466 |
| 0.2 | 0.3896 | 0.473 |
| 0.3 | 0.3869 | 0.480 |

The main supercell's patterns give 0.460, 0.472 and 0.466 at 0.15 eV, and their mean is λ = 0.466. Each group's standard deviation over the patterns, as a share of its mean, is 0.14, 0.37, 0.26, 0.20 and 0.19. Times its part of λ and over √3, these give 0.0040, 0.0174, 0.0221, 0.0124 and 0.0086, which in quadrature are the sampling error. The other errors are the average's largest change over the widths at which its mesh keeps half its density of states, and the density of states' error, given above:

| Sampling | Difference from the smaller cell, its sampling included | Gaussians' width in the average | In the density of states | In quadrature |
| --- | --- | --- | --- | --- |
| 0.032 | not tested | 0.016 | 0.021 | 0.042 |

At 47.99 K for each THz the groups' frequencies are 69, 103, 141, 199 and 281 K. Weighted by their parts of λ, their logarithmic mean is ω_log = 150 K and their root mean square is ω₂ = 176 K.

Allen and Dynes's formula is Tc = f₁ f₂ (ω_log/1.2) exp[−1.04 (1 + λ)/(λ − μ* (1 + 0.62 λ))], with f₁ = [1 + (λ/(2.46 (1 + 3.8 μ*)))^(3/2)]^(1/3) and f₂ = 1 + (ω₂/ω_log − 1) λ²/(λ² + (1.82 (1 + 6.3 μ*) ω₂/ω_log)²). It is zero where the denominator isn't positive. For μ* = 0.1 the denominator is 0.337, f₁ = 1.017 and f₂ = 1.003. In K, at λ and at the two ends of its bar:

| Coulomb repulsion μ*, a setting | At λ = 0.47 | At λ = 0.42 | At λ = 0.51 |
| --- | --- | --- | --- |
| 0 | 4.9 | 3.9 | 5.9 |
| 0.1 | 1.4 | 0.88 | 2.0 |
| 0.13 | 0.77 | 0.43 | 1.2 |
| 0.16 | 0.36 | 0.16 | 0.65 |

The electrons' heat capacity is γT, with γ = (π²k²/3) × 0.3786 per eV and atom × (1 + λ) = 1.308 mJ/K² for a mole of atoms.

The density's relative error, 0.046, moves both factors, and λ's other errors come to 0.036, so γ's bar is 0.892 × √(0.036² + [0.046 × (1 + 2λ)]²) = 0.085 mJ/K².

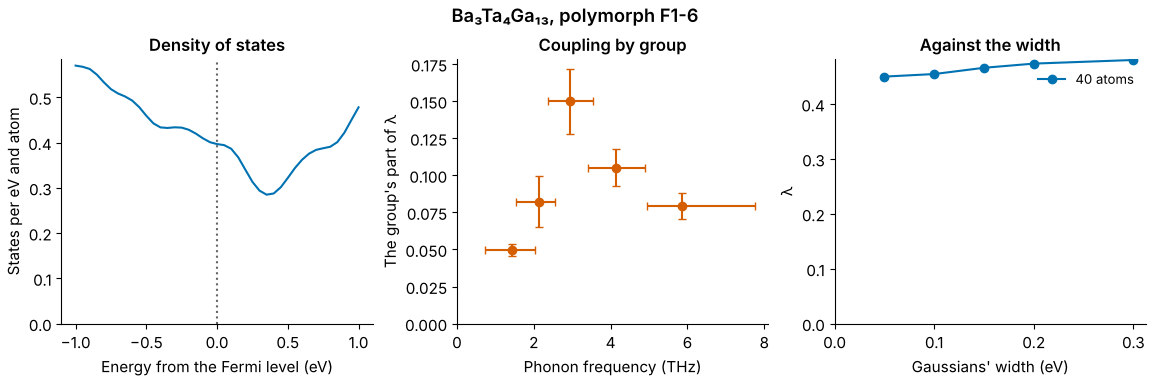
The density of states of both spins, with Gaussians of 0.1 eV (left). Each group of phonons' part of the coupling λ in the main supercell, with its range of frequencies and its sampling error (middle). The whole of λ against the width of the Gaussians that stand for the Fermi surface, at a fixed density of states (right).

### Limits

The supercell is the primitive cell, so only the phonons at Γ are sampled, and no acoustic ones. No bar covers that, and it may be the largest error.

A supercell of 120 atoms wasn't run, so λ's change with the cell's size is untested.

The Coulomb repulsion μ* wasn't calculated, so the temperature is given for several settings, and always with the same mean phonon.

Every mode takes its group's mean correction to the stiffness, though the coupling itself softens the modes that couple most. Using the mean therefore tends to underestimate λ, which no bar covers.

The theory is isotropic and harmonic. Spin polarisation, spin fluctuations and spin–orbit coupling are left out, and no bar covers those or the functional's error.

Relaxed in PET-MAD the atoms moved by up to 0.18 Å, so its curvatures were taken at DFT's positions.

### Wall time and hardware

Phonons by finite displacements in PET-MAD, supercells of 120 and 40 atoms: 151 s of wall time on 16 virtual x86-64 CPUs (AMD EPYC), loading included

## Molecular dynamics of Ba3Ta4Ga13, polymorph F1-6

Classical molecular dynamics in a learned interatomic potential, by velocity Verlet with stochastic rescaling of the velocities and of the cell, which sample the constant-temperature, constant-pressure ensemble. It asks whether the structure survives heat, where it melts, and how its atoms move. The nuclei are classical, which overstates the heat capacity and the expansion of light or stiffly bound atoms near room temperature, and understates their motion. The potential has no explicit electrons. The runs last tens of picoseconds in small boxes, so surviving them shows that nothing happens quickly, and says nothing of slow decomposition.

### The box

Relaxed again in the learned potential, the cell has 40 atoms, with a = 4.421, b = 8.185 and c = 24.342 Å, α = 98.3°, β = 95.2° and γ = 90.0°. Its volume is 21.699 Å³ per atom, 1.4% more than in r²SCAN+rVV10. This is the smallest cell with its shortest edges, and all directions below refer to it.

| Atom | Element | x | y | z |
| --- | --- | --- | --- | --- |
| 1 | Ga | 0.1887 | 0.4316 | 0.3774 |
| 2 | Ga | 0.9360 | 0.0319 | 0.8720 |
| 3 | Ga | 0.0366 | 0.4404 | 0.0731 |
| 4 | Ga | 0.1353 | 0.5316 | 0.2706 |
| 5 | Ga | 0.8172 | 0.7480 | 0.6344 |
| 6 | Ga | 0.3524 | 0.4539 | 0.7048 |
| 7 | Ga | 0.8199 | 0.4143 | 0.6399 |
| 8 | Ga | 0.6534 | 0.3568 | 0.3069 |
| 9 | Ga | 0.5463 | 0.6287 | 0.0925 |
| 10 | Ga | 0.1314 | 0.1844 | 0.2628 |
| 11 | Ga | 0.9354 | 0.3509 | 0.8708 |
| 12 | Ga | 0.3477 | 0.7870 | 0.6954 |
| 13 | Ga | 0.1810 | 0.7691 | 0.3621 |
| 14 | Ga | 0.7600 | 0.8944 | 0.5200 |
| 15 | Ga | 0.3993 | 0.9969 | 0.7986 |
| 16 | Ga | 0.7042 | 0.6141 | 0.4084 |
| 17 | Ga | 0.0819 | 0.9749 | 0.1638 |
| 18 | Ga | 0.4459 | 0.5393 | 0.8917 |
| 19 | Ga | 0.5450 | 0.9442 | 0.0899 |
| 20 | Ga | 0.1824 | 0.0938 | 0.3648 |
| 21 | Ga | 0.3011 | 0.1840 | 0.6022 |
| 22 | Ga | 0.3992 | 0.3235 | 0.7985 |
| 23 | Ga | 0.0838 | 0.6517 | 0.1676 |
| 24 | Ga | 0.4455 | 0.8611 | 0.8911 |
| 25 | Ga | 0.0355 | 0.1146 | 0.0710 |
| 26 | Ga | 0.2454 | 0.3770 | 0.4908 |
| 27 | Ba | 0.5860 | 0.3209 | 0.1721 |
| 28 | Ba | 0.9933 | 0.7395 | 0.9866 |
| 29 | Ba | 0.8536 | 0.1138 | 0.7072 |
| 30 | Ba | 0.4882 | 0.2374 | 0.9765 |
| 31 | Ba | 0.6313 | 0.8681 | 0.2626 |
| 32 | Ba | 0.8938 | 0.6573 | 0.7876 |
| 33 | Ta | 0.2981 | 0.5259 | 0.5962 |
| 34 | Ta | 0.7670 | 0.2266 | 0.5339 |
| 35 | Ta | 0.7064 | 0.9406 | 0.4128 |
| 36 | Ta | 0.7651 | 0.5726 | 0.5302 |
| 37 | Ta | 0.2371 | 0.6990 | 0.4743 |
| 38 | Ta | 0.2919 | 0.8593 | 0.5838 |
| 39 | Ta | 0.7106 | 0.2837 | 0.4212 |
| 40 | Ta | 0.2391 | 0.0500 | 0.4783 |

It was repeated 3×2×1 times, which gives 240 atoms and a box 13.2 Å wide at its narrowest. The time step was 3 fs, set by the lightest atom.

### Heating until it flows

Three independent runs began at 100 K and were heated at 20 K/ps at zero pressure, with the cell free to change size and shape. The first run's table has every element. Each row is a mean over 2 ps. An element's order is the projection of its 20 strongest Bragg amplitudes on those of the crystal at rest, Re Σ F(hkl) F₀(hkl)* / Σ |F₀(hkl)|². Vibration lowers it gently, and melting takes it to 0. Its move is the mean squared shift, in Å², of its atoms' mean positions since two rows before. The order counts as lost from where its mean over the atoms stays under 0.25, which sliding layers or turning groups can bring about too. The box flows from where every element's move stays over 1.5 Å².

| T (K) | Enthalpy (meV/atom) | V (Å³/atom) | Ga order | Ba order | Ta order | Mean order | Ga move | Ba move | Ta move |
| --- | --- | --- | --- | --- | --- | --- | --- | --- | --- |
| 120 | 0.0 | 21.812 | 0.98 | 0.99 | 0.99 | 0.99 | 0.00 | 0.00 | 0.00 |
| 160 | 9.3 | 21.861 | 0.98 | 0.99 | 0.99 | 0.98 | 0.00 | 0.00 | 0.00 |
| 199 | 17.7 | 21.831 | 0.97 | 0.98 | 0.99 | 0.98 | 0.00 | 0.00 | 0.00 |
| 239 | 31.5 | 21.949 | 0.96 | 0.98 | 0.99 | 0.97 | 0.00 | 0.00 | 0.00 |
| 279 | 40.0 | 21.886 | 0.96 | 0.97 | 0.99 | 0.97 | 0.00 | 0.00 | 0.00 |
| 319 | 52.5 | 22.083 | 0.96 | 0.96 | 0.98 | 0.96 | 0.00 | 0.00 | 0.00 |
| 358 | 64.6 | 22.075 | 0.95 | 0.96 | 0.98 | 0.96 | 0.00 | 0.00 | 0.00 |
| 398 | 69.6 | 22.137 | 0.95 | 0.96 | 0.98 | 0.96 | 0.00 | 0.00 | 0.00 |
| 438 | 83.0 | 22.153 | 0.94 | 0.95 | 0.98 | 0.95 | 0.00 | 0.00 | 0.00 |
| 478 | 97.4 | 22.210 | 0.93 | 0.95 | 0.97 | 0.94 | 0.00 | 0.00 | 0.00 |
| 518 | 105.3 | 22.248 | 0.92 | 0.95 | 0.97 | 0.93 | 0.00 | 0.00 | 0.00 |
| 557 | 114.6 | 22.188 | 0.92 | 0.94 | 0.97 | 0.93 | 0.00 | 0.00 | 0.00 |
| 597 | 131.2 | 22.404 | 0.91 | 0.93 | 0.97 | 0.93 | 0.00 | 0.00 | 0.00 |
| 637 | 132.9 | 22.304 | 0.90 | 0.93 | 0.97 | 0.92 | 0.00 | 0.00 | 0.00 |
| 677 | 149.8 | 22.468 | 0.89 | 0.92 | 0.96 | 0.91 | 0.00 | 0.00 | 0.00 |
| 716 | 155.6 | 22.447 | 0.89 | 0.93 | 0.95 | 0.91 | 0.00 | 0.00 | 0.00 |
| 756 | 174.4 | 22.564 | 0.88 | 0.91 | 0.95 | 0.90 | 0.00 | 0.00 | 0.00 |
| 796 | 182.4 | 22.606 | 0.86 | 0.90 | 0.95 | 0.89 | 0.01 | 0.00 | 0.00 |
| 836 | 200.7 | 22.710 | 0.85 | 0.90 | 0.94 | 0.87 | 0.01 | 0.00 | 0.00 |
| 876 | 205.0 | 22.751 | 0.86 | 0.91 | 0.95 | 0.88 | 0.01 | 0.00 | 0.00 |
| 915 | 205.3 | 22.663 | 0.86 | 0.91 | 0.94 | 0.88 | 0.01 | 0.00 | 0.00 |
| 955 | 219.8 | 22.797 | 0.84 | 0.89 | 0.94 | 0.87 | 0.01 | 0.00 | 0.00 |
| 995 | 229.0 | 22.688 | 0.84 | 0.90 | 0.93 | 0.87 | 0.01 | 0.00 | 0.01 |
| 1035 | 241.1 | 22.770 | 0.84 | 0.89 | 0.93 | 0.86 | 0.01 | 0.01 | 0.00 |
| 1074 | 255.4 | 22.769 | 0.82 | 0.88 | 0.93 | 0.85 | 0.02 | 0.01 | 0.01 |
| 1114 | 272.7 | 23.044 | 0.81 | 0.86 | 0.93 | 0.84 | 0.01 | 0.00 | 0.01 |
| 1154 | 308.9 | 23.264 | 0.78 | 0.84 | 0.90 | 0.81 | 0.02 | 0.01 | 0.01 |
| 1194 | 316.3 | 23.488 | 0.75 | 0.84 | 0.88 | 0.79 | 0.03 | 0.01 | 0.05 |
| 1234 | 312.1 | 23.333 | 0.77 | 0.83 | 0.90 | 0.80 | 0.03 | 0.01 | 0.01 |
| 1273 | 336.0 | 23.440 | 0.72 | 0.80 | 0.90 | 0.77 | 0.11 | 0.04 | 0.02 |
| 1313 | 339.4 | 23.310 | 0.72 | 0.81 | 0.89 | 0.77 | 0.08 | 0.02 | 0.01 |
| 1353 | 368.2 | 23.771 | 0.69 | 0.79 | 0.84 | 0.74 | 0.07 | 0.03 | 0.05 |
| 1393 | 384.2 | 23.650 | 0.64 | 0.73 | 0.87 | 0.70 | 0.48 | 0.08 | 0.04 |
| 1433 | 393.5 | 23.524 | 0.57 | 0.70 | 0.84 | 0.64 | 1.14 | 0.13 | 0.12 |
| 1472 | 419.6 | 23.765 | 0.55 | 0.65 | 0.81 | 0.62 | 1.38 | 0.15 | 0.04 |
| 1512 | 423.3 | 23.972 | 0.45 | 0.59 | 0.77 | 0.54 | 1.20 | 0.11 | 0.09 |
| 1552 | 462.6 | 24.381 | 0.22 | 0.34 | 0.58 | 0.31 | 2.63 | 1.04 | 0.36 |
| 1592 | 526.0 | 25.191 | 0.12 | 0.16 | 0.48 | 0.20 | 6.46 | 4.51 | 0.43 |
| 1631 | 544.3 | 25.441 | 0.08 | 0.14 | 0.34 | 0.14 | 8.83 | 6.14 | 0.66 |
| 1671 | 558.6 | 25.435 | 0.05 | 0.07 | 0.27 | 0.09 | 8.81 | 4.97 | 1.07 |
| 1711 | 561.7 | 25.330 | 0.01 | 0.01 | 0.21 | 0.05 | 10.19 | 5.86 | 0.79 |
| 1751 | 564.9 | 25.292 | 0.02 | 0.02 | 0.18 | 0.05 | 13.03 | 7.51 | 0.52 |
| 1791 | 584.1 | 25.384 | 0.03 | 0.04 | 0.15 | 0.05 | 13.16 | 8.27 | 0.70 |
| 1830 | 614.3 | 25.721 | 0.02 | 0.00 | 0.18 | 0.05 | 13.17 | 7.64 | 0.21 |
| 1870 | 638.9 | 26.085 | 0.00 | 0.00 | 0.11 | 0.02 | 15.69 | 11.19 | 0.98 |
| 1910 | 646.2 | 26.258 | 0.00 | -0.02 | 0.03 | 0.01 | 16.18 | 11.18 | 1.58 |
| 1950 | 682.3 | 26.513 | 0.01 | 0.02 | 0.13 | 0.03 | 17.87 | 9.69 | 1.53 |
| 1989 | 688.9 | 25.898 | 0.01 | 0.00 | 0.16 | 0.04 | 17.75 | 8.45 | 2.07 |
| 2029 | 713.4 | 25.986 | 0.01 | 0.01 | 0.17 | 0.04 | 16.80 | 10.90 | 2.78 |
| 2069 | 699.2 | 26.421 | 0.01 | 0.05 | 0.13 | 0.04 | 17.90 | 13.54 | 3.00 |

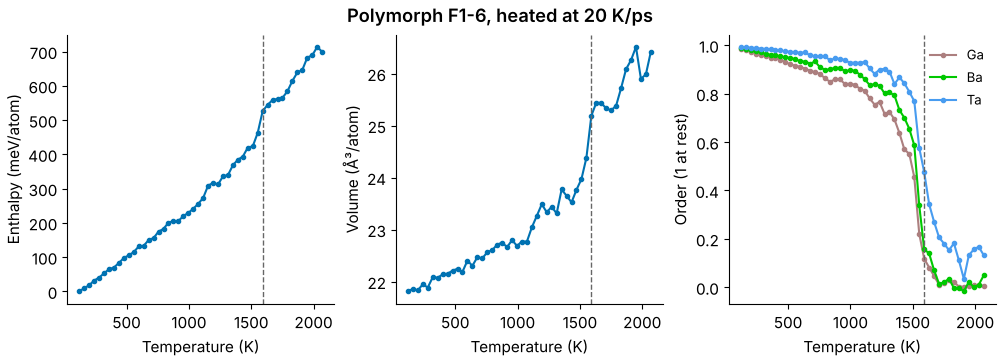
The enthalpy (from the first point), volume and each element's order as polymorph F1-6 is heated at 20 K/ps in the learned potential. The dashed line, at 1592 K, is where the order's mean over the atoms falls under 0.25 for good.

Heated at 20 K/ps, the crystal lost its order at about 1592 K, and all its atoms flowed from about 1910 K.

Another run, with the order's mean over the atoms, and the least move among the elements:

| T (K) | Enthalpy (meV/atom) | V (Å³/atom) | Mean order | Move |
| --- | --- | --- | --- | --- |
| 120 | 0.0 | 21.859 | 0.99 | 0.00 |
| 160 | 9.8 | 21.887 | 0.98 | 0.00 |
| 199 | 19.4 | 21.909 | 0.98 | 0.00 |
| 239 | 33.5 | 21.962 | 0.97 | 0.00 |
| 279 | 42.2 | 21.946 | 0.97 | 0.00 |
| 319 | 48.0 | 21.961 | 0.96 | 0.00 |
| 358 | 62.2 | 21.975 | 0.96 | 0.00 |
| 398 | 74.6 | 22.180 | 0.95 | 0.00 |
| 438 | 88.6 | 22.184 | 0.94 | 0.00 |
| 478 | 95.9 | 22.211 | 0.93 | 0.00 |
| 518 | 105.4 | 22.137 | 0.93 | 0.00 |
| 557 | 112.9 | 22.285 | 0.93 | 0.00 |
| 597 | 127.1 | 22.322 | 0.93 | 0.00 |
| 637 | 143.9 | 22.329 | 0.91 | 0.00 |
| 677 | 150.1 | 22.332 | 0.91 | 0.00 |
| 716 | 156.9 | 22.495 | 0.91 | 0.00 |
| 756 | 168.0 | 22.519 | 0.91 | 0.00 |
| 796 | 182.1 | 22.412 | 0.90 | 0.00 |
| 836 | 194.0 | 22.484 | 0.89 | 0.00 |
| 876 | 207.2 | 22.702 | 0.88 | 0.00 |
| 915 | 214.0 | 22.816 | 0.87 | 0.00 |
| 955 | 229.3 | 22.748 | 0.87 | 0.00 |
| 995 | 251.1 | 23.175 | 0.85 | 0.00 |
| 1035 | 249.9 | 23.076 | 0.85 | 0.00 |
| 1074 | 264.6 | 22.908 | 0.86 | 0.00 |
| 1114 | 278.0 | 23.061 | 0.84 | 0.01 |
| 1154 | 308.5 | 23.288 | 0.81 | 0.01 |
| 1194 | 306.3 | 23.248 | 0.78 | 0.02 |
| 1234 | 313.1 | 23.067 | 0.78 | 0.03 |
| 1273 | 332.9 | 23.152 | 0.75 | 0.01 |
| 1313 | 342.3 | 23.455 | 0.76 | 0.02 |
| 1353 | 352.1 | 23.645 | 0.75 | 0.05 |
| 1393 | 388.1 | 23.702 | 0.72 | 0.04 |
| 1433 | 388.0 | 23.488 | 0.69 | 0.03 |
| 1472 | 406.2 | 23.659 | 0.71 | 0.01 |
| 1512 | 439.5 | 23.975 | 0.65 | 0.11 |
| 1552 | 463.1 | 24.242 | 0.54 | 0.10 |
| 1592 | 518.4 | 24.808 | 0.37 | 0.31 |
| 1631 | 550.9 | 25.187 | 0.19 | 0.50 |
| 1671 | 564.2 | 25.418 | 0.10 | 1.15 |
| 1711 | 589.1 | 25.395 | 0.04 | 1.96 |
| 1751 | 603.4 | 25.739 | 0.04 | 1.38 |
| 1791 | 623.2 | 26.157 | 0.03 | 0.97 |
| 1830 | 619.3 | 25.880 | 0.06 | 1.76 |
| 1870 | 629.6 | 25.947 | 0.06 | 2.02 |
| 1910 | 644.7 | 25.873 | 0.02 | 0.83 |
| 1950 | 685.1 | 26.466 | 0.03 | 1.81 |
| 1989 | 712.0 | 26.464 | 0.01 | 1.87 |
| 2029 | 684.5 | 26.278 | 0.03 | 1.66 |
| 2069 | 678.9 | 26.399 | 0.02 | 3.06 |
| 2109 | 731.6 | 27.203 | 0.03 | 3.68 |

Another run, with the order's mean over the atoms, and the least move among the elements:

| T (K) | Enthalpy (meV/atom) | V (Å³/atom) | Mean order | Move |
| --- | --- | --- | --- | --- |
| 120 | 0.0 | 21.800 | 0.99 | 0.00 |
| 160 | 9.8 | 21.874 | 0.98 | 0.00 |
| 199 | 19.2 | 21.833 | 0.98 | 0.00 |
| 239 | 34.5 | 21.974 | 0.97 | 0.00 |
| 279 | 43.7 | 21.952 | 0.97 | 0.00 |
| 319 | 55.7 | 22.024 | 0.96 | 0.00 |
| 358 | 65.0 | 22.089 | 0.96 | 0.00 |
| 398 | 73.2 | 22.083 | 0.95 | 0.00 |
| 438 | 82.8 | 22.077 | 0.95 | 0.00 |
| 478 | 96.0 | 22.206 | 0.95 | 0.00 |
| 518 | 109.7 | 22.292 | 0.94 | 0.00 |
| 557 | 120.5 | 22.418 | 0.93 | 0.00 |
| 597 | 122.1 | 22.283 | 0.93 | 0.00 |
| 637 | 144.2 | 22.382 | 0.92 | 0.00 |
| 677 | 153.4 | 22.446 | 0.91 | 0.00 |
| 716 | 168.0 | 22.511 | 0.90 | 0.00 |
| 756 | 172.4 | 22.502 | 0.90 | 0.00 |
| 796 | 189.4 | 22.623 | 0.89 | 0.00 |
| 836 | 190.0 | 22.600 | 0.89 | 0.00 |
| 876 | 206.4 | 22.684 | 0.88 | 0.00 |
| 915 | 229.2 | 22.911 | 0.87 | 0.00 |
| 955 | 227.5 | 22.696 | 0.86 | 0.00 |
| 995 | 236.1 | 22.736 | 0.85 | 0.01 |
| 1035 | 248.4 | 22.876 | 0.84 | 0.01 |
| 1074 | 265.9 | 23.013 | 0.84 | 0.01 |
| 1114 | 278.8 | 23.219 | 0.80 | 0.02 |
| 1154 | 303.9 | 23.480 | 0.79 | 0.01 |
| 1194 | 303.0 | 23.251 | 0.78 | 0.02 |
| 1234 | 323.7 | 23.400 | 0.78 | 0.01 |
| 1273 | 341.8 | 23.477 | 0.74 | 0.01 |
| 1313 | 357.9 | 23.523 | 0.73 | 0.01 |
| 1353 | 375.4 | 23.503 | 0.73 | 0.01 |
| 1393 | 372.7 | 23.510 | 0.71 | 0.03 |
| 1433 | 402.7 | 23.870 | 0.68 | 0.03 |
| 1472 | 421.3 | 23.944 | 0.49 | 0.37 |
| 1512 | 417.0 | 23.825 | 0.41 | 0.37 |
| 1552 | 419.2 | 23.959 | 0.46 | 0.04 |
| 1592 | 444.2 | 24.041 | 0.42 | 0.08 |
| 1631 | 469.2 | 24.208 | 0.38 | 0.17 |
| 1671 | 520.2 | 24.704 | 0.29 | 0.20 |
| 1711 | 569.1 | 25.007 | 0.22 | 0.36 |
| 1751 | 584.5 | 25.450 | 0.11 | 0.78 |
| 1791 | 611.7 | 25.791 | 0.07 | 1.68 |
| 1830 | 635.4 | 25.663 | 0.04 | 1.40 |
| 1870 | 657.2 | 25.539 | 0.03 | 1.87 |
| 1910 | 631.9 | 25.419 | 0.02 | 1.48 |
| 1950 | 672.4 | 25.685 | 0.02 | 2.24 |
| 1989 | 713.3 | 26.176 | 0.02 | 3.80 |
| 2029 | 704.0 | 25.885 | 0.03 | 5.23 |
| 2069 | 718.0 | 26.565 | 0.02 | 4.19 |
| 2109 | 726.1 | 26.253 | 0.02 | 3.10 |

Read in the same way, the runs give:

| Run | Order lost (K) | Flows (K) |
| --- | --- | --- |
| 1 | 1592 | 1910 |
| 2 | 1631 | 1950 |
| 3 | 1711 | 1950 |

Over 3 independent heating runs the order was lost at 1645 ± 35 K. That error is the runs' scatter, and leaves out the potential's own. It is the standard error of the mean, or half the step between rows if that is larger.

### The crystal beside its own melt

A second copy of the box was melted, and cooled to 1190 K. That melt and the crystal were each followed there for 8 ps at zero pressure. The enthalpy is from the crystal at rest. Errors are from five blocks, and are doubled, since blocks so short are correlated.

|  | Enthalpy (meV/atom) | V (Å³/atom) |
| --- | --- | --- |
| Crystal | 336.7 ± 5.8 | 23.267 ± 0.123 |
| Melt | 443.3 ± 12.3 | 24.356 ± 0.092 |

So the heat of melting at that temperature is 443.3 − 336.7 = 107 ± 14 meV per atom, and the volume changes by 24.356/23.267 − 1 = 5%. A melt that is thick at that temperature may not have had time to settle, which those errors leave out.

A surface takes away the barrier to melting, so such a melt was stacked on a slab of the crystal 49.6 Å thick, cut across the c axis where that leaves the least dipole. That gave 720 atoms, 76.6 Å long, with two interfaces of 228 Å². Copies settled for 4 ps at each temperature and then ran for 40 ps at zero pressure. Melting takes up heat and freezing gives it out, so the enthalpy shows which side grows. The table has it in meV per atom, from the mean of each run's first three values.

| Time (ps) | 960 K | 1080 K | 1200 K | 1320 K | 1440 K | 1560 K |
| --- | --- | --- | --- | --- | --- | --- |
| 1 | -0.3 | 4.5 | -2.5 | 8.5 | -10.5 | -10.8 |
| 3 | 0.2 | -2.4 | 0.1 | -9.2 | 0.1 | -0.7 |
| 5 | 0.1 | -2.1 | 2.3 | 0.7 | 10.4 | 11.5 |
| 7 | -5.8 | -5.7 | -1.8 | 1.7 | -1.9 | 16.9 |
| 9 | -5.8 | -7.2 | 5.7 | 5.9 | 3.1 | 21.8 |
| 11 | -5.7 | -10.5 | 8.4 | 11.4 | 3.3 | 6.4 |
| 13 | -8.8 | -8.5 | 14.4 | 9.9 | 8.1 | 11.6 |
| 15 | -0.3 | -5.4 | 4.3 | -1.9 | 14.8 | 1.1 |
| 17 | -0.8 | -9.0 | 3.0 | 5.1 | 20.7 | 10.3 |
| 19 | -3.4 | -7.5 | 7.3 | 8.0 | 22.7 | 1.8 |
| 21 | -3.6 | -11.1 | -1.3 | 2.8 | 17.0 | 6.7 |
| 23 | 2.4 | -4.4 | -3.5 | 17.1 | 17.9 | 7.1 |
| 25 | -3.8 | -8.3 | 5.0 | 17.6 | 22.1 | 2.1 |
| 27 | -1.7 | -9.2 | -4.4 | 10.3 | 35.2 | 7.3 |
| 29 | -1.8 | -14.3 | 3.4 | 14.6 | 33.0 | 6.5 |
| 31 | -7.2 | -12.6 | -6.9 | 23.8 | 35.9 | 4.5 |
| 33 | -0.3 | -15.6 | -3.6 | 25.8 | 37.4 | 17.4 |
| 35 | -8.3 | -8.5 | 7.6 | 27.4 | 30.0 | 14.8 |
| 37 | -9.9 | -15.2 | -3.8 | 34.6 | 23.2 | 0.7 |
| 39 | -9.3 | -8.6 | 4.2 | 37.0 | 29.8 | 10.2 |

The mean of the last three values, over the heat of melting of 107 meV per atom, is the run's rise, which is about the share of the box that melted between those times. It misses what melted sooner, so it can be small in a hot run whose slab has gone. Its error is from the scatter between successive values, taken 1.6 times since they are correlated. The table also gives the share of each element's atoms in the slab that ended within 1.5 Å of where they began, and the share of the melt's atoms within 0.7 Å of the crystal's lattice, carried on beyond its faces, at the start and at the end. A run melts if its rise is over 6% and over twice its error. If instead no element kept 30% of its places, its slab counts as gone, by melting while it settled, provided that a colder run melted. Otherwise it has only left its places, as sliding would do too. It grows if half the melt ends on the lattice, or if the enthalpy fell by 6% and the share on the lattice rose by 10 points, since a cold melt also gives out heat by relaxing.

| T (K) | Rise (%) | Ga kept (%) | Ba kept (%) | Ta kept (%) | Melt on the lattice (%) | Verdict |
| --- | --- | --- | --- | --- | --- | --- |
| 960 | -9 ± 4 | 87 | 93 | 100 | 6 to 6 | steady |
| 1080 | -10 ± 4 | 91 | 92 | 100 | 8 to 10 | steady |
| 1200 | 3 ± 6 | 39 | 50 | 50 | 3 to 5 | steady |
| 1320 | 31 ± 7 | 41 | 57 | 64 | 3 to 4 | melts |
| 1440 | 26 ± 6 | 1 | 0 | 0 | 2 to 5 | melts |
| 1560 | 8 ± 7 | 1 | 1 | 8 | 1 to 3 | slab gone |

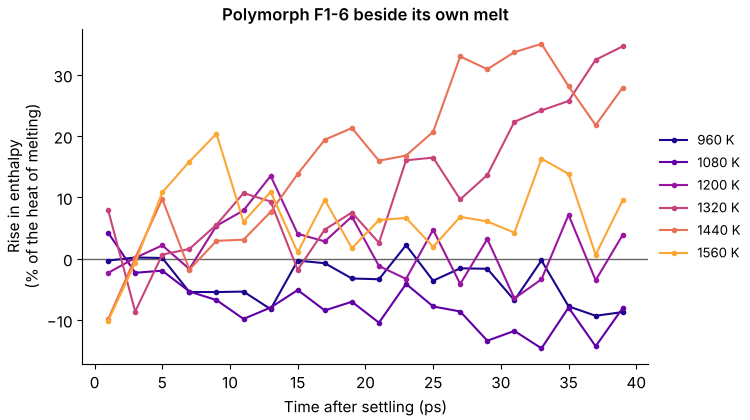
The enthalpy of a box of polymorph F1-6 and its melt against time, at 6 temperatures, from each run's start and as a share of the heat of melting. A rising line is melting, and a falling one is growth or a relaxing melt. A level line is a slab that neither melts nor grows, or one that has already gone. At 1560 K the slab had gone, but any rise from the run's start to its end is too small or too uncertain to show by itself that it melted.

Beside its own melt it melted from 1320 K, and at 1200 K did not clearly melt in 40 ps. It was never seen to grow, so the melting point may be well below 1320 K, and below runs in which the slab stood. A complex crystal grows far more slowly than it melts, and a slab this thin can melt a little below the bulk. This is melting to a liquid of the same composition, and a real sample may first split into other compounds, which takes longer than any of these runs.

### Runs at fixed temperatures

Independent runs began from the crystal at rest. Each settled for 10 ps and was measured for 20 ps at zero pressure, and then ran for 20 ps in its mean cell with a weak thermostat, so that the vibrations are undisturbed. The temperatures were chosen from the runs above. The enthalpy is measured from the crystal at rest, and errors are from five blocks.

| T set (K) | T found (K) | Enthalpy (meV/atom) | V (Å³/atom) | a (Å) | b (Å) | c (Å) | α (°) | β (°) | γ (°) |
| --- | --- | --- | --- | --- | --- | --- | --- | --- | --- |
| 300 | 302 | 79.2 ± 0.9 | 21.979 ± 0.007 | 4.432 ± 0.002 | 8.222 ± 0.002 | 24.485 ± 0.004 | 98.33 ± 0.04 | 95.18 ± 0.05 | 89.98 ± 0.08 |
| 525 | 531 | 141.3 ± 2.0 | 22.282 ± 0.013 | 4.463 ± 0.004 | 8.243 ± 0.003 | 24.592 ± 0.018 | 98.35 ± 0.17 | 95.25 ± 0.04 | 90.01 ± 0.05 |
| 750 | 755 | 203.6 ± 3.3 | 22.523 ± 0.013 | 4.463 ± 0.007 | 8.279 ± 0.007 | 24.743 ± 0.035 | 98.17 ± 0.20 | 95.23 ± 0.05 | 90.13 ± 0.06 |
| 1000 | 1004 | 279.6 ± 3.5 | 22.993 ± 0.038 | 4.486 ± 0.010 | 8.347 ± 0.015 | 24.906 ± 0.035 | 98.12 ± 0.15 | 94.83 ± 0.20 | 90.27 ± 0.11 |
| 1225 | 1224 | 350.9 ± 5.1 | 23.339 ± 0.039 | 4.466 ± 0.017 | 8.374 ± 0.021 | 25.329 ± 0.067 | 98.26 ± 0.31 | 95.00 ± 0.15 | 89.99 ± 0.20 |

A run that is still changing shows a drift. These are successive tenths of each measured stretch, as the enthalpy in meV per atom and V in Å³ per atom.

| Tenth | 300 K | 525 K | 750 K | 1000 K | 1225 K |
| --- | --- | --- | --- | --- | --- |
| 1 | 82.7, 22.060 | 135.8, 22.277 | 197.8, 22.551 | 277.1, 23.133 | 341.5, 23.389 |
| 2 | 82.1, 21.927 | 140.9, 22.230 | 198.0, 22.500 | 282.0, 22.893 | 354.6, 23.291 |
| 3 | 76.4, 21.943 | 145.2, 22.293 | 204.2, 22.540 | 282.4, 22.853 | 371.1, 23.499 |
| 4 | 78.1, 21.989 | 146.1, 22.367 | 208.0, 22.584 | 281.5, 22.901 | 366.1, 23.452 |
| 5 | 80.6, 21.947 | 138.4, 22.319 | 209.2, 22.521 | 261.2, 22.891 | 355.0, 23.255 |
| 6 | 78.0, 22.001 | 140.5, 22.254 | 200.7, 22.460 | 272.5, 22.997 | 349.5, 23.228 |
| 7 | 80.0, 21.945 | 137.8, 22.305 | 191.6, 22.449 | 286.9, 23.199 | 333.4, 23.182 |
| 8 | 79.1, 21.980 | 135.5, 22.240 | 198.9, 22.548 | 290.1, 22.988 | 340.1, 23.400 |
| 9 | 76.3, 21.967 | 148.3, 22.321 | 212.6, 22.586 | 286.1, 23.039 | 358.4, 23.289 |
| 10 | 78.7, 22.029 | 144.2, 22.215 | 215.5, 22.493 | 276.3, 23.037 | 339.5, 23.400 |

Straight lines were put through the runs at 300, 525, 750, 1000 and 1225 K. They take the two coldest runs, and further ones for as long as the framework stands, no element diffuses and the relaxed frame stays within 3 meV per atom of the coldest's (below). A line's slope is Σ (T − T̄) y / Σ (T − T̄)², where T is the temperature found and Σ (T − T̄)² = 537011 K². With y = ln V, the volume's expansion is 35.143/537011 = 65 ± 3 × 10⁻⁶/K. The same for a, b and c gives 9 ± 5, 21 ± 2 and 35 ± 6 × 10⁻⁶/K. With y the enthalpy in meV, the heat capacity is 158033/537011 = 0.2943 meV/K per atom, or 3.42 ± 0.07 k. The errors are from the blocks' errors, or from the points' scatter about the line where that is larger. These are means over that range with classical nuclei, and a classical harmonic crystal has exactly 3 k.

### Whether it survives

The last frame of each run was relaxed at 0 K, cell and all. A crystal that only vibrated returns to its starting energy, one that gathered defects ends above it, and an end below it is a lower structure or distortion that this box can hold. The framework counts as standing if the order's mean over the atoms is over 0.2 and some element's is over 0.3.

| T (K) | Ga order | Ba order | Ta order | Mean order | Relaxed energy (meV/atom) | Relaxed V (Å³/atom) | Atoms off their sites |
| --- | --- | --- | --- | --- | --- | --- | --- |
| 300 | 0.95 | 0.97 | 0.98 | 0.96 | 0.0 | 21.701 | 0 |
| 525 | 0.92 | 0.94 | 0.97 | 0.93 | 0.0 | 21.702 | 0 |
| 750 | 0.88 | 0.91 | 0.95 | 0.90 | 0.0 | 21.700 | 0 |
| 1000 | 0.82 | 0.87 | 0.93 | 0.85 | 0.0 | 21.700 | 0 |
| 1225 | 0.74 | 0.82 | 0.87 | 0.78 | 0.0 | 21.700 | 0 |

The framework stood for 50 ps at 300, 525, 750, 1000 and 1225 K. Relaxed at 0 K, the last frame from 300, 525, 750, 1000 and 1225 K returned to the starting structure. No element's own diffusion was resolved while the framework stood.

### Thermal motion

The atoms' paths were followed over the last 40 ps of each run.

The mean squared displacement of Ga, in Å²:

| Time (ps) | 300 K | 525 K | 750 K | 1000 K | 1225 K |
| --- | --- | --- | --- | --- | --- |
| 0.05 | 0.024 | 0.043 | 0.061 | 0.082 | 0.100 |
| 0.10 | 0.065 | 0.116 | 0.165 | 0.226 | 0.281 |
| 0.15 | 0.085 | 0.157 | 0.226 | 0.320 | 0.409 |
| 0.26 | 0.096 | 0.178 | 0.264 | 0.394 | 0.537 |
| 0.46 | 0.081 | 0.151 | 0.246 | 0.380 | 0.567 |
| 0.77 | 0.067 | 0.128 | 0.205 | 0.333 | 0.524 |
| 1.33 | 0.071 | 0.136 | 0.211 | 0.348 | 0.543 |
| 2.29 | 0.075 | 0.139 | 0.217 | 0.351 | 0.568 |
| 3.98 | 0.074 | 0.143 | 0.211 | 0.353 | 0.611 |
| 6.02 | 0.075 | 0.137 | 0.221 | 0.354 | 0.625 |
| 8.01 | 0.071 | 0.138 | 0.213 | 0.346 | 0.645 |
| 10.00 | 0.075 | 0.142 | 0.212 | 0.360 | 0.692 |
| 11.98 | 0.074 | 0.135 | 0.218 | 0.337 | 0.732 |
| 13.97 | 0.074 | 0.138 | 0.211 | 0.341 | 0.757 |
| 16.01 | 0.073 | 0.139 | 0.221 | 0.351 | 0.808 |

The mean squared displacement of Ba, in Å²:

| Time (ps) | 300 K | 525 K | 750 K | 1000 K | 1225 K |
| --- | --- | --- | --- | --- | --- |
| 0.05 | 0.013 | 0.024 | 0.033 | 0.045 | 0.056 |
| 0.10 | 0.044 | 0.080 | 0.110 | 0.150 | 0.188 |
| 0.15 | 0.074 | 0.135 | 0.188 | 0.259 | 0.330 |
| 0.26 | 0.089 | 0.166 | 0.241 | 0.353 | 0.472 |
| 0.46 | 0.054 | 0.097 | 0.165 | 0.260 | 0.388 |
| 0.77 | 0.062 | 0.115 | 0.176 | 0.266 | 0.379 |
| 1.33 | 0.057 | 0.108 | 0.157 | 0.259 | 0.380 |
| 2.29 | 0.060 | 0.112 | 0.169 | 0.262 | 0.382 |
| 3.98 | 0.060 | 0.111 | 0.165 | 0.260 | 0.391 |
| 6.02 | 0.062 | 0.106 | 0.174 | 0.261 | 0.380 |
| 8.01 | 0.057 | 0.111 | 0.174 | 0.255 | 0.378 |
| 10.00 | 0.059 | 0.113 | 0.157 | 0.251 | 0.378 |
| 11.98 | 0.062 | 0.111 | 0.164 | 0.264 | 0.393 |
| 13.97 | 0.060 | 0.113 | 0.164 | 0.265 | 0.374 |
| 16.01 | 0.057 | 0.106 | 0.181 | 0.245 | 0.374 |

The mean squared displacement of Ta, in Å²:

| Time (ps) | 300 K | 525 K | 750 K | 1000 K | 1225 K |
| --- | --- | --- | --- | --- | --- |
| 0.05 | 0.010 | 0.017 | 0.024 | 0.033 | 0.039 |
| 0.10 | 0.026 | 0.046 | 0.067 | 0.092 | 0.113 |
| 0.15 | 0.034 | 0.061 | 0.092 | 0.130 | 0.164 |
| 0.26 | 0.036 | 0.064 | 0.099 | 0.145 | 0.193 |
| 0.46 | 0.036 | 0.060 | 0.103 | 0.156 | 0.215 |
| 0.77 | 0.028 | 0.050 | 0.091 | 0.142 | 0.202 |
| 1.33 | 0.031 | 0.054 | 0.085 | 0.139 | 0.206 |
| 2.29 | 0.031 | 0.055 | 0.090 | 0.142 | 0.203 |
| 3.98 | 0.029 | 0.056 | 0.088 | 0.144 | 0.211 |
| 6.02 | 0.029 | 0.055 | 0.094 | 0.148 | 0.202 |
| 8.01 | 0.028 | 0.055 | 0.089 | 0.142 | 0.204 |
| 10.00 | 0.029 | 0.056 | 0.084 | 0.139 | 0.219 |
| 11.98 | 0.030 | 0.050 | 0.090 | 0.142 | 0.218 |
| 13.97 | 0.030 | 0.051 | 0.089 | 0.138 | 0.203 |
| 16.01 | 0.030 | 0.053 | 0.095 | 0.132 | 0.204 |

U is the variance of an atom's position along one direction, for the atoms that kept to one site, with their mean position over each picosecond within 1 Å of it, and B = 8π²U is the thermal factor that diffraction would measure. Their errors are from the scatter among copies of one site, and from how far the run was off its temperature, and are doubled, since the copies don't move independently. The counts and the furthest move compare an atom's mean position in the last picosecond with that in the first, so they leave out vibration and fast turning. D is a sixth of the slope of the mean squared displacement, between a tenth and four tenths of the run. It is resolved if it's over three times its error, from resampling the atoms, and ten atoms went beyond 2 Å, or if it's over twice its error and five went beyond 6 Å. The element then diffuses if two went beyond 6 Å, and otherwise D is an upper limit. Short of that, it changes place if any atom went beyond 2 Å, and strays if over a quarter of its atoms didn't keep to one site. Otherwise it vibrates, off its site if half its atoms ended over 0.5 Å from any.

| T (K) | Element | Atoms | Kept one site | Median from a site (Å) | U (Å²) | B (Å²) | Over 2 Å | Over 6 Å | Furthest (Å) | D (cm²/s) | Verdict |
| --- | --- | --- | --- | --- | --- | --- | --- | --- | --- | --- | --- |
| 300 | Ga | 156 | 156 | 0.03 | 0.0122 ± 0.0003 | 0.97 ± 0.02 | 0 | 0 | 0.1 | not resolved | vibrates |
| 300 | Ba | 36 | 36 | 0.02 | 0.0099 ± 0.0002 | 0.78 ± 0.02 | 0 | 0 | 0.1 | not resolved | vibrates |
| 300 | Ta | 48 | 48 | 0.02 | 0.0050 ± 0.0001 | 0.40 ± 0.01 | 0 | 0 | 0.1 | not resolved | vibrates |
| 525 | Ga | 156 | 156 | 0.04 | 0.0231 ± 0.0006 | 1.82 ± 0.05 | 0 | 0 | 0.3 | not resolved | vibrates |
| 525 | Ba | 36 | 36 | 0.03 | 0.0183 ± 0.0005 | 1.45 ± 0.04 | 0 | 0 | 0.1 | not resolved | vibrates |
| 525 | Ta | 48 | 48 | 0.04 | 0.0089 ± 0.0002 | 0.70 ± 0.02 | 0 | 0 | 0.1 | not resolved | vibrates |
| 750 | Ga | 156 | 156 | 0.06 | 0.0360 ± 0.0007 | 2.85 ± 0.05 | 0 | 0 | 0.3 | not resolved | vibrates |
| 750 | Ba | 36 | 36 | 0.06 | 0.0281 ± 0.0006 | 2.22 ± 0.05 | 0 | 0 | 0.2 | not resolved | vibrates |
| 750 | Ta | 48 | 48 | 0.04 | 0.0149 ± 0.0003 | 1.18 ± 0.03 | 0 | 0 | 0.2 | not resolved | vibrates |
| 1000 | Ga | 156 | 151 | 0.09 | 0.0550 ± 0.0008 | 4.34 ± 0.06 | 0 | 0 | 0.8 | not resolved | vibrates |
| 1000 | Ba | 36 | 36 | 0.07 | 0.0433 ± 0.0017 | 3.42 ± 0.14 | 0 | 0 | 0.2 | not resolved | vibrates |
| 1000 | Ta | 48 | 48 | 0.10 | 0.0230 ± 0.0004 | 1.81 ± 0.03 | 0 | 0 | 0.2 | not resolved | vibrates |
| 1225 | Ga | 156 | 138 | 0.15 | 0.0801 ± 0.0014 | 6.32 ± 0.11 | 9 | 0 | 3.3 | not resolved | changes place |
| 1225 | Ba | 36 | 35 | 0.12 | 0.0629 ± 0.0018 | 4.97 ± 0.14 | 0 | 0 | 0.3 | not resolved | vibrates |
| 1225 | Ta | 48 | 48 | 0.28 | 0.0345 ± 0.0005 | 2.72 ± 0.04 | 0 | 0 | 0.4 | not resolved | vibrates |

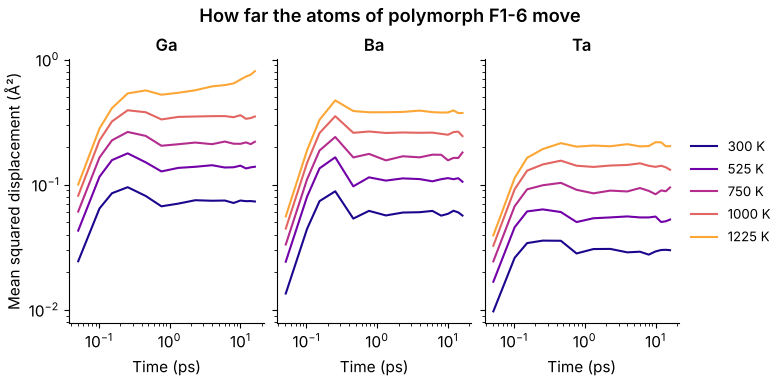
Each element's mean squared displacement against time in polymorph F1-6, with no defects put in. A level line is bounded motion, such as vibration or a group's turning, and one that keeps rising is hopping, diffusion or the sliding of layers or chains.

### Radial distributions

g(r) is the density of one element's atoms at a distance r from another's, over their mean density. It was gathered in the mean cell in steps of 0.05 Å, and is printed in steps of 0.1 Å from the first that isn't empty.

At 300 K:

| r (Å) | Ga–Ga | Ga–Ba | Ga–Ta | Ba–Ba | Ba–Ta | Ta–Ta |
| --- | --- | --- | --- | --- | --- | --- |
| 2.35 | 0.01 | 0 | 0 | 0 | 0 | 0 |
| 2.45 | 0.23 | 0 | 0.02 | 0 | 0 | 0 |
| 2.55 | 1.77 | 0 | 0.65 | 0 | 0 | 0.02 |
| 2.65 | 3.92 | 0 | 3.65 | 0 | 0 | 1.69 |
| 2.75 | 4.14 | 0 | 6.66 | 0 | 0 | 12.05 |
| 2.85 | 2.87 | 0 | 6.05 | 0 | 0 | 17.55 |
| 2.95 | 1.61 | 0.01 | 3.15 | 0 | 0 | 6.34 |
| 3.05 | 0.81 | 0.16 | 1.28 | 0 | 0 | 0.94 |
| 3.15 | 0.48 | 0.68 | 0.44 | 0 | 0 | 1.40 |
| 3.25 | 0.36 | 2.12 | 0.19 | 0 | 0 | 3.90 |
| 3.35 | 0.27 | 4.75 | 0.10 | 0 | 0.01 | 6.33 |
| 3.45 | 0.29 | 6.76 | 0.10 | 0 | 0.07 | 6.51 |
| 3.55 | 0.37 | 6.38 | 0.04 | 0 | 0.30 | 3.43 |
| 3.65 | 0.44 | 3.96 | 0.02 | 0 | 0.43 | 0.83 |
| 3.75 | 0.52 | 2.00 | 0 | 0 | 0.21 | 0.07 |
| 3.85 | 0.53 | 0.98 | 0 | 0 | 0.22 | 0.23 |
| 3.95 | 0.50 | 0.58 | 0.01 | 0 | 0.38 | 0.83 |
| 4.05 | 0.39 | 0.50 | 0.04 | 0.08 | 0.65 | 1.64 |
| 4.15 | 0.40 | 0.41 | 0.21 | 0.43 | 0.43 | 1.74 |
| 4.25 | 0.64 | 0.40 | 0.58 | 1.57 | 0.24 | 1.53 |
| 4.35 | 1.02 | 0.40 | 0.97 | 3.82 | 0.18 | 3.16 |
| 4.45 | 1.29 | 0.44 | 0.99 | 5.57 | 0.24 | 4.39 |
| 4.55 | 1.44 | 0.44 | 0.83 | 5.94 | 0.22 | 2.23 |
| 4.65 | 1.61 | 0.27 | 0.88 | 5.20 | 0.20 | 0.75 |
| 4.75 | 1.71 | 0.13 | 1.03 | 3.51 | 0.17 | 2.30 |
| 4.85 | 1.47 | 0.06 | 0.99 | 2.42 | 0.21 | 4.91 |
| 4.95 | 1.24 | 0.02 | 1.25 | 0.85 | 0.27 | 2.97 |
| 5.05 | 1.31 | 0.02 | 1.69 | 0.31 | 0.57 | 1.13 |
| 5.15 | 1.49 | 0.07 | 2.40 | 0.05 | 0.78 | 2.32 |
| 5.25 | 1.47 | 0.19 | 2.50 | 0 | 0.50 | 4.27 |
| 5.35 | 1.19 | 0.50 | 1.96 | 0 | 0.15 | 4.18 |
| 5.45 | 0.99 | 0.94 | 1.42 | 0 | 0.15 | 3.45 |
| 5.55 | 0.80 | 1.38 | 1.22 | 0 | 0.47 | 3.71 |
| 5.65 | 0.57 | 1.82 | 0.90 | 0 | 1.08 | 2.84 |
| 5.75 | 0.38 | 2.21 | 0.55 | 0 | 1.24 | 1.06 |
| 5.85 | 0.30 | 2.24 | 0.35 | 0 | 1.10 | 0.23 |
| 5.95 | 0.37 | 1.84 | 0.36 | 0.01 | 0.94 | 0.38 |

At 525 K:

| r (Å) | Ga–Ga | Ga–Ba | Ga–Ta | Ba–Ba | Ba–Ta | Ta–Ta |
| --- | --- | --- | --- | --- | --- | --- |
| 2.35 | 0.07 | 0 | 0 | 0 | 0 | 0 |
| 2.45 | 0.58 | 0 | 0.04 | 0 | 0 | 0 |
| 2.55 | 1.99 | 0 | 0.84 | 0 | 0 | 0.19 |
| 2.65 | 3.37 | 0 | 3.74 | 0 | 0 | 2.55 |
| 2.75 | 3.49 | 0 | 6.02 | 0 | 0 | 11.48 |
| 2.85 | 2.66 | 0 | 5.55 | 0 | 0 | 14.42 |
| 2.95 | 1.80 | 0.04 | 3.24 | 0 | 0 | 7.78 |
| 3.05 | 1.09 | 0.28 | 1.64 | 0 | 0 | 2.65 |
| 3.15 | 0.65 | 1.02 | 0.77 | 0 | 0 | 1.99 |
| 3.25 | 0.45 | 2.50 | 0.30 | 0 | 0 | 3.99 |
| 3.35 | 0.36 | 4.33 | 0.15 | 0 | 0.03 | 5.44 |
| 3.45 | 0.37 | 5.53 | 0.09 | 0 | 0.08 | 5.69 |
| 3.55 | 0.39 | 5.32 | 0.06 | 0 | 0.28 | 3.68 |
| 3.65 | 0.45 | 4.26 | 0.03 | 0 | 0.31 | 1.43 |
| 3.75 | 0.47 | 2.66 | 0.02 | 0.01 | 0.29 | 0.40 |
| 3.85 | 0.45 | 1.53 | 0.01 | 0.02 | 0.28 | 0.32 |
| 3.95 | 0.44 | 0.86 | 0.02 | 0.06 | 0.37 | 0.67 |
| 4.05 | 0.45 | 0.54 | 0.08 | 0.24 | 0.46 | 1.30 |
| 4.15 | 0.48 | 0.44 | 0.25 | 0.77 | 0.41 | 1.58 |
| 4.25 | 0.65 | 0.41 | 0.57 | 1.64 | 0.32 | 1.94 |
| 4.35 | 0.95 | 0.41 | 0.84 | 3.54 | 0.28 | 2.65 |
| 4.45 | 1.21 | 0.43 | 0.94 | 4.61 | 0.21 | 3.58 |
| 4.55 | 1.38 | 0.37 | 0.92 | 5.25 | 0.24 | 2.81 |
| 4.65 | 1.54 | 0.28 | 0.89 | 4.66 | 0.20 | 1.72 |
| 4.75 | 1.63 | 0.19 | 0.99 | 3.86 | 0.19 | 2.50 |
| 4.85 | 1.51 | 0.11 | 1.08 | 2.64 | 0.23 | 3.80 |
| 4.95 | 1.35 | 0.05 | 1.22 | 1.52 | 0.37 | 3.10 |
| 5.05 | 1.30 | 0.06 | 1.57 | 0.70 | 0.48 | 1.94 |
| 5.15 | 1.32 | 0.12 | 2.12 | 0.25 | 0.63 | 2.17 |
| 5.25 | 1.34 | 0.26 | 2.28 | 0.11 | 0.47 | 3.48 |
| 5.35 | 1.24 | 0.52 | 2.07 | 0.01 | 0.25 | 4.05 |
| 5.45 | 1.08 | 0.84 | 1.66 | 0 | 0.26 | 3.99 |
| 5.55 | 0.87 | 1.28 | 1.32 | 0.01 | 0.50 | 3.62 |
| 5.65 | 0.67 | 1.67 | 0.97 | 0 | 0.90 | 2.80 |
| 5.75 | 0.50 | 2.00 | 0.63 | 0 | 1.15 | 1.44 |
| 5.85 | 0.40 | 2.04 | 0.46 | 0.03 | 1.17 | 0.66 |
| 5.95 | 0.43 | 1.85 | 0.41 | 0.08 | 0.97 | 0.54 |

At 750 K:

| r (Å) | Ga–Ga | Ga–Ba | Ga–Ta | Ba–Ba | Ba–Ta | Ta–Ta |
| --- | --- | --- | --- | --- | --- | --- |
| 2.25 | 0.01 | 0 | 0 | 0 | 0 | 0 |
| 2.35 | 0.17 | 0 | 0 | 0 | 0 | 0 |
| 2.45 | 0.85 | 0 | 0.13 | 0 | 0 | 0.01 |
| 2.55 | 2.08 | 0 | 1.24 | 0 | 0 | 0.37 |
| 2.65 | 2.98 | 0 | 3.54 | 0 | 0 | 3.63 |
| 2.75 | 3.11 | 0 | 5.50 | 0 | 0 | 10.23 |
| 2.85 | 2.47 | 0 | 5.00 | 0 | 0 | 12.60 |
| 2.95 | 1.82 | 0.09 | 3.47 | 0 | 0 | 8.27 |
| 3.05 | 1.21 | 0.42 | 1.89 | 0 | 0 | 3.98 |
| 3.15 | 0.81 | 1.37 | 0.90 | 0 | 0 | 2.70 |
| 3.25 | 0.54 | 2.58 | 0.39 | 0 | 0.01 | 3.97 |
| 3.35 | 0.46 | 4.16 | 0.21 | 0 | 0.03 | 5.12 |
| 3.45 | 0.43 | 4.88 | 0.12 | 0 | 0.11 | 4.78 |
| 3.55 | 0.42 | 4.71 | 0.07 | 0 | 0.20 | 3.58 |
| 3.65 | 0.46 | 3.90 | 0.04 | 0 | 0.23 | 1.78 |
| 3.75 | 0.44 | 2.83 | 0.03 | 0 | 0.29 | 0.84 |
| 3.85 | 0.45 | 1.88 | 0.02 | 0.05 | 0.35 | 0.58 |
| 3.95 | 0.45 | 1.16 | 0.04 | 0.13 | 0.31 | 0.75 |
| 4.05 | 0.49 | 0.70 | 0.11 | 0.42 | 0.46 | 1.08 |
| 4.15 | 0.56 | 0.58 | 0.27 | 1.08 | 0.39 | 1.62 |
| 4.25 | 0.70 | 0.45 | 0.51 | 1.84 | 0.40 | 2.02 |
| 4.35 | 0.89 | 0.37 | 0.75 | 3.45 | 0.27 | 2.84 |
| 4.45 | 1.08 | 0.38 | 0.86 | 4.15 | 0.21 | 3.17 |
| 4.55 | 1.36 | 0.33 | 0.95 | 4.45 | 0.23 | 2.64 |
| 4.65 | 1.43 | 0.29 | 0.94 | 4.55 | 0.21 | 1.99 |
| 4.75 | 1.59 | 0.22 | 0.98 | 3.80 | 0.18 | 2.54 |
| 4.85 | 1.51 | 0.17 | 1.07 | 2.64 | 0.22 | 3.42 |
| 4.95 | 1.39 | 0.11 | 1.29 | 1.79 | 0.33 | 3.04 |
| 5.05 | 1.36 | 0.12 | 1.63 | 0.88 | 0.46 | 2.49 |
| 5.15 | 1.31 | 0.18 | 1.91 | 0.49 | 0.48 | 2.51 |
| 5.25 | 1.26 | 0.31 | 2.09 | 0.28 | 0.44 | 3.25 |
| 5.35 | 1.18 | 0.52 | 1.97 | 0.06 | 0.41 | 3.68 |
| 5.45 | 1.06 | 0.88 | 1.70 | 0.02 | 0.39 | 3.84 |
| 5.55 | 0.89 | 1.23 | 1.39 | 0.02 | 0.56 | 3.51 |
| 5.65 | 0.71 | 1.55 | 1.03 | 0.01 | 0.76 | 2.70 |
| 5.75 | 0.58 | 1.83 | 0.76 | 0.02 | 0.97 | 1.82 |
| 5.85 | 0.51 | 1.85 | 0.55 | 0.06 | 1.00 | 0.99 |
| 5.95 | 0.49 | 1.74 | 0.47 | 0.20 | 0.99 | 0.65 |

At 1000 K:

| r (Å) | Ga–Ga | Ga–Ba | Ga–Ta | Ba–Ba | Ba–Ta | Ta–Ta |
| --- | --- | --- | --- | --- | --- | --- |
| 2.25 | 0.04 | 0 | 0 | 0 | 0 | 0 |
| 2.35 | 0.29 | 0 | 0.01 | 0 | 0 | 0 |
| 2.45 | 1.04 | 0 | 0.25 | 0 | 0 | 0.09 |
| 2.55 | 2.05 | 0 | 1.40 | 0 | 0 | 0.82 |
| 2.65 | 2.64 | 0 | 3.52 | 0 | 0 | 3.79 |
| 2.75 | 2.72 | 0 | 4.87 | 0 | 0 | 9.27 |
| 2.85 | 2.32 | 0.03 | 4.74 | 0 | 0 | 10.60 |
| 2.95 | 1.79 | 0.18 | 3.36 | 0 | 0 | 9.02 |
| 3.05 | 1.30 | 0.61 | 2.08 | 0 | 0 | 5.48 |
| 3.15 | 0.98 | 1.46 | 1.16 | 0 | 0 | 3.58 |
| 3.25 | 0.74 | 2.68 | 0.61 | 0 | 0.01 | 4.25 |
| 3.35 | 0.58 | 3.64 | 0.31 | 0 | 0.04 | 4.50 |
| 3.45 | 0.50 | 4.19 | 0.18 | 0 | 0.06 | 4.51 |
| 3.55 | 0.49 | 4.06 | 0.12 | 0.01 | 0.14 | 3.13 |
| 3.65 | 0.46 | 3.77 | 0.08 | 0.02 | 0.19 | 2.19 |
| 3.75 | 0.47 | 2.97 | 0.06 | 0.04 | 0.30 | 1.27 |
| 3.85 | 0.42 | 2.15 | 0.06 | 0.17 | 0.42 | 0.83 |
| 3.95 | 0.45 | 1.50 | 0.07 | 0.35 | 0.44 | 0.75 |
| 4.05 | 0.47 | 1.03 | 0.15 | 0.76 | 0.40 | 0.90 |
| 4.15 | 0.56 | 0.75 | 0.26 | 1.19 | 0.41 | 1.54 |
| 4.25 | 0.71 | 0.56 | 0.46 | 2.02 | 0.36 | 1.91 |
| 4.35 | 0.94 | 0.41 | 0.65 | 2.89 | 0.26 | 2.63 |
| 4.45 | 1.05 | 0.42 | 0.80 | 3.48 | 0.24 | 2.91 |
| 4.55 | 1.26 | 0.31 | 0.94 | 3.87 | 0.21 | 2.54 |
| 4.65 | 1.33 | 0.32 | 0.96 | 3.75 | 0.21 | 2.74 |
| 4.75 | 1.44 | 0.24 | 0.98 | 3.42 | 0.22 | 2.58 |
| 4.85 | 1.45 | 0.18 | 1.10 | 2.84 | 0.23 | 3.26 |
| 4.95 | 1.41 | 0.19 | 1.26 | 2.05 | 0.29 | 2.88 |
| 5.05 | 1.35 | 0.20 | 1.51 | 1.44 | 0.36 | 2.81 |
| 5.15 | 1.32 | 0.23 | 1.79 | 0.88 | 0.45 | 2.63 |
| 5.25 | 1.25 | 0.37 | 1.94 | 0.56 | 0.45 | 3.11 |
| 5.35 | 1.12 | 0.56 | 1.91 | 0.36 | 0.41 | 3.25 |
| 5.45 | 1.05 | 0.82 | 1.71 | 0.15 | 0.42 | 3.67 |
| 5.55 | 0.95 | 1.07 | 1.46 | 0.08 | 0.54 | 3.51 |
| 5.65 | 0.80 | 1.40 | 1.16 | 0.04 | 0.79 | 2.78 |
| 5.75 | 0.70 | 1.55 | 0.93 | 0.06 | 0.93 | 2.03 |
| 5.85 | 0.61 | 1.68 | 0.69 | 0.13 | 0.99 | 1.43 |
| 5.95 | 0.58 | 1.61 | 0.55 | 0.26 | 0.99 | 1.07 |

At 1225 K:

| r (Å) | Ga–Ga | Ga–Ba | Ga–Ta | Ba–Ba | Ba–Ta | Ta–Ta |
| --- | --- | --- | --- | --- | --- | --- |
| 2.15 | 0.01 | 0 | 0 | 0 | 0 | 0 |
| 2.25 | 0.11 | 0 | 0 | 0 | 0 | 0 |
| 2.35 | 0.48 | 0 | 0.04 | 0 | 0 | 0.01 |
| 2.45 | 1.22 | 0 | 0.34 | 0 | 0 | 0.22 |
| 2.55 | 2.11 | 0 | 1.50 | 0 | 0 | 1.17 |
| 2.65 | 2.47 | 0 | 3.32 | 0 | 0 | 4.30 |
| 2.75 | 2.41 | 0.01 | 4.67 | 0 | 0 | 8.74 |
| 2.85 | 2.10 | 0.08 | 4.27 | 0 | 0 | 10.24 |
| 2.95 | 1.68 | 0.29 | 3.30 | 0 | 0 | 8.95 |
| 3.05 | 1.34 | 0.82 | 2.22 | 0 | 0 | 6.06 |
| 3.15 | 1.03 | 1.54 | 1.28 | 0 | 0.01 | 5.14 |
| 3.25 | 0.84 | 2.53 | 0.73 | 0 | 0.01 | 4.16 |
| 3.35 | 0.67 | 3.41 | 0.41 | 0 | 0.02 | 4.18 |
| 3.45 | 0.60 | 3.82 | 0.25 | 0 | 0.05 | 3.68 |
| 3.55 | 0.54 | 3.71 | 0.18 | 0.02 | 0.09 | 2.99 |
| 3.65 | 0.52 | 3.28 | 0.14 | 0.12 | 0.17 | 2.13 |
| 3.75 | 0.49 | 2.78 | 0.13 | 0.24 | 0.26 | 1.39 |
| 3.85 | 0.47 | 2.23 | 0.10 | 0.40 | 0.29 | 0.97 |
| 3.95 | 0.52 | 1.69 | 0.13 | 0.53 | 0.39 | 0.85 |
| 4.05 | 0.52 | 1.23 | 0.19 | 1.09 | 0.41 | 1.07 |
| 4.15 | 0.63 | 0.92 | 0.27 | 1.48 | 0.38 | 1.60 |
| 4.25 | 0.75 | 0.70 | 0.41 | 1.98 | 0.33 | 1.96 |
| 4.35 | 0.89 | 0.59 | 0.56 | 2.94 | 0.34 | 2.47 |
| 4.45 | 1.04 | 0.45 | 0.75 | 3.09 | 0.20 | 2.81 |
| 4.55 | 1.16 | 0.37 | 0.86 | 3.31 | 0.22 | 2.68 |
| 4.65 | 1.29 | 0.34 | 0.98 | 3.24 | 0.22 | 2.70 |
| 4.75 | 1.34 | 0.27 | 1.02 | 2.99 | 0.21 | 2.76 |
| 4.85 | 1.36 | 0.25 | 1.12 | 2.36 | 0.21 | 3.11 |
| 4.95 | 1.36 | 0.27 | 1.32 | 2.12 | 0.26 | 3.08 |
| 5.05 | 1.30 | 0.28 | 1.55 | 1.70 | 0.30 | 3.16 |
| 5.15 | 1.24 | 0.34 | 1.76 | 1.16 | 0.35 | 3.09 |
| 5.25 | 1.15 | 0.47 | 1.77 | 0.80 | 0.37 | 3.04 |
| 5.35 | 1.10 | 0.63 | 1.79 | 0.45 | 0.45 | 3.40 |
| 5.45 | 1.03 | 0.81 | 1.58 | 0.36 | 0.48 | 3.22 |
| 5.55 | 0.95 | 1.04 | 1.42 | 0.25 | 0.59 | 3.21 |
| 5.65 | 0.85 | 1.25 | 1.22 | 0.15 | 0.79 | 2.65 |
| 5.75 | 0.79 | 1.42 | 1.02 | 0.21 | 0.82 | 2.04 |
| 5.85 | 0.71 | 1.50 | 0.79 | 0.25 | 0.82 | 1.64 |
| 5.95 | 0.67 | 1.45 | 0.69 | 0.37 | 0.82 | 1.29 |

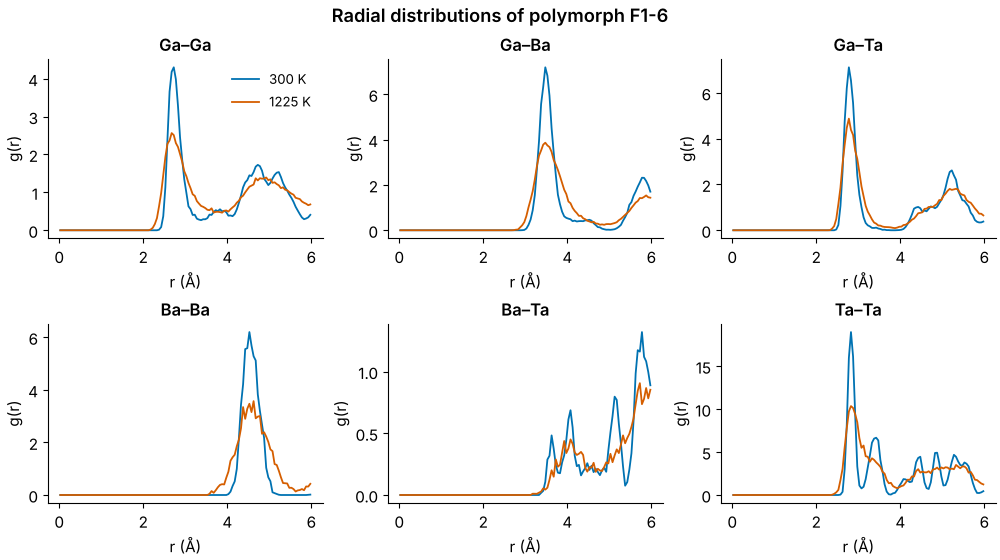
The radial distribution of each pair of elements in polymorph F1-6, at 300 and 1225 K.

The number of neighbours is the integral of 4πr²ρ g(r) out to the minimum after the first peak, on the finer steps. A peak under 0.8 doesn't count, and a pair is left out unless g(r), smoothed, then falls to under 1 and under 0.6 of the peak within the range gathered.

| T (K) | Pair | Peak (Å) | Height | Minimum (Å) | Of the second round the first | Of the first round the second |
| --- | --- | --- | --- | --- | --- | --- |
| 300 | Ga–Ga | 2.73 | 4.3 | 3.40 | 4.76 | 4.76 |
| 525 | Ga–Ga | 2.73 | 3.6 | 3.45 | 4.83 | 4.83 |
| 750 | Ga–Ga | 2.73 | 3.2 | 3.50 | 4.90 | 4.90 |
| 1000 | Ga–Ga | 2.73 | 2.8 | 3.90 | 5.76 | 5.76 |
| 1225 | Ga–Ga | 2.68 | 2.6 | 3.80 | 5.54 | 5.54 |
| 300 | Ga–Ba | 3.48 | 7.2 | 5.00 | 3.50 | 15.17 |
| 525 | Ga–Ba | 3.48 | 5.7 | 5.00 | 3.49 | 15.14 |
| 750 | Ga–Ba | 3.48 | 4.9 | 5.00 | 3.48 | 15.10 |
| 1000 | Ga–Ba | 3.43 | 4.3 | 4.95 | 3.45 | 14.96 |
| 1225 | Ga–Ba | 3.48 | 3.9 | 4.90 | 3.40 | 14.74 |
| 300 | Ga–Ta | 2.78 | 7.1 | 3.85 | 2.04 | 6.62 |
| 525 | Ga–Ta | 2.78 | 6.2 | 3.85 | 2.04 | 6.63 |
| 750 | Ga–Ta | 2.78 | 5.7 | 3.85 | 2.04 | 6.63 |
| 1000 | Ga–Ta | 2.78 | 5.1 | 3.85 | 2.04 | 6.63 |
| 1225 | Ga–Ta | 2.78 | 4.9 | 3.90 | 2.05 | 6.65 |
| 300 | Ba–Ba | 4.53 | 6.2 | 5.40 | 5.33 | 5.33 |
| 525 | Ba–Ba | 4.58 | 5.4 | 5.70 | 5.33 | 5.33 |
| 750 | Ba–Ba | 4.62 | 4.8 | 5.65 | 5.33 | 5.33 |
| 1000 | Ba–Ba | 4.53 | 4.0 | 5.70 | 5.34 | 5.34 |
| 1225 | Ba–Ba | 4.62 | 3.6 | 5.70 | 5.34 | 5.34 |
| 1000 | Ta–Ta | 2.83 | 11.3 | 3.95 | 6.64 | 6.64 |
| 1225 | Ta–Ta | 2.83 | 10.4 | 3.95 | 6.61 | 6.61 |

### Vibrational spectra

Each element's spectrum is the power of the Fourier transform of its velocities, in overlapping windows of 4 ps, with the frequencies corrected for the time step. For comparison the 720 harmonic modes of the same box were found at 0 K by finite displacements, up to 7.6 THz, and none is imaginary beyond 0.3i THz. The difference between the two is from expansion and anharmonic motion.

The spectrum of Ga in 1/THz, smoothed by a Gaussian of σ = 0.15 THz, up to 8.6 THz and without the empty rows:

| THz | Harmonic | 300 K | 525 K | 750 K | 1000 K | 1225 K |
| --- | --- | --- | --- | --- | --- | --- |
| 0.12 | 0.006 | 0.000 | 0.001 | 0.001 | 0.002 | 0.006 |
| 0.38 | 0.000 | 0.001 | 0.003 | 0.005 | 0.010 | 0.016 |
| 0.62 | 0.003 | 0.008 | 0.011 | 0.021 | 0.027 | 0.040 |
| 0.88 | 0.013 | 0.026 | 0.033 | 0.049 | 0.059 | 0.080 |
| 1.12 | 0.040 | 0.068 | 0.074 | 0.088 | 0.106 | 0.124 |
| 1.38 | 0.096 | 0.124 | 0.124 | 0.128 | 0.145 | 0.154 |
| 1.62 | 0.154 | 0.146 | 0.154 | 0.151 | 0.167 | 0.170 |
| 1.88 | 0.144 | 0.151 | 0.165 | 0.162 | 0.181 | 0.187 |
| 2.12 | 0.157 | 0.176 | 0.183 | 0.177 | 0.197 | 0.211 |
| 2.38 | 0.176 | 0.198 | 0.212 | 0.204 | 0.224 | 0.226 |
| 2.62 | 0.201 | 0.218 | 0.239 | 0.232 | 0.239 | 0.222 |
| 2.88 | 0.250 | 0.230 | 0.240 | 0.234 | 0.226 | 0.207 |
| 3.12 | 0.252 | 0.219 | 0.221 | 0.220 | 0.207 | 0.197 |
| 3.38 | 0.230 | 0.202 | 0.200 | 0.211 | 0.198 | 0.195 |
| 3.62 | 0.204 | 0.192 | 0.190 | 0.205 | 0.194 | 0.191 |
| 3.88 | 0.178 | 0.193 | 0.191 | 0.203 | 0.191 | 0.182 |
| 4.12 | 0.198 | 0.193 | 0.192 | 0.193 | 0.182 | 0.173 |
| 4.38 | 0.205 | 0.186 | 0.180 | 0.173 | 0.168 | 0.164 |
| 4.62 | 0.185 | 0.179 | 0.164 | 0.157 | 0.160 | 0.158 |
| 4.88 | 0.159 | 0.166 | 0.154 | 0.149 | 0.153 | 0.152 |
| 5.12 | 0.168 | 0.157 | 0.151 | 0.146 | 0.147 | 0.145 |
| 5.38 | 0.157 | 0.155 | 0.152 | 0.148 | 0.141 | 0.135 |
| 5.62 | 0.142 | 0.157 | 0.149 | 0.147 | 0.130 | 0.123 |
| 5.88 | 0.163 | 0.149 | 0.137 | 0.134 | 0.115 | 0.110 |
| 6.12 | 0.158 | 0.125 | 0.122 | 0.112 | 0.099 | 0.092 |
| 6.38 | 0.107 | 0.107 | 0.100 | 0.087 | 0.078 | 0.074 |
| 6.62 | 0.086 | 0.088 | 0.067 | 0.065 | 0.059 | 0.059 |
| 6.88 | 0.068 | 0.054 | 0.047 | 0.052 | 0.047 | 0.045 |
| 7.12 | 0.022 | 0.039 | 0.047 | 0.041 | 0.033 | 0.031 |
| 7.38 | 0.037 | 0.036 | 0.034 | 0.026 | 0.021 | 0.022 |
| 7.62 | 0.034 | 0.020 | 0.015 | 0.015 | 0.015 | 0.017 |
| 7.88 | 0.003 | 0.007 | 0.008 | 0.010 | 0.012 | 0.014 |
| 8.12 | 0.000 | 0.004 | 0.006 | 0.008 | 0.010 | 0.011 |
| 8.38 | 0.000 | 0.003 | 0.005 | 0.006 | 0.008 | 0.009 |
| 8.62 | 0.000 | 0.002 | 0.004 | 0.005 | 0.006 | 0.008 |

The spectrum of Ba in 1/THz, smoothed by a Gaussian of σ = 0.15 THz, up to 8.6 THz and without the empty rows:

| THz | Harmonic | 300 K | 525 K | 750 K | 1000 K | 1225 K |
| --- | --- | --- | --- | --- | --- | --- |
| 0.12 | 0.011 | 0.000 | 0.001 | 0.001 | 0.003 | 0.005 |
| 0.38 | 0.001 | 0.002 | 0.004 | 0.008 | 0.013 | 0.018 |
| 0.62 | 0.006 | 0.011 | 0.013 | 0.032 | 0.036 | 0.048 |
| 0.88 | 0.024 | 0.033 | 0.032 | 0.064 | 0.080 | 0.101 |
| 1.12 | 0.050 | 0.082 | 0.081 | 0.113 | 0.153 | 0.186 |
| 1.38 | 0.125 | 0.175 | 0.180 | 0.210 | 0.256 | 0.285 |
| 1.62 | 0.266 | 0.277 | 0.304 | 0.329 | 0.369 | 0.372 |
| 1.88 | 0.380 | 0.413 | 0.440 | 0.444 | 0.469 | 0.444 |
| 2.12 | 0.528 | 0.531 | 0.525 | 0.502 | 0.501 | 0.487 |
| 2.38 | 0.508 | 0.523 | 0.515 | 0.477 | 0.468 | 0.472 |
| 2.62 | 0.466 | 0.454 | 0.469 | 0.428 | 0.405 | 0.398 |
| 2.88 | 0.414 | 0.380 | 0.400 | 0.360 | 0.327 | 0.305 |
| 3.12 | 0.348 | 0.301 | 0.302 | 0.285 | 0.245 | 0.221 |
| 3.38 | 0.275 | 0.219 | 0.203 | 0.207 | 0.167 | 0.159 |
| 3.62 | 0.170 | 0.151 | 0.132 | 0.137 | 0.120 | 0.121 |
| 3.88 | 0.101 | 0.111 | 0.094 | 0.100 | 0.096 | 0.093 |
| 4.12 | 0.077 | 0.087 | 0.077 | 0.080 | 0.075 | 0.068 |
| 4.38 | 0.073 | 0.071 | 0.064 | 0.061 | 0.053 | 0.050 |
| 4.62 | 0.066 | 0.055 | 0.046 | 0.041 | 0.038 | 0.038 |
| 4.88 | 0.036 | 0.035 | 0.030 | 0.028 | 0.029 | 0.029 |
| 5.12 | 0.018 | 0.022 | 0.022 | 0.022 | 0.024 | 0.022 |
| 5.38 | 0.013 | 0.018 | 0.017 | 0.018 | 0.018 | 0.017 |
| 5.62 | 0.014 | 0.014 | 0.014 | 0.014 | 0.013 | 0.013 |
| 5.88 | 0.010 | 0.010 | 0.009 | 0.010 | 0.009 | 0.009 |
| 6.12 | 0.007 | 0.006 | 0.006 | 0.006 | 0.006 | 0.007 |
| 6.38 | 0.002 | 0.003 | 0.004 | 0.004 | 0.005 | 0.006 |
| 6.62 | 0.000 | 0.002 | 0.002 | 0.003 | 0.004 | 0.004 |
| 6.88 | 0.000 | 0.001 | 0.002 | 0.002 | 0.003 | 0.003 |
| 7.12 | 0.000 | 0.001 | 0.001 | 0.002 | 0.002 | 0.003 |
| 7.38 | 0.000 | 0.001 | 0.001 | 0.001 | 0.002 | 0.002 |
| 7.62 | 0.000 | 0.000 | 0.001 | 0.001 | 0.001 | 0.002 |
| 7.88 | 0.000 | 0.000 | 0.001 | 0.001 | 0.001 | 0.001 |
| 8.12 | 0.000 | 0.000 | 0.000 | 0.001 | 0.001 | 0.001 |
| 8.38 | 0.000 | 0.000 | 0.000 | 0.001 | 0.001 | 0.001 |
| 8.62 | 0.000 | 0.000 | 0.000 | 0.000 | 0.000 | 0.001 |

The spectrum of Ta in 1/THz, smoothed by a Gaussian of σ = 0.15 THz, up to 8.6 THz and without the empty rows:

| THz | Harmonic | 300 K | 525 K | 750 K | 1000 K | 1225 K |
| --- | --- | --- | --- | --- | --- | --- |
| 0.12 | 0.014 | 0.000 | 0.001 | 0.001 | 0.002 | 0.006 |
| 0.38 | 0.001 | 0.002 | 0.004 | 0.009 | 0.011 | 0.018 |
| 0.62 | 0.006 | 0.011 | 0.016 | 0.030 | 0.030 | 0.041 |
| 0.88 | 0.023 | 0.037 | 0.045 | 0.059 | 0.066 | 0.075 |
| 1.12 | 0.073 | 0.079 | 0.084 | 0.084 | 0.110 | 0.109 |
| 1.38 | 0.110 | 0.110 | 0.110 | 0.106 | 0.134 | 0.134 |
| 1.62 | 0.128 | 0.115 | 0.121 | 0.121 | 0.147 | 0.150 |
| 1.88 | 0.121 | 0.128 | 0.138 | 0.137 | 0.160 | 0.169 |
| 2.12 | 0.137 | 0.162 | 0.166 | 0.161 | 0.175 | 0.201 |
| 2.38 | 0.159 | 0.176 | 0.192 | 0.190 | 0.211 | 0.231 |
| 2.62 | 0.167 | 0.178 | 0.220 | 0.222 | 0.252 | 0.257 |
| 2.88 | 0.193 | 0.209 | 0.257 | 0.248 | 0.260 | 0.270 |
| 3.12 | 0.253 | 0.238 | 0.263 | 0.258 | 0.251 | 0.269 |
| 3.38 | 0.265 | 0.253 | 0.241 | 0.258 | 0.249 | 0.265 |
| 3.62 | 0.249 | 0.267 | 0.235 | 0.257 | 0.255 | 0.256 |
| 3.88 | 0.248 | 0.259 | 0.246 | 0.266 | 0.257 | 0.239 |
| 4.12 | 0.246 | 0.231 | 0.257 | 0.263 | 0.243 | 0.224 |
| 4.38 | 0.239 | 0.225 | 0.246 | 0.244 | 0.220 | 0.201 |
| 4.62 | 0.228 | 0.261 | 0.232 | 0.218 | 0.188 | 0.160 |
| 4.88 | 0.252 | 0.255 | 0.193 | 0.168 | 0.137 | 0.120 |
| 5.12 | 0.221 | 0.163 | 0.123 | 0.109 | 0.097 | 0.098 |
| 5.38 | 0.104 | 0.086 | 0.083 | 0.082 | 0.087 | 0.088 |
| 5.62 | 0.060 | 0.074 | 0.078 | 0.082 | 0.085 | 0.080 |
| 5.88 | 0.073 | 0.080 | 0.082 | 0.087 | 0.079 | 0.071 |
| 6.12 | 0.091 | 0.082 | 0.088 | 0.083 | 0.069 | 0.059 |
| 6.38 | 0.086 | 0.086 | 0.080 | 0.067 | 0.054 | 0.048 |
| 6.62 | 0.080 | 0.077 | 0.053 | 0.049 | 0.042 | 0.040 |
| 6.88 | 0.070 | 0.047 | 0.036 | 0.040 | 0.035 | 0.031 |
| 7.12 | 0.022 | 0.033 | 0.037 | 0.032 | 0.024 | 0.020 |
| 7.38 | 0.033 | 0.032 | 0.028 | 0.020 | 0.014 | 0.013 |
| 7.62 | 0.033 | 0.018 | 0.012 | 0.010 | 0.009 | 0.010 |
| 7.88 | 0.003 | 0.006 | 0.006 | 0.007 | 0.007 | 0.008 |
| 8.12 | 0.000 | 0.003 | 0.004 | 0.005 | 0.006 | 0.006 |
| 8.38 | 0.000 | 0.002 | 0.003 | 0.004 | 0.005 | 0.005 |
| 8.62 | 0.000 | 0.002 | 0.002 | 0.003 | 0.004 | 0.004 |

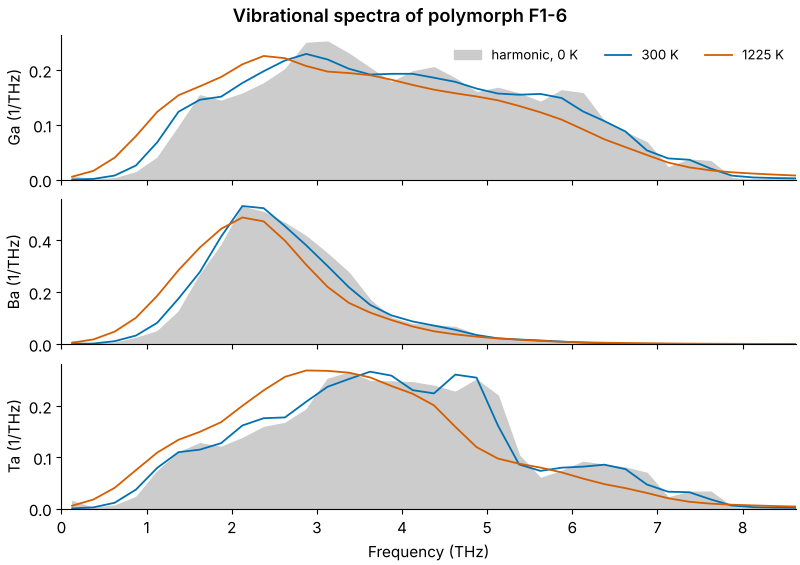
Each element's vibrational spectrum in polymorph F1-6, from its velocities at 300 and 1225 K, over the harmonic spectrum of the same box at 0 K (grey). Each curve has an area of 1.

Each element's mean frequency is the first moment of its spectrum before smoothing, from 0.2 THz to a quarter above the highest harmonic mode. Broad tails count in it, so it can rise while the peaks fall. The table has it in THz, with the error from the scatter between parts of the run, and its change from the harmonic one.

| Element | Harmonic | 300 K | 525 K | 750 K | 1000 K | 1225 K |
| --- | --- | --- | --- | --- | --- | --- |
| Ga | 3.98 | 3.92 ± 0.01 (−1.5%) | 3.84 ± 0.01 (−3.4%) | 3.79 ± 0.02 (−4.6%) | 3.68 ± 0.03 (−7.4%) | 3.62 ± 0.04 (−8.9%) |
| Ba | 2.66 | 2.62 ± 0.01 (−1.6%) | 2.58 ± 0.01 (−3.0%) | 2.53 ± 0.02 (−4.8%) | 2.45 ± 0.01 (−7.7%) | 2.41 ± 0.01 (−9.4%) |
| Ta | 3.87 | 3.83 ± 0.03 (−1.0%) | 3.72 ± 0.03 (−3.9%) | 3.67 ± 0.04 (−5.1%) | 3.52 ± 0.02 (−9.0%) | 3.43 ± 0.02 (−11.4%) |

## The melt of Ba3Ta4Ga13

Classical molecular dynamics of the melt in a learned interatomic potential, with diffusion from mean squared displacements and viscosity from the Green–Kubo relation. A melt has no memory of a polymorph, so this holds for the composition. The box holds 240 atoms for 82 ps, so the melt cannot part into two liquids or lose a gas as a real one might, and diffusion in so small a box is somewhat too slow. The nuclei are classical, and the potential has no explicit electrons.

A box of 240 atoms was melted at 2030 K and drawn out into a cube. Copies were run at 1.05, 1.2 and 1.35 times 1320 K, from which a slab of polymorph F1-6 showed signs of melting beside its melt in the runs on the crystal. The melting point may lie well below that. Each settled for 12 ps and was measured for 20 ps at zero pressure, and then ran for 50 ps at its mean volume with a weak thermostat. The time step was 3 fs.

A run is left out if it swelled to over 2.5 times the volume of the crystal at rest, as when something boils off, or if its volume drifted steadily by over 6% from the first three tenths of the measured stretch to the last three. So is any run hotter than one that swelled.

| T (K) | Volume over the crystal's | Drift (%) | Kept |
| --- | --- | --- | --- |
| 1390 | 1.14 ± 0.01 | 1.1 | yes |
| 1580 | 1.16 ± 0.01 | 0.2 | yes |
| 1780 | 1.18 ± 0.01 | 1.3 | yes |

### Density and heat capacity

The enthalpy is measured from the crystal at rest, whose volume is 21.70 Å³ per atom. Errors are from five blocks, and are doubled, since a melt's blocks are correlated. The density is 1.66054 × 102.109/V, where 102.109 is the mean atomic mass.

| T set (K) | T found (K) | Enthalpy (meV/atom) | V (Å³/atom) | Density (g/cm³) |
| --- | --- | --- | --- | --- |
| 1390 | 1414 | 522.5 ± 8.7 | 24.67 ± 0.14 | 6.874 ± 0.040 |
| 1580 | 1579 | 584.5 ± 10.0 | 25.10 ± 0.13 | 6.755 ± 0.034 |
| 1780 | 1771 | 658.2 ± 18.9 | 25.65 ± 0.19 | 6.610 ± 0.048 |

A melt that is still settling, or boiling, shows a drift. These are successive tenths of each measured stretch, as the enthalpy and V.

| Tenth | 1390 K | 1580 K | 1780 K |
| --- | --- | --- | --- |
| 1 | 505.3, 24.37 | 572.4, 25.00 | 628.0, 25.34 |
| 2 | 507.8, 24.55 | 570.4, 25.14 | 617.2, 25.37 |
| 3 | 529.2, 24.75 | 553.5, 25.05 | 646.7, 25.71 |
| 4 | 535.7, 24.42 | 597.9, 25.46 | 676.6, 25.95 |
| 5 | 538.3, 24.49 | 598.7, 25.22 | 684.2, 25.62 |
| 6 | 509.4, 24.78 | 594.6, 24.99 | 673.0, 25.50 |
| 7 | 508.4, 24.80 | 580.4, 24.83 | 664.7, 25.67 |
| 8 | 535.3, 24.94 | 587.5, 24.93 | 670.2, 26.05 |
| 9 | 532.7, 24.60 | 595.3, 25.32 | 669.6, 25.82 |
| 10 | 522.8, 24.97 | 594.2, 25.05 | 652.2, 25.51 |

A straight line's slope is Σ (T − T̄) y / Σ (T − T̄)², with the temperatures found, and its error is from the points' errors or their scatter, whichever is larger. With y = ln V the expansion is 7.03/63846 = 110 ± 26 × 10⁻⁶/K, and with y the enthalpy the heat capacity is 24284/63846 = 0.3804 meV/K per atom, or 4.41 ± 0.69 k.

### Structure

g(r) is the density of one element's atoms at a distance r from another's, over their mean density. It was gathered in steps of 0.05 Å, and is printed in steps of 0.1 Å from the first that isn't empty.

At 1390 K:

| r (Å) | Ga–Ga | Ga–Ba | Ga–Ta | Ba–Ba | Ba–Ta | Ta–Ta |
| --- | --- | --- | --- | --- | --- | --- |
| 2.15 | 0.03 | 0 | 0 | 0 | 0 | 0 |
| 2.25 | 0.20 | 0 | 0 | 0 | 0 | 0 |
| 2.35 | 0.77 | 0 | 0.08 | 0 | 0 | 0.01 |
| 2.45 | 1.51 | 0 | 0.54 | 0 | 0 | 0.24 |
| 2.55 | 2.18 | 0 | 1.69 | 0 | 0 | 1.30 |
| 2.65 | 2.38 | 0 | 3.08 | 0 | 0 | 4.53 |
| 2.75 | 2.28 | 0.03 | 3.69 | 0 | 0 | 8.38 |
| 2.85 | 1.94 | 0.16 | 3.54 | 0 | 0 | 10.88 |
| 2.95 | 1.63 | 0.45 | 2.77 | 0.01 | 0 | 10.82 |
| 3.05 | 1.38 | 1.06 | 1.99 | 0.04 | 0 | 9.47 |
| 3.15 | 1.10 | 1.77 | 1.42 | 0.02 | 0.01 | 7.20 |
| 3.25 | 0.96 | 2.34 | 1.01 | 0.12 | 0.02 | 4.98 |
| 3.35 | 0.86 | 2.75 | 0.74 | 0.24 | 0.06 | 3.47 |
| 3.45 | 0.78 | 2.81 | 0.52 | 0.37 | 0.10 | 2.35 |
| 3.55 | 0.71 | 2.67 | 0.42 | 0.44 | 0.14 | 1.59 |
| 3.65 | 0.70 | 2.38 | 0.34 | 0.86 | 0.20 | 1.05 |
| 3.75 | 0.66 | 2.10 | 0.33 | 1.05 | 0.27 | 0.70 |
| 3.85 | 0.68 | 1.83 | 0.30 | 1.33 | 0.32 | 0.57 |
| 3.95 | 0.69 | 1.54 | 0.32 | 1.68 | 0.34 | 0.50 |
| 4.05 | 0.71 | 1.26 | 0.37 | 1.81 | 0.38 | 0.38 |
| 4.15 | 0.75 | 1.10 | 0.46 | 1.99 | 0.39 | 0.41 |
| 4.25 | 0.80 | 0.94 | 0.61 | 1.93 | 0.45 | 0.38 |
| 4.35 | 0.85 | 0.80 | 0.77 | 2.00 | 0.42 | 0.56 |
| 4.45 | 0.88 | 0.72 | 0.98 | 1.82 | 0.42 | 0.87 |
| 4.55 | 0.92 | 0.66 | 1.20 | 1.90 | 0.47 | 1.45 |
| 4.65 | 0.95 | 0.63 | 1.39 | 1.88 | 0.42 | 2.19 |
| 4.75 | 1.01 | 0.59 | 1.50 | 1.61 | 0.45 | 2.90 |
| 4.85 | 1.02 | 0.62 | 1.53 | 1.46 | 0.41 | 3.30 |
| 4.95 | 1.02 | 0.60 | 1.50 | 1.39 | 0.43 | 3.36 |
| 5.05 | 1.04 | 0.66 | 1.46 | 1.23 | 0.50 | 3.24 |
| 5.15 | 1.04 | 0.69 | 1.40 | 1.11 | 0.46 | 2.55 |
| 5.25 | 1.03 | 0.77 | 1.33 | 0.99 | 0.53 | 2.12 |
| 5.35 | 1.01 | 0.86 | 1.29 | 0.88 | 0.63 | 1.90 |
| 5.45 | 1.00 | 0.94 | 1.29 | 0.81 | 0.74 | 1.71 |
| 5.55 | 1.02 | 1.02 | 1.25 | 0.86 | 0.79 | 1.64 |
| 5.65 | 0.99 | 1.08 | 1.17 | 0.81 | 0.94 | 1.64 |
| 5.75 | 0.96 | 1.09 | 1.11 | 0.83 | 1.02 | 1.63 |
| 5.85 | 0.95 | 1.15 | 1.01 | 0.83 | 1.08 | 1.54 |
| 5.95 | 0.94 | 1.11 | 0.95 | 0.80 | 1.09 | 1.51 |

At 1580 K:

| r (Å) | Ga–Ga | Ga–Ba | Ga–Ta | Ba–Ba | Ba–Ta | Ta–Ta |
| --- | --- | --- | --- | --- | --- | --- |
| 2.15 | 0.04 | 0 | 0 | 0 | 0 | 0 |
| 2.25 | 0.23 | 0 | 0 | 0 | 0 | 0 |
| 2.35 | 0.77 | 0 | 0.11 | 0 | 0 | 0.01 |
| 2.45 | 1.55 | 0 | 0.67 | 0 | 0 | 0.41 |
| 2.55 | 2.04 | 0 | 1.81 | 0 | 0 | 1.64 |
| 2.65 | 2.34 | 0.01 | 3.08 | 0 | 0 | 4.59 |
| 2.75 | 2.18 | 0.05 | 3.61 | 0 | 0 | 8.42 |
| 2.85 | 2.00 | 0.21 | 3.44 | 0 | 0 | 10.35 |
| 2.95 | 1.67 | 0.55 | 2.69 | 0.01 | 0 | 9.93 |
| 3.05 | 1.41 | 1.14 | 1.97 | 0.02 | 0.02 | 8.62 |
| 3.15 | 1.14 | 1.74 | 1.42 | 0.06 | 0.02 | 7.02 |
| 3.25 | 1.02 | 2.27 | 1.02 | 0.13 | 0.07 | 5.29 |
| 3.35 | 0.91 | 2.58 | 0.73 | 0.29 | 0.09 | 3.91 |
| 3.45 | 0.83 | 2.64 | 0.57 | 0.44 | 0.14 | 2.61 |
| 3.55 | 0.75 | 2.41 | 0.42 | 0.72 | 0.19 | 2.09 |
| 3.65 | 0.73 | 2.24 | 0.36 | 0.92 | 0.29 | 1.46 |
| 3.75 | 0.71 | 2.00 | 0.33 | 1.02 | 0.29 | 1.14 |
| 3.85 | 0.70 | 1.72 | 0.35 | 1.31 | 0.33 | 0.80 |
| 3.95 | 0.71 | 1.48 | 0.35 | 1.53 | 0.38 | 0.65 |
| 4.05 | 0.74 | 1.30 | 0.42 | 1.71 | 0.40 | 0.59 |
| 4.15 | 0.75 | 1.09 | 0.50 | 1.77 | 0.36 | 0.58 |
| 4.25 | 0.80 | 0.96 | 0.62 | 1.83 | 0.37 | 0.58 |
| 4.35 | 0.84 | 0.87 | 0.77 | 1.98 | 0.41 | 0.71 |
| 4.45 | 0.91 | 0.77 | 0.98 | 1.94 | 0.37 | 1.08 |
| 4.55 | 0.90 | 0.68 | 1.16 | 1.81 | 0.40 | 1.55 |
| 4.65 | 0.97 | 0.65 | 1.30 | 1.75 | 0.43 | 2.28 |
| 4.75 | 0.99 | 0.66 | 1.40 | 1.58 | 0.38 | 2.83 |
| 4.85 | 1.02 | 0.62 | 1.46 | 1.55 | 0.39 | 3.34 |
| 4.95 | 1.03 | 0.66 | 1.44 | 1.38 | 0.41 | 3.51 |
| 5.05 | 1.02 | 0.67 | 1.41 | 1.15 | 0.42 | 3.29 |
| 5.15 | 1.03 | 0.71 | 1.38 | 1.16 | 0.44 | 2.95 |
| 5.25 | 1.03 | 0.78 | 1.34 | 1.19 | 0.48 | 2.70 |
| 5.35 | 1.03 | 0.86 | 1.29 | 1.06 | 0.58 | 2.25 |
| 5.45 | 1.02 | 0.92 | 1.25 | 1.01 | 0.62 | 2.15 |
| 5.55 | 1.02 | 1.00 | 1.20 | 0.91 | 0.76 | 2.03 |
| 5.65 | 0.99 | 1.05 | 1.15 | 0.94 | 0.76 | 2.04 |
| 5.75 | 0.99 | 1.11 | 1.10 | 0.89 | 0.90 | 1.85 |
| 5.85 | 0.96 | 1.13 | 1.03 | 0.88 | 0.96 | 1.77 |
| 5.95 | 0.94 | 1.10 | 0.93 | 0.97 | 1.00 | 1.69 |

At 1780 K:

| r (Å) | Ga–Ga | Ga–Ba | Ga–Ta | Ba–Ba | Ba–Ta | Ta–Ta |
| --- | --- | --- | --- | --- | --- | --- |
| 2.05 | 0.01 | 0 | 0 | 0 | 0 | 0 |
| 2.15 | 0.06 | 0 | 0 | 0 | 0 | 0 |
| 2.25 | 0.31 | 0 | 0.02 | 0 | 0 | 0.01 |
| 2.35 | 0.87 | 0 | 0.16 | 0 | 0 | 0.07 |
| 2.45 | 1.51 | 0 | 0.82 | 0 | 0 | 0.55 |
| 2.55 | 2.03 | 0 | 1.94 | 0 | 0 | 2.32 |
| 2.65 | 2.18 | 0.02 | 3.01 | 0 | 0 | 5.23 |
| 2.75 | 2.06 | 0.08 | 3.45 | 0 | 0 | 7.95 |
| 2.85 | 1.89 | 0.29 | 3.22 | 0 | 0 | 9.22 |
| 2.95 | 1.64 | 0.66 | 2.67 | 0.01 | 0.01 | 8.99 |
| 3.05 | 1.38 | 1.19 | 2.09 | 0.06 | 0.02 | 7.73 |
| 3.15 | 1.20 | 1.70 | 1.54 | 0.11 | 0.04 | 6.01 |
| 3.25 | 1.06 | 2.16 | 1.14 | 0.17 | 0.09 | 4.64 |
| 3.35 | 0.95 | 2.36 | 0.87 | 0.32 | 0.13 | 3.38 |
| 3.45 | 0.84 | 2.42 | 0.68 | 0.46 | 0.18 | 2.59 |
| 3.55 | 0.74 | 2.34 | 0.55 | 0.69 | 0.25 | 1.91 |
| 3.65 | 0.77 | 2.15 | 0.48 | 0.97 | 0.28 | 1.59 |
| 3.75 | 0.75 | 1.90 | 0.44 | 1.03 | 0.36 | 1.09 |
| 3.85 | 0.72 | 1.67 | 0.42 | 1.30 | 0.40 | 0.94 |
| 3.95 | 0.71 | 1.42 | 0.45 | 1.46 | 0.37 | 0.67 |
| 4.05 | 0.71 | 1.27 | 0.47 | 1.79 | 0.43 | 0.66 |
| 4.15 | 0.77 | 1.12 | 0.57 | 1.63 | 0.41 | 0.59 |
| 4.25 | 0.82 | 0.99 | 0.66 | 1.75 | 0.45 | 0.69 |
| 4.35 | 0.82 | 0.91 | 0.80 | 1.92 | 0.42 | 0.87 |
| 4.45 | 0.87 | 0.80 | 0.94 | 1.90 | 0.41 | 1.16 |
| 4.55 | 0.92 | 0.72 | 1.15 | 1.85 | 0.40 | 1.54 |
| 4.65 | 0.97 | 0.73 | 1.28 | 1.68 | 0.44 | 1.95 |
| 4.75 | 0.99 | 0.68 | 1.38 | 1.64 | 0.38 | 2.43 |
| 4.85 | 1.00 | 0.69 | 1.41 | 1.53 | 0.43 | 2.78 |
| 4.95 | 1.03 | 0.70 | 1.47 | 1.36 | 0.43 | 2.89 |
| 5.05 | 1.05 | 0.71 | 1.43 | 1.33 | 0.44 | 2.90 |
| 5.15 | 1.04 | 0.75 | 1.42 | 1.24 | 0.48 | 2.78 |
| 5.25 | 1.05 | 0.80 | 1.37 | 1.07 | 0.52 | 2.51 |
| 5.35 | 1.04 | 0.84 | 1.30 | 1.11 | 0.57 | 2.18 |
| 5.45 | 1.03 | 0.90 | 1.29 | 1.00 | 0.67 | 2.04 |
| 5.55 | 1.00 | 0.97 | 1.22 | 0.99 | 0.72 | 1.94 |
| 5.65 | 1.00 | 1.01 | 1.17 | 0.96 | 0.82 | 1.79 |
| 5.75 | 0.99 | 1.02 | 1.11 | 0.84 | 0.89 | 1.78 |
| 5.85 | 0.97 | 1.07 | 1.04 | 0.90 | 0.96 | 1.54 |
| 5.95 | 0.98 | 1.07 | 0.96 | 0.95 | 0.96 | 1.47 |

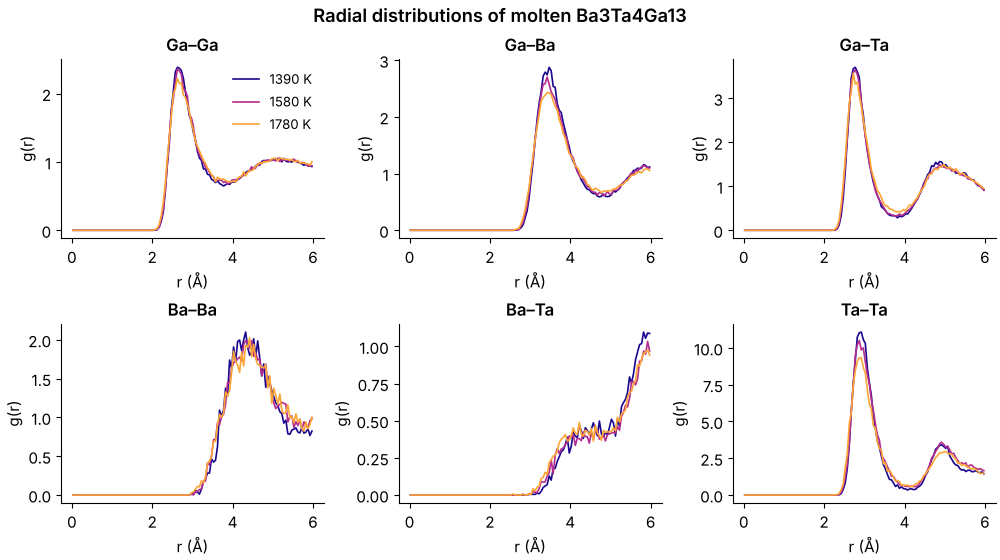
The radial distribution of each pair of elements in molten Ba3Ta4Ga13, at 1390, 1580 and 1780 K.

The number of neighbours is the integral of 4πr²ρ g(r) out to the minimum after the first peak, on the finer steps. A peak under 0.8 doesn't count, and a pair is left out unless g(r), smoothed, then falls to under 1 and under 0.6 of the peak within the range gathered.

| T (K) | Pair | Peak (Å) | Height | Minimum (Å) | Of the second round the first | Of the first round the second |
| --- | --- | --- | --- | --- | --- | --- |
| 1390 | Ga–Ga | 2.62 | 2.4 | 3.80 | 5.73 | 5.73 |
| 1580 | Ga–Ga | 2.62 | 2.4 | 3.90 | 6.08 | 6.08 |
| 1780 | Ga–Ga | 2.62 | 2.2 | 4.00 | 6.30 | 6.30 |
| 1390 | Ga–Ba | 3.48 | 2.9 | 4.95 | 3.18 | 13.77 |
| 1580 | Ga–Ba | 3.43 | 2.7 | 4.85 | 2.97 | 12.86 |
| 1780 | Ga–Ba | 3.48 | 2.4 | 4.85 | 2.88 | 12.47 |
| 1390 | Ga–Ta | 2.78 | 3.7 | 3.85 | 1.95 | 6.33 |
| 1580 | Ga–Ta | 2.78 | 3.6 | 3.80 | 1.90 | 6.18 |
| 1780 | Ga–Ta | 2.73 | 3.6 | 3.85 | 1.98 | 6.44 |
| 1580 | Ba–Ba | 4.48 | 2.0 | 5.85 | 5.21 | 5.21 |
| 1780 | Ba–Ba | 4.42 | 2.0 | 5.80 | 5.01 | 5.01 |
| 1390 | Ta–Ta | 2.93 | 11.1 | 4.15 | 6.48 | 6.48 |
| 1580 | Ta–Ta | 2.88 | 10.5 | 4.15 | 6.59 | 6.59 |
| 1780 | Ta–Ta | 2.88 | 9.3 | 4.15 | 6.06 | 6.06 |

### Diffusion

The mean squared displacement of Ga, in Å²:

| Time (ps) | 1390 K | 1580 K | 1780 K |
| --- | --- | --- | --- |
| 0.1 | 0.32 | 0.36 | 0.43 |
| 0.2 | 0.68 | 0.80 | 0.98 |
| 0.3 | 0.96 | 1.15 | 1.46 |
| 0.4 | 1.20 | 1.46 | 1.89 |
| 0.7 | 1.80 | 2.30 | 3.11 |
| 1.2 | 2.73 | 3.60 | 5.04 |
| 1.9 | 3.92 | 5.36 | 7.68 |
| 3.1 | 5.90 | 8.27 | 12.24 |
| 5.0 | 9.11 | 12.88 | 19.42 |
| 7.5 | 13.67 | 19.28 | 29.38 |
| 10.0 | 18.02 | 25.33 | 38.79 |
| 12.5 | 22.24 | 31.24 | 49.02 |
| 15.0 | 26.61 | 38.05 | 59.89 |
| 17.5 | 30.85 | 44.02 | 70.37 |
| 20.0 | 34.93 | 49.73 | 79.98 |

The mean squared displacement of Ba, in Å²:

| Time (ps) | 1390 K | 1580 K | 1780 K |
| --- | --- | --- | --- |
| 0.1 | 0.21 | 0.24 | 0.27 |
| 0.2 | 0.55 | 0.64 | 0.76 |
| 0.3 | 0.80 | 0.95 | 1.15 |
| 0.4 | 0.96 | 1.17 | 1.45 |
| 0.7 | 1.37 | 1.73 | 2.25 |
| 1.2 | 1.95 | 2.61 | 3.52 |
| 1.9 | 2.70 | 3.77 | 5.27 |
| 3.1 | 3.98 | 5.62 | 8.24 |
| 5.0 | 5.88 | 8.43 | 12.87 |
| 7.5 | 8.43 | 12.24 | 18.69 |
| 10.0 | 10.90 | 15.93 | 24.18 |
| 12.5 | 12.84 | 19.04 | 29.78 |
| 15.0 | 14.92 | 22.47 | 36.02 |
| 17.5 | 16.66 | 25.51 | 41.85 |
| 20.0 | 18.50 | 28.41 | 48.34 |

The mean squared displacement of Ta, in Å²:

| Time (ps) | 1390 K | 1580 K | 1780 K |
| --- | --- | --- | --- |
| 0.1 | 0.13 | 0.14 | 0.17 |
| 0.2 | 0.24 | 0.28 | 0.37 |
| 0.3 | 0.29 | 0.34 | 0.48 |
| 0.4 | 0.32 | 0.39 | 0.58 |
| 0.7 | 0.43 | 0.54 | 0.88 |
| 1.2 | 0.54 | 0.73 | 1.32 |
| 1.9 | 0.68 | 0.98 | 1.87 |
| 3.1 | 0.86 | 1.40 | 2.80 |
| 5.0 | 1.14 | 2.08 | 4.16 |
| 7.5 | 1.52 | 3.04 | 6.13 |
| 10.0 | 1.84 | 3.95 | 7.82 |
| 12.5 | 2.10 | 4.70 | 9.63 |
| 15.0 | 2.30 | 5.54 | 11.31 |
| 17.5 | 2.54 | 6.20 | 13.23 |
| 20.0 | 2.79 | 6.97 | 15.29 |

D is a sixth of the slope between a tenth and four tenths of the run, with an error from resampling the atoms. The table has it in 10⁻⁵ cm²/s, which is a tenth of an Å²/ps.

| Element | 1390 K | 1580 K | 1780 K |
| --- | --- | --- | --- |
| Ga | 2.86 ± 0.19 | 4.10 ± 0.32 | 6.76 ± 0.34 |
| Ba | 1.39 ± 0.13 | 2.21 ± 0.32 | 3.91 ± 0.33 |
| Ta | under 0.18 ± 0.02 | 0.54 ± 0.06 | 1.21 ± 0.15 |

At 1390 K some element had moved under 2 Å by the end of that stretch. The melt is then too thick, or too near a glass, for a viscosity from a run this short, and the small values of D are upper limits.

### Viscosity

The viscosity is V/kT times the integral of a shear stress's correlation with itself. Five independent shear stresses were followed, each in two halves of the run, and the error is the standard error of those ten. The table has the integral in mPa s against its upper limit.

| Limit (ps) | 1390 K | 1580 K | 1780 K |
| --- | --- | --- | --- |
| 0.2 | 2.56 ± 0.14 | 2.68 ± 0.11 | 2.55 ± 0.18 |
| 0.4 | 3.24 ± 0.25 | 3.34 ± 0.19 | 3.27 ± 0.33 |
| 0.6 | 3.71 ± 0.35 | 3.86 ± 0.34 | 3.75 ± 0.44 |
| 0.8 | 4.07 ± 0.40 | 4.40 ± 0.48 | 4.07 ± 0.47 |
| 1.0 | 4.35 ± 0.48 | 4.90 ± 0.63 | 4.26 ± 0.50 |
| 1.2 | 4.56 ± 0.54 | 5.27 ± 0.74 | 4.21 ± 0.59 |
| 1.4 | 4.71 ± 0.63 | 5.47 ± 0.82 | 4.20 ± 0.67 |
| 1.6 | 4.94 ± 0.71 | 5.54 ± 0.88 | 4.30 ± 0.66 |
| 1.8 | 4.91 ± 0.76 | 5.85 ± 0.99 | 4.19 ± 0.66 |
| 2.0 | 5.02 ± 0.79 | 6.06 ± 1.11 | 4.00 ± 0.67 |
| 2.2 | 5.18 ± 0.80 | 6.07 ± 1.15 | 3.96 ± 0.62 |
| 2.4 | 5.19 ± 0.84 | 6.10 ± 1.25 | 4.07 ± 0.59 |
| 2.6 | 5.12 ± 0.90 | 6.15 ± 1.38 | 4.08 ± 0.61 |
| 2.8 | 5.04 ± 0.99 | 6.33 ± 1.55 | 4.01 ± 0.64 |
| 3.0 | 5.11 ± 1.07 | 6.52 ± 1.66 | 3.97 ± 0.61 |
| 3.2 | 5.28 ± 1.11 | 6.57 ± 1.66 | 4.08 ± 0.64 |
| 3.4 | 5.43 ± 1.12 | 6.88 ± 1.73 | 4.13 ± 0.72 |
| 3.6 | 5.49 ± 1.14 | 7.30 ± 1.83 | 4.15 ± 0.82 |
| 3.8 | 5.57 ± 1.17 | 7.61 ± 1.95 | 4.13 ± 0.85 |
| 4.0 | 5.43 ± 1.22 | 7.83 ± 2.03 | 4.19 ± 0.89 |

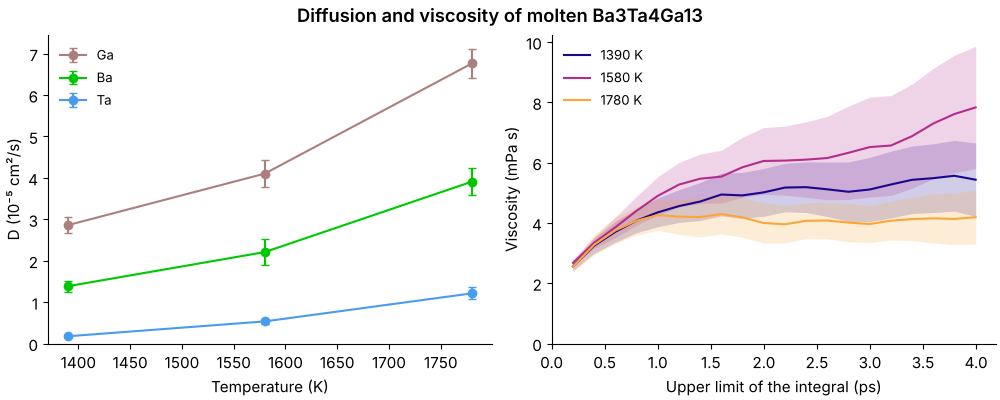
Each element's diffusion coefficient in molten Ba3Ta4Ga13 against temperature (left), and the Green–Kubo integral of its shear stress with its standard error (right). Its noise grows with the limit, so a viscosity is read from the first stretch that rises by under 15%, if there is one, and leaves out any later drift.

Noise grows with the limit, so the value taken is the mean over the first stretch, from 0.6, 1, 1.4 or 2 ps to twice that, in which the integral rises by under 15%. Half that stretch's change is added to its error in quadrature. Failing such a stretch the last is used, and gives only a lower limit if the rise is larger than the error. At 1390 K it is not resolved. At 1580 K it is 6.67 ± 1.81 mPa s, from 2 to 4 ps. At 1780 K it is 4.07 ± 0.55 mPa s, from 0.6 to 1.2 ps.

## Native point defects in polymorph F1-6 of Ba₃Ta₄Ga₁₃

### The set-up

The host is state F1-6. Its space group is Cm, with 40 atoms in its smallest cell.

Each defect is put in a supercell of 120 atoms, whose edges are 9.26, 12.01 and 24.20 Å and whose angles are 88.0°, 100.1° and 104.3°. A defect lies 9.26 Å from its nearest image. The supercell's vectors are the rows (−1, −1, 0), (−2, 1, 0) and (0, 0, −1) in the small cell's. The cell is held at the perfect crystal's size and shape, as suits a dilute defect, and all the atoms move, with no symmetry imposed.

The energies are from VASP in r²SCAN+rVV10, with plane waves to 330 eV and lighter PAW datasets than the crystal's own relaxation had, as is usual for supercells. The supercell's k-mesh is 3×2×1, with a Gaussian smearing of 0.1 eV. The atoms are relaxed on it. A mesh with one more point along each axis then gives the energies that are used, and the difference measures their error. VASP's output for the small cell, with these settings, ended as follows.

```
       N       E                     dE             d eps       ncg     rms          rms(c)
...
DAV:   6    -0.844054112388E+03   -0.67719E-02   -0.43979E-01 24525   0.309E+00    0.102E+00
DAV:   7    -0.844061604568E+03   -0.74922E-02   -0.14562E-01 23976   0.207E+00    0.544E-01
DAV:   8    -0.844063445574E+03   -0.18410E-02   -0.37886E-02 23031   0.196E+00    0.239E-01
DAV:   9    -0.844064446774E+03   -0.10012E-02   -0.19719E-02 23454   0.702E-01    0.133E-01
DAV:  10    -0.844064716932E+03   -0.27016E-03   -0.58235E-03 24156   0.423E-01    0.933E-02
DAV:  11    -0.844064732944E+03   -0.16012E-04   -0.19401E-03 24273   0.274E-01    0.487E-02
DAV:  12    -0.844064817450E+03   -0.84506E-04   -0.11739E-03 29718   0.112E-01    0.209E-02
DAV:  13    -0.844064823349E+03   -0.58990E-05   -0.11352E-04 18981   0.699E-02
   1 F= -.84406482E+03 E0= -.84402476E+03  d E =-.801337E-01

  free  energy   TOTEN  =      -844.06482335 eV
  energy  without entropy=     -843.98468963  energy(sigma->0) =     -844.02475649
```

VASP's last iterations for it, and its energy in eV, were these.

```
       N       E                     dE             d eps       ncg     rms          rms(c)
...
DAV:   5    -0.253211614593E+04    0.61213E-01   -0.51740E-01  9696   0.351E+00    0.723E-01
DAV:   6    -0.253211211505E+04    0.40309E-02   -0.11042E-01  7600   0.132E+00    0.498E-01
DAV:   7    -0.253211538670E+04   -0.32716E-02   -0.52587E-02  8200   0.501E-01    0.270E-01
DAV:   8    -0.253211497432E+04    0.41238E-03   -0.82811E-03  7880   0.533E-01    0.105E-01
DAV:   9    -0.253211516568E+04   -0.19136E-03   -0.31755E-03  6976   0.221E-01    0.614E-02
DAV:  10    -0.253211518446E+04   -0.18783E-04   -0.79130E-04  4912   0.121E-01
   1 F= -.25321152E+04 E0= -.25319937E+04  d E =-.242908E+00

  free  energy   TOTEN  =     -2532.11518446 eV
  energy  without entropy=    -2531.87227626  energy(sigma->0) =    -2531.99373036
```

With the second sampling of k, which measures the error of the first, it gave this.

```
   1 F= -.25322596E+04 E0= -.25321306E+04  d E =-.257966E+00
```

With these settings the largest force in the small cell was 0.050 eV/Å, so its atoms were relaxed again, which left 0.125 eV/Å on a 8×4×2 mesh. The perfect supercell's energy is −2531.9937 eV, or −21.0999 eV per atom, against −844.0248/40 = −21.1006 from the small cell on that mesh. On the denser mesh the supercell's is −2532.1306 eV, which is the one that the defects are compared with. The runs have no spin.

A defect's formation energy is

E_f = E_defect − E_perfect − Σ n_i μ_i,

where n_i atoms of element i are added from a reservoir at the chemical potential μ_i. With no gap to speak of in these runs, the electrons screen any charge, so only neutral cells are needed.

### The chemical potentials

The potentials must add up to the crystal's energy, and mustn't be so high that another phase would grow instead. From the competing phases that the structure search had relaxed in its learned potential, those that bound this region were picked, with the pure elements, and calculated with the supercells' settings. Each takes the form that that potential puts lowest at 0 K, or a nearly equal one, so molecular elements are solids or lone molecules with no thermal energy. A phase whose cell had already been relaxed in DFT, for the crystal's stability, keeps that cell, and only its atoms move.

VASP's last line for each phase is this, with the cell that it's for.

```
Ba1             1 F= -.26196922E+02 E0= -.26193928E+02  d E =-.598876E-02
Ga4Ba1          1 F= -.72835672E+02 E0= -.72831046E+02  d E =-.925341E-02
Ga4Ta6          1 F= -.33837524E+03 E0= -.33836758E+03  d E =-.153151E-01
Ga2Ba1          1 F= -.49948170E+02 E0= -.49943526E+02  d E =-.928792E-02
Ta1             1 F= -.48415259E+02 E0= -.48413249E+02  d E =-.401899E-02
Ga4             1 F= -.44131000E+02 E0= -.44128874E+02  d E =-.425191E-02
```

A phase's energy is its E0 over its atoms, and its formation energy is that less the pure elements' in the same proportions. For the crystal that is −21.1006 − (0.6500 × (−11.0322) + 0.1500 × (−26.1939) + 0.2000 × (−48.4132)) = −0.318 eV per atom.

| Phase | Space group | Energy (eV/atom) | Formation energy (eV/atom) | In the learned potential | Source |
|---|---|---|---|---|---|
| Ba | Im-3m | −26.1939 | 0.000 | 0.000 | DFT |
| BaGa₄ | I4/mmm | −14.5662 | −0.502 | −0.493 | DFT |
| Ta₃Ga₂ | P4/mbm | −33.8368 | −0.376 | −0.361 | DFT |
| BaGa₂ | P6/mmm | −16.6478 | −0.562 | −0.520 | DFT |
| Ta | Im-3m | −48.4132 | 0.000 | 0.000 | DFT |
| Ga | Cmce | −11.0322 | 0.000 | 0.000 | DFT |
| Ba₃Ta₄Ga₁₃ | Cm | −21.1006 | −0.318 |  | DFT |

With these settings the crystal lies 149 meV per atom above a mixture of BaGa₄, Ta₃Ga₂ and BaGa₂, so no chemical potentials make it stable. A choice has to be made, and the one made here is to raise every other phase by those 149 meV per atom. The crystal then just touches that mixture, and the potentials can move only as far as the mixture's own can. This describes a metastable crystal that is kept from splitting, and a potential can exceed its pure element's by that much.

Writing Δμ for a potential less the pure element's, the crystal requires 0.6500 Δμ(Ga) + 0.1500 Δμ(Ba) + 0.2000 Δμ(Ta) = −0.318 eV. The region's corners are these, in eV.

| Δμ(Ga) | Δμ(Ba) | Δμ(Ta) | Phases that it touches |
|---|---|---|---|
| −0.26 | −0.71 | −0.20 | BaGa₄, Ta₃Ga₂, BaGa₂ |

So the neighbouring phases leave the potentials no room, and there is only one condition, fixed by those rival phases.

### Choosing each defect's site

The small cell has 40 distinct sites. Its vectors are (0.000, 4.411, 0.000), (−1.224, 0.000, 8.051) and (24.102, −2.206, −0.007) Å.

| Site | Fractional coordinates | In the small cell | Nearest atom (Å) |
|---|---|---|---|
| Ga1 | 0.188 0.432 0.376 | 1 |  |
| Ga2 | 0.935 0.030 0.871 | 1 |  |
| Ga3 | 0.037 0.441 0.074 | 1 |  |
| Ga4 | 0.135 0.536 0.271 | 1 |  |
| Ga5 | 0.818 0.742 0.636 | 1 |  |
| Ga6 | 0.352 0.449 0.704 | 1 |  |
| Ga7 | 0.820 0.411 0.639 | 1 |  |
| Ga8 | 0.653 0.372 0.306 | 1 |  |
| Ga9 | 0.547 0.632 0.095 | 1 |  |
| Ga10 | 0.133 0.195 0.266 | 1 |  |
| Ga11 | 0.934 0.347 0.868 | 1 |  |
| Ga12 | 0.348 0.783 0.696 | 1 |  |
| Ga13 | 0.181 0.769 0.362 | 1 |  |
| Ga14 | 0.760 0.896 0.521 | 1 |  |
| Ga15 | 0.400 0.996 0.799 | 1 |  |
| Ga16 | 0.705 0.614 0.409 | 1 |  |
| Ga17 | 0.082 0.976 0.163 | 1 |  |
| Ga18 | 0.445 0.538 0.891 | 1 |  |
| Ga19 | 0.545 0.946 0.091 | 1 |  |
| Ga20 | 0.183 0.091 0.365 | 1 |  |
| Ga21 | 0.301 0.182 0.601 | 1 |  |
| Ga22 | 0.399 0.321 0.799 | 1 |  |
| Ga23 | 0.083 0.652 0.167 | 1 |  |
| Ga24 | 0.445 0.858 0.890 | 1 |  |
| Ga25 | 0.037 0.119 0.074 | 1 |  |
| Ga26 | 0.245 0.379 0.490 | 1 |  |
| Ba1 | 0.586 0.324 0.173 | 1 |  |
| Ba2 | 0.994 0.740 0.988 | 1 |  |
| Ba3 | 0.854 0.111 0.708 | 1 |  |
| Ba4 | 0.488 0.237 0.976 | 1 |  |
| Ba5 | 0.630 0.870 0.261 | 1 |  |
| Ba6 | 0.893 0.655 0.787 | 1 |  |
| Ta1 | 0.298 0.524 0.596 | 1 |  |
| Ta2 | 0.766 0.227 0.533 | 1 |  |
| Ta3 | 0.707 0.940 0.413 | 1 |  |
| Ta4 | 0.765 0.574 0.530 | 1 |  |
| Ta5 | 0.237 0.698 0.475 | 1 |  |
| Ta6 | 0.292 0.854 0.584 | 1 |  |
| Ta7 | 0.710 0.283 0.420 | 1 |  |
| Ta8 | 0.239 0.051 0.478 | 1 |  |

No interstitial was tried. Every vacancy and antisite was first relaxed, shaken and neutral, in the potential PET-MAD, with the far atoms held, and the lowest site of each kind went on to DFT. The table gives the energy that it returned for each, in eV, with a star where the relaxation hadn't ended. The perfect supercell's was −592.716.

| Defect | Sites | Chosen |
|---|---|---|
| Ga vacancy | Ga1 −589.100; Ga2 −587.742; Ga3 −588.602; Ga4 −588.360; Ga5 −587.623; Ga6 −588.627; Ga7 −588.378; Ga8 −588.544; Ga9 −587.761; Ga10 −588.587; Ga11 −587.730; Ga12 −588.246; Ga13 −587.791; Ga14 −586.566; Ga15 −588.309; Ga16 −588.197; Ga17 −588.208; Ga18 −588.574; Ga19 −587.738; Ga20 −589.081; Ga21 −587.558; Ga22 −588.119; Ga23 −588.254; Ga24 −588.548; Ga25 −588.567; Ga26 −586.921 | Ga1 |
| Ga-on-Ba antisite | Ba1 −591.417; Ba2 −590.937; Ba3 −591.721; Ba4 −591.306; Ba5 −591.645; Ba6 −591.567 | Ba3 |
| Ga-on-Ta antisite | Ta1 −585.376; Ta2 −584.645; Ta3 −585.308; Ta4 −584.879; Ta5 −585.060; Ta6 −584.783; Ta7 −584.981; Ta8 −585.182 | Ta1 |
| Ba vacancy | Ba1 −587.771; Ba2 −587.442; Ba3 −587.766; Ba4 −587.483; Ba5 −587.580; Ba6 −587.874 | Ba6 |
| Ba-on-Ga antisite | Ga1 −588.858*; Ga2 −589.719; Ga3 −590.225; Ga4 −590.127; Ga5 −587.678; Ga6 −589.402; Ga7 −588.170; Ga8 −590.000; Ga9 −589.736; Ga10 −590.121; Ga11 −589.678; Ga12 −589.392; Ga13 −588.938; Ga14 −585.328; Ga15 −589.846; Ga16 −589.630; Ga17 −589.932; Ga18 −590.137; Ga19 −589.673; Ga20 −588.184; Ga21 −588.627; Ga22 −589.675; Ga23 −590.150; Ga24 −590.118; Ga25 −590.128; Ga26 −584.545 | Ga3 |
| Ba-on-Ta antisite | Ta1 −580.328; Ta2 −581.278; Ta3 −582.021; Ta4 −578.633; Ta5 −580.543; Ta6 −581.832; Ta7 −581.967; Ta8 −579.179 | Ta3 |
| Ta vacancy | Ta1 −581.911; Ta2 −580.787; Ta3 −581.218; Ta4 −580.184; Ta5 −581.054; Ta6 −580.804; Ta7 −580.699; Ta8 −580.162 | Ta1 |
| Ta-on-Ga antisite | Ga1 −600.097; Ga2 −597.864; Ga3 −596.687; Ga4 −597.506; Ga5 −598.333; Ga6 −597.487; Ga7 −598.970; Ga8 −599.783; Ga9 −598.128; Ga10 −598.099; Ga11 −597.969; Ga12 −597.824; Ga13 −599.037; Ga14 −598.707; Ga15 −597.689; Ga16 −600.195; Ga17 −597.869; Ga18 −596.568; Ga19 −598.048; Ga20 −599.336; Ga21 −598.637; Ga22 −597.973; Ga23 −597.544; Ga24 −596.650; Ga25 −596.691; Ga26 −598.307 | Ga16 |
| Ta-on-Ba antisite | Ba1 −597.299; Ba2 −596.657; Ba3 −598.484; Ba4 −596.564; Ba5 −598.310; Ba6 −597.993 | Ba3 |

Together these 120 relaxations took 3 min of wall time on 60 CPU cores.

### The defects, one by one

Each energy's error bar adds these in quadrature, in this order: its change with the second sampling of k, and the energy that the optimiser still expected to gain, or that of the last three steps where a large force was left. The sum goes up to the next 0.01 eV, unless it's within 0.003 eV of the one below, and is never under 0.01 eV. In VASP's lines F is the free energy and E0 the energy without smearing, which is the one used, and the count of steps starts again whenever the program did.

#### The Ga vacancy, on site Ga1

##### Charge 0

VASP printed this energy after each step of the relaxation, in eV, and then these last iterations.

```
   1 F= -.25207560E+04 E0= -.25206412E+04  d E =-.229702E+00
   1 F= -.25208699E+04 E0= -.25207570E+04  d E =-.252087E+04
   2 F= -.25208983E+04 E0= -.25207866E+04  d E =-.252090E+04
   3 F= -.25209050E+04 E0= -.25207938E+04  d E =-.252090E+04
   4 F= -.25209109E+04 E0= -.25207995E+04  d E =-.252091E+04
   5 F= -.25209133E+04 E0= -.25208014E+04  d E =-.252091E+04
   6 F= -.25209127E+04 E0= -.25208001E+04  d E =-.252091E+04
   7 F= -.25209153E+04 E0= -.25208029E+04  d E =-.252092E+04
   1 F= -.25209145E+04 E0= -.25208022E+04  d E =-.224571E+00

       N       E                     dE             d eps       ncg     rms          rms(c)
...
DAV:   5    -0.252091521842E+04   -0.14838E-02   -0.21854E-01  7635   0.200E+00    0.576E-01
DAV:   6    -0.252091880392E+04   -0.35855E-02   -0.89020E-02  8265   0.165E+00    0.474E-01
DAV:   7    -0.252091338515E+04    0.54188E-02   -0.37405E-02  7995   0.110E+00    0.281E-01
DAV:   8    -0.252091393989E+04   -0.55475E-03   -0.16328E-02  7005   0.460E-01    0.106E-01
DAV:   9    -0.252091452122E+04   -0.58133E-03   -0.79143E-03  7500   0.348E-01    0.713E-02
DAV:  10    -0.252091452621E+04   -0.49883E-05   -0.13321E-03  5865   0.192E-01
   1 F= -.25209145E+04 E0= -.25208022E+04  d E =-.224571E+00

  free  energy   TOTEN  =     -2520.91452621 eV
  energy  without entropy=    -2520.68995505  energy(sigma->0) =    -2520.80224063
```

It started from PET-MAD's structure, slightly shaken. In 9 steps F fell by 0.16 eV, E0 ended at −2520.8022 eV, and the largest force ended at 0.050 eV/Å.

Its atoms are Ga 1 to 77, Ba 78 to 95 and Ta 96 to 119. These are the relaxed atoms nearest to the defect, and any others that moved far.

| Atom | From the defect (Å) | Offset x, y, z (Å) | Moved (Å) |
|---|---|---|---|
| Ga67 | 2.55 | 0.52 2.09 1.37 | 0.15 |
| Ga42 | 2.56 | 0.53 −2.10 1.37 | 0.14 |
| Ga34 | 2.65 | −1.54 −2.12 −0.44 | 0.13 |
| Ga59 | 2.66 | −1.54 2.12 −0.44 | 0.13 |
| Ga77 | 2.69 | 2.66 0.00 −0.39 | 0.16 |
| Ga64 | 2.70 | −0.76 0.00 2.59 | 0.10 |
| Ta118 | 2.75 | 1.20 2.12 −1.27 | 0.10 |
| Ta110 | 2.76 | 1.21 −2.13 −1.27 | 0.09 |
| Ga71 | 2.77 | 0.15 −0.01 −2.77 | 0.02 |
| Ga55 | 2.83 | −2.70 0.01 0.86 | 0.06 |
| Ga61 | 2.93 | −2.27 0.00 −1.86 | 0.14 |
| Ta116 | 3.04 | 2.06 0.00 2.23 | 0.11 |
| Ta119 | 4.22 | 2.91 −0.01 −3.05 | 0.04 |
| Ta115 | 4.27 | 3.48 2.19 1.15 | 0.06 |

E_defect − E_perfect = −2520.8022 − (−2531.9937) = 11.191 eV.

With the second sampling of k the same atoms gave this.

```
   1 F= -.25210444E+04 E0= -.25209288E+04  d E =-.231278E+00
```

There the difference is −2520.9288 − (−2532.1306) = 11.202 eV, which is the one used, as that mesh is denser. The error bar is √(0.010² + 0.002²), which is rounded to 0.01 eV.

Against the pure elements, E_f = 11.202 + (−11.032) = 0.17 ± 0.01 eV. It becomes 0.17 + (−0.26) = −0.09 eV when fixed by the rival phases.

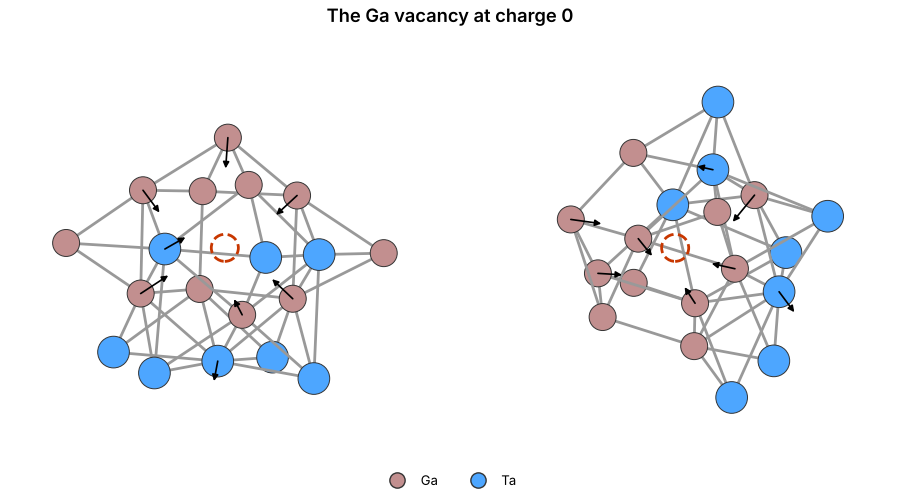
The relaxed atoms within 4.7 Å of the Ga vacancy at charge 0, in two views. The dashed ring is the site that was emptied. An arrow starts at an atom's new place and shows the move that brought it there, 6 times enlarged, where that is over 0.1 Å.

#### The Ga-on-Ba antisite, on site Ba3

##### Charge 0

VASP printed this energy after each step of the relaxation, in eV, and then these last iterations.

```
   1 F= -.25144093E+04 E0= -.25142830E+04  d E =-.252610E+00
   1 F= -.25145122E+04 E0= -.25143863E+04  d E =-.251451E+04
   2 F= -.25145420E+04 E0= -.25144160E+04  d E =-.251454E+04
   3 F= -.25145522E+04 E0= -.25144264E+04  d E =-.251455E+04
   4 F= -.25145569E+04 E0= -.25144316E+04  d E =-.251456E+04
   5 F= -.25145588E+04 E0= -.25144336E+04  d E =-.251456E+04
   6 F= -.25145602E+04 E0= -.25144353E+04  d E =-.251456E+04
   7 F= -.25145600E+04 E0= -.25144355E+04  d E =-.251456E+04
   8 F= -.25145610E+04 E0= -.25144364E+04  d E =-.251456E+04
   9 F= -.25145600E+04 E0= -.25144353E+04  d E =-.251456E+04
  10 F= -.25145616E+04 E0= -.25144369E+04  d E =-.251456E+04
   1 F= -.25145601E+04 E0= -.25144354E+04  d E =-.249320E+00

       N       E                     dE             d eps       ncg     rms          rms(c)
...
DAV:   5    -0.251455730461E+04    0.69823E-03   -0.62401E-01  7875   0.297E+00    0.634E-01
DAV:   6    -0.251455769000E+04   -0.38539E-03   -0.14791E-01  7800   0.129E+00    0.419E-01
DAV:   7    -0.251455918513E+04   -0.14951E-02   -0.43719E-02  8160   0.731E-01    0.242E-01
DAV:   8    -0.251455975233E+04   -0.56720E-03   -0.14828E-02  7995   0.439E-01    0.106E-01
DAV:   9    -0.251455998284E+04   -0.23051E-03   -0.44993E-03  7125   0.297E-01    0.589E-02
DAV:  10    -0.251456006374E+04   -0.80903E-04   -0.15774E-03  5580   0.159E-01
   1 F= -.25145601E+04 E0= -.25144354E+04  d E =-.249320E+00

  free  energy   TOTEN  =     -2514.56006374 eV
  energy  without entropy=    -2514.31074410  energy(sigma->0) =    -2514.43540392
```

It started from PET-MAD's structure, slightly shaken. In 12 steps F fell by 0.15 eV, E0 ended at −2514.4354 eV, and the largest force ended at 0.044 eV/Å.

Its atoms are Ga 1 to 79, Ba 80 to 96 and Ta 97 to 120. These are the relaxed atoms nearest to the defect, and any others that moved far.

| Atom | From the defect (Å) | Offset x, y, z (Å) | Moved (Å) |
|---|---|---|---|
| Ga79 (the defect's) | 0.00 | 0.00 0.00 0.00 | 1.87 |
| Ga5 | 2.58 | 0.63 0.00 −2.50 | 0.12 |
| Ga73 | 2.63 | −0.93 −2.22 1.07 | 0.09 |
| Ga21 | 2.66 | −0.91 2.26 1.07 | 0.07 |
| Ga59 | 2.69 | −0.02 0.02 2.69 | 0.27 |
| Ga14 | 2.82 | −2.51 0.01 −1.29 | 0.06 |
| Ta110 | 2.84 | −0.83 2.21 −1.58 | 0.03 |
| Ta102 | 2.84 | −0.84 −2.21 −1.58 | 0.03 |
| Ta114 | 2.95 | −2.58 0.02 1.42 | 0.04 |
| Ga12 | 3.65 | 1.97 −2.18 −2.17 | 0.05 |
| Ga38 | 3.67 | 1.96 2.22 −2.17 | 0.04 |
| Ga6 | 4.03 | 1.34 2.20 3.11 | 0.07 |
| Ga58 | 4.06 | 1.33 −2.18 3.16 | 0.03 |
| Ta100 | 4.23 | −1.76 0.00 −3.85 | 0.05 |

E_defect − E_perfect = −2514.4354 − (−2531.9937) = 17.558 eV.

With the second sampling of k the same atoms gave this.

```
   1 F= -.25147293E+04 E0= -.25146014E+04  d E =-.255859E+00
```

There the difference is −2514.6014 − (−2532.1306) = 17.529 eV, which is the one used, as that mesh is denser. The error bar is √(0.029² + 0.004²), which is rounded to 0.03 eV.

Against the pure elements, E_f = 17.529 − (−11.032) + (−26.194) = 2.37 ± 0.03 eV. It becomes 2.37 − (−0.26) + (−0.71) = 1.92 eV when fixed by the rival phases.

#### The Ga-on-Ta antisite, on site Ta1

##### Charge 0

VASP printed this energy after each step of the relaxation, in eV, and then these last iterations.

```
   1 F= -.24941977E+04 E0= -.24940709E+04  d E =-.253565E+00
   1 F= -.24943511E+04 E0= -.24942269E+04  d E =-.249435E+04
   2 F= -.24943844E+04 E0= -.24942610E+04  d E =-.249438E+04
   3 F= -.24943959E+04 E0= -.24942728E+04  d E =-.249440E+04
   4 F= -.24943997E+04 E0= -.24942768E+04  d E =-.249440E+04
   5 F= -.24944029E+04 E0= -.24942799E+04  d E =-.249440E+04
   6 F= -.24944046E+04 E0= -.24942815E+04  d E =-.249440E+04
   7 F= -.24944048E+04 E0= -.24942818E+04  d E =-.249440E+04
   8 F= -.24944057E+04 E0= -.24942830E+04  d E =-.249441E+04
   1 F= -.24944056E+04 E0= -.24942831E+04  d E =-.245119E+00

       N       E                     dE             d eps       ncg     rms          rms(c)
...
DAV:   4    -0.249441651963E+04    0.62993E-02   -0.34778E-01  9450   0.286E+00    0.628E-01
DAV:   5    -0.249441054335E+04    0.59763E-02   -0.23822E-01  9000   0.266E+00    0.497E-01
DAV:   6    -0.249440308134E+04    0.74620E-02   -0.80333E-02  7275   0.118E+00    0.271E-01
DAV:   7    -0.249440523631E+04   -0.21550E-02   -0.24097E-02  7995   0.531E-01    0.162E-01
DAV:   8    -0.249440553394E+04   -0.29763E-03   -0.66660E-03  7590   0.365E-01    0.685E-02
DAV:   9    -0.249440563809E+04   -0.10415E-03   -0.17378E-03  5925   0.228E-01
   1 F= -.24944056E+04 E0= -.24942831E+04  d E =-.245119E+00

  free  energy   TOTEN  =     -2494.40563809 eV
  energy  without entropy=    -2494.16051901  energy(sigma->0) =    -2494.28307855
```

It started from PET-MAD's structure, slightly shaken. In 10 steps F fell by 0.21 eV, E0 ended at −2494.2831 eV, and the largest force ended at 0.041 eV/Å.

Its atoms are Ga 1 to 79, Ba 80 to 97 and Ta 98 to 120. These are the relaxed atoms nearest to the defect, and any others that moved far.

| Atom | From the defect (Å) | Offset x, y, z (Å) | Moved (Å) |
|---|---|---|---|
| Ga79 (the defect's) | 0.00 | 0.00 0.00 0.00 | 0.26 |
| Ga78 | 2.56 | −2.15 0.00 −1.39 | 0.08 |
| Ga33 | 2.62 | 1.32 −2.03 −1.01 | 0.20 |
| Ga59 | 2.63 | 1.34 2.03 −1.00 | 0.19 |
| Ta116 | 2.66 | −1.46 2.22 0.22 | 0.06 |
| Ta109 | 2.67 | −1.45 −2.22 0.22 | 0.06 |
| Ta118 | 2.70 | −0.56 −0.01 2.64 | 0.14 |
| Ga31 | 2.85 | 0.93 −2.15 1.63 | 0.06 |
| Ga57 | 2.86 | 0.91 2.15 1.65 | 0.06 |
| Ga73 | 2.92 | 0.69 −0.01 −2.84 | 0.08 |
| Ga58 | 2.93 | 2.86 −0.01 −0.66 | 0.11 |
| Ga64 | 3.09 | 2.35 0.00 2.02 | 0.08 |
| Ta117 | 3.19 | −2.96 −0.01 1.18 | 0.09 |
| Ta114 | 3.56 | −0.92 2.25 −2.59 | 0.08 |

E_defect − E_perfect = −2494.2831 − (−2531.9937) = 37.711 eV.

With the second sampling of k the same atoms gave this.

```
   1 F= -.24945643E+04 E0= -.24944372E+04  d E =-.254033E+00
```

There the difference is −2494.4372 − (−2532.1306) = 37.693 eV, which is the one used, as that mesh is denser. The error bar is √(0.017² + 0.002²), which is rounded to 0.02 eV.

Against the pure elements, E_f = 37.693 − (−11.032) + (−48.413) = 0.31 ± 0.02 eV. It becomes 0.31 − (−0.26) + (−0.20) = 0.37 eV when fixed by the rival phases.

#### The Ba vacancy, on site Ba6

##### Charge 0

VASP printed this energy after each step of the relaxation, in eV, and then these last iterations.

```
   1 F= -.25027127E+04 E0= -.25025833E+04  d E =-.258796E+00
   1 F= -.25027980E+04 E0= -.25026710E+04  d E =-.250280E+04
   2 F= -.25028276E+04 E0= -.25027018E+04  d E =-.250283E+04
   3 F= -.25028373E+04 E0= -.25027122E+04  d E =-.250284E+04
   4 F= -.25028428E+04 E0= -.25027181E+04  d E =-.250284E+04
   5 F= -.25028463E+04 E0= -.25027215E+04  d E =-.250285E+04
   6 F= -.25028482E+04 E0= -.25027230E+04  d E =-.250285E+04
   1 F= -.25028492E+04 E0= -.25027242E+04  d E =-.249992E+00

       N       E                     dE             d eps       ncg     rms          rms(c)
...
DAV:   4    -0.250288259083E+04   -0.28422E+00   -0.11996E+00 10470   0.298E+00    0.821E-01
DAV:   5    -0.250285001114E+04    0.32580E-01   -0.31006E-01  9015   0.238E+00    0.488E-01
DAV:   6    -0.250284815937E+04    0.18518E-02   -0.56200E-02  7470   0.936E-01    0.290E-01
DAV:   7    -0.250284899909E+04   -0.83972E-03   -0.21136E-02  8115   0.465E-01    0.161E-01
DAV:   8    -0.250284916312E+04   -0.16403E-03   -0.59589E-03  8130   0.282E-01    0.821E-02
DAV:   9    -0.250284918976E+04   -0.26640E-04   -0.11862E-03  6045   0.188E-01
   1 F= -.25028492E+04 E0= -.25027242E+04  d E =-.249992E+00

  free  energy   TOTEN  =     -2502.84918976 eV
  energy  without entropy=    -2502.59919751  energy(sigma->0) =    -2502.72419364
```

It started from PET-MAD's structure, slightly shaken. In 8 steps F fell by 0.14 eV, E0 ended at −2502.7242 eV, and the largest force ended at 0.026 eV/Å.

Its atoms are Ga 1 to 78, Ba 79 to 95 and Ta 96 to 119. These are the relaxed atoms nearest to the defect, and any others that moved far.

| Atom | From the defect (Å) | Offset x, y, z (Å) | Moved (Å) |
|---|---|---|---|
| Ga58 | 2.87 | −1.58 −1.89 −1.46 | 0.41 |
| Ga6 | 2.87 | −1.59 1.90 −1.46 | 0.39 |
| Ga28 | 3.30 | 1.51 0.01 2.93 | 0.11 |
| Ga64 | 3.32 | −2.30 −2.15 1.07 | 0.08 |
| Ga12 | 3.33 | −2.30 2.16 1.06 | 0.07 |
| Ga63 | 3.40 | 2.38 0.00 −2.43 | 0.04 |
| Ga74 | 3.47 | 0.69 −2.12 −2.65 | 0.08 |
| Ga22 | 3.47 | 0.69 2.14 −2.64 | 0.08 |
| Ga67 | 3.47 | −0.15 −2.17 2.71 | 0.06 |
| Ga76 | 3.48 | 2.17 −2.18 1.63 | 0.07 |
| Ga24 | 3.50 | 2.18 2.21 1.62 | 0.06 |
| Ga15 | 3.52 | −0.13 2.21 2.74 | 0.02 |
| Ga18 | 3.53 | 2.60 2.19 −0.94 | 0.04 |
| Ga70 | 3.53 | 2.59 −2.20 −0.94 | 0.05 |

E_defect − E_perfect = −2502.7242 − (−2531.9937) = 29.270 eV.

With the second sampling of k the same atoms gave this.

```
   1 F= -.25030153E+04 E0= -.25028883E+04  d E =-.254007E+00
```

There the difference is −2502.8883 − (−2532.1306) = 29.242 eV, which is the one used, as that mesh is denser. The error bar is √(0.027² + 0.001²), which is rounded to 0.03 eV.

Against the pure elements, E_f = 29.242 + (−26.194) = 3.05 ± 0.03 eV. It becomes 3.05 + (−0.71) = 2.34 eV when fixed by the rival phases.

#### The Ba-on-Ga antisite, on site Ga3

##### Charge 0

VASP printed this energy after each step of the relaxation, in eV, and then these last iterations.

```
   1 F= -.25458845E+04 E0= -.25457597E+04  d E =-.249526E+00
   1 F= -.25460319E+04 E0= -.25459063E+04  d E =-.254603E+04
   2 F= -.25460841E+04 E0= -.25459589E+04  d E =-.254608E+04
   3 F= -.25461003E+04 E0= -.25459754E+04  d E =-.254610E+04
   4 F= -.25461060E+04 E0= -.25459812E+04  d E =-.254611E+04
   5 F= -.25461103E+04 E0= -.25459857E+04  d E =-.254611E+04
   6 F= -.25461117E+04 E0= -.25459871E+04  d E =-.254611E+04
   7 F= -.25461121E+04 E0= -.25459875E+04  d E =-.254611E+04
   8 F= -.25461140E+04 E0= -.25459897E+04  d E =-.254611E+04
   9 F= -.25461117E+04 E0= -.25459879E+04  d E =-.254611E+04
  10 F= -.25461164E+04 E0= -.25459926E+04  d E =-.254612E+04
  11 F= -.25461162E+04 E0= -.25459922E+04  d E =-.254612E+04
  12 F= -.25461184E+04 E0= -.25459947E+04  d E =-.254612E+04
   1 F= -.25461187E+04 E0= -.25459951E+04  d E =-.247149E+00

       N       E                     dE             d eps       ncg     rms          rms(c)
...
DAV:   4    -0.254610485289E+04   -0.24235E+00   -0.19836E+00 10440   0.444E+00    0.759E-01
DAV:   5    -0.254611758020E+04   -0.12727E-01   -0.34979E-01  7890   0.147E+00    0.432E-01
DAV:   6    -0.254611823437E+04   -0.65417E-03   -0.57154E-02  7860   0.695E-01    0.258E-01
DAV:   7    -0.254611839513E+04   -0.16076E-03   -0.15736E-02  7890   0.438E-01    0.134E-01
DAV:   8    -0.254611861758E+04   -0.22245E-03   -0.54194E-03  8130   0.319E-01    0.703E-02
DAV:   9    -0.254611866774E+04   -0.50157E-04   -0.15045E-03  6015   0.168E-01
   1 F= -.25461187E+04 E0= -.25459951E+04  d E =-.247149E+00

  free  energy   TOTEN  =     -2546.11866774 eV
  energy  without entropy=    -2545.87151853  energy(sigma->0) =    -2545.99509313
```

It started from PET-MAD's structure, slightly shaken. In 14 steps F fell by 0.23 eV, E0 ended at −2545.9951 eV, and the largest force ended at 0.025 eV/Å.

Its atoms are Ga 1 to 77, Ba 78 to 96 and Ta 97 to 120. These are the relaxed atoms nearest to the defect, and any others that moved far.

| Atom | From the defect (Å) | Offset x, y, z (Å) | Moved (Å) |
|---|---|---|---|
| Ba90 (the defect's) | 0.00 | 0.00 0.00 0.00 | 1.02 |
| Ga76 | 3.19 | 1.31 −0.03 −2.90 | 0.11 |
| Ba85 | 3.26 | −1.82 −0.11 2.70 | 0.63 |
| Ga60 | 3.27 | 1.67 2.30 1.63 | 0.56 |
| Ga35 | 3.33 | 1.62 −2.41 1.63 | 0.52 |
| Ga74 | 3.34 | 2.97 −0.05 1.54 | 0.08 |
| Ba94 | 3.44 | −1.25 2.35 −2.18 | 0.39 |
| Ba87 | 3.46 | −1.26 −2.46 −2.09 | 0.31 |
| Ga37 | 3.95 | −3.80 −0.07 −1.04 | 0.07 |
| Ga69 | 4.05 | −3.44 2.07 0.50 | 0.15 |
| Ga44 | 4.15 | −3.46 −2.22 0.54 | 0.12 |
| Ba91 | 4.24 | 3.49 2.08 −1.19 | 0.07 |
| Ba84 | 4.28 | 3.49 −2.21 −1.13 | 0.08 |
| Ga3 | 4.35 | 0.99 4.23 −0.24 | 0.11 |

E_defect − E_perfect = −2545.9951 − (−2531.9937) = −14.001 eV.

With the second sampling of k the same atoms gave this.

```
   1 F= -.25462127E+04 E0= -.25460929E+04  d E =-.239587E+00
```

There the difference is −2546.0929 − (−2532.1306) = −13.962 eV, which is the one used, as that mesh is denser. The error bar is √(0.039² + 0.001²), which is rounded to 0.04 eV.

Against the pure elements, E_f = −13.962 + (−11.032) − (−26.194) = 1.20 ± 0.04 eV. It becomes 1.20 + (−0.26) − (−0.71) = 1.65 eV when fixed by the rival phases.

#### The Ba-on-Ta antisite, on site Ta3

##### Charge 0

VASP printed this energy after each step of the relaxation, in eV, and then these last iterations.

```
   1 F= -.25069188E+04 E0= -.25068060E+04  d E =-.225719E+00
   1 F= -.25074141E+04 E0= -.25073068E+04  d E =-.250741E+04
   2 F= -.25075620E+04 E0= -.25074566E+04  d E =-.250756E+04
   3 F= -.25076353E+04 E0= -.25075302E+04  d E =-.250764E+04
   4 F= -.25076826E+04 E0= -.25075772E+04  d E =-.250768E+04
   5 F= -.25077096E+04 E0= -.25076035E+04  d E =-.250771E+04
   6 F= -.25077228E+04 E0= -.25076165E+04  d E =-.250772E+04
   7 F= -.25077316E+04 E0= -.25076243E+04  d E =-.250773E+04
   8 F= -.25077392E+04 E0= -.25076320E+04  d E =-.250774E+04
   9 F= -.25077453E+04 E0= -.25076379E+04  d E =-.250775E+04
  10 F= -.25077492E+04 E0= -.25076412E+04  d E =-.250775E+04
  11 F= -.25077535E+04 E0= -.25076448E+04  d E =-.250775E+04
  12 F= -.25077558E+04 E0= -.25076469E+04  d E =-.250776E+04
  13 F= -.25077580E+04 E0= -.25076489E+04  d E =-.250776E+04
  14 F= -.25077576E+04 E0= -.25076482E+04  d E =-.250776E+04
  15 F= -.25077601E+04 E0= -.25076506E+04  d E =-.250776E+04
  16 F= -.25077599E+04 E0= -.25076503E+04  d E =-.250776E+04
  17 F= -.25077617E+04 E0= -.25076520E+04  d E =-.250776E+04
   1 F= -.25077619E+04 E0= -.25076520E+04  d E =-.219813E+00

       N       E                     dE             d eps       ncg     rms          rms(c)
...
DAV:   5    -0.250775903751E+04   -0.14932E-01   -0.82882E-01  7845   0.253E+00    0.754E-01
DAV:   6    -0.250776007623E+04   -0.10387E-02   -0.14123E-01  7875   0.119E+00    0.466E-01
DAV:   7    -0.250776109194E+04   -0.10157E-02   -0.39033E-02  7530   0.665E-01    0.245E-01
DAV:   8    -0.250776145975E+04   -0.36781E-03   -0.11845E-02  7710   0.613E-01    0.112E-01
DAV:   9    -0.250776182139E+04   -0.36164E-03   -0.47612E-03  7650   0.266E-01    0.649E-02
DAV:  10    -0.250776191662E+04   -0.95225E-04   -0.17428E-03  5370   0.155E-01
   1 F= -.25077619E+04 E0= -.25076520E+04  d E =-.219813E+00

  free  energy   TOTEN  =     -2507.76191662 eV
  energy  without entropy=    -2507.54210354  energy(sigma->0) =    -2507.65201008
```

It started from PET-MAD's structure, slightly shaken. In 19 steps F fell by 0.84 eV, E0 ended at −2507.6520 eV, and the largest force ended at 0.031 eV/Å.

Its atoms are Ga 1 to 78, Ba 79 to 97 and Ta 98 to 120. These are the relaxed atoms nearest to the defect, and any others that moved far.

| Atom | From the defect (Å) | Offset x, y, z (Å) | Moved (Å) |
|---|---|---|---|
| Ba97 (the defect's) | 0.00 | 0.00 0.00 0.00 | 1.17 |
| Ga68 | 3.01 | 1.88 0.01 −2.36 | 0.46 |
| Ga72 | 3.10 | −0.20 2.51 1.80 | 0.38 |
| Ga65 | 3.11 | −0.04 −2.82 −1.33 | 0.68 |
| Ga13 | 3.12 | −0.10 2.83 −1.30 | 0.73 |
| Ga46 | 3.14 | −0.25 −2.62 1.72 | 0.42 |
| Ba95 | 3.21 | −3.17 −0.06 −0.49 | 0.76 |
| Ga66 | 3.39 | 3.38 0.00 −0.13 | 0.40 |
| Ta112 | 3.41 | 1.07 0.21 3.23 | 0.32 |
| Ta120 | 3.60 | 2.54 2.22 1.24 | 0.04 |
| Ta113 | 3.60 | 2.53 −2.24 1.22 | 0.04 |
| Ta102 | 4.03 | 2.85 2.30 −1.67 | 0.14 |
| Ta117 | 4.05 | 2.88 −2.30 −1.67 | 0.12 |
| Ga62 | 4.10 | −2.77 2.08 2.19 | 0.25 |
| Ga60 | 4.64 | −0.71 −0.08 −4.58 | 0.36 |
| Ga75 | 5.64 | −4.73 −2.37 −1.95 | 0.30 |

E_defect − E_perfect = −2507.6520 − (−2531.9937) = 24.342 eV.

With the second sampling of k the same atoms gave this.

```
   1 F= -.25079026E+04 E0= -.25077999E+04  d E =-.205514E+00
```

There the difference is −2507.7998 − (−2532.1306) = 24.331 eV, which is the one used, as that mesh is denser. The error bar is √(0.011² + 0.001²), which is rounded to 0.01 eV.

Against the pure elements, E_f = 24.331 − (−26.194) + (−48.413) = 2.11 ± 0.01 eV. It becomes 2.11 − (−0.71) + (−0.20) = 2.62 eV when fixed by the rival phases.

#### The Ta vacancy, on site Ta1

##### Charge 0

VASP printed this energy after each step of the relaxation, in eV, and then these last iterations.

```
   1 F= -.24830311E+04 E0= -.24829015E+04  d E =-.259156E+00
   1 F= -.24832122E+04 E0= -.24830859E+04  d E =-.248321E+04
   2 F= -.24832467E+04 E0= -.24831205E+04  d E =-.248325E+04
   3 F= -.24832649E+04 E0= -.24831387E+04  d E =-.248326E+04
   4 F= -.24832798E+04 E0= -.24831537E+04  d E =-.248328E+04
   5 F= -.24832989E+04 E0= -.24831735E+04  d E =-.248330E+04
   6 F= -.24833139E+04 E0= -.24831912E+04  d E =-.248331E+04
   7 F= -.24833341E+04 E0= -.24832106E+04  d E =-.248333E+04
   8 F= -.24833458E+04 E0= -.24832231E+04  d E =-.248335E+04
   9 F= -.24833498E+04 E0= -.24832278E+04  d E =-.248335E+04
  10 F= -.24833527E+04 E0= -.24832309E+04  d E =-.248335E+04
  11 F= -.24833543E+04 E0= -.24832325E+04  d E =-.248335E+04
  12 F= -.24833556E+04 E0= -.24832340E+04  d E =-.248336E+04
  13 F= -.24833557E+04 E0= -.24832341E+04  d E =-.248336E+04
  14 F= -.24833553E+04 E0= -.24832339E+04  d E =-.248336E+04
  15 F= -.24833559E+04 E0= -.24832345E+04  d E =-.248336E+04
   1 F= -.24833554E+04 E0= -.24832340E+04  d E =-.242832E+00

       N       E                     dE             d eps       ncg     rms          rms(c)
...
DAV:   5    -0.248334953838E+04    0.60386E-02   -0.50581E-01  8085   0.244E+00    0.566E-01
DAV:   6    -0.248335352708E+04   -0.39887E-02   -0.98949E-02  7485   0.108E+00    0.357E-01
DAV:   7    -0.248335495934E+04   -0.14323E-02   -0.26525E-02  7965   0.589E-01    0.196E-01
DAV:   8    -0.248335511149E+04   -0.15215E-03   -0.62642E-03  7935   0.519E-01    0.796E-02
DAV:   9    -0.248335538065E+04   -0.26916E-03   -0.33807E-03  6360   0.203E-01    0.482E-02
DAV:  10    -0.248335541329E+04   -0.32638E-04   -0.86489E-04  5145   0.133E-01
   1 F= -.24833554E+04 E0= -.24832340E+04  d E =-.242832E+00

  free  energy   TOTEN  =     -2483.35541329 eV
  energy  without entropy=    -2483.11258143  energy(sigma->0) =    -2483.23399736
```

It started from PET-MAD's structure, slightly shaken. In 17 steps F fell by 0.32 eV, E0 ended at −2483.2340 eV, and the largest force ended at 0.028 eV/Å.

Its atoms are Ga 1 to 78, Ba 79 to 96 and Ta 97 to 119. These are the relaxed atoms nearest to the defect, and any others that moved far.

| Atom | From the defect (Å) | Offset x, y, z (Å) | Moved (Å) |
|---|---|---|---|
| Ga78 | 2.20 | −1.87 0.00 −1.14 | 0.51 |
| Ga33 | 2.25 | 0.97 −1.87 −0.77 | 0.42 |
| Ga59 | 2.26 | 0.99 1.88 −0.76 | 0.40 |
| Ga58 | 2.70 | 2.64 −0.01 −0.55 | 0.09 |
| Ga73 | 2.70 | 0.44 0.00 −2.67 | 0.13 |
| Ta117 | 2.74 | −0.80 −0.01 2.62 | 0.12 |
| Ta115 | 2.80 | −1.67 2.22 0.37 | 0.04 |
| Ta108 | 2.81 | −1.66 −2.24 0.36 | 0.04 |
| Ga64 | 2.88 | 2.03 0.01 2.05 | 0.06 |
| Ga57 | 2.89 | 0.61 2.18 1.81 | 0.08 |
| Ga31 | 2.89 | 0.63 −2.19 1.79 | 0.05 |
| Ta116 | 3.41 | −3.18 −0.01 1.24 | 0.15 |
| Ta113 | 3.56 | −1.12 2.31 −2.47 | 0.13 |
| Ta106 | 3.58 | −1.13 −2.31 −2.49 | 0.15 |

E_defect − E_perfect = −2483.2340 − (−2531.9937) = 48.760 eV.

With the second sampling of k the same atoms gave this.

```
   1 F= -.24835028E+04 E0= -.24833748E+04  d E =-.255971E+00
```

There the difference is −2483.3748 − (−2532.1306) = 48.756 eV, which is the one used, as that mesh is denser. The error bar is √(0.004² + 0.002²), which is rounded to 0.01 eV.

Against the pure elements, E_f = 48.756 + (−48.413) = 0.34 ± 0.01 eV. It becomes 0.34 + (−0.20) = 0.14 eV when fixed by the rival phases.

#### The Ta-on-Ga antisite, on site Ga16

##### Charge 0

VASP printed this energy after each step of the relaxation, in eV, and then these last iterations.

```
   1 F= -.25692294E+04 E0= -.25691003E+04  d E =-.258037E+00
   1 F= -.25693753E+04 E0= -.25692481E+04  d E =-.256938E+04
   2 F= -.25694183E+04 E0= -.25692912E+04  d E =-.256942E+04
   3 F= -.25694608E+04 E0= -.25693337E+04  d E =-.256946E+04
   4 F= -.25694947E+04 E0= -.25693679E+04  d E =-.256949E+04
   5 F= -.25695356E+04 E0= -.25694109E+04  d E =-.256954E+04
   6 F= -.25695844E+04 E0= -.25694595E+04  d E =-.256958E+04
   7 F= -.25696192E+04 E0= -.25694949E+04  d E =-.256962E+04
   8 F= -.25696288E+04 E0= -.25695062E+04  d E =-.256963E+04
   9 F= -.25696440E+04 E0= -.25695206E+04  d E =-.256964E+04
  10 F= -.25696491E+04 E0= -.25695258E+04  d E =-.256965E+04
  11 F= -.25696511E+04 E0= -.25695280E+04  d E =-.256965E+04
  12 F= -.25696525E+04 E0= -.25695297E+04  d E =-.256965E+04
   1 F= -.25696502E+04 E0= -.25695281E+04  d E =-.244088E+00

       N       E                     dE             d eps       ncg     rms          rms(c)
...
DAV:   6    -0.256964976624E+04    0.21871E-01   -0.50280E-01  7785   0.274E+00    0.962E-01
DAV:   7    -0.256964605727E+04    0.37090E-02   -0.16214E-01  7980   0.175E+00    0.509E-01
DAV:   8    -0.256965046210E+04   -0.44048E-02   -0.64160E-02  7545   0.957E-01    0.223E-01
DAV:   9    -0.256965017982E+04    0.28229E-03   -0.23367E-02  7650   0.595E-01    0.150E-01
DAV:  10    -0.256965018954E+04   -0.97211E-05   -0.65316E-03  7845   0.299E-01    0.973E-02
DAV:  11    -0.256965016290E+04    0.26633E-04   -0.19482E-03  6480   0.202E-01
   1 F= -.25696502E+04 E0= -.25695281E+04  d E =-.244088E+00

  free  energy   TOTEN  =     -2569.65016290 eV
  energy  without entropy=    -2569.40607539  energy(sigma->0) =    -2569.52811914
```

It started from PET-MAD's structure, slightly shaken. In 14 steps F fell by 0.42 eV, E0 ended at −2569.5281 eV, and the largest force ended at 0.053 eV/Å.

Its atoms are Ga 1 to 77, Ba 78 to 95 and Ta 96 to 120. These are the relaxed atoms nearest to the defect, and any others that moved far.

| Atom | From the defect (Å) | Offset x, y, z (Å) | Moved (Å) |
|---|---|---|---|
| Ta112 (the defect's) | 0.00 | 0.00 0.00 0.00 | 1.03 |
| Ga1 | 2.66 | 0.57 2.27 −1.26 | 0.16 |
| Ga53 | 2.67 | 0.58 −2.28 −1.26 | 0.16 |
| Ga65 | 2.73 | −0.29 −2.25 1.51 | 0.06 |
| Ga60 | 2.73 | −1.05 0.03 −2.52 | 0.80 |
| Ga13 | 2.74 | −0.30 2.24 1.54 | 0.08 |
| Ta115 | 2.87 | 0.68 −0.01 2.79 | 0.08 |
| Ga4 | 2.91 | −2.11 1.95 −0.49 | 0.32 |
| Ta119 | 2.91 | 1.75 −0.01 −2.33 | 0.13 |
| Ga56 | 2.93 | −2.10 −1.98 −0.50 | 0.27 |
| Ta100 | 3.29 | 2.42 2.06 0.87 | 0.16 |
| Ta117 | 3.32 | 2.43 −2.07 0.88 | 0.15 |
| Ba94 | 3.75 | −2.93 −0.04 2.35 | 0.06 |
| Ta116 | 4.02 | 4.02 −0.01 −0.11 | 0.06 |

E_defect − E_perfect = −2569.5281 − (−2531.9937) = −37.534 eV.

With the second sampling of k the same atoms gave this.

```
   1 F= -.25698085E+04 E0= -.25696903E+04  d E =-.236295E+00
```

There the difference is −2569.6903 − (−2532.1306) = −37.560 eV, which is the one used, as that mesh is denser. The error bar is √(0.025² + 0.006²), which is rounded to 0.03 eV.

Against the pure elements, E_f = −37.560 + (−11.032) − (−48.413) = −0.18 ± 0.03 eV. It becomes −0.18 + (−0.26) − (−0.20) = −0.24 eV when fixed by the rival phases.

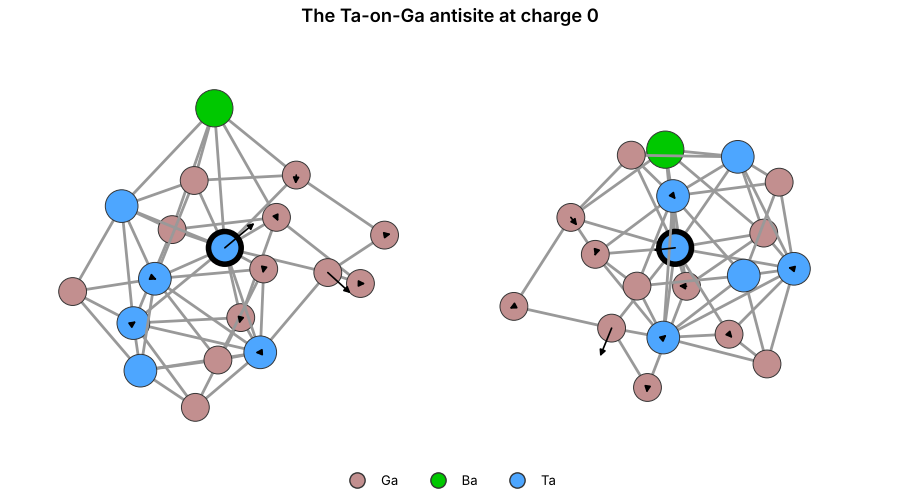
The relaxed atoms within 4.5 Å of the Ta-on-Ga antisite at charge 0, in two views. The defect's own atom has a thick black ring. An arrow starts at an atom's new place and shows the move that brought it there, at true scale, where that is over 0.1 Å.

#### The Ta-on-Ba antisite, on site Ba3

##### Charge 0

VASP printed this energy after each step of the relaxation, in eV, and then these last iterations.

```
   1 F= -.25509562E+04 E0= -.25508205E+04  d E =-.271550E+00
   1 F= -.25511580E+04 E0= -.25510263E+04  d E =-.255116E+04
   2 F= -.25512210E+04 E0= -.25510913E+04  d E =-.255122E+04
   3 F= -.25512380E+04 E0= -.25511094E+04  d E =-.255124E+04
   4 F= -.25512460E+04 E0= -.25511189E+04  d E =-.255125E+04
   5 F= -.25512504E+04 E0= -.25511241E+04  d E =-.255125E+04
   6 F= -.25512545E+04 E0= -.25511285E+04  d E =-.255125E+04
   7 F= -.25512574E+04 E0= -.25511322E+04  d E =-.255126E+04
   8 F= -.25512604E+04 E0= -.25511366E+04  d E =-.255126E+04
   9 F= -.25512627E+04 E0= -.25511398E+04  d E =-.255126E+04
  10 F= -.25512646E+04 E0= -.25511421E+04  d E =-.255126E+04
  11 F= -.25512631E+04 E0= -.25511417E+04  d E =-.255126E+04
  12 F= -.25512671E+04 E0= -.25511456E+04  d E =-.255127E+04
  13 F= -.25512639E+04 E0= -.25511432E+04  d E =-.255126E+04
  14 F= -.25512693E+04 E0= -.25511489E+04  d E =-.255127E+04
  15 F= -.25512687E+04 E0= -.25511485E+04  d E =-.255127E+04
  16 F= -.25512711E+04 E0= -.25511512E+04  d E =-.255127E+04
   1 F= -.25512717E+04 E0= -.25511521E+04  d E =-.239162E+00

       N       E                     dE             d eps       ncg     rms          rms(c)
...
DAV:   5    -0.255127327271E+04    0.43704E-01   -0.47388E-01  8130   0.264E+00    0.571E-01
DAV:   6    -0.255126996100E+04    0.33117E-02   -0.93295E-02  8085   0.125E+00    0.390E-01
DAV:   7    -0.255127086781E+04   -0.90681E-03   -0.31326E-02  7845   0.578E-01    0.201E-01
DAV:   8    -0.255127158833E+04   -0.72052E-03   -0.16152E-02  7320   0.519E-01    0.108E-01
DAV:   9    -0.255127161893E+04   -0.30597E-04   -0.29416E-03  7095   0.373E-01    0.530E-02
DAV:  10    -0.255127172021E+04   -0.10128E-03   -0.14803E-03  5835   0.102E-01
   1 F= -.25512717E+04 E0= -.25511521E+04  d E =-.239162E+00

  free  energy   TOTEN  =     -2551.27172021 eV
  energy  without entropy=    -2551.03255798  energy(sigma->0) =    -2551.15213910
```

It started from PET-MAD's structure, slightly shaken. In 18 steps F fell by 0.32 eV, E0 ended at −2551.1521 eV, and the largest force ended at 0.031 eV/Å.

Its atoms are Ga 1 to 78, Ba 79 to 95 and Ta 96 to 120. These are the relaxed atoms nearest to the defect, and any others that moved far.

| Atom | From the defect (Å) | Offset x, y, z (Å) | Moved (Å) |
|---|---|---|---|
| Ta112 (the defect's) | 0.00 | 0.00 0.00 0.00 | 1.24 |
| Ga5 | 2.59 | −0.20 0.01 −2.58 | 0.19 |
| Ga59 | 2.81 | −0.73 0.05 2.71 | 0.33 |
| Ga73 | 2.88 | −1.51 −2.17 1.14 | 0.05 |
| Ga21 | 2.89 | −1.46 2.23 1.11 | 0.10 |
| Ga41 | 2.99 | 2.71 1.26 −0.05 | 1.25 |
| Ta101 | 3.05 | −1.54 −2.17 −1.49 | 0.04 |
| Ta109 | 3.05 | −1.53 2.17 −1.50 | 0.06 |
| Ga15 | 3.11 | 2.80 −1.34 −0.10 | 1.10 |
| Ga12 | 3.13 | 1.16 −2.10 −2.01 | 0.13 |
| Ga38 | 3.22 | 1.19 2.15 −2.08 | 0.08 |
| Ga14 | 3.40 | −3.16 0.01 −1.27 | 0.10 |
| Ta114 | 3.46 | −3.18 0.05 1.38 | 0.14 |
| Ga58 | 3.89 | 0.64 −2.14 3.18 | 0.11 |
| Ga50 | 5.90 | 5.29 2.25 −1.32 | 0.52 |
| Ga24 | 5.95 | 5.36 −2.21 −1.31 | 0.46 |

E_defect − E_perfect = −2551.1521 − (−2531.9937) = −19.158 eV.

With the second sampling of k the same atoms gave this.

```
   1 F= -.25514040E+04 E0= -.25512777E+04  d E =-.252794E+00
```

There the difference is −2551.2776 − (−2532.1306) = −19.147 eV, which is the one used, as that mesh is denser. The error bar is √(0.011² + 0.001²), which is rounded to 0.01 eV.

Against the pure elements, E_f = −19.147 + (−26.194) − (−48.413) = 3.07 ± 0.01 eV. It becomes 3.07 + (−0.71) − (−0.20) = 2.56 eV when fixed by the rival phases.

### All the formation energies

| Defect | fixed by the rival phases (eV) | Error bar (eV) |
|---|---|---|
| Ga vacancy | −0.09 | 0.01 |
| Ga-on-Ba antisite | 1.92 | 0.03 |
| Ga-on-Ta antisite | 0.37 | 0.02 |
| Ba vacancy | 2.34 | 0.03 |
| Ba-on-Ga antisite | 1.65 | 0.04 |
| Ba-on-Ta antisite | 2.62 | 0.01 |
| Ta vacancy | 0.14 | 0.01 |
| Ta-on-Ga antisite | −0.24 | 0.03 |
| Ta-on-Ba antisite | 2.56 | 0.01 |

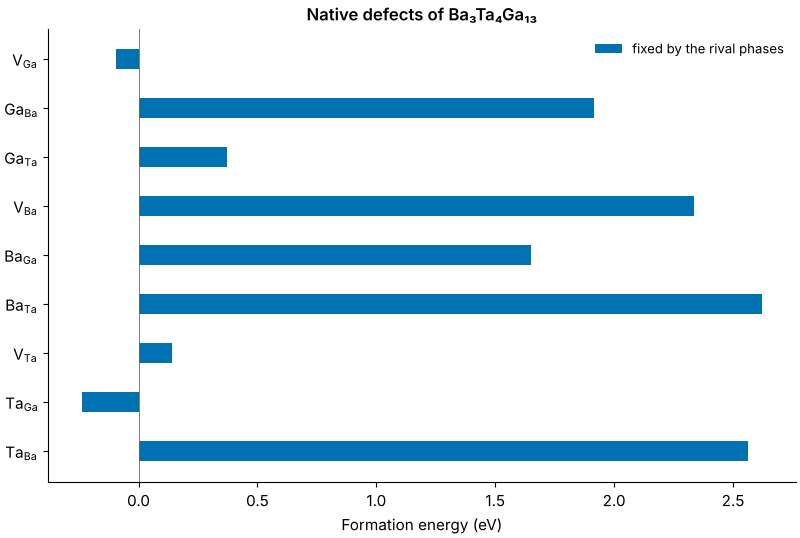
Each defect's formation energy at the chemical potentials that the neighbouring phases fix. V is a vacancy. A pair of elements is an atom of the first on a site of the second.

### Disorder that keeps the composition

A set of defects that keeps the composition has an energy that depends on no chemical potential. Its members are far apart. In its error bar their changes with k add with their signs.

| Set | Defects | Their E_f against the pure elements (eV) | Sum (eV) | For each defect (eV) |
|---|---|---|---|---|
| Ga–Ta exchange | Ga-on-Ta antisite, Ta-on-Ga antisite | (0.31) + (−0.18) | 0.13 ± 0.05 | 0.07 |
| Schottky set | 3 × Ba vacancy, 13 × Ga vacancy, 4 × Ta vacancy | 3 × (3.05) + 13 × (0.17) + 4 × (0.34), with 20 atoms returned to the crystal at −0.318 each | 6.36 ± 0.05 | 0.32 |
| Ga–Ba exchange | Ga-on-Ba antisite, Ba-on-Ga antisite | (2.37) + (1.20) | 3.57 ± 0.02 | 1.78 |
| Ba–Ta exchange | Ba-on-Ta antisite, Ta-on-Ba antisite | (2.11) + (3.07) | 5.18 ± 0.01 | 2.59 |

### Limits

The supercell has 120 atoms, and no larger one was tried. Each kind was calculated on one site, from one start. Clusters and impurities are left out, so the cheapest defect is only that among defects of single atoms. The error bars cover the k-points, and the unfinished relaxation, and leave out the cell's size, the functional and any lower minimum that no start found.
